# Simulated properties of Si3SnHgSe9, polymorph S58 (part 1 of 2)

The nominal charges in Si3SnHgSe9 are Si +4, Sn +4, Hg +2 and Se -2. A structure search gave the polymorphs and their orderings their names. “The learned potential” is the interatomic potential of that search. PET-MAD and PET-OMat are open learned potentials, and are named wherever they're used. Our DFT code, like VASP, is a plane-wave DFT code. These logs supplement a report on the compound, whose other calculations supply the inputs that aren't derived here.

S64, an ordered state of polymorph S58, as relaxed in r²SCAN+rVV10 with no U, in fractional coordinates:
P1; a 6.702, b 6.725, c 19.672, α 89.9, β 83.1, γ 60.3
Si 0.368 0.166 0.028
Si 0.821 0.288 0.443
Si 0.285 0.903 0.180
Si 0.049 0.025 0.594
Si 0.043 0.466 0.932
Si 0.358 0.038 0.688
Sn 0.616 0.231 0.178
Sn 0.146 0.629 0.447
Hg 0.984 0.653 0.753
Hg 0.428 0.720 0.869
Se 0.160 0.270 0.398
Se 0.536 0.597 0.398
Se 0.838 0.973 0.393
Se 0.356 0.846 0.063
Se 0.687 0.181 0.048
Se 0.025 0.501 0.049
Se 0.244 0.609 0.224
Se 0.567 0.910 0.233
Se 0.957 0.237 0.222
Se 0.009 0.791 0.886
Se 0.810 0.366 0.890
Se 0.411 0.140 0.909
Se 0.060 0.684 0.577
Se 0.391 0.021 0.570
Se 0.739 0.340 0.559
Se 0.401 0.311 0.736
Se 0.991 0.079 0.712
Se 0.598 0.694 0.728
Si has 4 Se at 2.22–2.33 Å; Sn has 4 Se at 2.53–2.58 Å; Hg has 4 Se at 2.57–3.00 Å.
By those neighbours, the Si polyhedra share corners and edges with one another and form isolated groups; no two Sn share an anion; the Hg polyhedra share corners with one another and form chains. All the bonds between cations and anions together form sheets.

A calculation below may use another cell or other axes, or relax the structure again.

## Charges and bonding of Si3SnHgSe9 in polymorph S58

It is one ordered structure, in space group P1.

Bader's analysis divides space at the surfaces across which the electron density has no gradient, so that each nucleus has a basin. The basins were found in the density of all electrons, rebuilt from the projector-augmented waves, with the weights of Yu and Trinkle in critic2. The smooth valence density was then added up in them, since a grid can't resolve the cusps at the nuclei.

The cell has 28 atoms, and these vectors in Å, which fix the axes x, y and z and all fractional coordinates: a₁ = (6.7021, 0.0015, 0.0258); a₂ = (3.3343, 5.8407, -0.0037); a₃ = (2.2768, -1.2542, 19.4995). The density is that of r²SCAN+rVV10 in VASP at 600 eV, on a 3×3×1 mesh of k-points, and is tabulated on a grid of 96×100×288 points.

```
       N       E                     dE             d eps       ncg     rms          rms(c)
DAV:   1    -0.465053419275E+03   -0.46505E+03   -0.52328E+00  2272   0.124E+01    0.426E+00
DAV:   2    -0.464952169648E+03    0.10125E+00   -0.39376E-01  2464   0.482E+00    0.296E+00
DAV:   3    -0.464953518390E+03   -0.13487E-02   -0.17897E-01  2416   0.178E+00    0.888E-01
DAV:   4    -0.464952495051E+03    0.10233E-02   -0.22657E-02  2416   0.927E-01    0.303E-01
DAV:   5    -0.464952588976E+03   -0.93925E-04   -0.30791E-03  2240   0.220E-01    0.116E-01
DAV:   6    -0.464952443485E+03    0.14549E-03   -0.44893E-04  2432   0.167E-01    0.467E-02
DAV:   7    -0.464952403469E+03    0.40016E-04   -0.90701E-05  1840   0.395E-02    0.198E-02
DAV:   8    -0.464952380434E+03    0.23035E-04   -0.64966E-06  1064   0.268E-02    0.700E-03
DAV:   9    -0.464952384906E+03   -0.44722E-05   -0.27630E-06   976   0.347E-02
   1 F= -.46495238E+03 E0= -.46495238E+03  d E =-.761171E-12
```

This is critic2's table, with the atoms in order of atomic number. Volumes are in bohr³, each of 0.14818 Å³. The last column has the valence electrons in each basin, and the columns cp, ncp and mult, which label the sites, aren't used. Nor are Pop and Lap, the sums of the whole density and its Laplacian, which the cusps spoil.

```
* Integrated atomic properties
# Integrable properties 1 to 4
# Id   cp   ncp   Name  Z   mult     Volume            Pop             Lap          electrons
  1    1    1      Si   14  --   6.25557447E+01  1.19222753E+01 -7.85053669E+00  1.94532807E+00
  2    2    2      Si   14  --   6.08516254E+01  1.16428807E+01  2.62620869E-01  1.90694118E+00
  3    3    3      Si   14  --   6.21909062E+01  1.17668642E+01 -2.68713300E-01  1.92223507E+00
  4    4    4      Si   14  --   6.18063464E+01  1.19092061E+01 -2.78523413E+00  1.92779213E+00
  5    5    5      Si   14  --   6.17604684E+01  1.16940329E+01 -3.23616627E-01  1.92447892E+00
  6    6    6      Si   14  --   6.17426164E+01  1.18310095E+01 -4.49784554E-01  1.91266610E+00
  7    7    7      Se   34  --   2.43941459E+02  3.34560894E+01 -5.82743689E-01  6.82116561E+00
  8    8    8      Se   34  --   2.49374013E+02  3.36910784E+01  7.86216347E+00  6.84704266E+00
  9    9    9      Se   34  --   2.47301315E+02  3.36837442E+01 -8.67658844E+00  6.84278802E+00
  10   10   10     Se   34  --   2.39654315E+02  3.47449061E+01 -7.81156236E+00  7.04620187E+00
  11   11   11     Se   34  --   2.26523657E+02  4.51162902E+01  1.56559690E+01  6.80755208E+00
  12   12   12     Se   34  --   2.41728445E+02  3.36969057E+01  1.25149811E+00  7.02953915E+00
  13   13   13     Se   34  --   2.49063666E+02  3.33389387E+01  2.25523787E+00  6.85044012E+00
  14   14   14     Se   34  --   2.48976451E+02  3.39835140E+01 -8.68535448E-01  6.83304351E+00
  15   15   15     Se   34  --   2.39888339E+02  3.44627964E+01 -2.82010535E+00  6.82240373E+00
  16   16   16     Se   34  --   2.01435668E+02  3.92790691E+01 -8.29568958E+00  6.71429089E+00
  17   17   17     Se   34  --   2.17423929E+02  3.34604858E+01 -5.94457479E-01  6.80975644E+00
  18   18   18     Se   34  --   2.05195302E+02  3.41535133E+01  1.42323747E+01  6.95743391E+00
  19   19   19     Se   34  --   2.29855190E+02  3.39204643E+01 -9.98808798E+00  6.83359198E+00
  20   20   20     Se   34  --   2.39997474E+02  3.42681756E+01  2.90763264E+00  7.03419734E+00
  21   21   21     Se   34  --   2.33376322E+02  5.39256918E+01  8.83289580E+00  7.04034967E+00
  22   22   22     Se   34  --   2.20588545E+02  3.38036656E+01  2.50198572E-01  6.82060517E+00
  23   23   23     Se   34  --   2.07772787E+02  5.17412615E+01 -2.40657937E+01  6.99301412E+00
  24   24   24     Se   34  --   2.01187547E+02  3.34329954E+01 -4.24507605E+00  6.71205271E+00
  25   25   25     Sn   50  --   1.46665037E+02  4.93033998E+01 -8.90001518E-01  1.27575723E+01
  26   26   26     Sn   50  --   1.44846660E+02  5.67986592E+01  1.86551480E+00  1.27486511E+01
  27   27   27     Hg   80  --   1.66746974E+02  7.67906965E+01  2.92520882E+01  1.95663781E+01
  28   28   28     Hg   80  --   1.74663792E+02  8.06932292E+01 -4.11166711E+00  1.95724889E+01
------------------------------------------------------------------------------------------------
  Sum                            5.14711459E+03  9.98511839E+02 -1.31477051E-11  2.00000001E+02
```

critic2 took 10.8 s, reading the grids included, with 16 threads (AMD EPYC).

The basins hold 200.000 of the cell's 200 valence electrons, and fill 762.72 of its 762.72 Å³. An atom's charge is the valence count that the calculation gives it, less the electrons N in its basin. Its radius is that of a sphere of the basin's volume.

| Site | Atoms | Fractional position | Valence | N | Charge (e) | Volume (Å³) | Radius (Å) |
| --- | --- | --- | --- | --- | --- | --- | --- |
| Si1 | 1 | 0.368 0.166 0.028 | 4 | 1.945 | +2.055 | 9.27 | 1.30 |
| Si2 | 1 | 0.821 0.288 0.443 | 4 | 1.907 | +2.093 | 9.02 | 1.29 |
| Si3 | 1 | 0.285 0.903 0.180 | 4 | 1.922 | +2.078 | 9.22 | 1.30 |
| Si4 | 1 | 0.049 0.025 0.594 | 4 | 1.928 | +2.072 | 9.16 | 1.30 |
| Si5 | 1 | 0.043 0.466 0.932 | 4 | 1.925 | +2.075 | 9.15 | 1.30 |
| Si6 | 1 | 0.358 0.038 0.688 | 4 | 1.913 | +2.087 | 9.15 | 1.30 |
| Sn1 | 1 | 0.616 0.232 0.178 | 14 | 12.758 | +1.242 | 21.73 | 1.73 |
| Sn2 | 1 | 0.146 0.629 0.447 | 14 | 12.749 | +1.251 | 21.46 | 1.72 |
| Hg1 | 1 | 0.984 0.653 0.753 | 20 | 19.566 | +0.434 | 24.71 | 1.81 |
| Hg2 | 1 | 0.428 0.720 0.869 | 20 | 19.573 | +0.427 | 25.88 | 1.84 |
| Se1 | 1 | 0.160 0.270 0.398 | 6 | 6.821 | -0.821 | 36.15 | 2.05 |
| Se2 | 1 | 0.536 0.597 0.398 | 6 | 6.847 | -0.847 | 36.95 | 2.07 |
| Se3 | 1 | 0.838 0.973 0.393 | 6 | 6.843 | -0.843 | 36.65 | 2.06 |
| Se4 | 1 | 0.356 0.846 0.063 | 6 | 7.046 | -1.046 | 35.51 | 2.04 |
| Se5 | 1 | 0.687 0.181 0.048 | 6 | 6.808 | -0.808 | 33.57 | 2.00 |
| Se6 | 1 | 0.025 0.501 0.049 | 6 | 7.029 | -1.029 | 35.82 | 2.04 |
| Se7 | 1 | 0.244 0.609 0.224 | 6 | 6.850 | -0.850 | 36.91 | 2.07 |
| Se8 | 1 | 0.567 0.910 0.233 | 6 | 6.833 | -0.833 | 36.89 | 2.07 |
| Se9 | 1 | 0.957 0.237 0.222 | 6 | 6.822 | -0.822 | 35.55 | 2.04 |
| Se10 | 1 | 0.009 0.791 0.886 | 6 | 6.714 | -0.714 | 29.85 | 1.92 |
| Se11 | 1 | 0.810 0.366 0.890 | 6 | 6.810 | -0.810 | 32.22 | 1.97 |
| Se12 | 1 | 0.411 0.140 0.909 | 6 | 6.957 | -0.957 | 30.41 | 1.94 |
| Se13 | 1 | 0.060 0.684 0.577 | 6 | 6.834 | -0.834 | 34.06 | 2.01 |
| Se14 | 1 | 0.391 0.021 0.570 | 6 | 7.034 | -1.034 | 35.56 | 2.04 |
| Se15 | 1 | 0.739 0.340 0.559 | 6 | 7.040 | -1.040 | 34.58 | 2.02 |
| Se16 | 1 | 0.401 0.311 0.736 | 6 | 6.821 | -0.821 | 32.69 | 1.98 |
| Se17 | 1 | 0.991 0.079 0.712 | 6 | 6.993 | -0.993 | 30.79 | 1.94 |
| Se18 | 1 | 0.598 0.694 0.728 | 6 | 6.712 | -0.712 | 29.81 | 1.92 |

For an error bar the charges were found again in r²SCAN with lighter settings: 500 eV, a 2×2×1 mesh, a grid of 80×80×240 points and no rVV10.

```
* Integrated atomic properties
# Integrable properties 1 to 4
# Id   cp   ncp   Name  Z   mult     Volume            Pop             Lap          electrons
  1    1    1      Si   14  --   6.26867411E+01  1.16350035E+01 -1.61556713E+00  1.95131445E+00
  2    2    2      Si   14  --   6.11228516E+01  1.17866469E+01 -1.56047572E+00  1.91460277E+00
  3    3    3      Si   14  --   6.24720989E+01  1.24460249E+01 -1.10780055E+00  1.93167404E+00
  4    4    4      Si   14  --   6.19928297E+01  1.18254637E+01 -6.30767869E+00  1.93708800E+00
  5    5    5      Si   14  --   6.18345812E+01  1.14953161E+01  5.31387097E-01  1.92791036E+00
  6    6    6      Si   14  --   6.17688368E+01  1.21668577E+01 -1.54044626E+00  1.91489041E+00
  7    7    7      Se   34  --   2.43901237E+02  3.31814417E+01  2.05628280E+00  6.81955990E+00
  8    8    8      Se   34  --   2.49308216E+02  3.32597302E+01  2.00325762E+00  6.84526687E+00
  9    9    9      Se   34  --   2.47078931E+02  3.88616136E+01 -4.53735039E+00  6.83962696E+00
  10   10   10     Se   34  --   2.39536940E+02  3.37911663E+01 -4.06335468E+00  7.04034938E+00
  11   11   11     Se   34  --   2.26455933E+02  3.31745950E+01  8.98509413E+00  6.80320533E+00
  12   12   12     Se   34  --   2.41709485E+02  4.70320447E+01 -2.82111814E+00  7.02396201E+00
  13   13   13     Se   34  --   2.48823369E+02  3.33002168E+01  1.44833901E+00  6.84791223E+00
  14   14   14     Se   34  --   2.48999555E+02  3.66860347E+01  8.84773846E-01  6.83200683E+00
  15   15   15     Se   34  --   2.39832720E+02  3.33131157E+01 -1.85703290E+00  6.82020770E+00
  16   16   16     Se   34  --   2.01273962E+02  3.33806358E+01  3.03548510E+00  6.71521473E+00
  17   17   17     Se   34  --   2.17449904E+02  3.33525258E+01  1.07669802E+00  6.81317999E+00
  18   18   18     Se   34  --   2.05503415E+02  3.54888720E+01 -6.21651324E+00  6.96517821E+00
  19   19   19     Se   34  --   2.29710094E+02  3.32207162E+01  2.33554435E+00  6.82972813E+00
  20   20   20     Se   34  --   2.40031305E+02  3.42282959E+01  4.26600723E+00  7.02913494E+00
  21   21   21     Se   34  --   2.33411475E+02  3.53715709E+01 -1.81416359E-02  7.03762995E+00
  22   22   22     Se   34  --   2.20554659E+02  3.50521452E+01  8.62818985E-01  6.82373746E+00
  23   23   23     Se   34  --   2.08051671E+02  3.34529863E+01  1.35814103E+01  6.99765126E+00
  24   24   24     Se   34  --   2.01073916E+02  3.32080259E+01  1.07875566E+01  6.71334733E+00
  25   25   25     Sn   50  --   1.46737165E+02  4.62834710E+01  7.23416280E-01  1.27596677E+01
  26   26   26     Sn   50  --   1.44935481E+02  4.67590352E+01  1.27376033E+00  1.27510040E+01
  27   27   27     Hg   80  --   1.66464183E+02  8.03211235E+01 -2.39858840E+01  1.95540386E+01
  28   28   28     Hg   80  --   1.74393038E+02  7.39116580E+01  1.77953157E+00  1.95609092E+01
------------------------------------------------------------------------------------------------
  Sum                            5.14711459E+03  9.47986334E+02  3.77653464E-12  1.99999999E+02
```

critic2 took 6.6 s, reading the grids included, with 16 threads (Intel(R) Xeon(R) Processor).

Then they were found with those settings in the hybrid HSE06.

```
       N       E                     dE             d eps       ncg     rms          rms(c)
DAV:   1    -0.138487815368E+03   -0.13849E+03   -0.37413E+00  1572   0.988E+00    0.139E+00
DAV:   2    -0.138543002093E+03   -0.55187E-01   -0.42002E-01  1908   0.379E+00    0.177E+00
DAV:   3    -0.138538819533E+03    0.41826E-02   -0.24307E-02  1688   0.123E+00    0.143E+00
DAV:   4    -0.138536599149E+03    0.22204E-02   -0.79778E-03  1396   0.458E-01    0.113E+00
DAV:   5    -0.138536270502E+03    0.32865E-03   -0.33725E-03   976   0.374E-01    0.857E-01
DAV:   6    -0.138536138319E+03    0.13218E-03   -0.71805E-04   696   0.443E-01    0.646E-01
DAV:   7    -0.138536124117E+03    0.14202E-04   -0.11231E-03   656   0.387E-01    0.486E-01
DAV:   8    -0.138536153914E+03   -0.29796E-04   -0.73345E-04   596   0.497E-01    0.365E-01
DAV:   9    -0.138536205876E+03   -0.51962E-04   -0.70945E-04   588   0.385E-01    0.274E-01
DAV:  10    -0.138536266357E+03   -0.60481E-04   -0.64011E-04   552   0.497E-01    0.205E-01
DAV:  11    -0.138536330178E+03   -0.63821E-04   -0.61326E-04   552   0.362E-01    0.154E-01
DAV:  12    -0.138536387629E+03   -0.57451E-04   -0.52396E-04   552   0.459E-01    0.116E-01
DAV:  13    -0.138536440651E+03   -0.53022E-04   -0.47965E-04   552   0.323E-01    0.875E-02
DAV:  14    -0.138536484031E+03   -0.43381E-04   -0.39338E-04   540   0.404E-01
   1 F= -.13853648E+03 E0= -.13853648E+03  d E =-.317288E-58
```

```
* Integrated atomic properties
# Integrable properties 1 to 4
# Id   cp   ncp   Name  Z   mult     Volume            Pop             Lap          electrons
  1    1    1      Si   14  --   6.26621201E+01  1.16468898E+01 -1.66476619E+00  1.96335711E+00
  2    2    2      Si   14  --   6.12229395E+01  1.18010055E+01 -1.48678569E+00  1.92909060E+00
  3    3    3      Si   14  --   6.25211656E+01  1.24588115E+01 -9.90270869E-01  1.94464999E+00
  4    4    4      Si   14  --   6.19985674E+01  1.18382936E+01 -6.05987741E+00  1.95001816E+00
  5    5    5      Si   14  --   6.18046406E+01  1.15067446E+01  2.88699396E-01  1.93948498E+00
  6    6    6      Si   14  --   6.17667393E+01  1.21790619E+01 -1.37169291E+00  1.92719132E+00
  7    7    7      Se   34  --   2.44142026E+02  3.31823007E+01  1.92397317E+00  6.82032186E+00
  8    8    8      Se   34  --   2.49547262E+02  3.32603400E+01  1.63122713E+00  6.84579651E+00
  9    9    9      Se   34  --   2.47287048E+02  3.88622481E+01 -4.35652576E+00  6.84021189E+00
  10   10   10     Se   34  --   2.39664526E+02  3.37864446E+01 -3.56571705E+00  7.03580147E+00
  11   11   11     Se   34  --   2.26577070E+02  3.31726677E+01  8.76695252E+00  6.80134150E+00
  12   12   12     Se   34  --   2.41680401E+02  4.70241087E+01 -2.78543418E+00  7.01624056E+00
  13   13   13     Se   34  --   2.49066913E+02  3.33006571E+01  1.29270923E+00  6.84837164E+00
  14   14   14     Se   34  --   2.49232182E+02  3.66875030E+01  6.53844258E-01  6.83342176E+00
  15   15   15     Se   34  --   2.40022037E+02  3.33132831E+01 -1.92441019E+00  6.82031843E+00
  16   16   16     Se   34  --   2.02013682E+02  3.33934384E+01  2.27087672E+00  6.72747925E+00
  17   17   17     Se   34  --   2.18029708E+02  3.33607888E+01  9.79275258E-01  6.82098272E+00
  18   18   18     Se   34  --   2.05747338E+02  3.54887408E+01 -5.24821487E+00  6.96461939E+00
  19   19   19     Se   34  --   2.29988193E+02  3.32206937E+01  2.26125273E+00  6.82968389E+00
  20   20   20     Se   34  --   2.39996443E+02  3.42203348E+01  3.95090889E+00  7.02119820E+00
  21   21   21     Se   34  --   2.33328512E+02  3.53641539E+01  1.15858156E-01  7.03028329E+00
  22   22   22     Se   34  --   2.20964593E+02  3.50577951E+01  4.59942008E-01  6.82884114E+00
  23   23   23     Se   34  --   2.08190727E+02  3.34510698E+01  1.22609414E+01  6.99523982E+00
  24   24   24     Se   34  --   2.01872801E+02  3.32222080E+01  1.07896303E+01  6.72692360E+00
  25   25   25     Sn   50  --   1.45819390E+02  4.62682183E+01  9.90488019E-01  1.27449893E+01
  26   26   26     Sn   50  --   1.44032704E+02  4.67438053E+01  1.54445895E+00  1.27362520E+01
  27   27   27     Hg   80  --   1.65090711E+02  8.02931417E+01 -2.22955848E+01  1.95264734E+01
  28   28   28     Hg   80  --   1.72844155E+02  7.38816711E+01  1.56824179E+00  1.95314148E+01
------------------------------------------------------------------------------------------------
  Sum                            5.14711459E+03  9.47986420E+02  4.18931556E-12  1.99999999E+02
```

The error bar is the root of the sum of the squares of the two changes in each element's mean. It covers the settings and the choice between these two functionals, and not the choice of how to divide space.

| Element | First run (e) | Lighter settings (e) | HSE06 (e) | ± |
| --- | --- | --- | --- | --- |
| Si | +2.077 | +2.070 | +2.058 | 0.014 |
| Sn | +1.247 | +1.245 | +1.259 | 0.015 |
| Hg | +0.431 | +0.443 | +0.471 | 0.031 |
| Se | -0.879 | -0.878 | -0.878 | 0.001 |

Hirshfeld's rule divides space otherwise. It shares the density at each point among the atoms in proportion to their free, neutral densities, and usually gives smaller charges. Here it was applied to the smooth valence density of the first run.

```
* Integrated atomic properties
# Integrable properties 1 to 4
# Id   cp   ncp   Name  Z   mult     Volume            Pop             Lap          electrons
  1    1    1      Si   14  --   1.40057056E+02  1.38280291E+01  1.81570380E+00  3.81552165E+00
  2    2    2      Si   14  --   1.44320651E+02  1.35910797E+01  1.85964633E+00  3.81852108E+00
  3    3    3      Si   14  --   1.45824521E+02  1.36940744E+01  1.81110785E+00  3.81340907E+00
  4    4    4      Si   14  --   1.38795454E+02  1.38315053E+01  1.87289442E+00  3.81411468E+00
  5    5    5      Si   14  --   1.41037778E+02  1.36377532E+01  1.89540818E+00  3.83172781E+00
  6    6    6      Si   14  --   1.42946125E+02  1.37879614E+01  1.91422180E+00  3.83277866E+00
  7    7    7      Se   34  --   2.05669309E+02  3.27436648E+01 -7.03486671E-01  6.12641591E+00
  8    8    8      Se   34  --   2.08773126E+02  3.29625931E+01 -7.23777167E-01  6.13606537E+00
  9    9    9      Se   34  --   2.07814030E+02  3.29594092E+01 -7.18997212E-01  6.13612216E+00
  10   10   10     Se   34  --   1.97633174E+02  3.37949249E+01 -9.15949399E-01  6.11433119E+00
  11   11   11     Se   34  --   1.93042517E+02  4.44096663E+01 -7.15948071E-01  6.11936658E+00
  12   12   12     Se   34  --   2.04020460E+02  3.27560643E+01 -8.71426698E-01  6.10638417E+00
  13   13   13     Se   34  --   2.08051083E+02  3.26079660E+01 -7.35524845E-01  6.13685726E+00
  14   14   14     Se   34  --   2.09479058E+02  3.32650724E+01 -7.14063030E-01  6.13205246E+00
  15   15   15     Se   34  --   2.03109532E+02  3.37506527E+01 -7.14798458E-01  6.12786410E+00
  16   16   16     Se   34  --   1.76972562E+02  3.86970026E+01 -3.22378154E-01  6.14944965E+00
  17   17   17     Se   34  --   1.86603945E+02  3.28305055E+01 -4.11632195E-01  6.19625491E+00
  18   18   18     Se   34  --   1.74038547E+02  3.32664426E+01 -7.43728142E-01  6.08898446E+00
  19   19   19     Se   34  --   1.93668889E+02  3.32031942E+01 -6.86721080E-01  6.13465156E+00
  20   20   20     Se   34  --   2.02211079E+02  3.33245540E+01 -8.77616837E-01  6.10833801E+00
  21   21   21     Se   34  --   1.93777079E+02  5.29663424E+01 -9.91065261E-01  6.09947247E+00
  22   22   22     Se   34  --   1.87857733E+02  3.31658212E+01 -4.30104251E-01  6.19928006E+00
  23   23   23     Se   34  --   1.75674442E+02  5.08256527E+01 -8.63837985E-01  6.09584207E+00
  24   24   24     Se   34  --   1.76236647E+02  3.28548214E+01 -2.85625783E-01  6.15159536E+00
  25   25   25     Sn   50  --   2.16100479E+02  5.02361906E+01  1.06725331E+00  1.36555018E+01
  26   26   26     Sn   50  --   2.14671221E+02  5.77356272E+01  1.04466823E+00  1.36507424E+01
  27   27   27     Hg   80  --   1.76259845E+02  7.69449180E+01 -4.25986368E-01  1.97046974E+01
  28   28   28     Hg   80  --   1.82468249E+02  8.08403498E+01 -4.28236310E-01  1.97036586E+01
------------------------------------------------------------------------------------------------
  Sum                            5.14711459E+03  9.98511839E+02  1.54540580E-09  2.00000001E+02
```

critic2 took 20.9 s, reading the grids included, with 16 threads (AMD EPYC).

| Element | Valence | Mean N | Hirshfeld charge (e) | Bader charge (e) |
| --- | --- | --- | --- | --- |
| Si | 4 | 3.821 | +0.179 | +2.077 |
| Sn | 14 | 13.653 | +0.347 | +1.247 |
| Hg | 20 | 19.704 | +0.296 | +0.431 |
| Se | 6 | 6.131 | -0.131 | -0.879 |

The nominal charges are oxidation states that were assumed with the composition, and not calculated, so they need not be this structure's. Against them the mean Bader charges are Si +2.08 for +4 (52%), Sn +1.25 for +4 (31%), Hg +0.43 for +2 (22%) and Se -0.88 for -2 (44%).

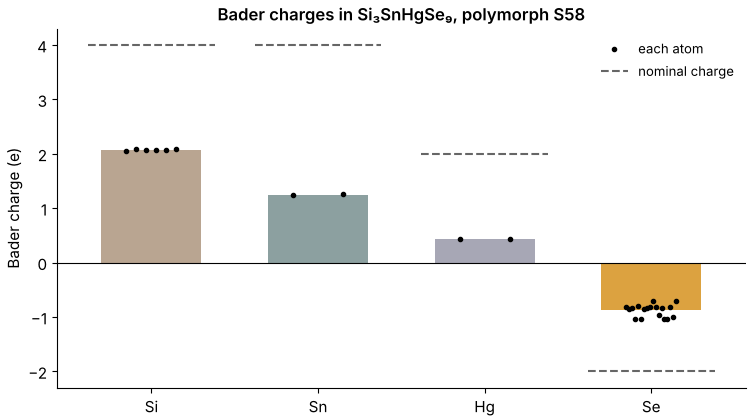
The Bader charge of each atom (dots) and each element's mean (bars), with the assumed nominal charges (dashed).

Neighbours are pairs with no third atom in the sphere that they span, and within 1.2 times either atom's nearest distance, with each distance scaled by the two covalent radii. A contact with under a fifth of the density of the densest one between the same elements is left out, as is one whose line dips twice. Along each pair's straight line the density of all electrons was interpolated, and its least value found. That lies close to the bond critical point of an unbent bond. It is low where closed shells touch, and higher where electrons are shared. Its place divides the distance into two radii.

| Pair | Distance (Å) | In the cell | Least density (e/Å³) | First radius (Å) | Second radius (Å) |
| --- | --- | --- | --- | --- | --- |
| Si6–Se16 | 2.220 | 1 | 0.693 | 0.80 | 1.42 |
| Si5–Se11 | 2.224 | 1 | 0.684 | 0.80 | 1.42 |
| Si1–Se5 | 2.271 | 1 | 0.640 | 0.82 | 1.45 |
| Si6–Se18 | 2.272 | 1 | 0.639 | 0.82 | 1.45 |
| Si2–Se15 | 2.273 | 1 | 0.638 | 0.82 | 1.45 |
| Si4–Se14 | 2.274 | 1 | 0.644 | 0.84 | 1.43 |
| Si4–Se13 | 2.278 | 1 | 0.632 | 0.82 | 1.46 |
| Si1–Se6 | 2.279 | 1 | 0.640 | 0.84 | 1.44 |
| Si2–Se2 | 2.279 | 1 | 0.629 | 0.82 | 1.46 |
| Si5–Se10 | 2.279 | 1 | 0.639 | 0.82 | 1.46 |
| Si2–Se3 | 2.281 | 1 | 0.626 | 0.82 | 1.46 |
| Si3–Se7 | 2.282 | 1 | 0.627 | 0.82 | 1.46 |
| Si3–Se8 | 2.283 | 1 | 0.626 | 0.82 | 1.46 |
| Si3–Se9 | 2.286 | 1 | 0.622 | 0.82 | 1.46 |
| Si2–Se1 | 2.287 | 1 | 0.621 | 0.82 | 1.46 |
| Si3–Se4 | 2.290 | 1 | 0.621 | 0.82 | 1.47 |
| Si4–Se15 | 2.290 | 1 | 0.624 | 0.85 | 1.44 |
| Si1–Se4 | 2.293 | 1 | 0.621 | 0.85 | 1.44 |
| Si4–Se17 | 2.300 | 1 | 0.613 | 0.83 | 1.47 |
| Si5–Se6 | 2.308 | 1 | 0.611 | 0.85 | 1.45 |
| Si6–Se14 | 2.313 | 1 | 0.606 | 0.86 | 1.46 |
| Si1–Se12 | 2.314 | 1 | 0.605 | 0.83 | 1.48 |
| Si6–Se17 | 2.325 | 1 | 0.588 | 0.84 | 1.49 |
| Si5–Se12 | 2.333 | 1 | 0.581 | 0.84 | 1.49 |
| Sn1–Se5 | 2.527 | 1 | 0.520 | 1.21 | 1.31 |
| Sn2–Se13 | 2.543 | 1 | 0.506 | 1.22 | 1.32 |
| Sn2–Se1 | 2.556 | 1 | 0.499 | 1.23 | 1.33 |
| Sn1–Se9 | 2.561 | 1 | 0.495 | 1.23 | 1.33 |
| Sn2–Se3 | 2.562 | 1 | 0.492 | 1.23 | 1.33 |
| Sn1–Se8 | 2.567 | 1 | 0.488 | 1.23 | 1.33 |
| Sn2–Se2 | 2.576 | 1 | 0.481 | 1.24 | 1.34 |
| Sn1–Se7 | 2.581 | 1 | 0.476 | 1.24 | 1.34 |
| Hg2–Se11 | 2.567 | 1 | 0.483 | 1.28 | 1.28 |
| Hg1–Se18 | 2.568 | 1 | 0.485 | 1.28 | 1.28 |
| Hg1–Se16 | 2.570 | 1 | 0.483 | 1.28 | 1.28 |
| Hg2–Se10 | 2.586 | 1 | 0.471 | 1.29 | 1.29 |
| Hg1–Se10 | 2.825 | 1 | 0.307 | 1.38 | 1.44 |
| Hg2–Se18 | 2.837 | 1 | 0.297 | 1.39 | 1.45 |
| Hg2–Se12 | 2.876 | 1 | 0.270 | 1.41 | 1.47 |
| Hg1–Se17 | 3.001 | 1 | 0.214 | 1.47 | 1.53 |

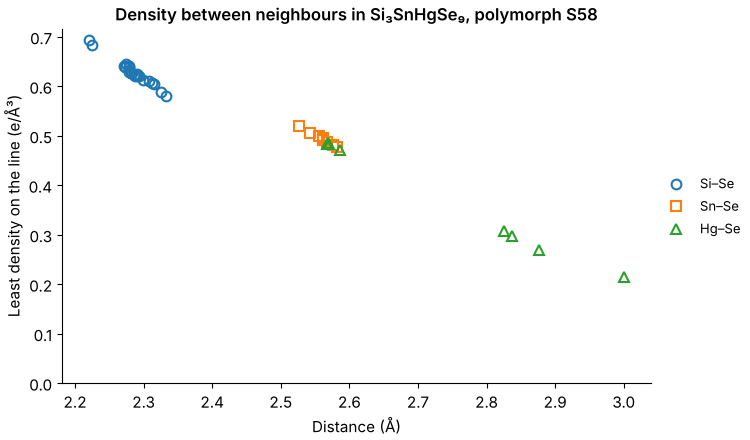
The least electron density on the straight line between each pair of neighbours, against their distance.

This is the density in e/Å³ along the densest contact of each pair of elements, against the share of the way from the first atom to the second.

| Share | Si–Se, 2.22 Å | Sn–Se, 2.53 Å | Hg–Se, 2.57 Å |
| --- | --- | --- | --- |
| 0.15 | 13.2 | 24.4 | 28.4 |
| 0.20 | 3.69 | 12.1 | 12.3 |
| 0.25 | 1.29 | 4.78 | 5.64 |
| 0.30 | 0.776 | 1.94 | 2.56 |
| 0.35 | 0.694 | 0.96 | 1.27 |
| 0.40 | 0.7 | 0.629 | 0.741 |
| 0.45 | 0.728 | 0.531 | 0.536 |
| 0.50 | 0.778 | 0.526 | 0.485 |
| 0.55 | 0.859 | 0.578 | 0.521 |
| 0.60 | 0.979 | 0.684 | 0.627 |
| 0.65 | 1.18 | 0.851 | 0.807 |
| 0.70 | 1.66 | 1.14 | 1.11 |
| 0.75 | 3.33 | 1.92 | 1.84 |
| 0.80 | 10.1 | 5.25 | 4.86 |
| 0.85 | 35.5 | 21.2 | 19.7 |

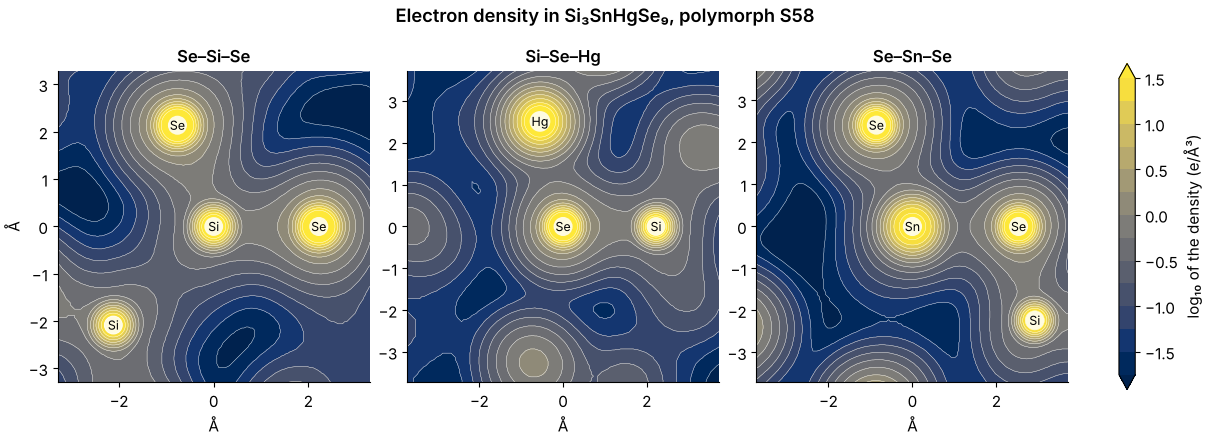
The density of all electrons in planes through Se–Si–Se, Si–Se–Hg and Se–Sn–Se, with contours a quarter of a decade apart. Atoms within 0.35 Å of a plane are labelled.

The electron localisation function, ELF, is near 1 where electrons pair, 0.5 in a uniform gas, and near 0 between closed shells. It was found from the smooth valence orbitals on a grid of 40×40×120 points, so it is only qualitative near a nucleus, and means nothing inside the cores. These are its values along the same lines.

| Share | Si–Se | Sn–Se | Hg–Se |
| --- | --- | --- | --- |
| 0.25 | 0.75 | 0.13 | 0.55 |
| 0.30 | 0.85 | 0.25 | 0.45 |
| 0.35 | 0.88 | 0.34 | 0.33 |
| 0.40 | 0.90 | 0.37 | 0.25 |
| 0.45 | 0.89 | 0.47 | 0.26 |
| 0.50 | 0.88 | 0.63 | 0.40 |
| 0.55 | 0.86 | 0.76 | 0.60 |
| 0.60 | 0.84 | 0.80 | 0.76 |
| 0.65 | 0.81 | 0.81 | 0.83 |
| 0.70 | 0.76 | 0.79 | 0.84 |
| 0.75 | 0.68 | 0.74 | 0.81 |

| Pair | Mean ELF where the density is least |
| --- | --- |
| Si–Se | 0.89 |
| Sn–Se | 0.56 |
| Hg–Se | 0.32 |

Only the outer shell of Si counts in this ELF, which raises it beside that element even where a bond is ionic. A high value there doesn't show covalent bonding.

Its maxima above 0.6 that lie over 0.45 Å from every nucleus mark bonding pairs, lone pairs, or the closed outer shell of an anion or a cation. One this close to a heavy atom can lie inside its core. In a void with almost no density the function is unreliable. Those over 0.5 Å beyond the nearest atom's covalent radius aren't listed. This is the highest beside each site.

| Nearest site | ELF | Fractional position | Distance (Å) | Next nearest | Its distance (Å) |
| --- | --- | --- | --- | --- | --- |
| Se12 | 0.94 | 0.525 0.150 0.892 | 0.84 | Si1 | 2.75 |
| Se4 | 0.94 | 0.500 0.725 0.050 | 0.91 | Si1 | 2.69 |
| Se15 | 0.94 | 0.775 0.450 0.567 | 0.90 | Si2 | 2.59 |
| Se5 | 0.94 | 0.650 0.325 0.042 | 0.89 | Si1 | 2.63 |
| Se14 | 0.94 | 0.500 0.875 0.550 | 0.93 | Si4 | 2.70 |
| Se9 | 0.94 | 0.925 0.225 0.267 | 0.89 | Si3 | 2.70 |
| Se13 | 0.94 | 0.200 0.575 0.592 | 0.94 | Si4 | 2.67 |
| Se18 | 0.94 | 0.625 0.575 0.700 | 0.91 | Si6 | 2.74 |
| Se6 | 0.94 | 0.925 0.475 0.075 | 0.88 | Si1 | 2.69 |
| Se8 | 0.94 | 0.500 0.975 0.275 | 0.89 | Si3 | 2.67 |
| Se3 | 0.94 | 0.900 0.950 0.350 | 0.87 | Si2 | 2.71 |
| Se17 | 0.94 | 0.900 0.225 0.725 | 0.88 | Si6 | 2.68 |
| Se7 | 0.94 | 0.250 0.625 0.267 | 0.86 | Si3 | 2.61 |
| Se1 | 0.94 | 0.150 0.300 0.350 | 0.97 | Si2 | 2.73 |
| Se2 | 0.94 | 0.550 0.575 0.350 | 0.95 | Si2 | 2.77 |
| Se10 | 0.93 | 0.925 0.900 0.917 | 0.85 | Si5 | 2.65 |
| Se11 | 0.93 | 0.775 0.300 0.925 | 0.89 | Si5 | 2.56 |
| Se16 | 0.93 | 0.450 0.275 0.775 | 0.86 | Si6 | 2.66 |
| Si4 | 0.90 | 0.925 0.150 0.575 | 0.96 | Se15 | 1.34 |
| Si5 | 0.90 | 0.025 0.600 0.917 | 0.91 | Se10 | 1.38 |
| Si1 | 0.90 | 0.225 0.300 0.042 | 0.94 | Se6 | 1.34 |
| Si6 | 0.90 | 0.475 0.900 0.700 | 0.92 | Se18 | 1.37 |
| Si2 | 0.90 | 0.800 0.300 0.492 | 0.95 | Se15 | 1.33 |
| Si3 | 0.90 | 0.275 0.775 0.192 | 0.92 | Se7 | 1.37 |
| Hg2 | 0.60 | 0.350 0.725 0.875 | 0.51 | Se10 | 2.08 |
| Hg1 | 0.60 | 0.050 0.575 0.750 | 0.49 | Se16 | 2.11 |

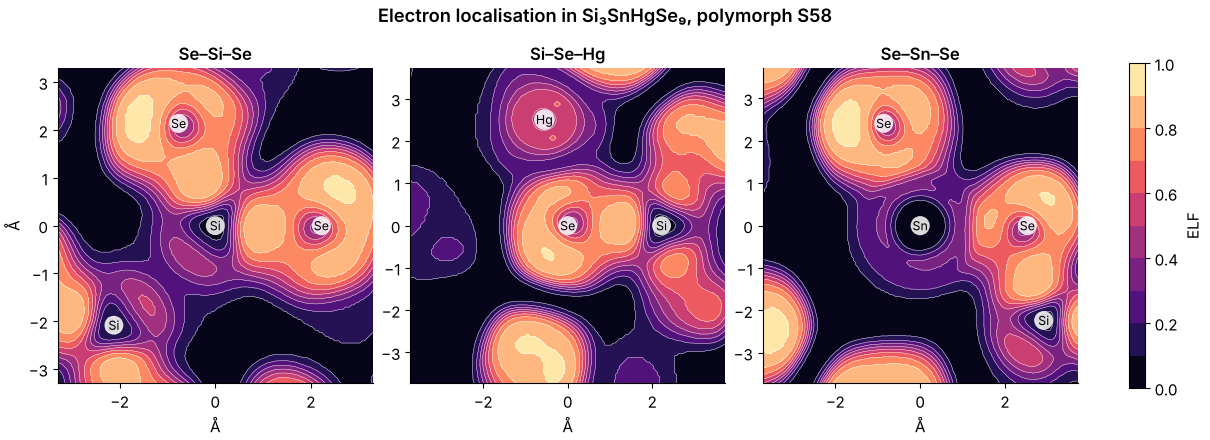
The electron localisation function of the valence electrons in planes through Se–Si–Se, Si–Se–Hg and Se–Sn–Se. Atoms within 0.35 Å of a plane are labelled, and values inside their cores mean nothing. Any specks or ragged edges where the density is low are numerical noise.

VASP averages an electron's electrostatic energy in the smooth density over a small sphere round each nucleus. Between atoms of one element, a lower energy tends to bind the core electrons more tightly. It isn't a core level, which also feels exchange and correlation, and the true shape of the atom's own shells inside its sphere. So calculated core levels can split by more or less. These are VASP's values in eV, with the atoms in order of atomic number.

```
 average (electrostatic) potential at core
       1 -90.7142       2 -90.7141       3 -90.7800       4 -90.7027       5 -90.5607
       6 -90.4845       7 -59.8521       8 -59.7927       9 -59.7697      10 -59.8008
      11 -59.7681      12 -59.6350      13 -59.8163      14 -59.8025      15 -59.8352
      16 -59.8265      17 -59.3383      18 -60.1326      19 -59.8246      20 -59.5976
      21 -59.7457      22 -59.2957      23 -60.0005      24 -59.7392      25 -84.2318
      26 -84.2624      27 -98.0583      28 -98.1453
```

| Site | Energy at the core (eV) | Below the element's mean (eV) | Madelung potential of the Bader charges (V) | Of the nominal charges (V) |
| --- | --- | --- | --- | --- |
| Si1 | -90.714 | +0.05 | -14.43 | -28.82 |
| Si2 | -90.714 | +0.05 | -16.05 | -31.85 |
| Si3 | -90.780 | +0.12 | -16.02 | -31.89 |
| Si4 | -90.703 | +0.04 | -14.52 | -28.56 |
| Si5 | -90.561 | -0.10 | -16.02 | -32.75 |
| Si6 | -90.484 | -0.17 | -16.14 | -32.78 |
| Sn1 | -84.232 | -0.02 | -9.31 | -28.22 |
| Sn2 | -84.262 | +0.02 | -9.29 | -27.98 |
| Hg1 | -98.058 | -0.04 | -5.70 | -19.16 |
| Hg2 | -98.145 | +0.04 | -5.94 | -19.64 |
| Se1 | -59.852 | +0.10 | +7.84 | +18.77 |
| Se2 | -59.793 | +0.04 | +7.83 | +18.46 |
| Se3 | -59.770 | +0.02 | +7.89 | +18.60 |
| Se4 | -59.801 | +0.05 | +12.77 | +24.62 |
| Se5 | -59.768 | +0.01 | +9.22 | +21.94 |
| Se6 | -59.635 | -0.12 | +12.33 | +23.43 |
| Se7 | -59.816 | +0.06 | +7.84 | +18.72 |
| Se8 | -59.803 | +0.05 | +7.46 | +17.81 |
| Se9 | -59.835 | +0.08 | +7.92 | +18.91 |
| Se10 | -59.827 | +0.07 | +5.80 | +16.27 |
| Se11 | -59.338 | -0.42 | +6.26 | +15.17 |
| Se12 | -60.133 | +0.38 | +10.18 | +20.52 |
| Se13 | -59.825 | +0.07 | +9.88 | +23.57 |
| Se14 | -59.598 | -0.16 | +12.52 | +23.79 |
| Se15 | -59.746 | -0.01 | +12.57 | +23.83 |
| Se16 | -59.296 | -0.46 | +6.56 | +15.71 |
| Se17 | -60.001 | +0.25 | +10.21 | +20.02 |
| Se18 | -59.739 | -0.01 | +5.89 | +16.56 |

The Madelung potentials are Ewald sums over point charges at the other nuclei. A higher one binds electrons more tightly, but it leaves out the atom's own charge and the shapes of its neighbours, so it need not follow small shifts. Their energy, E = ½ Σ qV, is -6.56 eV per atom with the Bader charges and -31.47 with the nominal ones.

## Elastic constants of Si3SnHgSe9, polymorph S58

The elastic tensor says how hard the crystal is to deform in each way, and so whether it is mechanically stable, how stiff a polycrystal or a film of it would be, and how fast sound travels in it. It is found here by straining the cell a little, relaxing the atoms and reading the stress.

The values are for this polymorph's structure S64.

### The set-up

The calculations are in VASP, with the projector augmented-wave method, plane waves up to 600 eV and r²SCAN+rVV10. The cell has 28 atoms, and its k-mesh is 4×3×1, centred on Γ. There is no spin polarisation or spin–orbit coupling. Every distorted cell keeps that mesh and the same Fourier grids, of which the finer is 96×100×288, so that the errors of the grids cancel between cells. VASP calculates one fixed geometry at a time, which is called a point, and a quasi-Newton optimiser outside it moves the atoms between points, with a first guess at the curvatures that it corrects as it goes. The first point of a run starts from rough orbitals in PBE.

These settings move the minimum a little, so the cell was relaxed again, from where an earlier relaxation had ended, and then the atoms alone. The points' volumes were 762.72, 778.06, 763.96, 764.58, 763.83, 763.83, 763.83, 763.83, 763.83, 763.83, 763.83, 763.83, 763.83, 763.83, 763.83 and 763.83 Å³. The second is a deliberate change, which tests the stress against the energy. A soft crystal's stress depends strongly on where its atoms sit, so the limit on forces is 3 meV/Å, or 6 after eight points. A relaxation that never meets its limits ends by calculating its best geometry again. VASP's input for the last of these points was:

```
ENCUT = 600
PREC = Normal
LASPH = True
GGA_COMPAT = False
LMAXMIX = 6
LREAL = False
ISIF = 2
ALGO = Normal
EDIFF = 1.4e-06
NELM = 100
NELMIN = 14
NBANDS = 126
ISMEAR = 0
SIGMA = 0.03
NGXF = 96
NGYF = 100
NGZF = 288
NGX = 48
NGY = 48
NGZ = 128
AMIX = 0.4
AMIX_MAG = 0.6
BMIX_MAG = 0.3
AMIN = 0.1
METAGGA = R2SCAN
LUSE_VDW = True
IVDW_NL = 2
BPARAM = 11.95
CPARAM = 0.0093
```

At the first point the electrons settled in these cycles, whose columns are the step, the energy in eV, its change, the change of the band energy, the number of evaluations, and the residuals of the orbitals and of the density:

```
DAV:   1    -0.465052100816E+03   -0.46505E+03   -0.52070E+00  3128   0.123E+01    0.424E+00
DAV:   2    -0.464950870448E+03    0.10123E+00   -0.41587E-01  3440   0.507E+00    0.300E+00
DAV:   3    -0.464951982957E+03   -0.11125E-02   -0.17668E-01  3392   0.178E+00    0.977E-01
DAV:   4    -0.464951392911E+03    0.59005E-03   -0.21876E-02  3384   0.939E-01    0.324E-01
DAV:   5    -0.464951500304E+03   -0.10739E-03   -0.30279E-03  3200   0.225E-01    0.113E-01
DAV:   6    -0.464951353394E+03    0.14691E-03   -0.43961E-04  3416   0.165E-01    0.486E-02
DAV:   7    -0.464951313958E+03    0.39436E-04   -0.97700E-05  2936   0.392E-02    0.231E-02
DAV:   8    -0.464951288466E+03    0.25492E-04   -0.15207E-05  2848   0.243E-02    0.896E-03
DAV:   9    -0.464951294984E+03   -0.65177E-05   -0.26295E-06  1512   0.114E-02    0.244E-03
DAV:  10    -0.464951291364E+03    0.36200E-05   -0.95520E-07  1400   0.176E-02    0.138E-03
DAV:  11    -0.464951291470E+03   -0.10574E-06   -0.64694E-07  1360   0.130E-02
```

For each point the next listing has VASP's last cycle, its energy in eV and its stress, and then the largest force. The stress is in kbar, in the order xx, yy, zz, xy, yz, zx, and is positive in compression. Below, stresses are multiplied by −0.1, to be in GPa and positive in tension, and are put in the order xx, yy, zz, yz, xz, xy.

```
point 1
DAV:  11    -0.464951291470E+03   -0.10574E-06   -0.64694E-07  1360   0.130E-02
   1 F= -.46495129E+03 E0= -.46495129E+03  d E =-.527529-101
  in kB       0.21497    -0.08479    -0.08618    -0.09318    -0.02825    -0.13823
  largest force 35.3 meV/Å
point 2
DAV:  16    -0.464937124267E+03   -0.44028E-06   -0.19820E-06  1408   0.155E-02
   1 F= -.46493712E+03 E0= -.46493712E+03  d E =-.223877E-72
  in kB      -3.24650    -3.43818    -3.08349    -0.04391    -0.01719    -0.10576
  largest force 30.1 meV/Å
point 3
DAV:  18    -0.464952520347E+03   -0.75017E-06   -0.20009E-06  1328   0.146E-02
   1 F= -.46495252E+03 E0= -.46495252E+03  d E =-.131008E-60
  in kB      -0.17242    -0.10263     0.02114     0.09147    -0.02942     0.06202
  largest force 28.3 meV/Å
point 4
DAV:  17    -0.464952629207E+03    0.30046E-06   -0.11857E-05  2000   0.323E-02
   1 F= -.46495263E+03 E0= -.46495263E+03  d E =-.904218E-65
  in kB      -0.29171    -0.24089    -0.28538     0.01683    -0.00781     0.02377
  largest force 19.5 meV/Å
point 5
DAV:  15    -0.464952803499E+03   -0.99881E-06   -0.41392E-06  1392   0.187E-02
   1 F= -.46495280E+03 E0= -.46495280E+03  d E =-.411792E-63
  in kB      -0.19016    -0.23666    -0.24759    -0.03713     0.00946    -0.02749
  largest force 8.2 meV/Å
point 6
DAV:   5    -0.464952802509E+03    0.89778E-07   -0.33789E-07  1064   0.949E-03
   1 F= -.46495280E+03 E0= -.46495280E+03  d E =-.434276E-63
  in kB      -0.15098    -0.20048    -0.20767    -0.04030     0.01094    -0.03058
  largest force 6.7 meV/Å
point 7
DAV:   9    -0.464952843516E+03   -0.90411E-07   -0.60311E-06  1496   0.167E-02
   1 F= -.46495284E+03 E0= -.46495284E+03  d E =-.284412E-62
  in kB      -0.33086    -0.31026    -0.27226    -0.00793     0.02694    -0.04835
  largest force 10.6 meV/Å
point 8
DAV:   9    -0.464952850508E+03    0.82879E-06   -0.35541E-06  1592   0.136E-02
   1 F= -.46495285E+03 E0= -.46495285E+03  d E =-.715248E-63
  in kB      -0.30044    -0.29614    -0.33060    -0.04382     0.01610    -0.04571
  largest force 23.8 meV/Å
point 9
DAV:   9    -0.464952869682E+03    0.12379E-06   -0.32079E-06  1568   0.168E-02
   1 F= -.46495287E+03 E0= -.46495287E+03  d E =-.455915E-62
  in kB      -0.29217    -0.32402    -0.33489    -0.02928     0.01664    -0.03529
  largest force 11.3 meV/Å
point 10
DAV:  14    -0.464952885257E+03   -0.95381E-07   -0.44479E-07  1064   0.958E-03
   1 F= -.46495289E+03 E0= -.46495289E+03  d E =-.512503E-62
  in kB      -0.23546    -0.23934    -0.23676    -0.02599     0.01433    -0.04520
  largest force 19.0 meV/Å
point 11
DAV:  14    -0.464952877206E+03   -0.30646E-07   -0.28247E-07  1056   0.785E-03
   1 F= -.46495288E+03 E0= -.46495288E+03  d E =-.236530E-62
  in kB      -0.23792    -0.22722    -0.23189    -0.00446     0.02698    -0.05666
  largest force 18.4 meV/Å
point 12
DAV:  14    -0.464952879607E+03   -0.41375E-06   -0.56408E-07  1064   0.142E-02
   1 F= -.46495288E+03 E0= -.46495288E+03  d E =-.150263E-61
  in kB      -0.19840    -0.18993    -0.22804    -0.02638     0.01728    -0.04331
  largest force 6.6 meV/Å
point 13
DAV:  14    -0.464952858370E+03   -0.51945E-06   -0.33020E-06  1472   0.150E-02
   1 F= -.46495286E+03 E0= -.46495286E+03  d E =-.551429E-61
  in kB      -0.22543    -0.20594    -0.21708    -0.02866     0.01728    -0.04948
  largest force 7.9 meV/Å
point 14
DAV:  14    -0.464952837556E+03   -0.65094E-07   -0.63454E-07  1064   0.120E-02
   1 F= -.46495284E+03 E0= -.46495284E+03  d E =-.119047E-60
  in kB      -0.23173    -0.23177    -0.21719    -0.03134     0.01851    -0.04558
  largest force 27.3 meV/Å
point 15
DAV:  14    -0.464952875358E+03    0.20154E-08   -0.19343E-07  1024   0.644E-03
   1 F= -.46495288E+03 E0= -.46495288E+03  d E =-.273349E-61
  in kB      -0.22733    -0.22301    -0.22304    -0.02759     0.02156    -0.04435
  largest force 3.0 meV/Å
point 16
DAV:  14    -0.464952875456E+03   -0.56025E-09   -0.30495E-08   968   0.319E-03
   1 F= -.46495288E+03 E0= -.46495288E+03  d E =-.275777E-61
  in kB      -0.22854    -0.22402    -0.22441    -0.02783     0.02152    -0.04431
  largest force 4.5 meV/Å
```

The last point's cell, and its atoms' positions in Å and forces in eV/Å, follow. The atoms are in the order 6 Si, 18 Se, 2 Sn and 2 Hg.

```
  volume of cell :      763.83
      direct lattice vectors                 reciprocal lattice vectors
     6.703941000 -0.000598111 -0.005574753     0.149138786 -0.085185505 -0.023575250
     3.335962606  5.840995339 -0.001981788     0.000024817  0.171193418  0.011476397
     2.336018083 -1.307795958 19.503341540     0.000042632 -0.000006954  0.051267693

 POSITION                                       TOTAL-FORCE (eV/Angst)
 -----------------------------------------------------------------------------------
      3.09382      0.93346      0.54332         0.000034      0.000181     -0.000279
      7.49620      1.10129      8.64044         0.000169     -0.000024      0.000242
      5.34624      5.04194      3.49812         0.000275      0.000031     -0.000069
      1.79019     -0.63231     11.59005        -0.000075      0.000044      0.000027
      4.02578      1.50183     18.16948         0.000632      0.000464      0.000219
      4.13540     -0.67693     13.42636         0.000176     -0.000303      0.000291
      2.90739      1.05758      7.77583         0.000021      0.000282     -0.000400
      6.51760      2.96551      7.76679         0.000348     -0.000125     -0.000018
      9.78462      5.17376      7.64778         0.000132     -0.000253     -0.000084
      5.35596      4.86363      1.21573         0.000430     -0.000022      0.000064
      5.33009      0.98762      0.93358         0.000388      0.000062     -0.000017
      1.96434      2.86843      0.95717        -0.000272     -0.000436      0.000156
      4.18879      3.26585      4.34237         0.000418     -0.000084      0.000223
      7.37856      5.01233      4.53745         0.000262     -0.000186     -0.000208
      7.72764      1.08903      4.32326         0.000249      0.000139     -0.000219
      4.76568      3.45929     17.27050        -0.000059      0.000423      0.000890
      8.73177      0.96493     17.34405         0.000476     -0.000797     -0.000508
      5.35056     -0.36918     17.73406         0.000185     -0.000611      0.000341
      4.03290      3.23725     11.25779         0.000208      0.000011      0.000200
      4.01456     -0.61994     11.11709         0.000221     -0.000009      0.000050
      7.36979      1.24330     10.90537         0.000106      0.000033     -0.000225
      5.44692      0.85860     14.35103         0.000407      0.000452     -0.001610
      8.56764     -0.46584     13.87681         0.000151     -0.000348     -0.000064
      8.01977      3.10822     14.22009         0.000613      0.000253     -0.000174
      5.31775      1.11943      3.45682         0.000317     -0.000568     -0.000248
      4.12876      3.09522      8.72040         0.000291      0.000408     -0.000217
     10.53209      2.82514     14.66061        -0.004366     -0.000929     -0.000790
      7.30297      3.06245     16.98150        -0.001736      0.001912      0.002428
 -----------------------------------------------------------------------------------
    total drift:                               -0.002168     -0.001871     -0.000669
```

This is the unstrained structure of polymorph S58. Reduced by its symmetry, with the conventional cell in Å and degrees and one atom of each site, it is:

```
P1; a 6.704, b 6.727, c 19.686, α 90.0, β 83.2, γ 60.3
Si 0.369 0.166 0.028
Si 0.820 0.288 0.443
Si 0.285 0.903 0.180
Si 0.048 0.025 0.594
Si 0.044 0.466 0.932
Si 0.358 0.038 0.689
Sn 0.616 0.231 0.177
Sn 0.147 0.630 0.447
Hg 0.984 0.652 0.752
Hg 0.428 0.719 0.871
Se 0.160 0.270 0.399
Se 0.536 0.597 0.398
Se 0.838 0.974 0.392
Se 0.356 0.847 0.063
Se 0.689 0.180 0.048
Se 0.026 0.502 0.049
Se 0.244 0.609 0.223
Se 0.566 0.910 0.233
Se 0.958 0.236 0.222
Se 0.009 0.791 0.886
Se 0.811 0.364 0.890
Se 0.411 0.140 0.909
Se 0.060 0.683 0.577
Se 0.389 0.022 0.570
Se 0.736 0.338 0.559
Se 0.401 0.312 0.736
Se 0.990 0.080 0.712
Se 0.596 0.696 0.729
Si has 4 Se at 2.22–2.33 Å; Sn has 4 Se at 2.53–2.58 Å; Hg has 4 Se at 2.56–3.00 Å.
```

Tensors and directions refer to the frame that has x along a and y in the plane of a and b. In it the conventional cell's vectors, in Å, are:

```
a = 6.7039 -0.0006 -0.0056
b = 3.3360 5.8410 -0.0020
c = 2.3360 -1.3078 19.5033
```

### The strained cells

Hooke's law in Voigt's notation is σ = C ε, where the indices 1 to 6 stand for xx, yy, zz, yz, xz and xy, and a shear is the engineering strain, twice the tensor's entry. The symmetry of this cell leaves 21 independent constants. Each strain gives six stresses, and 6 strains fix them all. Each is taken with both signs, and half the difference of the two stresses is used, which cancels the stress at rest and the term of second order. In each run the first point has the atoms carried along by the strain, and the later ones relax them at a fixed cell. The last geometry is calculated again, from its own orbitals, since the stress settles later than the energy. The forces' change between such repeats is their noise, and can take them a little over the limit.

Strain 1 is ε₁ = 1%.

```
point 1
DAV:  11    -0.464920824875E+03   -0.11224E-05   -0.65496E-07  1376   0.138E-02
   1 F= -.46492082E+03 E0= -.46492082E+03  d E =-.245650E-68
  in kB     -13.56644    -3.82912    -2.06142     0.19525    -0.09882    -0.46226
  largest force 245.8 meV/Å
point 2
DAV:  12    -0.464940487598E+03   -0.81932E-06   -0.81815E-06  2152   0.166E-02
   1 F= -.46494049E+03 E0= -.46494049E+03  d E =-.125322E-72
  in kB      -4.62098    -1.79266    -0.72072     0.29594     0.13045    -0.38244
  largest force 54.2 meV/Å
point 3
DAV:  22    -0.464938189313E+03   -0.13928E-05   -0.80656E-06  1464   0.176E-02
   1 F= -.46493819E+03 E0= -.46493819E+03  d E =-.423832E-69
  in kB      -4.60247    -1.74227    -0.66427     0.17032     0.13748    -0.33208
  largest force 41.1 meV/Å
point 4
DAV:  16    -0.464940747614E+03   -0.10186E-05   -0.84233E-07  1056   0.124E-02
   1 F= -.46494075E+03 E0= -.46494075E+03  d E =-.487933E-66
  in kB      -5.18590    -1.62271    -0.47504     0.30888     0.12870    -0.38868
  largest force 144.9 meV/Å
point 5
DAV:  15    -0.464939328284E+03   -0.25295E-06   -0.45504E-06  1336   0.205E-02
   1 F= -.46493933E+03 E0= -.46493933E+03  d E =-.403676E-64
  in kB      -6.34258    -2.09965    -0.94043     0.24443     0.11094    -0.36657
  largest force 57.0 meV/Å
point 6
DAV:  16    -0.464940469688E+03   -0.88450E-07   -0.11658E-06  1176   0.128E-02
   1 F= -.46494047E+03 E0= -.46494047E+03  d E =-.664433E-65
  in kB      -5.47046    -1.89920    -0.76673     0.26718     0.12696    -0.38479
  largest force 23.5 meV/Å
point 7
DAV:  14    -0.464940639293E+03   -0.97472E-07   -0.40780E-07  1064   0.982E-03
   1 F= -.46494064E+03 E0= -.46494064E+03  d E =-.173089E-64
  in kB      -5.41299    -1.93952    -0.81971     0.25932     0.13140    -0.38267
  largest force 13.1 meV/Å
point 8
DAV:  14    -0.464940705043E+03    0.11747E-07   -0.20408E-07  1064   0.671E-03
   1 F= -.46494071E+03 E0= -.46494071E+03  d E =-.294558E-64
  in kB      -5.42263    -1.96692    -0.83640     0.24894     0.13059    -0.37822
  largest force 13.3 meV/Å
point 9
DAV:  14    -0.464940731026E+03   -0.36751E-07   -0.32145E-07  1040   0.103E-02
   1 F= -.46494073E+03 E0= -.46494073E+03  d E =-.355400E-64
  in kB      -5.46281    -1.96404    -0.84076     0.25463     0.12942    -0.38907
  largest force 19.1 meV/Å
point 10
DAV:  14    -0.464940716239E+03   -0.20193E-06   -0.12854E-06  1088   0.140E-02
   1 F= -.46494072E+03 E0= -.46494072E+03  d E =-.415780E-64
  in kB      -5.48392    -1.95964    -0.82418     0.25012     0.12789    -0.40429
  largest force 17.9 meV/Å
point 11
DAV:  14    -0.464940665022E+03   -0.11189E-06   -0.61012E-07  1032   0.991E-03
   1 F= -.46494067E+03 E0= -.46494067E+03  d E =-.148615E-63
  in kB      -5.42225    -1.93683    -0.83523     0.21347     0.12366    -0.37403
  largest force 16.7 meV/Å
point 12
DAV:  14    -0.464940748895E+03   -0.10659E-06   -0.49875E-07  1064   0.113E-02
   1 F= -.46494075E+03 E0= -.46494075E+03  d E =-.430388E-63
  in kB      -5.30948    -1.91981    -0.78499     0.22482     0.10556    -0.34608
  largest force 22.9 meV/Å
point 13
DAV:  14    -0.464940608515E+03    0.42569E-06   -0.27202E-06  1416   0.177E-02
   1 F= -.46494061E+03 E0= -.46494061E+03  d E =-.125865E-62
  in kB      -5.36933    -1.93100    -0.83871     0.25879     0.10732    -0.36281
  largest force 45.5 meV/Å
point 14
DAV:  14    -0.464940764791E+03   -0.12175E-05   -0.20090E-06  1264   0.158E-02
   1 F= -.46494076E+03 E0= -.46494076E+03  d E =-.168182E-62
  in kB      -5.36410    -1.90373    -0.76219     0.24402     0.12855    -0.35786
  largest force 39.1 meV/Å
point 15
DAV:  14    -0.464940741099E+03   -0.88268E-07   -0.47119E-07  1064   0.884E-03
   1 F= -.46494074E+03 E0= -.46494074E+03  d E =-.294825E-62
  in kB      -5.48100    -1.93263    -0.82403     0.24363     0.11249    -0.37688
  largest force 24.1 meV/Å
point 16
DAV:  14    -0.464940740703E+03   -0.22156E-06   -0.55813E-07  1064   0.143E-02
   1 F= -.46494074E+03 E0= -.46494074E+03  d E =-.179559E-62
  in kB      -5.40718    -1.90318    -0.80108     0.20996     0.10365    -0.36052
  largest force 24.8 meV/Å
point 17
DAV:  14    -0.464940619673E+03   -0.92146E-07   -0.52845E-07  1064   0.103E-02
   1 F= -.46494062E+03 E0= -.46494062E+03  d E =-.102345E-61
  in kB      -5.27814    -1.95884    -0.84538     0.24956     0.14156    -0.39011
  largest force 16.8 meV/Å
point 18
DAV:  14    -0.464940774472E+03   -0.60212E-07   -0.86711E-07  1064   0.132E-02
   1 F= -.46494077E+03 E0= -.46494077E+03  d E =-.371306E-62
  in kB      -5.38253    -1.92204    -0.79890     0.23607     0.12091    -0.35697
  largest force 21.3 meV/Å
point 19
DAV:  14    -0.464940705149E+03   -0.45735E-06   -0.60822E-07  1064   0.138E-02
   1 F= -.46494071E+03 E0= -.46494071E+03  d E =-.729973E-61
  in kB      -5.43218    -1.98304    -0.84255     0.24704     0.13035    -0.38072
  largest force 29.1 meV/Å
point 20
DAV:  14    -0.464940705103E+03   -0.49840E-08   -0.46767E-08  1040   0.439E-03
   1 F= -.46494071E+03 E0= -.46494071E+03  d E =-.941501E-61
  in kB      -5.42162    -1.96574    -0.83378     0.24928     0.13029    -0.37854
  largest force 13.2 meV/Å
```

The last point's cell, positions and forces are:

```
  volume of cell :      771.47
      direct lattice vectors                 reciprocal lattice vectors
     6.770980400 -0.000598100 -0.005574800     0.147662165 -0.085185504 -0.023575251
     3.369322200  5.840995300 -0.001981800     0.000024571  0.171193419  0.011476397
     2.359378300 -1.307796000 19.503341500     0.000042210 -0.000006954  0.051267693

 POSITION                                       TOTAL-FORCE (eV/Angst)
 -----------------------------------------------------------------------------------
      3.12060      0.93504      0.53919         0.001042      0.001538     -0.000361
      7.57214      1.10208      8.64850         0.000750      0.000314     -0.000213
      5.39118      5.04812      3.49259         0.000242      0.001158     -0.000400
      1.82293     -0.63886     11.59253        -0.000001      0.000924      0.000628
      4.07659      1.50817     18.16791         0.001347      0.000024      0.000067
      4.17556     -0.67572     13.42896         0.000496      0.001545     -0.000880
      2.91461      1.06981      7.77170         0.000994     -0.001089      0.002254
      6.56641      2.95549      7.77696         0.001923      0.000599     -0.000793
      9.89856      5.17029      7.65767         0.001926      0.000689     -0.001786
      5.41429      4.86499      1.21067         0.000681      0.001386     -0.000468
      5.35995      0.98583      0.92544        -0.000282      0.000761      0.000824
      1.98703      2.86761      0.95673         0.000844      0.001307     -0.000976
      4.24293      3.26667      4.33941        -0.000088      0.000612     -0.001129
      7.42389      5.02867      4.53776        -0.000422     -0.000187     -0.000851
      7.77861      1.08578      4.31196        -0.000290      0.000619      0.000869
      4.83220      3.46000     17.26524        -0.001457      0.001438     -0.001143
      8.84319      0.97928     17.34542         0.001221      0.000460      0.000724
      5.40091     -0.36505     17.73008         0.000597      0.000239     -0.000515
      4.09366      3.23166     11.26411         0.000641      0.000660     -0.001003
      4.04902     -0.62849     11.11897        -0.001708      0.001447     -0.001232
      7.46378      1.23725     10.91489        -0.002292     -0.000706     -0.000504
      5.49048      0.86712     14.34005         0.001711      0.001719      0.000099
      8.67112     -0.47135     13.87924         0.003502      0.001048      0.000136
      8.10926      3.11156     14.22653        -0.000898      0.001417     -0.001409
      5.36187      1.11405      3.45036         0.000486     -0.000244      0.001702
      4.17155      3.08553      8.72554         0.001865     -0.000179      0.000299
     10.62562      2.82186     14.66421        -0.008741     -0.007831      0.006014
      7.37208      3.05448     16.98120        -0.004088     -0.009668      0.000048
 -----------------------------------------------------------------------------------
    total drift:                               -0.001996     -0.003824     -0.000577
```

Strain 1 reversed is ε₁ = −1%.

```
point 1
DAV:  11    -0.464918577635E+03    0.45759E-06   -0.70105E-07  1368   0.143E-02
   1 F= -.46491858E+03 E0= -.46491858E+03  d E =-.325905E-13
  in kB      14.26381     3.64534     1.75192    -0.29347     0.16221     0.39594
  largest force 267.6 meV/Å
point 2
DAV:  15    -0.464938814045E+03   -0.93809E-06   -0.68357E-07  1168   0.142E-02
   1 F= -.46493881E+03 E0= -.46493881E+03  d E =-.303062E-67
  in kB       5.46009     1.63751     0.62119    -0.37930    -0.11789     0.27567
  largest force 95.7 meV/Å
point 3
DAV:  33    -0.464925118770E+03    0.42757E-06   -0.31546E-06  1328   0.178E-02
   1 F= -.46492512E+03 E0= -.46492512E+03  d E =-.280595E-50
  in kB       2.08099     1.29575     0.22371    -0.12095    -0.10006     0.17849
  largest force 123.2 meV/Å
point 4
DAV:  17    -0.464938328586E+03   -0.28468E-06   -0.23624E-06  1272   0.158E-02
   1 F= -.46493833E+03 E0= -.46493833E+03  d E =-.592302E-62
  in kB       5.53523     1.81825     0.43319    -0.41195    -0.12678     0.29398
  largest force 35.0 meV/Å
point 5
DAV:  15    -0.464938989715E+03   -0.24613E-06   -0.66083E-06  1656   0.153E-02
   1 F= -.46493899E+03 E0= -.46493899E+03  d E =-.585306E-62
  in kB       5.29595     1.64984     0.47836    -0.38329    -0.12812     0.29450
  largest force 17.0 meV/Å
point 6
DAV:  14    -0.464939183810E+03   -0.57262E-08   -0.41879E-07  1064   0.100E-02
   1 F= -.46493918E+03 E0= -.46493918E+03  d E =-.547696E-61
  in kB       5.55331     1.74351     0.37554    -0.34375    -0.09059     0.31426
  largest force 8.1 meV/Å
point 7
DAV:  14    -0.464939261399E+03   -0.35033E-06   -0.29751E-06  1440   0.169E-02
   1 F= -.46493926E+03 E0= -.46493926E+03  d E =-.418265E-61
  in kB       5.48099     1.72001     0.42700    -0.33495    -0.09090     0.28440
  largest force 3.8 meV/Å
point 8
DAV:  14    -0.464939243201E+03   -0.70526E-07   -0.53371E-07  1064   0.981E-03
   1 F= -.46493924E+03 E0= -.46493924E+03  d E =-.172992E-60
  in kB       5.45608     1.71134     0.45528    -0.31401    -0.08085     0.29627
  largest force 7.7 meV/Å
point 9
DAV:  14    -0.464939125534E+03   -0.41869E-07   -0.47339E-07  1064   0.132E-02
   1 F= -.46493913E+03 E0= -.46493913E+03  d E =-.808297E-59
  in kB       5.42137     1.66840     0.43274    -0.30695    -0.06253     0.29149
  largest force 31.5 meV/Å
point 10
DAV:  17    -0.464939257869E+03   -0.91440E-06   -0.14061E-06  1168   0.124E-02
   1 F= -.46493926E+03 E0= -.46493926E+03  d E =-.156834E-59
  in kB       5.39012     1.68637     0.37522    -0.32140    -0.08233     0.29388
  largest force 11.6 meV/Å
point 11
DAV:  16    -0.464939230926E+03   -0.32104E-06   -0.21438E-06  1160   0.126E-02
   1 F= -.46493923E+03 E0= -.46493923E+03  d E =-.211761E-58
  in kB       4.91103     1.20734    -0.10757    -0.33905    -0.07961     0.28618
  largest force 18.3 meV/Å
point 12
DAV:  14    -0.464939251070E+03    0.13410E-07   -0.15686E-07  1008   0.624E-03
   1 F= -.46493925E+03 E0= -.46493925E+03  d E =-.497852E-59
  in kB       5.42545     1.69065     0.40707    -0.33490    -0.08197     0.29340
  largest force 7.8 meV/Å
point 13
DAV:  14    -0.464939264721E+03   -0.65957E-08   -0.30699E-07  1064   0.927E-03
   1 F= -.46493926E+03 E0= -.46493926E+03  d E =-.654434E-59
  in kB       5.45716     1.69261     0.41338    -0.31926    -0.06626     0.30080
  largest force 9.2 meV/Å
point 14
DAV:  14    -0.464939268428E+03   -0.44813E-07   -0.24767E-07  1016   0.880E-03
   1 F= -.46493927E+03 E0= -.46493927E+03  d E =-.804802E-59
  in kB       5.43065     1.68245     0.39913    -0.32151    -0.07071     0.29487
  largest force 7.2 meV/Å
point 15
DAV:  14    -0.464939013526E+03    0.26887E-06   -0.15644E-07  1080   0.847E-03
   1 F= -.46493901E+03 E0= -.46493901E+03  d E =-.319451E-58
  in kB       5.44985     1.72007     0.44850    -0.36187    -0.11945     0.29339
  largest force 46.7 meV/Å
point 16
DAV:  15    -0.464939266605E+03   -0.82112E-06   -0.43701E-06  1552   0.141E-02
   1 F= -.46493927E+03 E0= -.46493927E+03  d E =-.806552E-59
  in kB       5.45175     1.71497     0.42403    -0.33575    -0.08315     0.29715
  largest force 8.7 meV/Å
point 17
DAV:  14    -0.464939279718E+03   -0.47392E-07   -0.23413E-07  1024   0.808E-03
   1 F= -.46493928E+03 E0= -.46493928E+03  d E =-.157915E-58
  in kB       5.41527     1.66511     0.39046    -0.33704    -0.09001     0.29890
  largest force 15.1 meV/Å
point 18
DAV:  14    -0.464939230345E+03   -0.49276E-07   -0.14354E-07  1064   0.669E-03
   1 F= -.46493923E+03 E0= -.46493923E+03  d E =-.150650E-57
  in kB       5.41784     1.60095     0.37054    -0.32675    -0.10175     0.30298
  largest force 85.3 meV/Å
point 19
DAV:  14    -0.464939266005E+03   -0.15820E-06   -0.46491E-07  1056   0.118E-02
   1 F= -.46493927E+03 E0= -.46493927E+03  d E =-.175045E-59
  in kB       5.50271     1.75220     0.49196    -0.31055    -0.08626     0.29267
  largest force 55.8 meV/Å
point 20
DAV:  14    -0.464939262263E+03   -0.10157E-07   -0.98658E-08  1032   0.514E-03
   1 F= -.46493926E+03 E0= -.46493926E+03  d E =-.208228E-59
  in kB       5.47469     1.71088     0.43235    -0.33091    -0.08511     0.28724
  largest force 10.8 meV/Å
```

The last point's cell, positions and forces are:

```
  volume of cell :      756.19
      direct lattice vectors                 reciprocal lattice vectors
     6.636901600 -0.000598100 -0.005574800     0.150645238 -0.085185506 -0.023575251
     3.302603000  5.840995300 -0.001981800     0.000025067  0.171193419  0.011476397
     2.312657900 -1.307796000 19.503341500     0.000043063 -0.000006954  0.051267693

 POSITION                                       TOTAL-FORCE (eV/Angst)
 -----------------------------------------------------------------------------------
      3.06389      0.93125      0.54839         0.000277     -0.000719      0.000403
      7.42052      1.09996      8.63305         0.000241     -0.000411     -0.001168
      5.30428      5.03338      3.50414        -0.000016     -0.000398      0.000208
      1.75732     -0.62744     11.58729         0.000224     -0.000398     -0.000907
      3.97275      1.49790     18.17145        -0.001913     -0.000860     -0.000821
      4.09372     -0.67908     13.42376         0.000047     -0.000765     -0.000045
      2.89901      1.04682      7.77757         0.000188     -0.000669     -0.000019
      6.46869      2.97426      7.75740        -0.000391      0.000127      0.000617
      9.67110      5.17640      7.63965        -0.001574     -0.000616      0.000120
      5.29680      4.86029      1.22142         0.001409     -0.001320     -0.000523
      5.29761      0.98954      0.93994         0.000425     -0.000224     -0.000042
      1.93934      2.86902      0.95859        -0.001342     -0.001256      0.000437
      4.14137      3.26219      4.34920        -0.002289      0.000168     -0.000943
      7.33658      4.99513      4.53653        -0.000057     -0.001276     -0.000658
      7.67926      1.08964      4.33390         0.000278     -0.000221     -0.000667
      4.69929      3.46008     17.27651         0.000014     -0.000067      0.000503
      8.61813      0.95559     17.34194        -0.002240      0.000905      0.000478
      5.29783     -0.37126     17.73896         0.001238     -0.000013     -0.000862
      3.97295      3.24075     11.25194        -0.001272      0.000065      0.000361
      3.97998     -0.61246     11.11534         0.000090     -0.002156      0.000554
      7.27840      1.24936     10.89645        -0.000305     -0.000654     -0.000737
      5.39842      0.84931     14.36497         0.001471     -0.000467     -0.000856
      8.46281     -0.46107     13.87411        -0.000672     -0.000728     -0.000457
      7.92995      3.10348     14.21122         0.000479      0.000568     -0.001010
      5.27664      1.12274      3.46159        -0.001241      0.000562      0.000491
      4.08611      3.10353      8.71573        -0.000250     -0.000011     -0.000450
     10.43910      2.83290     14.65787         0.004401      0.006444      0.007502
      7.23569      3.07966     16.97493         0.002778      0.004389     -0.001510
 -----------------------------------------------------------------------------------
    total drift:                                0.002772      0.006026      0.000733
```

Strain 2 is ε₂ = 1%.

```
point 1
DAV:  11    -0.464923284203E+03    0.91019E-06   -0.76651E-07  1336   0.150E-02
   1 F= -.46492328E+03 E0= -.46492328E+03  d E =-.122669E-10
  in kB      -3.80101   -12.56359    -2.33083     0.19365     0.33921    -0.17862
  largest force 191.4 meV/Å
point 2
DAV:  13    -0.464941768230E+03    0.50308E-06   -0.28950E-06  1552   0.200E-02
   1 F= -.46494177E+03 E0= -.46494177E+03  d E =-.732826-106
  in kB      -1.72443    -4.14198    -0.72840    -0.10743     0.05757    -0.08119
  largest force 53.0 meV/Å
point 3
DAV:  16    -0.464939553264E+03   -0.38076E-06   -0.26071E-06  1624   0.131E-02
   1 F= -.46493955E+03 E0= -.46493955E+03  d E =-.130774E-98
  in kB      -1.95151    -4.21100    -0.77552    -0.26198    -0.08446    -0.00073
  largest force 25.4 meV/Å
point 4
DAV:  17    -0.464941847583E+03   -0.13815E-06   -0.49666E-06  1528   0.141E-02
   1 F= -.46494185E+03 E0= -.46494185E+03  d E =-.455447E-89
  in kB      -2.01602    -4.90317    -0.94041    -0.11960     0.03810    -0.07052
  largest force 43.4 meV/Å
point 5
DAV:  14    -0.464941920255E+03    0.60773E-06   -0.34765E-06  1576   0.116E-02
   1 F= -.46494192E+03 E0= -.46494192E+03  d E =-.130928E-82
  in kB      -1.97981    -5.18277    -0.84385    -0.09147     0.08097    -0.06705
  largest force 15.2 meV/Å
point 6
DAV:  15    -0.464942003987E+03   -0.52497E-06   -0.67207E-06  1648   0.173E-02
   1 F= -.46494200E+03 E0= -.46494200E+03  d E =-.151157E-79
  in kB      -1.88831    -4.78737    -0.90245    -0.17212     0.08100    -0.05459
  largest force 8.7 meV/Å
point 7
DAV:  14    -0.464942008576E+03    0.26364E-07   -0.27230E-07  1064   0.787E-03
   1 F= -.46494201E+03 E0= -.46494201E+03  d E =-.507996E-74
  in kB      -1.88811    -4.81427    -0.87713    -0.14708     0.06933    -0.05878
  largest force 4.4 meV/Å
point 8
DAV:  14    -0.464942016714E+03   -0.14687E-07   -0.15797E-07  1048   0.593E-03
   1 F= -.46494202E+03 E0= -.46494202E+03  d E =-.322886E-71
  in kB      -1.88555    -4.85106    -0.87481    -0.13731     0.07162    -0.06787
  largest force 9.4 meV/Å
point 9
DAV:  14    -0.464942001338E+03    0.13262E-05   -0.51634E-06  1664   0.154E-02
   1 F= -.46494200E+03 E0= -.46494200E+03  d E =-.210352E-69
  in kB      -1.87775    -4.88949    -0.83273    -0.11669     0.07857    -0.07813
  largest force 11.5 meV/Å
point 10
DAV:  14    -0.464942063262E+03   -0.31996E-06   -0.36221E-06  1208   0.130E-02
   1 F= -.46494206E+03 E0= -.46494206E+03  d E =-.253331E-68
  in kB      -1.88397    -4.84921    -0.87697    -0.14771     0.08381    -0.05985
  largest force 9.1 meV/Å
point 11
DAV:  14    -0.464942056816E+03   -0.22461E-07   -0.21289E-07  1040   0.667E-03
   1 F= -.46494206E+03 E0= -.46494206E+03  d E =-.302810E-68
  in kB      -1.86731    -4.81830    -0.87013    -0.15888     0.07674    -0.06113
  largest force 3.4 meV/Å
point 12
DAV:  14    -0.464942056955E+03   -0.10474E-07   -0.33425E-08   992   0.337E-03
   1 F= -.46494206E+03 E0= -.46494206E+03  d E =-.306623E-68
  in kB      -1.85850    -4.81040    -0.86208    -0.15837     0.07688    -0.06115
  largest force 8.0 meV/Å
```

The last point's cell, positions and forces are:

```
  volume of cell :      771.47
      direct lattice vectors                 reciprocal lattice vectors
     6.703941000 -0.000604100 -0.005574800     0.149138786 -0.084342083 -0.023575251
     3.335962600  5.899405300 -0.001981800     0.000024817  0.169498433  0.011476398
     2.336018100 -1.320874000 19.503341500     0.000042632 -0.000006885  0.051267693

 POSITION                                       TOTAL-FORCE (eV/Angst)
 -----------------------------------------------------------------------------------
      3.08078      0.94633      0.53794        -0.000015     -0.000289     -0.000195
      7.51298      1.10482      8.64758        -0.000003     -0.000272      0.000140
      5.34581      5.09734      3.49199         0.000273     -0.000093     -0.000623
      1.79116     -0.64129     11.59760         0.000386     -0.000147     -0.000258
      4.01847      1.50885     18.16431        -0.000434     -0.000608      0.000562
      4.13232     -0.67853     13.43369         0.000085     -0.000228     -0.000784
      2.92768      1.08662      7.78708        -0.000204     -0.000286     -0.000337
      6.53537      2.97099      7.77293        -0.000319      0.000261     -0.000277
      9.82356      5.22484      7.64492         0.000011     -0.000001     -0.000655
      5.35130      4.92779      1.20893        -0.000512     -0.000561     -0.000724
      5.31751      1.00934      0.92756         0.000214      0.000238     -0.000810
      1.95162      2.88294      0.95292        -0.000732      0.000059     -0.000222
      4.20324      3.30834      4.33753         0.000227      0.000023      0.000331
      7.37937      5.09001      4.53074         0.000145      0.000163      0.000103
      7.72450      1.08580      4.31947        -0.000313      0.000313      0.000517
      4.75520      3.47512     17.27363        -0.001413     -0.000027     -0.001944
      8.72351      0.97703     17.33256         0.000970     -0.001000     -0.001681
      5.33145     -0.37349     17.72984        -0.000697     -0.001533     -0.000484
      4.04052      3.28225     11.26100        -0.000756      0.000337     -0.000868
      4.01570     -0.62200     11.12456         0.000206     -0.000593     -0.000740
      7.37178      1.23625     10.91269        -0.000013      0.000367     -0.000173
      5.44079      0.86672     14.35276         0.000771     -0.001250      0.000200
      8.56370     -0.47814     13.88450         0.000792     -0.000382      0.000298
      8.01337      3.15877     14.22234        -0.000847     -0.001115      0.002007
      5.31341      1.14655      3.45139         0.000845      0.000716     -0.000115
      4.14498      3.13364      8.72364         0.000425      0.000384     -0.000276
     10.52088      2.82873     14.65899        -0.002937     -0.001139      0.004887
      7.29282      3.07699     16.98076         0.003845      0.006662      0.002120
 -----------------------------------------------------------------------------------
    total drift:                               -0.000046      0.001725      0.002058
```

Strain 2 reversed is ε₂ = −1%.

```
point 1
DAV:  11    -0.464921148934E+03   -0.37148E-06   -0.70065E-07  1336   0.143E-02
   1 F= -.46492115E+03 E0= -.46492115E+03  d E =-.894735-103
  in kB       3.64641    13.09865     2.02985    -0.28659    -0.34059     0.08995
  largest force 206.7 meV/Å
point 2
DAV:  13    -0.464939806733E+03   -0.47303E-06   -0.76075E-06  2008   0.186E-02
   1 F= -.46493981E+03 E0= -.46493981E+03  d E =-.403139E-78
  in kB       1.46584     4.63363     0.35515     0.04656    -0.00662    -0.01775
  largest force 20.9 meV/Å
point 3
DAV:  14    -0.464939369058E+03    0.12831E-05   -0.74081E-07  1240   0.145E-02
   1 F= -.46493937E+03 E0= -.46493937E+03  d E =-.796833E-59
  in kB       1.55751     4.62627     0.33211     0.20211     0.06743    -0.02789
  largest force 46.7 meV/Å
point 4
DAV:  13    -0.464940218535E+03    0.68369E-06   -0.57128E-06  1896   0.218E-02
   1 F= -.46494022E+03 E0= -.46494022E+03  d E =-.867734E-54
  in kB       1.49056     4.69139     0.25420     0.03447     0.01649    -0.00527
  largest force 27.3 meV/Å
point 5
DAV:  16    -0.464939992897E+03   -0.25746E-06   -0.55818E-07  1064   0.114E-02
   1 F= -.46493999E+03 E0= -.46493999E+03  d E =-.645831E-54
  in kB       1.90468     5.09153     0.53232     0.07686     0.04765     0.00533
  largest force 26.4 meV/Å
point 6
DAV:  14    -0.464940206154E+03   -0.38966E-07   -0.42873E-07  1064   0.114E-02
   1 F= -.46494021E+03 E0= -.46494021E+03  d E =-.114515E-53
  in kB       1.73541     4.94744     0.46444     0.07222     0.01915    -0.00378
  largest force 8.5 meV/Å
point 7
DAV:  14    -0.464940226566E+03    0.10929E-05   -0.18524E-06  1160   0.121E-02
   1 F= -.46494023E+03 E0= -.46494023E+03  d E =-.160140E-52
  in kB       1.67763     4.93828     0.40134     0.11802     0.02031    -0.02163
  largest force 22.1 meV/Å
point 8
DAV:  14    -0.464940239195E+03   -0.40331E-06   -0.45815E-06  1592   0.156E-02
   1 F= -.46494024E+03 E0= -.46494024E+03  d E =-.233536E-53
  in kB       1.72157     4.99094     0.47965     0.11838    -0.00930    -0.03716
  largest force 9.0 meV/Å
point 9
DAV:  14    -0.464940273537E+03   -0.11787E-08   -0.32566E-07  1048   0.957E-03
   1 F= -.46494027E+03 E0= -.46494027E+03  d E =-.202419E-53
  in kB       1.69918     4.98666     0.47434     0.11583    -0.00059    -0.02168
  largest force 6.3 meV/Å
point 10
DAV:  14    -0.464940285323E+03    0.12064E-07   -0.22934E-07  1040   0.767E-03
   1 F= -.46494029E+03 E0= -.46494029E+03  d E =-.254433E-53
  in kB       1.71065     4.99384     0.47344     0.10670    -0.00390    -0.02339
  largest force 12.3 meV/Å
point 11
DAV:  14    -0.464940295559E+03   -0.33478E-06   -0.20499E-07  1064   0.769E-03
   1 F= -.46494030E+03 E0= -.46494030E+03  d E =-.813109E-53
  in kB       1.65613     4.90145     0.41085     0.12065    -0.01521    -0.02382
  largest force 29.3 meV/Å
point 12
DAV:  18    -0.464938929245E+03   -0.63144E-07   -0.12329E-06  1264   0.109E-02
   1 F= -.46493893E+03 E0= -.46493893E+03  d E =-.172094E-48
  in kB       1.81249     4.85221     0.51114     0.12327    -0.08439    -0.00646
  largest force 44.2 meV/Å
point 13
DAV:  15    -0.464940220996E+03    0.92559E-06   -0.12465E-05  2464   0.172E-02
   1 F= -.46494022E+03 E0= -.46494022E+03  d E =-.239220E-51
  in kB       1.66490     4.83936     0.42575     0.13731    -0.01779     0.00698
  largest force 9.3 meV/Å
point 14
DAV:  14    -0.464939864973E+03   -0.25238E-06   -0.54697E-07  1064   0.101E-02
   1 F= -.46493986E+03 E0= -.46493986E+03  d E =-.380046E-50
  in kB       1.66349     4.86167     0.44552     0.11186    -0.09313    -0.00798
  largest force 28.0 meV/Å
point 15
DAV:  14    -0.464940210639E+03    0.95360E-06   -0.34933E-06  1416   0.142E-02
   1 F= -.46494021E+03 E0= -.46494021E+03  d E =-.168844E-51
  in kB       1.42665     4.60128     0.24332     0.13498    -0.08407     0.00623
  largest force 87.9 meV/Å
point 16
DAV:  14    -0.464940210510E+03   -0.22734E-07   -0.16086E-07  1064   0.768E-03
   1 F= -.46494021E+03 E0= -.46494021E+03  d E =-.312991E-51
  in kB       1.67881     4.89145     0.46679     0.12786    -0.03911    -0.00070
  largest force 23.1 meV/Å
point 17
DAV:  14    -0.464940246217E+03   -0.20398E-07   -0.14592E-07   976   0.577E-03
   1 F= -.46494025E+03 E0= -.46494025E+03  d E =-.225407E-51
  in kB       1.64867     4.91731     0.45678     0.11853    -0.04343    -0.00867
  largest force 19.4 meV/Å
point 18
DAV:  14    -0.464940259476E+03    0.87716E-06   -0.71368E-06  1680   0.179E-02
   1 F= -.46494026E+03 E0= -.46494026E+03  d E =-.124457E-51
  in kB       1.56174     4.95929     0.45909     0.11628    -0.06559    -0.02504
  largest force 7.6 meV/Å
point 19
DAV:  14    -0.464940271535E+03   -0.12982E-06   -0.44982E-07  1056   0.128E-02
   1 F= -.46494027E+03 E0= -.46494027E+03  d E =-.218938E-53
  in kB       1.65741     4.93942     0.44131     0.13088     0.00018    -0.01694
  largest force 39.1 meV/Å
point 20
DAV:  14    -0.464940273698E+03   -0.20773E-08   -0.64968E-08  1048   0.416E-03
   1 F= -.46494027E+03 E0= -.46494027E+03  d E =-.217253E-53
  in kB       1.69254     4.97946     0.46648     0.11511    -0.00119    -0.02221
  largest force 10.6 meV/Å
```

The last point's cell, positions and forces are:

```
  volume of cell :      756.19
      direct lattice vectors                 reciprocal lattice vectors
     6.703941000 -0.000592100 -0.005574800     0.149138786 -0.086045965 -0.023575251
     3.335962600  5.782585300 -0.001981800     0.000024816  0.172922647  0.011476397
     2.336018100 -1.294718000 19.503341500     0.000042632 -0.000007024  0.051267693

 POSITION                                       TOTAL-FORCE (eV/Angst)
 -----------------------------------------------------------------------------------
      3.10613      0.92290      0.54964        -0.000042     -0.000734     -0.000648
      7.48354      1.09910      8.63324        -0.000540     -0.000633     -0.000495
      5.34905      4.98619      3.50518        -0.000530     -0.000801      0.000045
      1.79040     -0.62380     11.58242        -0.000538     -0.000516     -0.000284
      4.03047      1.49644     18.17772         0.000560     -0.000634     -0.001126
      4.13775     -0.67451     13.41747         0.000076     -0.000676      0.000095
      2.89013      1.03174      7.76253        -0.000189     -0.000502      0.000140
      6.50393      2.96171      7.76189        -0.000171     -0.000582     -0.000155
      9.75068      5.12414      7.65044        -0.000254     -0.000417     -0.000520
      5.36289      4.80039      1.22355        -0.000298     -0.000424     -0.000090
      5.34229      0.97049      0.93913        -0.000739     -0.001027     -0.000089
      1.97529      2.85539      0.96411        -0.000744     -0.001213     -0.000661
      4.17812      3.22271      4.34891         0.000038     -0.000613      0.000203
      7.37995      4.93470      4.54504        -0.000401     -0.000072     -0.000340
      7.73249      1.09168      4.32707        -0.000303     -0.000198     -0.000649
      4.77058      3.44421     17.26636        -0.000340     -0.000421     -0.001111
      8.73754      0.95432     17.35765         0.000399     -0.000082     -0.001206
      5.36475     -0.36350     17.73995         0.000265     -0.000416     -0.000680
      4.02622      3.19244     11.25415         0.000754     -0.000762     -0.000714
      4.01447     -0.61859     11.10855        -0.000582      0.000024     -0.000712
      7.37095      1.25068     10.89775        -0.000758     -0.000716     -0.000446
      5.45447      0.85078     14.34579        -0.000025     -0.001083      0.000359
      8.57198     -0.45643     13.86869        -0.000024     -0.000962      0.000214
      8.02198      3.05775     14.21649        -0.000116     -0.000741     -0.000060
      5.32403      1.09123      3.46216         0.001141      0.001497      0.000002
      4.11670      3.05801      8.71688        -0.000619     -0.001703      0.002063
     10.53341      2.80873     14.66380         0.002051      0.007998      0.006604
      7.30360      3.04224     16.97729         0.001928      0.006409      0.000262
 -----------------------------------------------------------------------------------
    total drift:                                0.002432     -0.002504      0.002849
```

Strain 3 is ε₃ = 1%.

```
point 1
DAV:  11    -0.464921845050E+03   -0.80589E-06   -0.64630E-07  1376   0.138E-02
   1 F= -.46492185E+03 E0= -.46492185E+03  d E =-.174683E-83
  in kB      -2.07906    -2.35042   -13.14471    -0.10858    -0.01328    -0.28272
  largest force 246.4 meV/Å
point 2
DAV:  11    -0.464945393571E+03    0.64718E-06   -0.16325E-06  1288   0.155E-02
   1 F= -.46494539E+03 E0= -.46494539E+03  d E =-.106449E-67
  in kB      -0.75436    -0.80455    -2.69854     0.03488     0.36518    -0.33287
  largest force 17.2 meV/Å
point 3
DAV:   9    -0.464945614926E+03   -0.18819E-06   -0.67558E-06  1656   0.200E-02
   1 F= -.46494561E+03 E0= -.46494561E+03  d E =-.108081E-63
  in kB      -0.83237    -0.87640    -3.34338    -0.03644     0.28219    -0.29000
  largest force 15.3 meV/Å
point 4
DAV:  12    -0.464945540667E+03    0.13120E-05   -0.17339E-06  1248   0.121E-02
   1 F= -.46494554E+03 E0= -.46494554E+03  d E =-.896191E-61
  in kB      -0.67196    -0.73510    -3.47094    -0.03997     0.26247    -0.27131
  largest force 43.4 meV/Å
point 5
DAV:  14    -0.464945617838E+03    0.24702E-06   -0.37484E-07  1072   0.966E-03
   1 F= -.46494562E+03 E0= -.46494562E+03  d E =-.505420E-62
  in kB      -0.75863    -0.84577    -3.46952    -0.06909     0.28047    -0.29497
  largest force 115.1 meV/Å
point 6
DAV:  14    -0.464945447692E+03   -0.87624E-06   -0.24800E-07  1064   0.899E-03
   1 F= -.46494545E+03 E0= -.46494545E+03  d E =-.156705E-62
  in kB      -0.34188    -0.37974    -2.67421     0.02862     0.33555    -0.31229
  largest force 100.6 meV/Å
point 7
DAV:  14    -0.464945607034E+03   -0.12753E-06   -0.37594E-07  1064   0.100E-02
   1 F= -.46494561E+03 E0= -.46494561E+03  d E =-.144202E-61
  in kB      -0.71017    -0.81947    -3.34462    -0.06517     0.28578    -0.29925
  largest force 26.7 meV/Å
point 8
DAV:  14    -0.464945641015E+03   -0.16180E-06   -0.56585E-07  1064   0.898E-03
   1 F= -.46494564E+03 E0= -.46494564E+03  d E =-.103140E-61
  in kB      -0.67906    -0.78541    -3.28626    -0.04287     0.30780    -0.29499
  largest force 4.4 meV/Å
point 9
DAV:  14    -0.464945637037E+03   -0.67757E-07   -0.33706E-07  1064   0.944E-03
   1 F= -.46494564E+03 E0= -.46494564E+03  d E =-.751977E-62
  in kB      -0.72464    -0.79722    -3.31360    -0.02523     0.30393    -0.29712
  largest force 24.8 meV/Å
point 10
DAV:  15    -0.464944986714E+03   -0.38313E-06   -0.11535E-06  1088   0.972E-03
   1 F= -.46494499E+03 E0= -.46494499E+03  d E =-.123980E-63
  in kB      -0.86585    -0.78855    -3.39965     0.06397     0.32852    -0.32572
  largest force 32.8 meV/Å
point 11
DAV:  14    -0.464945557517E+03    0.45162E-06   -0.30323E-06  1416   0.165E-02
   1 F= -.46494556E+03 E0= -.46494556E+03  d E =-.136836E-62
  in kB      -0.75734    -0.78575    -3.30589     0.00387     0.31751    -0.31561
  largest force 5.1 meV/Å
point 12
DAV:  14    -0.464945397777E+03    0.11727E-05   -0.12388E-06  1136   0.125E-02
   1 F= -.46494540E+03 E0= -.46494540E+03  d E =-.809391E-63
  in kB      -0.69727    -0.71706    -3.20258    -0.02472     0.29875    -0.28365
  largest force 47.1 meV/Å
point 13
DAV:  14    -0.464945562338E+03   -0.27277E-06   -0.23153E-07  1064   0.892E-03
   1 F= -.46494556E+03 E0= -.46494556E+03  d E =-.124526E-62
  in kB      -0.82935    -0.85887    -3.38312     0.00654     0.33459    -0.29597
  largest force 67.5 meV/Å
point 14
DAV:  14    -0.464945503189E+03   -0.21322E-07   -0.31002E-07  1064   0.103E-02
   1 F= -.46494550E+03 E0= -.46494550E+03  d E =-.976576E-63
  in kB      -0.75494    -0.78742    -3.28120    -0.03362     0.31165    -0.27968
  largest force 11.9 meV/Å
point 15
DAV:  14    -0.464945554123E+03   -0.89058E-08   -0.14313E-07   984   0.561E-03
   1 F= -.46494555E+03 E0= -.46494555E+03  d E =-.225523E-62
  in kB      -0.75859    -0.77149    -3.27310    -0.02512     0.31165    -0.29462
  largest force 7.0 meV/Å
point 16
DAV:  14    -0.464945565080E+03   -0.23247E-08   -0.19059E-07   992   0.639E-03
   1 F= -.46494557E+03 E0= -.46494557E+03  d E =-.415470E-62
  in kB      -0.77706    -0.80447    -3.29842    -0.02522     0.30546    -0.29193
  largest force 9.4 meV/Å
point 17
DAV:  14    -0.464945560458E+03    0.89567E-07   -0.92567E-07  1064   0.168E-02
   1 F= -.46494556E+03 E0= -.46494556E+03  d E =-.274807E-61
  in kB      -0.76654    -0.77045    -3.25564    -0.03511     0.30072    -0.28397
  largest force 21.2 meV/Å
point 18
DAV:  14    -0.464945495549E+03    0.11426E-05   -0.59838E-07  1032   0.126E-02
   1 F= -.46494550E+03 E0= -.46494550E+03  d E =-.156059E-59
  in kB      -0.83578    -0.87158    -3.30056    -0.03070     0.30245    -0.27241
  largest force 42.8 meV/Å
point 19
DAV:  14    -0.464945642479E+03    0.27863E-07   -0.17383E-07  1064   0.602E-03
   1 F= -.46494564E+03 E0= -.46494564E+03  d E =-.307242E-61
  in kB      -0.66352    -0.74812    -3.26081    -0.03170     0.30129    -0.29375
  largest force 27.5 meV/Å
point 20
DAV:  14    -0.464945642382E+03   -0.12980E-07   -0.11357E-07  1040   0.486E-03
   1 F= -.46494564E+03 E0= -.46494564E+03  d E =-.300564E-61
  in kB      -0.70388    -0.79624    -3.30592    -0.03983     0.29774    -0.29848
  largest force 14.7 meV/Å
```

The last point's cell, positions and forces are:

```
  volume of cell :      771.47
      direct lattice vectors                 reciprocal lattice vectors
     6.703941000 -0.000598100 -0.005630500     0.149138786 -0.085185505 -0.023341832
     3.335962600  5.840995300 -0.002001600     0.000024817  0.171193419  0.011362770
     2.336018100 -1.307796000 19.698374900     0.000042632 -0.000006954  0.050760092

 POSITION                                       TOTAL-FORCE (eV/Angst)
 -----------------------------------------------------------------------------------
      3.08503      0.94884      0.54088        -0.000489     -0.000283      0.000266
      7.51466      1.09077      8.74725         0.000061     -0.000594     -0.000750
      5.34208      5.06264      3.51392        -0.000119     -0.000405      0.000219
      1.79872     -0.64629     11.71272        -0.000247     -0.000780     -0.000511
      4.02026      1.50456     18.34033        -0.000352     -0.000290      0.000022
      4.12929     -0.68759     13.57143        -0.000894     -0.003036      0.000075
      2.92567      1.04991      7.88217         0.000059     -0.000728     -0.000160
      6.53560      2.95706      7.87640        -0.000024     -0.000320     -0.000123
      9.81134      5.16414      7.74412        -0.000143     -0.000647     -0.000367
      5.34600      4.88529      1.23044        -0.000301     -0.000542     -0.000454
      5.32115      1.00697      0.93692        -0.000237     -0.000701     -0.000283
      1.95595      2.88850      0.93406        -0.000281     -0.000016      0.000888
      4.19015      3.28355      4.35930        -0.000352     -0.000556     -0.000173
      7.37350      5.03691      4.55418        -0.000272     -0.000420      0.000001
      7.71721      1.10395      4.34496         0.000033     -0.000411     -0.000278
      4.75849      3.45460     17.42375        -0.003065     -0.000450     -0.000985
      8.72605      0.96162     17.51651        -0.000114     -0.001071     -0.000309
      5.34318     -0.37305     17.92528        -0.001185     -0.001600     -0.000658
      4.04470      3.22347     11.36949        -0.000004     -0.000896      0.000384
      4.02757     -0.63452     11.26066        -0.000209     -0.000308     -0.001119
      7.38492      1.22946     11.01428         0.000020     -0.000576      0.000448
      5.43576      0.84858     14.50484         0.000924     -0.001776      0.000641
      8.55704     -0.47932     14.00112        -0.000151     -0.000875      0.000623
      8.00681      3.10093     14.37868        -0.001565      0.000046      0.002360
      5.31227      1.13820      3.46346         0.000453     -0.000623     -0.000153
      4.14669      3.08694      8.83020        -0.000273     -0.000624     -0.000632
     10.51744      2.80901     14.80398         0.003128      0.005091      0.003446
      7.29626      3.05675     17.15513         0.005597      0.013390     -0.002418
 -----------------------------------------------------------------------------------
    total drift:                                0.003700      0.013824      0.006462
```

Strain 3 reversed is ε₃ = −1%.

```
point 1
DAV:  11    -0.464919268841E+03   -0.72998E-06   -0.64637E-07  1312   0.139E-02
   1 F= -.46491927E+03 E0= -.46491927E+03  d E =-.100985E-11
  in kB       1.71900     2.02463    13.95407     0.06140     0.08080     0.21131
  largest force 269.2 meV/Å
point 2
DAV:  11    -0.464943867921E+03    0.82283E-06   -0.13600E-05  2624   0.263E-02
   1 F= -.46494387E+03 E0= -.46494387E+03  d E =-.199987E-68
  in kB       0.40997     0.42504     3.31728    -0.05036    -0.24075     0.31331
  largest force 16.8 meV/Å
point 3
DAV:  12    -0.464943935354E+03    0.42921E-06   -0.12816E-05  2176   0.199E-02
   1 F= -.46494394E+03 E0= -.46494394E+03  d E =-.201438E-63
  in kB       0.39485     0.48985     3.29519     0.00800    -0.31235     0.22922
  largest force 39.1 meV/Å
point 4
DAV:  12    -0.464944159424E+03    0.59341E-06   -0.23137E-06  1336   0.137E-02
   1 F= -.46494416E+03 E0= -.46494416E+03  d E =-.125765E-63
  in kB       0.40616     0.50850     3.31622    -0.01529    -0.31302     0.24939
  largest force 23.5 meV/Å
point 5
DAV:  15    -0.464944076218E+03   -0.11064E-05   -0.81381E-06  1800   0.182E-02
   1 F= -.46494408E+03 E0= -.46494408E+03  d E =-.622202E-62
  in kB       0.48790     0.53280     3.35276    -0.01897    -0.24624     0.29472
  largest force 10.9 meV/Å
point 6
DAV:  14    -0.464944236134E+03   -0.64192E-07   -0.41832E-07  1040   0.818E-03
   1 F= -.46494424E+03 E0= -.46494424E+03  d E =-.445156E-62
  in kB       0.43737     0.51674     3.30263    -0.00197    -0.26306     0.24787
  largest force 8.1 meV/Å
point 7
DAV:  14    -0.464944197502E+03   -0.54522E-06   -0.71154E-07  1064   0.167E-02
   1 F= -.46494420E+03 E0= -.46494420E+03  d E =-.645585E-62
  in kB       0.35882     0.45168     3.26830    -0.03685    -0.29614     0.25276
  largest force 39.7 meV/Å
point 8
DAV:  15    -0.464944224300E+03   -0.67930E-06   -0.13746E-06  1168   0.123E-02
   1 F= -.46494422E+03 E0= -.46494422E+03  d E =-.515141E-62
  in kB       0.42409     0.50927     3.32207    -0.01490    -0.27901     0.26570
  largest force 12.3 meV/Å
point 9
DAV:  14    -0.464944244413E+03   -0.49826E-07   -0.48776E-07  1064   0.138E-02
   1 F= -.46494424E+03 E0= -.46494424E+03  d E =-.155731E-61
  in kB       0.43387     0.50470     3.31694    -0.00366    -0.27065     0.26087
  largest force 8.0 meV/Å
point 10
DAV:  14    -0.464944148823E+03   -0.35492E-06   -0.47372E-06  1328   0.164E-02
   1 F= -.46494415E+03 E0= -.46494415E+03  d E =-.145123E-60
  in kB       0.44110     0.48155     3.32741    -0.00359    -0.29397     0.26901
  largest force 30.0 meV/Å
point 11
DAV:  14    -0.464944243593E+03   -0.84303E-07   -0.73986E-07  1064   0.158E-02
   1 F= -.46494424E+03 E0= -.46494424E+03  d E =-.332214E-61
  in kB       0.41032     0.48675     3.31705    -0.01141    -0.28228     0.26891
  largest force 2.9 meV/Å
point 12
DAV:  14    -0.464944243840E+03    0.93314E-08   -0.36483E-08  1000   0.356E-03
   1 F= -.46494424E+03 E0= -.46494424E+03  d E =-.376621E-61
  in kB       0.40893     0.48297     3.31639    -0.01113    -0.28315     0.26888
  largest force 2.9 meV/Å
```

The last point's cell, positions and forces are:

```
  volume of cell :      756.19
      direct lattice vectors                 reciprocal lattice vectors
     6.703941000 -0.000598100 -0.005519100     0.149138786 -0.085185505 -0.023813385
     3.335962600  5.840995300 -0.001962000     0.000024817  0.171193419  0.011592321
     2.336018100 -1.307796000 19.308308100     0.000042632 -0.000006954  0.051785548

 POSITION                                       TOTAL-FORCE (eV/Angst)
 -----------------------------------------------------------------------------------
      3.10140      0.92163      0.54568        -0.000078     -0.000091     -0.000047
      7.48337      1.10985      8.53448        -0.000043      0.000140      0.000160
      5.35056      5.02250      3.48035        -0.000161      0.000067      0.000118
      1.78341     -0.62199     11.46724        -0.000093      0.000048      0.000100
      4.02846      1.50250     18.00004        -0.000258     -0.000145      0.000168
      4.14016     -0.66774     13.28116         0.000013      0.000195      0.000163
      2.89433      1.06341      7.66894         0.000028     -0.000167      0.000317
      6.50644      2.97295      7.65905        -0.000106     -0.000271     -0.000137
      9.76254      5.18200      7.55266         0.000003      0.000144     -0.000110
      5.36603      4.84426      1.19918         0.000431     -0.000646     -0.000049
      5.33770      0.97385      0.93047        -0.000118     -0.000785      0.000202
      1.97001      2.85071      0.98109        -0.000071     -0.000264      0.000228
      4.18771      3.25009      4.32501        -0.000684      0.000048     -0.000555
      7.38444      4.98707      4.51742        -0.000443      0.000326      0.000222
      7.73906      1.07605      4.29871        -0.000293     -0.000281     -0.000339
      4.76870      3.46708     17.11736         0.000218      0.000512      0.001687
      8.73453      0.97274     17.17240         0.000588     -0.000524      0.000187
      5.35574     -0.36103     17.54300        -0.000434     -0.000460      0.000257
      4.02169      3.24868     11.14416         0.000994     -0.000785      0.000249
      4.00320     -0.61068     10.97377        -0.000124      0.001047      0.000131
      7.35961      1.25533     10.79662        -0.001303     -0.000803     -0.000002
      5.45749      0.86814     14.19469        -0.000440      0.000330     -0.000522
      8.57744     -0.45674     13.75167         0.000075      0.000920     -0.000196
      8.02769      3.11387     14.06332         0.001297      0.000483     -0.000295
      5.32300      1.10204      3.45075         0.001078      0.000682     -0.000447
      4.11658      3.10140      8.60905        -0.000463      0.000020     -0.000187
     10.53765      2.83093     14.52263        -0.001807     -0.001685     -0.001084
      7.30486      3.07299     16.81032         0.002194      0.001944     -0.000218
 -----------------------------------------------------------------------------------
    total drift:                                0.001741     -0.002033      0.000780
```

Strain 4 is ε₄ = 1.5%.

```
point 1
DAV:  11    -0.464936459918E+03   -0.51604E-06   -0.69581E-07  1328   0.143E-02
   1 F= -.46493646E+03 E0= -.46493646E+03  d E =-.167023-103
  in kB      -0.39013     0.35477    -0.22994    -0.27615    -4.60528    -0.25613
  largest force 162.0 meV/Å
point 2
DAV:  12    -0.464947486501E+03   -0.45945E-06   -0.64007E-06  1840   0.192E-02
   1 F= -.46494749E+03 E0= -.46494749E+03  d E =-.199942E-91
  in kB       0.01829    -0.03464     0.40557    -0.15996    -1.24937     0.02937
  largest force 28.0 meV/Å
point 3
DAV:  25    -0.464947127228E+03   -0.11494E-05   -0.36228E-06  1424   0.120E-02
   1 F= -.46494713E+03 E0= -.46494713E+03  d E =-.110178E-76
  in kB       0.06209    -0.19123     0.48458    -0.13563    -1.18876     0.05136
  largest force 65.3 meV/Å
point 4
DAV:  17    -0.464947850551E+03    0.12169E-06   -0.16621E-06  1168   0.174E-02
   1 F= -.46494785E+03 E0= -.46494785E+03  d E =-.296829E-67
  in kB      -0.02328    -0.19606     0.35144    -0.11986    -1.43361     0.01549
  largest force 34.2 meV/Å
point 5
DAV:  14    -0.464947566460E+03   -0.30829E-06   -0.20826E-07  1072   0.848E-03
   1 F= -.46494757E+03 E0= -.46494757E+03  d E =-.245255E-63
  in kB      -0.02589    -0.34115     0.33341    -0.10918    -1.61418     0.00935
  largest force 20.1 meV/Å
point 6
DAV:  14    -0.464947825239E+03    0.77580E-06   -0.12272E-05  2400   0.217E-02
   1 F= -.46494783E+03 E0= -.46494783E+03  d E =-.227770E-63
  in kB      -0.00467    -0.18044     0.37923    -0.12495    -1.45867     0.01167
  largest force 13.1 meV/Å
point 7
DAV:  14    -0.464947899043E+03   -0.81021E-07   -0.77025E-07  1056   0.140E-02
   1 F= -.46494790E+03 E0= -.46494790E+03  d E =-.188674E-63
  in kB      -0.05748    -0.15846     0.29492    -0.10960    -1.46239     0.01282
  largest force 16.1 meV/Å
point 8
DAV:  15    -0.464947725433E+03   -0.37204E-06   -0.11479E-06  1064   0.163E-02
   1 F= -.46494773E+03 E0= -.46494773E+03  d E =-.815729E-65
  in kB      -0.04075    -0.10581     0.25903    -0.09149    -1.48919     0.00862
  largest force 33.4 meV/Å
point 9
DAV:  15    -0.464947914224E+03   -0.69688E-06   -0.54439E-06  1520   0.144E-02
   1 F= -.46494791E+03 E0= -.46494791E+03  d E =-.632872E-64
  in kB      -0.03410    -0.15553     0.33663    -0.09447    -1.44051     0.00545
  largest force 6.4 meV/Å
point 10
DAV:  14    -0.464947897360E+03    0.68128E-07   -0.50619E-07  1064   0.917E-03
   1 F= -.46494790E+03 E0= -.46494790E+03  d E =-.229211E-64
  in kB      -0.07421    -0.18496     0.30713    -0.08117    -1.41209     0.01526
  largest force 4.7 meV/Å
point 11
DAV:  14    -0.464947897706E+03   -0.35034E-08   -0.42091E-08  1040   0.362E-03
   1 F= -.46494790E+03 E0= -.46494790E+03  d E =-.259077E-64
  in kB      -0.07793    -0.19177     0.29223    -0.08442    -1.41529     0.01577
  largest force 6.1 meV/Å
```

The last point's cell, positions and forces are:

```
  volume of cell :      763.78
      direct lattice vectors                 reciprocal lattice vectors
     6.703941000 -0.000639900 -0.005579300     0.149138786 -0.085013473 -0.022937650
     3.335962600  5.840980400  0.041825700     0.000024816  0.171116973  0.010193020
     2.336018100 -1.161520900 19.493533000     0.000042632 -0.000391484  0.051270629

 POSITION                                       TOTAL-FORCE (eV/Angst)
 -----------------------------------------------------------------------------------
      3.09525      0.91887      0.55351         0.000469      0.000085     -0.000148
      7.49533      1.19949      8.64145        -0.000057     -0.000243      0.000219
      5.33970      5.03807      3.54640         0.000026      0.000430      0.000035
      1.79734     -0.53616     11.57844        -0.000099      0.000128      0.000357
      4.02487      1.63079     18.17891         0.000087     -0.000472     -0.000553
      4.13903     -0.56796     13.41421         0.001015      0.001204      0.000813
      2.90757      1.16168      7.77938         0.000232      0.000076      0.000423
      6.51495      3.06744      7.78123         0.000453     -0.000055     -0.000188
      9.78085      5.27447      7.69007         0.000288      0.000324      0.000172
      5.35941      4.84893      1.26595        -0.000165      0.000401      0.000568
      5.32950      0.98190      0.95009         0.000071      0.000184      0.000473
      1.96436      2.85107      0.97453         0.000451     -0.000575     -0.000103
      4.17905      3.25910      4.37773         0.000089     -0.000108     -0.000278
      7.36753      5.01294      4.59689         0.000082      0.000128      0.000064
      7.72548      1.09042      4.32153         0.000256     -0.000011     -0.000380
      4.76487      3.58851     17.28217         0.000539      0.000402      0.001052
      8.72961      1.09498     17.35723         0.000474     -0.000914      0.000142
      5.35172     -0.23713     17.73452        -0.000596      0.000040      0.000633
      4.04869      3.32853     11.28484        -0.000104      0.000242     -0.000179
      4.02183     -0.51316     11.10471        -0.000062     -0.000075      0.000142
      7.37097      1.33793     10.90554         0.000070     -0.000116     -0.000715
      5.44861      0.96398     14.34876        -0.000227     -0.000516     -0.000540
      8.57172     -0.36440     13.86376         0.000294      0.000499      0.000308
      8.02004      3.21421     14.24495         0.001105      0.000893     -0.001301
      5.30878      1.11868      3.47368         0.000712      0.000474     -0.001338
      4.13000      3.19056      8.74553        -0.000531     -0.000078      0.000742
     10.53023      2.92168     14.68852        -0.000998      0.000267     -0.004365
      7.30648      3.20094     16.99981        -0.003876     -0.002612      0.003942
 -----------------------------------------------------------------------------------
    total drift:                               -0.000573     -0.001894     -0.002231
```

Strain 4 reversed is ε₄ = −1.5%.

```
point 1
DAV:  12    -0.464936168174E+03   -0.13340E-06   -0.35883E-07  1248   0.119E-02
   1 F= -.46493617E+03 E0= -.46493617E+03  d E =-.269298E-90
  in kB       0.00945    -0.65538    -0.08260     0.22724     4.63508     0.16526
  largest force 162.7 meV/Å
point 2
DAV:  12    -0.464946838436E+03   -0.11929E-05   -0.56792E-06  1792   0.117E-02
   1 F= -.46494684E+03 E0= -.46494684E+03  d E =-.496416E-70
  in kB      -0.33927    -0.26397    -0.56279     0.09496     1.22258    -0.15093
  largest force 28.9 meV/Å
point 3
DAV:  12    -0.464946126658E+03    0.65104E-06   -0.37633E-06  1632   0.123E-02
   1 F= -.46494613E+03 E0= -.46494613E+03  d E =-.581177E-62
  in kB      -0.46741    -0.07609    -0.61933     0.02045     1.08737    -0.23030
  largest force 55.1 meV/Å
point 4
DAV:  12    -0.464947538919E+03    0.57436E-06   -0.83372E-06  2080   0.129E-02
   1 F= -.46494754E+03 E0= -.46494754E+03  d E =-.671359E-61
  in kB      -0.38487    -0.29427    -0.54033     0.08233     1.39304    -0.16938
  largest force 48.8 meV/Å
point 5
DAV:  17    -0.464946428194E+03    0.50417E-06   -0.69498E-07  1056   0.119E-02
   1 F= -.46494643E+03 E0= -.46494643E+03  d E =-.309641E-60
  in kB      -0.38555    -0.35281    -0.43854    -0.02800     1.76790    -0.16733
  largest force 54.8 meV/Å
point 6
DAV:  14    -0.464947527774E+03    0.12715E-05   -0.76427E-06  2008   0.136E-02
   1 F= -.46494753E+03 E0= -.46494753E+03  d E =-.164782E-60
  in kB      -0.39146    -0.32263    -0.51309     0.08941     1.42646    -0.16556
  largest force 15.5 meV/Å
point 7
DAV:  15    -0.464947562593E+03    0.41062E-06   -0.29367E-06  1256   0.311E-02
   1 F= -.46494756E+03 E0= -.46494756E+03  d E =-.695765E-60
  in kB      -0.21368    -0.14650    -0.33376     0.03058     1.38626    -0.21770
  largest force 24.7 meV/Å
point 8
DAV:  14    -0.464947613324E+03   -0.49778E-07   -0.33563E-07  1056   0.823E-03
   1 F= -.46494761E+03 E0= -.46494761E+03  d E =-.373519E-61
  in kB      -0.39916    -0.32946    -0.57668     0.03068     1.35011    -0.23381
  largest force 27.4 meV/Å
point 9
DAV:  14    -0.464947655867E+03    0.37096E-07   -0.67614E-07  1056   0.131E-02
   1 F= -.46494766E+03 E0= -.46494766E+03  d E =-.427207E-60
  in kB      -0.43087    -0.39084    -0.55844     0.02530     1.37159    -0.21895
  largest force 21.1 meV/Å
point 10
DAV:  14    -0.464947668135E+03   -0.21791E-08   -0.17726E-07  1064   0.765E-03
   1 F= -.46494767E+03 E0= -.46494767E+03  d E =-.171983E-60
  in kB      -0.45562    -0.37784    -0.58589     0.03316     1.38636    -0.22899
  largest force 18.6 meV/Å
point 11
DAV:  18    -0.464944931960E+03    0.72908E-06   -0.15331E-06  1360   0.129E-02
   1 F= -.46494493E+03 E0= -.46494493E+03  d E =-.366339E-61
  in kB      -0.56432    -0.27027    -0.71244     0.09063     1.48548    -0.28056
  largest force 44.9 meV/Å
point 12
DAV:  19    -0.464947614248E+03    0.59004E-06   -0.13618E-05  2656   0.299E-02
   1 F= -.46494761E+03 E0= -.46494761E+03  d E =-.220228E-61
  in kB      -1.19127    -1.11610    -1.40024     0.02140     1.36182    -0.26678
  largest force 61.7 meV/Å
point 13
DAV:  14    -0.464947690719E+03   -0.85020E-08   -0.17845E-07  1048   0.740E-03
   1 F= -.46494769E+03 E0= -.46494769E+03  d E =-.102802E-60
  in kB      -0.39678    -0.33593    -0.53388     0.03644     1.36483    -0.24791
  largest force 17.0 meV/Å
point 14
DAV:  14    -0.464947680938E+03   -0.45366E-07   -0.32771E-07  1032   0.106E-02
   1 F= -.46494768E+03 E0= -.46494768E+03  d E =-.686211E-61
  in kB      -0.40910    -0.35018    -0.56026     0.03631     1.35027    -0.25027
  largest force 13.8 meV/Å
point 15
DAV:  14    -0.464947623863E+03   -0.55072E-07   -0.45789E-07  1048   0.108E-02
   1 F= -.46494762E+03 E0= -.46494762E+03  d E =-.105970E-61
  in kB      -0.44675    -0.35042    -0.59957     0.07078     1.41634    -0.25887
  largest force 21.8 meV/Å
point 16
DAV:  14    -0.464947687508E+03   -0.25429E-07   -0.47014E-07  1032   0.125E-02
   1 F= -.46494769E+03 E0= -.46494769E+03  d E =-.447167E-61
  in kB      -0.41911    -0.34320    -0.57993     0.03515     1.38040    -0.25851
  largest force 20.5 meV/Å
point 17
DAV:  15    -0.464947688074E+03    0.10522E-05   -0.86549E-07  1120   0.134E-02
   1 F= -.46494769E+03 E0= -.46494769E+03  d E =-.190211E-61
  in kB      -0.45565    -0.31325    -0.58422     0.01773     1.35808    -0.26046
  largest force 43.6 meV/Å
point 18
DAV:  18    -0.464928535694E+03    0.18834E-07   -0.11855E-06  1352   0.127E-02
   1 F= -.46492854E+03 E0= -.46492854E+03  d E =-.513952E-60
  in kB      -0.56342     0.11386     0.11204     0.05006     0.98087    -0.29905
  largest force 176.4 meV/Å
point 19
DAV:  19    -0.464947683337E+03   -0.44185E-06   -0.52570E-06  1864   0.170E-02
   1 F= -.46494768E+03 E0= -.46494768E+03  d E =-.335764E-61
  in kB      -0.27758    -0.19034    -0.41038     0.03220     1.34826    -0.25009
  largest force 27.5 meV/Å
point 20
DAV:  14    -0.464947681104E+03   -0.12231E-07   -0.12084E-07  1064   0.533E-03
   1 F= -.46494768E+03 E0= -.46494768E+03  d E =-.492821E-61
  in kB      -0.41627    -0.35628    -0.56742     0.03560     1.35133    -0.25034
  largest force 6.3 meV/Å
point 21
DAV:  14    -0.464947681072E+03    0.82946E-09   -0.42254E-08  1032   0.343E-03
   1 F= -.46494768E+03 E0= -.46494768E+03  d E =-.551869E-61
  in kB      -0.40839    -0.34845    -0.55894     0.03585     1.35147    -0.24990
  largest force 3.9 meV/Å
```

The last point's cell, positions and forces are:

```
  volume of cell :      763.78
      direct lattice vectors                 reciprocal lattice vectors
     6.703941000 -0.000556300 -0.005570300     0.149138786 -0.085367121 -0.024215504
     3.335962600  5.841010200 -0.045789300     0.000024817  0.171289126  0.012761066
     2.336018100 -1.454071100 19.513150000     0.000042632  0.000377576  0.051270524

 POSITION                                       TOTAL-FORCE (eV/Angst)
 -----------------------------------------------------------------------------------
      3.09920      0.95267      0.53092        -0.000068      0.000275     -0.000040
      7.48568      0.99243      8.64302         0.000085     -0.000069     -0.000337
      5.36321      5.04677      3.44558         0.000214      0.000274     -0.000049
      1.77570     -0.73589     11.60402         0.000032     -0.000114     -0.000327
      4.02844      1.38004     18.16141         0.000309      0.000141     -0.000111
      4.12738     -0.78453     13.43660         0.000166      0.000406     -0.000097
      2.89574      0.94340      7.77618         0.000027      0.000497     -0.000508
      6.50815      2.85230      7.75589         0.000086      0.000404     -0.000059
      9.77630      5.06162      7.61145         0.000005      0.000279     -0.000212
      5.36256      4.88040      1.16111        -0.000759      0.000627      0.000347
      5.33783      0.99947      0.91355         0.000189     -0.000355     -0.000029
      1.96870      2.88848      0.94104         0.000476      0.000381     -0.000596
      4.20999      3.27398      4.30408         0.000048     -0.000086     -0.000064
      7.39992      5.01311      4.47392         0.000122      0.000182      0.000028
      7.73946      1.08717      4.32284         0.000098      0.000094      0.000160
      4.77151      3.33835     17.26231        -0.000740     -0.000028     -0.000911
      8.73336      0.84903     17.33445         0.000134     -0.000252     -0.000929
      5.35531     -0.49051     17.73071         0.000228     -0.000065      0.000382
      4.01135      3.13693     11.23696        -0.000360      0.000515     -0.000345
      3.99938     -0.73200     11.12783         0.000006     -0.000536     -0.000154
      7.35812      1.13936     10.90852         0.000429      0.000013     -0.000492
      5.44128      0.75381     14.35018        -0.000010      0.000118     -0.000287
      8.56045     -0.56856     13.89155        -0.000009      0.000546     -0.000101
      8.02022      3.00048     14.18702        -0.000254      0.000579      0.001069
      5.33694      1.12141      3.43672         0.001194      0.000025      0.003353
      4.11681      2.98877      8.70122        -0.000743      0.001956      0.000074
     10.53245      2.73118     14.65625        -0.001710     -0.002430     -0.001438
      7.30834      2.94773     16.93797         0.000803     -0.003376      0.001677
 -----------------------------------------------------------------------------------
    total drift:                                0.001888      0.000002      0.002568
```

Strain 5 is ε₅ = 1.5%.

```
point 1
DAV:  11    -0.464937826211E+03    0.22905E-06   -0.67442E-07  1328   0.129E-02
   1 F= -.46493783E+03 E0= -.46493783E+03  d E =-.138825E-86
  in kB      -0.80081    -0.38894    -0.54653    -0.26725    -0.18358    -4.16552
  largest force 151.8 meV/Å
point 2
DAV:  11    -0.464947656952E+03   -0.21606E-06   -0.72217E-07  1272   0.100E-02
   1 F= -.46494766E+03 E0= -.46494766E+03  d E =-.172978E-69
  in kB      -0.60881    -0.20422    -0.61227     0.20286     0.09236    -1.09026
  largest force 21.1 meV/Å
point 3
DAV:   9    -0.464947998516E+03    0.63298E-06   -0.10411E-05  2008   0.195E-02
   1 F= -.46494800E+03 E0= -.46494800E+03  d E =-.101051E-66
  in kB      -0.68870    -0.16341    -0.48927     0.18109     0.16207    -1.00180
  largest force 23.1 meV/Å
point 4
DAV:   9    -0.464948476435E+03    0.15649E-06   -0.16815E-06  1352   0.114E-02
   1 F= -.46494848E+03 E0= -.46494848E+03  d E =-.392380E-65
  in kB      -0.78794    -0.27533    -0.60415     0.17148     0.13266    -1.20035
  largest force 6.1 meV/Å
point 5
DAV:  15    -0.464948460032E+03   -0.52826E-06   -0.13963E-06  1160   0.122E-02
   1 F= -.46494846E+03 E0= -.46494846E+03  d E =-.758398E-64
  in kB      -0.68364    -0.19299    -0.53514     0.12799     0.11262    -1.18961
  largest force 8.6 meV/Å
point 6
DAV:  14    -0.464948575239E+03   -0.60118E-07   -0.25229E-07  1064   0.923E-03
   1 F= -.46494858E+03 E0= -.46494858E+03  d E =-.127817E-63
  in kB      -0.70930    -0.19217    -0.52745     0.13493     0.12855    -1.15423
  largest force 2.4 meV/Å
point 7
DAV:  14    -0.464948575346E+03   -0.48640E-08   -0.47522E-08  1064   0.425E-03
   1 F= -.46494858E+03 E0= -.46494858E+03  d E =-.500537E-63
  in kB      -0.71533    -0.19802    -0.53396     0.13495     0.12826    -1.15497
  largest force 4.7 meV/Å
```

The last point's cell, positions and forces are:

```
  volume of cell :      763.78
      direct lattice vectors                 reciprocal lattice vectors
     6.703899200 -0.000598100  0.044704800     0.149324000 -0.085185504 -0.024695181
     3.335947700  5.840995300  0.023037900    -0.000061260  0.171193419  0.011476857
     2.482293200 -1.307796000 19.520861600    -0.000341895 -0.000006953  0.051270257

 POSITION                                       TOTAL-FORCE (eV/Angst)
 -----------------------------------------------------------------------------------
      3.07597      0.93367      0.56320         0.000389      0.000070      0.000181
      7.60220      1.10524      8.70295        -0.000159      0.000201     -0.000083
      5.33527      5.03247      3.53586         0.000646      0.000056     -0.000010
      1.89929     -0.63028     11.60640        -0.000595      0.000195      0.000193
      4.14813      1.50115     18.20111        -0.000291     -0.000375     -0.000028
      4.24402     -0.67779     13.45399         0.000572      0.000277      0.000192
      3.01575      1.06732      7.79428         0.000732      0.000100     -0.000112
      6.62735      2.97016      7.82451         0.000671      0.000216      0.000029
      9.89370      5.17858      7.73171         0.000738     -0.000188      0.001204
      5.34807      4.85552      1.25303        -0.000887      0.001186      0.000839
      5.31194      0.99940      0.96264        -0.000997     -0.001138      0.000276
      1.93464      2.86327      0.97267         0.000075      0.000077     -0.000247
      4.18291      3.25647      4.38748        -0.000460     -0.000193      0.000316
      7.36533      4.99950      4.57957        -0.000582      0.000184      0.000226
      7.71164      1.08312      4.37055        -0.000437     -0.000004      0.000235
      4.88724      3.45905     17.30504         0.000069      0.000220     -0.000229
      8.85863      0.96944     17.40892         0.000054     -0.000039      0.000034
      5.47813     -0.36760     17.77046         0.000203      0.000062      0.000119
      4.13521      3.24253     11.29629         0.000931     -0.000444      0.000465
      4.12620     -0.62271     11.14361         0.000228      0.000308      0.000008
      7.47932      1.24575     10.96870         0.000407      0.000129      0.000155
      5.55270      0.85643     14.38506        -0.000062      0.000029     -0.000633
      8.67417     -0.46481     13.94444         0.000089      0.000207      0.000130
      8.13255      3.10839     14.27737        -0.000006     -0.000040      0.000568
      5.30521      1.11270      3.48793         0.000848     -0.001437      0.002368
      4.23198      3.09981      8.75860         0.000367      0.001004     -0.002382
     10.64291      2.82791     14.74442        -0.000427     -0.000998      0.000393
      7.42781      3.06719     17.03774        -0.002118      0.000334     -0.004213
 -----------------------------------------------------------------------------------
    total drift:                               -0.000391     -0.000491     -0.004960
```

Strain 5 reversed is ε₅ = −1.5%.

```
point 1
DAV:  11    -0.464938383840E+03   -0.72729E-06   -0.69533E-07  1320   0.146E-02
   1 F= -.46493838E+03 E0= -.46493838E+03  d E =-.115235E-79
  in kB       0.47978     0.00670     0.18844     0.22547     0.23765     4.09153
  largest force 158.7 meV/Å
point 2
DAV:  11    -0.464948419339E+03   -0.10685E-06   -0.83354E-07  1240   0.909E-03
   1 F= -.46494842E+03 E0= -.46494842E+03  d E =-.526639E-73
  in kB       0.39117    -0.09824     0.32841    -0.19239    -0.05274     1.14419
  largest force 11.0 meV/Å
point 3
DAV:   8    -0.464948709547E+03   -0.40502E-06   -0.36609E-06  1592   0.142E-02
   1 F= -.46494871E+03 E0= -.46494871E+03  d E =-.246432E-68
  in kB       0.25667    -0.17237     0.26230    -0.21618    -0.09564     1.18716
  largest force 8.1 meV/Å
point 4
DAV:  11    -0.464948594457E+03    0.42866E-07   -0.15476E-06  1160   0.143E-02
   1 F= -.46494859E+03 E0= -.46494859E+03  d E =-.192908E-68
  in kB       0.29919    -0.14483     0.31882    -0.20180    -0.16521     1.22138
  largest force 8.3 meV/Å
point 5
DAV:  14    -0.464948752839E+03   -0.44965E-07   -0.52108E-07  1064   0.126E-02
   1 F= -.46494875E+03 E0= -.46494875E+03  d E =-.368629E-68
  in kB       0.29948    -0.13415     0.29591    -0.19615    -0.10308     1.24795
  largest force 6.2 meV/Å
point 6
DAV:  14    -0.464948741573E+03   -0.20133E-07   -0.51849E-07  1048   0.130E-02
   1 F= -.46494874E+03 E0= -.46494874E+03  d E =-.477266E-68
  in kB       0.31940    -0.13419     0.32504    -0.17622    -0.11783     1.26692
  largest force 10.2 meV/Å
point 7
DAV:  14    -0.464948746975E+03   -0.73290E-06   -0.23745E-07  1064   0.764E-03
   1 F= -.46494875E+03 E0= -.46494875E+03  d E =-.124552E-67
  in kB       0.29161    -0.12177     0.19257    -0.20837    -0.07893     1.24682
  largest force 122.3 meV/Å
point 8
DAV:  16    -0.464948498303E+03   -0.20385E-06   -0.38895E-07  1064   0.802E-03
   1 F= -.46494850E+03 E0= -.46494850E+03  d E =-.157288E-67
  in kB       0.48175     0.03604     0.37975    -0.20823    -0.09825     1.19987
  largest force 38.9 meV/Å
point 9
DAV:  14    -0.464948694676E+03   -0.23908E-06   -0.61768E-07  1064   0.158E-02
   1 F= -.46494869E+03 E0= -.46494869E+03  d E =-.362115E-67
  in kB       0.35234    -0.08527     0.29622    -0.19345    -0.10319     1.22691
  largest force 10.8 meV/Å
point 10
DAV:  14    -0.464948637241E+03   -0.12133E-07   -0.39789E-07  1040   0.107E-02
   1 F= -.46494864E+03 E0= -.46494864E+03  d E =-.883314E-66
  in kB       0.31013    -0.08287     0.37762    -0.12829    -0.08497     1.22334
  largest force 20.3 meV/Å
point 11
DAV:  14    -0.464948700776E+03   -0.69347E-07   -0.21147E-07  1032   0.871E-03
   1 F= -.46494870E+03 E0= -.46494870E+03  d E =-.772832E-66
  in kB       0.33890    -0.08929     0.34675    -0.16892    -0.10940     1.20190
  largest force 8.7 meV/Å
point 12
DAV:  14    -0.464948681545E+03   -0.10591E-06   -0.46295E-07  1048   0.954E-03
   1 F= -.46494868E+03 E0= -.46494868E+03  d E =-.325193E-65
  in kB       0.31221    -0.11079     0.37279    -0.16329    -0.11360     1.21479
  largest force 10.0 meV/Å
point 13
DAV:  14    -0.464948570347E+03    0.39900E-06   -0.62684E-06  1768   0.215E-02
   1 F= -.46494857E+03 E0= -.46494857E+03  d E =-.778935E-65
  in kB       0.33179    -0.13600     0.40529    -0.17923    -0.10310     1.26051
  largest force 27.8 meV/Å
point 14
DAV:  14    -0.464948692738E+03   -0.17229E-06   -0.69069E-07  1064   0.132E-02
   1 F= -.46494869E+03 E0= -.46494869E+03  d E =-.437651E-65
  in kB       0.33961    -0.13598     0.33053    -0.19066    -0.11146     1.23529
  largest force 9.8 meV/Å
point 15
DAV:  14    -0.464948675035E+03   -0.19070E-07   -0.24528E-07  1064   0.991E-03
   1 F= -.46494868E+03 E0= -.46494868E+03  d E =-.135214E-64
  in kB       0.29849    -0.12341     0.31628    -0.18011    -0.12159     1.22338
  largest force 5.6 meV/Å
point 16
DAV:  14    -0.464948675101E+03    0.61846E-10   -0.18042E-08   968   0.262E-03
   1 F= -.46494868E+03 E0= -.46494868E+03  d E =-.202724E-64
  in kB       0.29809    -0.12214     0.31785    -0.17964    -0.12100     1.22319
  largest force 8.8 meV/Å
```

The last point's cell, positions and forces are:

```
  volume of cell :      763.78
      direct lattice vectors                 reciprocal lattice vectors
     6.703982800 -0.000598100 -0.055854400     0.148970351 -0.085185506 -0.022457973
     3.335977500  5.840995300 -0.027001500     0.000110896  0.171193419  0.011477229
     2.189743000 -1.307796000 19.485821400     0.000427164 -0.000006954  0.051270896

 POSITION                                       TOTAL-FORCE (eV/Angst)
 -----------------------------------------------------------------------------------
      3.11011      0.93843      0.52262         0.000024     -0.000137     -0.000368
      7.39815      1.09294      8.58001         0.001230      0.000637     -0.000496
      5.35663      5.05513      3.45797        -0.000584      0.000040     -0.000668
      1.68056     -0.63967     11.57569         0.000583     -0.000041     -0.000327
      3.89901      1.50877     18.13838         0.001587      0.000458     -0.001246
      4.02477     -0.68147     13.39897        -0.001419     -0.000233     -0.000933
      2.80803      1.04228      7.76181        -0.001163      0.000186     -0.000478
      6.41733      2.95709      7.71109        -0.001070      0.000306     -0.000224
      9.68710      5.16475      7.56187        -0.000390     -0.000274     -0.000801
      5.36447      4.87516      1.17595        -0.000240      0.000100     -0.000450
      5.34695      0.98270      0.90232        -0.000128      0.000628      0.000279
      1.99063      2.87728      0.94226         0.001203      0.000291      0.000150
      4.19557      3.27926      4.29703        -0.000179      0.000245     -0.001297
      7.39132      5.02903      4.49195         0.000322      0.000632      0.000425
      7.74309      1.09857      4.27332         0.001048     -0.000261      0.000309
      4.63847      3.46320     17.23236         0.000190     -0.000678      0.000046
      8.60027      0.96820     17.27949        -0.002665      0.000595      0.000940
      5.22077     -0.36370     17.69661         0.000031      0.000628     -0.000260
      3.92976      3.22737     11.21914         0.000847      0.000300     -0.001295
      3.90194     -0.62299     11.09107        -0.000707     -0.001154      0.001465
      7.26044      1.23546     10.84345         0.001930      0.001168     -0.000988
      5.34071      0.85645     14.31434         0.000086      0.000981      0.001750
      8.45951     -0.47361     13.81070         0.001398      0.000855     -0.001033
      7.90071      3.10432     14.16766         0.000087      0.000077      0.000239
      5.33000      1.13074      3.42348        -0.003250     -0.000961     -0.000292
      4.03451      3.08639      8.68260         0.001354     -0.000337      0.001383
     10.41276      2.80863     14.57073         0.000413      0.001473      0.008651
      7.17574      3.07117     16.93627        -0.000536     -0.005524     -0.004480
 -----------------------------------------------------------------------------------
    total drift:                                0.000085      0.000664     -0.000738
```

Strain 6 is ε₆ = 1.5%.

```
point 1
DAV:  12    -0.464926970453E+03    0.13665E-06   -0.46670E-07  1336   0.124E-02
   1 F= -.46492697E+03 E0= -.46492697E+03  d E =-.412831E-98
  in kB       0.31518     0.34108    -0.31941    -7.20693    -0.22764    -0.28641
  largest force 212.2 meV/Å
point 2
DAV:  13    -0.464942454618E+03   -0.13015E-05   -0.18374E-06  1368   0.162E-02
   1 F= -.46494245E+03 E0= -.46494245E+03  d E =-.352676E-79
  in kB       0.44800    -0.11267    -0.18468    -2.61474    -0.08269     0.18951
  largest force 68.2 meV/Å
point 3
DAV:  22    -0.464934056718E+03   -0.74886E-06   -0.26382E-06  1312   0.183E-02
   1 F= -.46493406E+03 E0= -.46493406E+03  d E =-.190118E-64
  in kB       0.27022    -0.49236     0.28404    -1.10446    -0.25889     0.34975
  largest force 84.6 meV/Å
point 4
DAV:  20    -0.464942499009E+03   -0.41874E-06   -0.52773E-06  1440   0.199E-02
   1 F= -.46494250E+03 E0= -.46494250E+03  d E =-.304989E-65
  in kB       0.26563    -0.41091    -0.17425    -2.76727    -0.11066     0.20509
  largest force 19.4 meV/Å
point 5
DAV:  14    -0.464942594939E+03    0.12878E-06   -0.23712E-07  1056   0.860E-03
   1 F= -.46494259E+03 E0= -.46494259E+03  d E =-.121734E-66
  in kB       0.19000    -0.44704    -0.36539    -2.78301    -0.08434     0.14285
  largest force 27.0 meV/Å
point 6
DAV:  16    -0.464942628213E+03   -0.18243E-06   -0.19851E-06  1264   0.154E-02
   1 F= -.46494263E+03 E0= -.46494263E+03  d E =-.298367E-65
  in kB       0.27277    -0.40449    -0.27398    -2.79547    -0.04332     0.10020
  largest force 12.8 meV/Å
point 7
DAV:  14    -0.464942720688E+03    0.23843E-07   -0.21641E-07  1056   0.768E-03
   1 F= -.46494272E+03 E0= -.46494272E+03  d E =-.897836E-66
  in kB       0.30759    -0.42441    -0.28967    -2.74469    -0.04958     0.15115
  largest force 12.4 meV/Å
point 8
DAV:  14    -0.464942850741E+03    0.11630E-06   -0.53468E-07  1064   0.103E-02
   1 F= -.46494285E+03 E0= -.46494285E+03  d E =-.400655E-66
  in kB       0.30276    -0.37258    -0.27062    -2.76434    -0.02871     0.13163
  largest force 9.2 meV/Å
point 9
DAV:  14    -0.464942817526E+03   -0.55839E-07   -0.56187E-07  1064   0.106E-02
   1 F= -.46494282E+03 E0= -.46494282E+03  d E =-.843648E-67
  in kB       0.37488    -0.35666    -0.24258    -2.75370    -0.03687     0.10296
  largest force 11.8 meV/Å
point 10
DAV:  14    -0.464942890691E+03   -0.51252E-07   -0.51203E-07  1048   0.114E-02
   1 F= -.46494289E+03 E0= -.46494289E+03  d E =-.134958E-66
  in kB       0.33961    -0.35055    -0.28513    -2.75125    -0.02566     0.12425
  largest force 7.5 meV/Å
point 11
DAV:  14    -0.464942825432E+03    0.59537E-06   -0.43313E-06  1464   0.161E-02
   1 F= -.46494283E+03 E0= -.46494283E+03  d E =-.895415E-66
  in kB       0.26240    -0.42083    -0.29566    -2.76014    -0.03235     0.13558
  largest force 20.2 meV/Å
point 12
DAV:  14    -0.464942891549E+03   -0.15203E-07   -0.61306E-07  1064   0.146E-02
   1 F= -.46494289E+03 E0= -.46494289E+03  d E =-.232220E-66
  in kB       0.32913    -0.36858    -0.26342    -2.74798    -0.02881     0.12328
  largest force 4.8 meV/Å
point 13
DAV:  14    -0.464942891597E+03    0.18226E-08   -0.55177E-08   968   0.438E-03
   1 F= -.46494289E+03 E0= -.46494289E+03  d E =-.227467E-66
  in kB       0.33120    -0.36524    -0.25856    -2.74699    -0.02889     0.12383
  largest force 10.5 meV/Å
```

The last point's cell, positions and forces are:

```
  volume of cell :      763.78
      direct lattice vectors                 reciprocal lattice vectors
     6.703936500  0.049681500 -0.005574800     0.149786104 -0.086308902 -0.023575251
     3.379770100  5.866015000 -0.001981800    -0.001259206  0.171202864  0.011476398
     2.326209600 -1.290275900 19.503341500     0.000042687 -0.000007274  0.051267693

 POSITION                                       TOTAL-FORCE (eV/Angst)
 -----------------------------------------------------------------------------------
      3.11412      0.93595      0.53967         0.000340      0.000251     -0.000248
      7.50502      1.18497      8.64316        -0.000036      0.000175     -0.000491
      5.40484      5.07702      3.49759         0.000093      0.000334     -0.000386
      1.77371     -0.61239     11.59408         0.000123      0.000346     -0.000557
      4.03671      1.51944     18.16917         0.000341     -0.000052     -0.000980
      4.12142     -0.65515     13.42453         0.000207      0.000166     -0.000066
      2.91826      1.10753      7.77873         0.000277     -0.000267      0.000147
      6.52490      3.04784      7.77388         0.000353     -0.000122     -0.000862
      9.82501      5.29211      7.64420         0.000653      0.000015     -0.000597
      5.41841      4.89230      1.21540         0.000663     -0.000486     -0.000705
      5.34927      0.99805      0.93346         0.000219     -0.000007     -0.000335
      1.98952      2.87212      0.95584         0.000482      0.000166     -0.000719
      4.22900      3.31098      4.33986        -0.000595      0.000333     -0.001305
      7.43607      5.06544      4.54150        -0.000447      0.000486     -0.000121
      7.73897      1.14776      4.31747        -0.000168      0.000250     -0.000842
      4.77704      3.47809     17.26743        -0.000275      0.000236      0.000203
      8.74518      1.02023     17.34888        -0.000410      0.001287     -0.000091
      5.35548     -0.35278     17.73018         0.000864      0.000499     -0.000613
      4.04704      3.28826     11.26154         0.000786     -0.000182     -0.000715
      3.99707     -0.59736     11.11662        -0.000249      0.001221     -0.000839
      7.36431      1.31816     10.90738        -0.000849     -0.000616     -0.000734
      5.44991      0.87339     14.33879        -0.000305     -0.000522      0.000700
      8.55484     -0.40716     13.88123         0.000099      0.000701     -0.000002
      8.03608      3.15394     14.22189         0.001420      0.000368     -0.000353
      5.32875      1.14973      3.45569         0.000985      0.001551     -0.002496
      4.13458      3.15050      8.72336         0.000258      0.000681     -0.000452
     10.54860      2.89783     14.66361        -0.004683     -0.005914      0.007339
      7.32023      3.11977     16.97872        -0.000147     -0.000895      0.006119
 -----------------------------------------------------------------------------------
    total drift:                               -0.002979     -0.004377      0.007561
```

Strain 6 reversed is ε₆ = −1.5%.

```
point 1
DAV:  11    -0.464927527129E+03   -0.58036E-06   -0.62886E-07  1344   0.139E-02
   1 F= -.46492753E+03 E0= -.46492753E+03  d E =-.982850E-80
  in kB      -0.42084    -0.38718    -0.06975     7.11739     0.27566     0.20583
  largest force 210.6 meV/Å
point 2
DAV:  12    -0.464943068938E+03    0.10884E-06   -0.88281E-07  1280   0.117E-02
   1 F= -.46494307E+03 E0= -.46494307E+03  d E =-.837932E-72
  in kB      -0.46321     0.14670    -0.28014     2.60031     0.16321    -0.22984
  largest force 11.5 meV/Å
point 3
DAV:  10    -0.464943335112E+03    0.84014E-06   -0.97979E-07  1368   0.120E-02
   1 F= -.46494334E+03 E0= -.46494334E+03  d E =-.434124E-65
  in kB      -0.75850    -0.20540    -0.44849     2.62890     0.10868    -0.25352
  largest force 14.6 meV/Å
point 4
DAV:  13    -0.464943256849E+03    0.11584E-06   -0.58591E-07  1064   0.112E-02
   1 F= -.46494326E+03 E0= -.46494326E+03  d E =-.989405E-64
  in kB      -0.53506    -0.01758    -0.21169     2.68880     0.04231    -0.22864
  largest force 29.6 meV/Å
point 5
DAV:  14    -0.464943378778E+03    0.58186E-06   -0.35274E-06  1328   0.171E-02
   1 F= -.46494338E+03 E0= -.46494338E+03  d E =-.612628E-63
  in kB      -0.60431    -0.06131    -0.28973     2.69494     0.08429    -0.19966
  largest force 24.3 meV/Å
point 6
DAV:  14    -0.464943366195E+03   -0.15940E-06   -0.20010E-06  1248   0.150E-02
   1 F= -.46494337E+03 E0= -.46494337E+03  d E =-.762865E-62
  in kB      -0.55736    -0.00559    -0.23931     2.67941     0.09160    -0.21527
  largest force 23.4 meV/Å
point 7
DAV:  14    -0.464943368070E+03    0.55661E-09   -0.27951E-07  1056   0.808E-03
   1 F= -.46494337E+03 E0= -.46494337E+03  d E =-.160025E-62
  in kB      -0.52313     0.04061    -0.21859     2.68885     0.09064    -0.22986
  largest force 10.6 meV/Å
point 8
DAV:  16    -0.464943382307E+03   -0.54375E-06   -0.12304E-06  1032   0.178E-02
   1 F= -.46494338E+03 E0= -.46494338E+03  d E =-.108610E-61
  in kB      -0.53736     0.01526    -0.23952     2.68616     0.08457    -0.20945
  largest force 7.9 meV/Å
point 9
DAV:  14    -0.464943220354E+03    0.25696E-06   -0.30791E-07  1056   0.103E-02
   1 F= -.46494322E+03 E0= -.46494322E+03  d E =-.308913E-59
  in kB      -0.53099    -0.00331    -0.15070     2.66877     0.08298    -0.20099
  largest force 24.0 meV/Å
point 10
DAV:  16    -0.464943391084E+03    0.39785E-06   -0.48455E-07  1064   0.842E-03
   1 F= -.46494339E+03 E0= -.46494339E+03  d E =-.240297E-60
  in kB      -0.44155     0.20416    -0.12373     2.69980     0.07343    -0.20512
  largest force 113.3 meV/Å
point 11
DAV:  14    -0.464943321458E+03   -0.36446E-06   -0.15010E-06  1168   0.130E-02
   1 F= -.46494332E+03 E0= -.46494332E+03  d E =-.374722E-59
  in kB      -0.59477     0.01347    -0.23266     2.68260     0.08341    -0.20214
  largest force 15.4 meV/Å
point 12
DAV:  14    -0.464943227297E+03   -0.18840E-06   -0.42263E-07  1032   0.135E-02
   1 F= -.46494323E+03 E0= -.46494323E+03  d E =-.700919E-59
  in kB      -0.49866    -0.01526    -0.18842     2.69219     0.11487    -0.24130
  largest force 21.8 meV/Å
point 13
DAV:  14    -0.464943344256E+03   -0.54057E-07   -0.31726E-07  1064   0.828E-03
   1 F= -.46494334E+03 E0= -.46494334E+03  d E =-.242129E-58
  in kB      -0.56132     0.00188    -0.21795     2.68839     0.08553    -0.20770
  largest force 12.9 meV/Å
point 14
DAV:  14    -0.464943341798E+03    0.54570E-09   -0.19323E-07  1024   0.643E-03
   1 F= -.46494334E+03 E0= -.46494334E+03  d E =-.431796E-58
  in kB      -0.50589     0.00786    -0.20548     2.67691     0.07895    -0.21393
  largest force 6.9 meV/Å
point 15
DAV:  14    -0.464943337904E+03   -0.18059E-07   -0.26503E-07  1064   0.741E-03
   1 F= -.46494334E+03 E0= -.46494334E+03  d E =-.757051E-58
  in kB      -0.49650     0.02290    -0.19945     2.68026     0.07387    -0.21574
  largest force 18.6 meV/Å
point 16
DAV:  14    -0.464943358262E+03   -0.42004E-07   -0.32290E-07  1048   0.103E-02
   1 F= -.46494336E+03 E0= -.46494336E+03  d E =-.252329E-57
  in kB      -0.49025     0.03979    -0.19234     2.67574     0.08448    -0.21149
  largest force 19.9 meV/Å
point 17
DAV:  14    -0.464943227504E+03   -0.97105E-07   -0.21592E-07  1064   0.635E-03
   1 F= -.46494323E+03 E0= -.46494323E+03  d E =-.119796E-56
  in kB      -0.59581     0.07748    -0.20734     2.67644     0.12024    -0.19980
  largest force 55.8 meV/Å
point 18
DAV:  14    -0.464943359957E+03   -0.11863E-05   -0.23927E-06  1336   0.107E-02
   1 F= -.46494336E+03 E0= -.46494336E+03  d E =-.226963E-56
  in kB      -0.54549     0.00539    -0.23396     2.67737     0.08400    -0.20972
  largest force 16.1 meV/Å
point 19
DAV:  14    -0.464943341709E+03   -0.89931E-08   -0.22777E-07  1048   0.778E-03
   1 F= -.46494334E+03 E0= -.46494334E+03  d E =-.492357E-56
  in kB      -0.50456     0.00870    -0.20344     2.67678     0.07912    -0.21412
  largest force 9.8 meV/Å
point 20
DAV:  14    -0.464943341789E+03    0.33833E-09   -0.36486E-08   960   0.348E-03
   1 F= -.46494334E+03 E0= -.46494334E+03  d E =-.104167E-55
  in kB      -0.50621     0.00733    -0.20523     2.67635     0.07864    -0.21417
  largest force 6.9 meV/Å
```

The last point's cell, positions and forces are:

```
  volume of cell :      763.78
      direct lattice vectors                 reciprocal lattice vectors
     6.703945500 -0.050877700 -0.005574800     0.148508248 -0.084071691 -0.023575251
     3.292155100  5.815975600 -0.001981800     0.001308842  0.171203234  0.011476397
     2.345826600 -1.325316100 19.503341500     0.000042582 -0.000006634  0.051267693

 POSITION                                       TOTAL-FORCE (eV/Angst)
 -----------------------------------------------------------------------------------
      3.07316      0.93109      0.54772         0.000238     -0.001029     -0.000081
      7.48649      1.01640      8.63778        -0.000335      0.000135     -0.000028
      5.28919      5.00511      3.49919        -0.000128     -0.000189     -0.000443
      1.80507     -0.65314     11.58574        -0.000043     -0.000120      0.002056
      4.01487      1.48469     18.17000        -0.000781     -0.003374      0.001607
      4.14892     -0.69707     13.42727        -0.002583      0.003584     -0.001303
      2.89513      1.00715      7.77200        -0.000111      0.000517      0.000080
      6.50877      2.88193      7.76047         0.000145      0.000476     -0.000355
      9.74324      5.05407      7.65224        -0.000007      0.000426     -0.000093
      5.29350      4.83476      1.21649         0.000226      0.000276     -0.000041
      5.31070      0.97801      0.93369         0.000112      0.000067      0.000120
      1.93696      2.86368      0.95927         0.000493     -0.000148     -0.000451
      4.15155      3.21883      4.34650         0.000101     -0.000291      0.000170
      7.32294      4.95683      4.53288         0.000325      0.000785     -0.000392
      7.71707      1.02788      4.32998         0.000394      0.000387      0.000149
      4.75719      3.43997     17.27413        -0.002335      0.002830      0.003310
      8.71878      0.91051     17.33855        -0.000625      0.002961      0.000311
      5.34622     -0.38460     17.73869        -0.000562      0.000009      0.000864
      4.01575      3.18610     11.25471         0.000381      0.000296      0.000785
      4.03024     -0.64586     11.11652         0.001244      0.000164      0.000396
      7.37494      1.16802     10.90314         0.000737     -0.000135      0.000013
      5.44250      0.84695     14.35993         0.001985     -0.001095     -0.000991
      8.58021     -0.52188     13.87188         0.000474     -0.003622     -0.001203
      8.00466      3.06507     14.21870        -0.003176     -0.001601     -0.005870
      5.30803      1.08730      3.45802        -0.000003     -0.000132     -0.003204
      4.12175      3.03859      8.71805         0.001001      0.001041      0.002283
     10.51655      2.75779     14.66028         0.001147     -0.003265      0.000229
      7.28889      3.00903     16.98000         0.001685      0.001047      0.002082
 -----------------------------------------------------------------------------------
    total drift:                                0.000480     -0.001552     -0.003648
```

### From the stresses to their changes

With a finite basis, VASP's normal stresses carry an offset, which its energies don't, and which falls as one over the volume. It can be read from any strain that changes the volume, provided that both its cells settled and stayed in the same state. Between the two signs, Simpson's rule gives the work per volume as (σ₊ + 4σ₀ + σ₋)·ε/3, and the excess of that over the rise in energy per volume, divided by the change in relative volume, is the offset.

| strain | work (MPa) | rise in energy (MPa) | change in relative volume | offset (GPa) |
| --- | --- | --- | --- | --- |
| 1 | 0.29 | -0.30 | 0.020 | 0.029 |
| 2 | 0.24 | -0.37 | 0.020 | 0.031 |
| 3 | 0.30 | -0.29 | 0.020 | 0.029 |

Their median, 0.029 GPa, times the unstrained volume over the cell's own, is taken off every normal stress from here on. The values span 0.001 GPa. That leaves the unstrained cell with a stress of -0.007 -0.007 -0.007 -0.002 0.004 0.003 GPa.

Strain 1. Less the offset, the relaxed stress is 0.513 0.167 0.054 -0.013 0.038 -0.025 GPa, and the opposite strain's -0.577 -0.201 -0.073 0.009 -0.029 0.033. Half their difference is 0.545 0.184 0.064 -0.011 0.033 -0.029 GPa. From the first points, with the atoms clamped, it is 1.392 0.374 0.191 0.013 0.043 -0.024 GPa. The atoms relaxed away from where the strain put them. Taking half the difference between the two signs, the root mean square and the largest shift of each element are, in mÅ: Si 10.9 and 16.2; Se 20.1 and 34.5; Sn 11.6 and 12.7; Hg 13.7 and 13.8.

Strain 2. Less the offset, the relaxed stress is 0.157 0.452 0.057 -0.008 0.006 0.016 GPa, and the opposite strain's -0.199 -0.528 -0.076 0.000 0.002 -0.012. Half their difference is 0.178 0.490 0.067 -0.004 0.002 0.014 GPa. From the first points, with the atoms clamped, it is 0.373 1.283 0.218 -0.034 0.013 -0.024 GPa. The atoms relaxed away from where the strain put them. Taking half the difference between the two signs, the root mean square and the largest shift of each element are, in mÅ: Si 12.4 and 18.3; Se 20.6 and 36.6; Sn 17.1 and 18.1; Hg 17.1 and 19.4.

Strain 3. Less the offset, the relaxed stress is 0.041 0.050 0.301 -0.030 0.030 0.004 GPa, and the opposite strain's -0.071 -0.078 -0.361 0.028 -0.027 0.001. Half their difference is 0.056 0.064 0.331 -0.029 0.028 0.001 GPa. From the first points, with the atoms clamped, it is 0.190 0.219 1.355 0.005 0.025 0.008 GPa. The atoms relaxed away from where the strain put them. Taking half the difference between the two signs, the root mean square and the largest shift of each element are, in mÅ: Si 20.2 and 27.4; Se 26.6 and 38.7; Sn 31.4 and 33.9; Hg 13.2 and 16.0.

Strain 4. Less the offset, the relaxed stress is -0.022 -0.010 -0.059 0.142 -0.002 0.008 GPa, and the opposite strain's 0.011 0.005 0.026 -0.135 0.025 -0.004. Half their difference is -0.017 -0.008 -0.043 0.138 -0.013 0.006 GPa. From the first points, with the atoms clamped, it is 0.020 -0.051 0.007 0.462 0.021 0.025 GPa. The atoms relaxed away from where the strain put them. Taking half the difference between the two signs, the root mean square and the largest shift of each element are, in mÅ: Si 25.5 and 40.1; Se 30.8 and 51.6; Sn 34.3 and 36.1; Hg 12.4 and 15.6.

Strain 5. Less the offset, the relaxed stress is 0.042 -0.010 0.024 -0.013 0.115 -0.013 GPa, and the opposite strain's -0.059 -0.017 -0.061 0.012 -0.122 0.018. Half their difference is 0.051 0.004 0.043 -0.012 0.119 -0.016 GPa. From the first points, with the atoms clamped, it is 0.064 0.020 0.037 0.021 0.413 0.025 GPa. The atoms relaxed away from where the strain put them. Taking half the difference between the two signs, the root mean square and the largest shift of each element are, in mÅ: Si 26.4 and 38.6; Se 32.1 and 50.6; Sn 37.5 and 40.1; Hg 10.1 and 13.5.

Strain 6. Less the offset, the relaxed stress is -0.063 0.007 -0.004 0.003 -0.012 0.275 GPa, and the opposite strain's 0.021 -0.030 -0.009 -0.008 0.021 -0.268. Half their difference is -0.042 0.019 0.003 0.005 -0.017 0.271 GPa. From the first points, with the atoms clamped, it is -0.037 -0.036 0.012 0.025 0.025 0.716 GPa. The atoms relaxed away from where the strain put them. Taking half the difference between the two signs, the root mean square and the largest shift of each element are, in mÅ: Si 19.9 and 28.2; Se 25.0 and 45.9; Sn 22.3 and 30.2; Hg 9.1 and 10.5.

### Checks

The energies give a second estimate of each strain's stiffness, ε·Cε/|ε|², which owes nothing to the stresses. It can be much noisier, since the number of plane waves changes in steps with the cell, and so is only a check against gross errors. The sag is the work done on a cell, by the trapezoid rule, less its rise in energy, as a mean over the two signs. It is near zero if the response is linear, and large if the atoms or electrons fell into another state.

| strain | stiffness from the stresses (GPa) | from the energies (GPa) | mean sag (meV/atom) | largest shift of an atom (mÅ) | largest stress that the fit misses (GPa) |
| --- | --- | --- | --- | --- | --- |
| 1 | 54.5 | 54.1 | 0.004 | 36.2 | 0.004 |
| 2 | 49.0 | 49.1 | -0.001 | 39.1 | 0.003 |
| 3 | 33.1 | 33.3 | -0.001 | 39.3 | 0.004 |
| 4 | 9.2 | 9.5 | -0.005 | 57.7 | 0.001 |
| 5 | 7.9 | 7.9 | 0.000 | 53.0 | 0.001 |
| 6 | 18.1 | 18.2 | -0.002 | 46.6 | 0.001 |

To test the k-mesh, strain 1's relaxed cells were calculated again on a 5×5×2 mesh, without relaxing further. Less the offset, the stress came out, in GPa, as:

```
strain 1          0.5133 0.1639 0.0457 -0.0107 0.0358 -0.0313
strain 1 reversed -0.5751 -0.2046 -0.0828 0.0108 -0.0310 0.0254
```

Divided by the strain's smallest component, 1%, the change in half their difference moves a constant by at most 0.10 GPa.

To test the strain's size, strain 6 was repeated at half of it.

For ε₆ = 0.75%, the points were:

```
point 1
DAV:  11    -0.464946380910E+03   -0.46357E-06   -0.70944E-07  1344   0.143E-02
   1 F= -.46494638E+03 E0= -.46494638E+03  d E =-.954502E-11
  in kB      -0.00498     0.00336    -0.28434    -3.61343    -0.10317    -0.16775
  largest force 106.6 meV/Å
point 2
DAV:  11    -0.464950285812E+03   -0.78669E-06   -0.55977E-06  1824   0.171E-02
   1 F= -.46495029E+03 E0= -.46495029E+03  d E =-.699896E-81
  in kB       0.05447    -0.25339    -0.20879    -1.31510    -0.03059     0.07682
  largest force 16.6 meV/Å
point 3
DAV:  13    -0.464950085885E+03   -0.12012E-05   -0.15258E-06  1344   0.133E-02
   1 F= -.46495009E+03 E0= -.46495009E+03  d E =-.124235E-73
  in kB      -0.00759    -0.31707    -0.14669    -1.19411    -0.02054     0.05341
  largest force 54.6 meV/Å
point 4
DAV:  15    -0.464950364551E+03   -0.13980E-05   -0.12007E-05  1800   0.229E-02
   1 F= -.46495036E+03 E0= -.46495036E+03  d E =-.155819E-71
  in kB       0.01849    -0.28025    -0.22302    -1.35840     0.00582     0.03724
  largest force 4.5 meV/Å
point 5
DAV:  14    -0.464950383094E+03   -0.39650E-07   -0.28934E-07  1056   0.886E-03
   1 F= -.46495038E+03 E0= -.46495038E+03  d E =-.680886E-71
  in kB       0.02369    -0.29313    -0.24338    -1.38815    -0.00475     0.04720
  largest force 8.4 meV/Å
point 6
DAV:  16    -0.464950120049E+03   -0.15498E-08   -0.99312E-07  1104   0.167E-02
   1 F= -.46495012E+03 E0= -.46495012E+03  d E =-.101992E-70
  in kB       0.03499    -0.34742    -0.31275    -1.46695    -0.04580     0.06518
  largest force 16.2 meV/Å
point 7
DAV:  14    -0.464950370375E+03    0.13201E-06   -0.85218E-07  1064   0.138E-02
   1 F= -.46495037E+03 E0= -.46495037E+03  d E =-.122541E-70
  in kB      -0.00952    -0.35710    -0.24983    -1.39088    -0.01388     0.04404
  largest force 13.0 meV/Å
point 8
DAV:  14    -0.464950319475E+03   -0.13220E-05   -0.44345E-07  1064   0.117E-02
   1 F= -.46495032E+03 E0= -.46495032E+03  d E =-.155802E-70
  in kB      -0.00425    -0.34030    -0.30475    -1.40815    -0.02429     0.04267
  largest force 73.1 meV/Å
point 9
DAV:  14    -0.464950345851E+03    0.29768E-06   -0.78454E-07  1048   0.157E-02
   1 F= -.46495035E+03 E0= -.46495035E+03  d E =-.923347E-70
  in kB       0.25883    -0.06321     0.04593    -1.34821     0.01615     0.04713
  largest force 21.4 meV/Å
point 10
DAV:  14    -0.464950175469E+03    0.33106E-09   -0.51992E-07  1064   0.105E-02
   1 F= -.46495018E+03 E0= -.46495018E+03  d E =-.199788E-71
  in kB       0.12016    -0.26214    -0.25690    -1.48339    -0.06476     0.02266
  largest force 10.1 meV/Å
point 11
DAV:  14    -0.464950349425E+03   -0.32890E-06   -0.55032E-07  1064   0.113E-02
   1 F= -.46495035E+03 E0= -.46495035E+03  d E =-.211280E-69
  in kB      -0.00675    -0.30279    -0.25701    -1.37194     0.00001     0.04528
  largest force 12.3 meV/Å
point 12
DAV:  14    -0.464950347072E+03   -0.44194E-07   -0.37694E-07  1048   0.114E-02
   1 F= -.46495035E+03 E0= -.46495035E+03  d E =-.172359E-69
  in kB       0.00585    -0.29575    -0.23033    -1.40858    -0.01357     0.03787
  largest force 13.5 meV/Å
point 13
DAV:  14    -0.464950294444E+03   -0.31821E-06   -0.17386E-06  1224   0.127E-02
   1 F= -.46495029E+03 E0= -.46495029E+03  d E =-.154350E-69
  in kB      -0.02789    -0.29871    -0.24029    -1.39579    -0.00244     0.03139
  largest force 17.3 meV/Å
point 14
DAV:  14    -0.464950341869E+03   -0.62788E-07   -0.21675E-07  1040   0.715E-03
   1 F= -.46495034E+03 E0= -.46495034E+03  d E =-.719642E-69
  in kB      -0.02705    -0.33049    -0.28103    -1.36624     0.00705     0.03805
  largest force 12.0 meV/Å
point 15
DAV:  14    -0.464950351611E+03   -0.26012E-07   -0.20458E-07   992   0.755E-03
   1 F= -.46495035E+03 E0= -.46495035E+03  d E =-.147323E-68
  in kB      -0.01543    -0.31790    -0.25988    -1.37603    -0.00870     0.03860
  largest force 8.9 meV/Å
point 16
DAV:  14    -0.464950318426E+03   -0.76216E-08   -0.57429E-07  1056   0.131E-02
   1 F= -.46495032E+03 E0= -.46495032E+03  d E =-.518602E-69
  in kB       0.00891    -0.29623    -0.23411    -1.41331    -0.03129     0.03914
  largest force 23.8 meV/Å
point 17
DAV:  16    -0.464950359335E+03   -0.12820E-05   -0.18591E-06  1120   0.159E-02
   1 F= -.46495036E+03 E0= -.46495036E+03  d E =-.104071E-67
  in kB       0.01750    -0.30073    -0.25118    -1.39302    -0.00517     0.04583
  largest force 7.5 meV/Å
point 18
DAV:  14    -0.464950356344E+03   -0.45402E-08   -0.64298E-06  1976   0.162E-02
   1 F= -.46495036E+03 E0= -.46495036E+03  d E =-.328162E-67
  in kB      -0.27507    -0.59135    -0.53458    -1.36669     0.00176     0.04211
  largest force 15.8 meV/Å
point 19
DAV:  14    -0.464950364788E+03   -0.40491E-08   -0.11332E-06  1096   0.120E-02
   1 F= -.46495036E+03 E0= -.46495036E+03  d E =-.127016E-66
  in kB       0.00268    -0.29840    -0.22050    -1.35234     0.00819     0.03879
  largest force 4.2 meV/Å
point 20
DAV:  14    -0.464950364655E+03    0.48931E-08   -0.78526E-08  1040   0.482E-03
   1 F= -.46495036E+03 E0= -.46495036E+03  d E =-.316030E-66
  in kB       0.01403    -0.28697    -0.22653    -1.35963     0.00480     0.03754
  largest force 4.3 meV/Å
```

For ε₆ = −0.75%, the points were:

```
point 1
DAV:  12    -0.464946593375E+03    0.11494E-06   -0.41613E-07  1312   0.121E-02
   1 F= -.46494659E+03 E0= -.46494659E+03  d E =-.102141-105
  in kB      -0.36389    -0.35134    -0.15347     3.54856     0.14865     0.07916
  largest force 104.9 meV/Å
point 2
DAV:   9    -0.464950481524E+03    0.11273E-05   -0.84717E-06  2160   0.219E-02
   1 F= -.46495048E+03 E0= -.46495048E+03  d E =-.148351-103
  in kB      -0.41059    -0.09110    -0.29018     1.27045     0.08596    -0.13278
  largest force 6.1 meV/Å
point 3
DAV:   9    -0.464950547420E+03   -0.29515E-06   -0.62600E-06  1544   0.174E-02
   1 F= -.46495055E+03 E0= -.46495055E+03  d E =-.288304E-96
  in kB      -0.49944    -0.21392    -0.29831     1.31033     0.06412    -0.15210
  largest force 9.7 meV/Å
point 4
DAV:   9    -0.464950525568E+03    0.57357E-06   -0.27546E-06  1584   0.142E-02
   1 F= -.46495053E+03 E0= -.46495053E+03  d E =-.105741E-85
  in kB      -0.51514    -0.23265    -0.34678     1.32784     0.03101    -0.14282
  largest force 17.8 meV/Å
point 5
DAV:  15    -0.464950561475E+03   -0.32234E-06   -0.17397E-06  1176   0.162E-02
   1 F= -.46495056E+03 E0= -.46495056E+03  d E =-.100165E-60
  in kB      -0.39761    -0.10047    -0.18764     1.35164     0.04819    -0.11970
  largest force 23.9 meV/Å
point 6
DAV:  14    -0.464950516806E+03   -0.56523E-07   -0.49929E-07  1056   0.132E-02
   1 F= -.46495052E+03 E0= -.46495052E+03  d E =-.451249E-60
  in kB      -0.43050    -0.14405    -0.24918     1.30304     0.05000    -0.11610
  largest force 17.9 meV/Å
point 7
DAV:  16    -0.464950547360E+03   -0.25639E-06   -0.34420E-07  1064   0.935E-03
   1 F= -.46495055E+03 E0= -.46495055E+03  d E =-.109525E-60
  in kB      -0.40138    -0.11745    -0.19329     1.32193     0.04236    -0.14158
  largest force 5.4 meV/Å
point 8
DAV:  14    -0.464950540471E+03   -0.66331E-07   -0.32641E-07  1056   0.957E-03
   1 F= -.46495054E+03 E0= -.46495054E+03  d E =-.114608E-60
  in kB      -0.40713    -0.11540    -0.22905     1.34593     0.04991    -0.12988
  largest force 3.0 meV/Å
point 9
DAV:  14    -0.464950552676E+03   -0.57116E-08   -0.17267E-07  1064   0.811E-03
   1 F= -.46495055E+03 E0= -.46495055E+03  d E =-.195268E-60
  in kB      -0.40528    -0.12136    -0.22931     1.33184     0.05234    -0.13309
  largest force 6.5 meV/Å
point 10
DAV:  14    -0.464950554483E+03   -0.82171E-07   -0.12339E-06  1128   0.104E-02
   1 F= -.46495055E+03 E0= -.46495055E+03  d E =-.252160E-59
  in kB      -0.41463    -0.12845    -0.20964     1.32065     0.04175    -0.13606
  largest force 13.5 meV/Å
point 11
DAV:  14    -0.464950561387E+03   -0.19001E-07   -0.18513E-07  1032   0.625E-03
   1 F= -.46495056E+03 E0= -.46495056E+03  d E =-.945192E-60
  in kB      -0.41232    -0.12077    -0.22148     1.33176     0.05211    -0.13335
  largest force 4.1 meV/Å
point 12
DAV:  14    -0.464950561376E+03   -0.18823E-07   -0.36329E-08  1040   0.379E-03
   1 F= -.46495056E+03 E0= -.46495056E+03  d E =-.135603E-59
  in kB      -0.41979    -0.12798    -0.22790     1.33147     0.05226    -0.13313
  largest force 4.8 meV/Å
```

Less the offset, the relaxed stress is -0.031 -0.001 -0.007 0.000 -0.004 0.136 GPa, and the opposite strain's 0.012 -0.017 -0.007 -0.005 0.013 -0.133. Half their difference is -0.022 0.008 0.000 0.002 -0.009 0.135 GPa. Doubled, that is -0.043 0.016 0.000 0.005 -0.017 0.269 GPa, against the whole strain's -0.042 0.019 0.003 0.005 -0.017 0.271. The difference has a part of 0.0023 GPa that is common to the three normal stresses, and at most 0.0021 GPa besides. The first is read as noise in the pressure, which any strain would have, and over a normal strain of 1% it is 0.23 GPa in a constant. The second holds noise as well as any curvature, and over the whole strain's smallest component, 1.5%, it is 0.14 GPa.

### The tensor

A least-squares fit of a tensor with the crystal's symmetry to all these stresses has 15 to spare. It leaves at most 0.38 GPa unexplained in a constant, and a standard deviation of 0.19 GPa. With the atoms relaxed it is, in GPa:

```
    54.5     18.1      6.0     -1.1      3.4     -2.8
    18.1     49.0      6.5     -0.5      0.2      1.3
     6.0      6.5     33.1     -2.9      2.8      0.2
    -1.1     -0.5     -2.9      9.2     -0.9      0.4
     3.4      0.2      2.8     -0.9      7.9     -1.1
    -2.8      1.3      0.2      0.4     -1.1     18.1
```

With the atoms clamped it is:

```
   139.2     37.3     19.1      1.3      4.3     -2.5
    37.3    128.3     21.9     -3.4      1.3     -2.4
    19.1     21.9    135.5      0.5      2.5      0.8
     1.3     -3.4      0.5     30.8      1.4      1.7
     4.3      1.3      2.5      1.4     27.5      1.6
    -2.5     -2.4      0.8      1.7      1.6     47.7
```

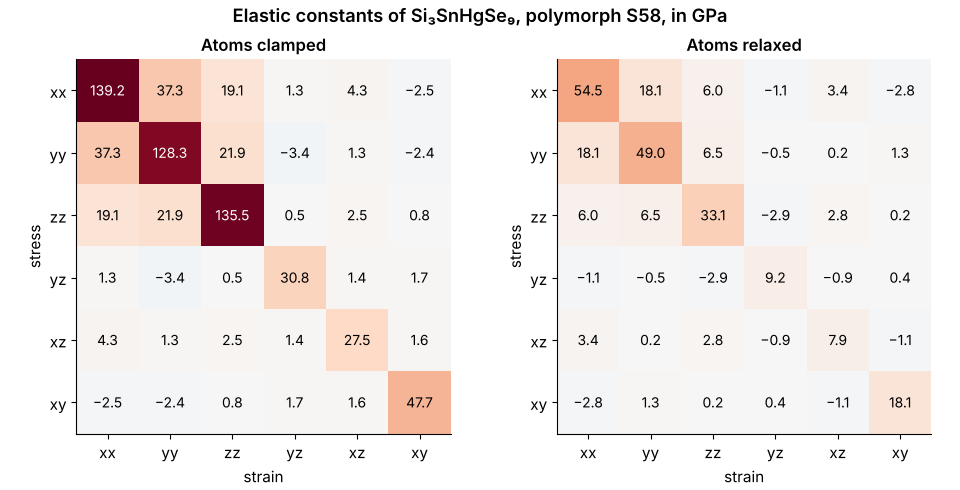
The elastic constants of polymorph S58 in GPa, with the atoms carried along by the strain (left) and after they relax (right). The atoms' own relaxation lowers the six diagonal constants by 61 to 76%.

The error bar of a constant is taken as the root of the summed squares of the fit's scatter, the change with the mesh and the change with the size of the strain, which is √(0.19² + 0.10² + 0.14²) = 0.26 GPa. A constant with an index of 1, 2 or 3 also has the noise in the pressure, which makes √(0.26² + 0.23²) = 0.35 GPa. It covers those alone, as far as the runs here test them. It leaves out the cutoff, the Fourier grids, the limit on forces, the stress left in the unstrained cell, the functional's error and the effect of temperature.

A crystal is mechanically stable if every strain costs energy, which needs all six eigenvalues to be positive in Kelvin's form, where each shear's row and column is multiplied by √2. They are 14.2, 17.4, 30.6, 32.7, 39.5 and 72.7 GPa. It is mechanically stable, since the tensor's least eigenvalue is 14.2 GPa, for a strain in the proportions ε₁ = −0.08, ε₂ = 0.06, ε₃ = −0.11, ε₄ = 0.21, ε₅ = 1, ε₆ = 0.07. This tests uniform strains only. The atoms relax within each strained cell's own size and symmetry, so an unstable vibration need not show.

In 5 of the 15 cells the relaxation stopped above the limit on forces, at up to 15 meV/Å.

### A polycrystal's moduli

The compliance is the tensor's inverse. In 1/TPa it is:

```
   21.83    -7.89    -1.65     0.79    -7.87     3.50
   -7.89    23.87    -3.61    -0.37     3.53    -2.67
   -1.65    -3.61    32.83     8.89   -10.13    -1.10
    0.79    -0.37     8.89   112.11     8.39    -1.78
   -7.87     3.53   -10.13     8.39   134.82     6.55
    3.50    -2.67    -1.10    -1.78     6.55    56.49
```

Voigt's bound gives every grain the same strain. With A = C₁₁ + C₂₂ + C₃₃ = 136.6, B = C₁₂ + C₁₃ + C₂₃ = 30.6 and D = C₄₄ + C₅₅ + C₆₆ = 35.2 GPa, the bulk modulus is (A + 2B)/9 = 22.0 GPa and the shear modulus (A − B + 3D)/15 = 14.1 GPa. Reuss's bound gives every grain the same stress. The same sums of the compliance are A′ = 78.52, B′ = -13.16 and D′ = 303.42 per TPa, so the bulk modulus is 1/(A′ + 2B′) = 19.2 GPa and the shear modulus 15/(4A′ − 4B′ + 3D′) = 11.7 GPa.

Hill's means of the two bounds are K = 20.6 GPa and G = 12.9 GPa. Young's modulus is then 9KG/(3K + G) = 32.1 GPa, and Poisson's ratio (3K − 2G)/(6K + 2G) = 0.240. The universal index of anisotropy comes from the ratios of the bounds, as 5 × 14.113/11.746 + 21.987/19.155 − 6 = 1.16, where an isotropic solid has 0.

Pugh's ratio K/G is 1.59. The larger it is, the more easily the crystal shears for its resistance to compression.

### How it depends on direction

Written with four indices, C_ijkl is the entry of Voigt's matrix, and S_ijkl is that of the compliance above, halved for each of its two pairs of indices that is a shear. Along a unit vector n, Young's modulus is 1/(S_ijkl n_i n_j n_k n_l), and the linear compressibility, by which a pressure shortens that direction, is S_ijkk n_i n_j. The shear modulus and Poisson's ratio also depend on a second direction at right angles, so the table has their ranges. The squares of the three sound speeds are the eigenvalues of C_ijkl n_j n_l over the density. The directions are those of the conventional cell.

| direction | Young's modulus (GPa) | linear compressibility (1/TPa) | shear modulus (GPa) | Poisson's ratio | sound speeds (km/s) |
| --- | --- | --- | --- | --- | --- |
| [1 0 0] | 45.8 | 12.30 | 7.4 to 17.9 | 0.07 to 0.36 | 1.25, 1.92, 3.37 |
| [0 1 0] | 46.6 | 12.22 | 8.0 to 15.3 | 0.12 to 0.31 | 1.30, 1.78, 3.27 |
| [0 0 1] | 33.0 | 24.97 | 7.5 to 9.1 | 0.07 to 0.11 | 1.30, 1.41, 2.70 |
| [1 1 0] | 43.3 | 12.19 | 7.3 to 18.6 | 0.11 to 0.36 | 1.23, 1.98, 3.24 |
| [1 −1 0] | 42.7 | 12.47 | 9.0 to 18.6 | 0.11 to 0.36 | 1.39, 1.97, 3.25 |
| [1 0 1] | 29.9 | 18.80 | 9.5 to 11.2 | 0.07 to 0.37 | 1.45, 1.76, 2.73 |
| [1 0 −1] | 25.5 | 29.25 | 8.2 to 9.3 | 0.09 to 0.17 | 1.35, 1.37, 2.55 |
| [0 1 1] | 26.3 | 23.89 | 8.7 to 11.1 | 0.09 to 0.28 | 1.48, 1.59, 2.58 |
| [0 1 −1] | 30.4 | 23.38 | 8.2 to 10.0 | 0.03 to 0.25 | 1.38, 1.55, 2.68 |
| [1 1 1] | 24.3 | 17.92 | 11.5 to 14.0 | 0.12 to 0.45 | 1.64, 1.85, 2.64 |
| [1 1 −1] | 22.8 | 25.89 | 9.1 to 12.3 | 0.04 to 0.37 | 1.39, 1.74, 2.51 |
| [1 −1 1] | 33.4 | 18.57 | 8.8 to 11.0 | 0.11 to 0.27 | 1.44, 1.71, 2.77 |
| [1 −1 −1] | 25.4 | 29.52 | 7.2 to 11.0 | 0.05 to 0.20 | 1.23, 1.52, 2.51 |

Over all directions, given as Cartesian unit vectors, Young's modulus runs from 17.8 GPa along (-0.65, 0.07, 0.76) to 53.2 GPa along (0.91, -0.40, 0.10), and the linear compressibility runs from 8.54 per TPa along (0.78, -0.47, 0.41) to 31.45 per TPa along (-0.35, 0.22, 0.91). The shear modulus runs from 7.2 to 19.8 GPa, and Poisson's ratio from 0.02 to 0.61.

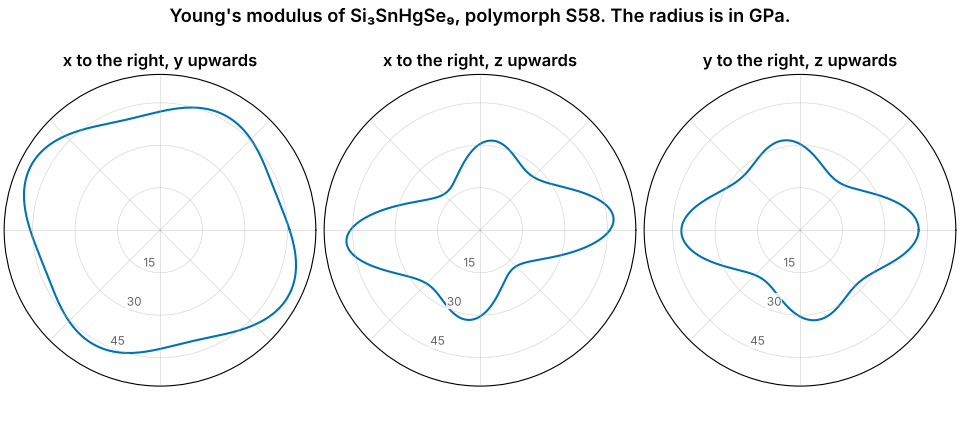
Young's modulus of polymorph S58 along each direction in the three Cartesian planes. An isotropic solid would give three equal circles. Over all directions, in these planes or not, it runs from 17.8 to 53.2 GPa.

### Sound and the Debye temperature

With the standard atomic masses, the cell's 2228.59 u in 763.83 Å³ make a density ρ of 4.845 g/cm³. In a polycrystal the longitudinal speed is √((K + 4G/3)/ρ) = 2.794 km/s and the transverse √(G/ρ) = 1.634 km/s. With these as v_l and v_t, Debye's mean speed is v = [(2/v_t³ + 1/v_l³)/3]^(−1/3) = 1.812 km/s. Averaging the single crystal's own 1/v³ over directions gives 1.769 km/s instead. With 28 atoms in the cell, Debye's wave number is k_D = (6π² N/V)^(1/3) = 1.2948 per Å, and the Debye temperature is ħ k_D v/k_B = 179 K. It governs the lattice's heat capacity at low temperatures, and ignores the optical branches.

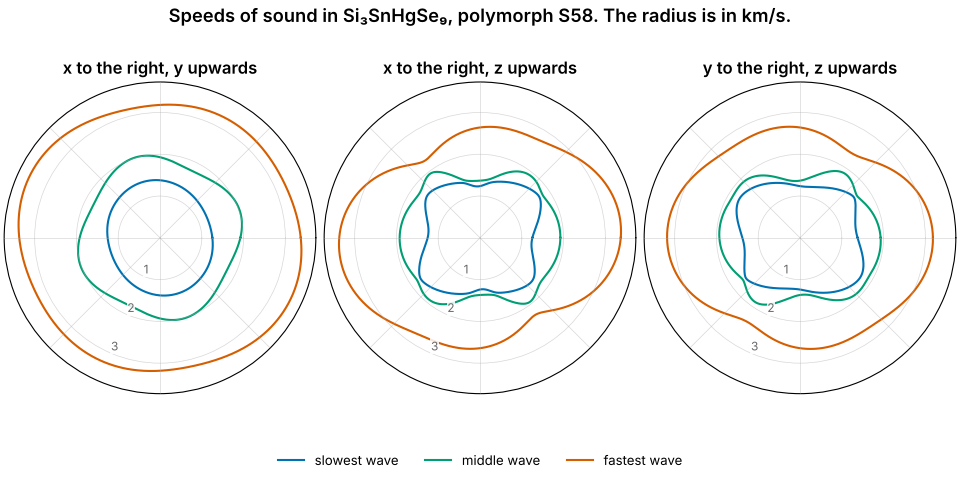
The phase speeds of the three sound waves of polymorph S58 along each direction in the three Cartesian planes. In these planes the slowest falls to 1.22 km/s, and the fastest reaches 3.45 km/s.

For error bars, the working above was repeated on 1,000 tensors. In each, every independent constant was shifted by a Gaussian draw with a standard deviation of 0.26 GPa. The noise in the pressure, 0.23 GPa, was drawn once for all the constants whose indices are both at most 3, and separately for each that has one such index. Half the range that holds the middle 68% of the results gives K = 20.6 ± 0.3 GPa, G = 12.9 ± 0.1 GPa, a Young's modulus of 32.1 ± 0.3 GPa, a Poisson's ratio of 0.240 ± 0.004, a longitudinal speed of 2.79 ± 0.01 km/s, a transverse speed of 1.63 ± 0.01 km/s and a Debye temperature of 179 ± 1 K. These leave out the uncertainty of Hill's mean itself, which the bounds put within ±1.4 GPa for K and ±1.2 GPa for G.

### Films

A film that is held to a substrate has an equal strain e in its plane and no stress on its faces. Its energy per volume is M e², where M is the plane's biaxial modulus, and its strain along the normal is proportional to e. The tensor gives these for the low-index planes:

| plane | biaxial modulus (GPa) | normal strain over e | energy at a misfit of 2% (meV/atom) |
| --- | --- | --- | --- |
| (1 0 0) | 45.6 | -0.39 | 3.1 |
| (0 1 0) | 43.5 | -0.49 | 3.0 |
| (0 0 1) | 67.0 | -0.35 | 4.6 |
| (1 1 0) | 42.1 | -0.50 | 2.9 |
| (1 0 1) | 42.5 | -0.40 | 2.9 |
| (1 0 −1) | 44.5 | -0.67 | 3.0 |
| (1 −1 0) | 42.7 | -0.47 | 2.9 |
| (0 1 1) | 45.7 | -0.57 | 3.1 |
| (0 1 −1) | 39.4 | -0.61 | 2.7 |
| (1 1 1) | 38.8 | -0.59 | 2.6 |
| (1 1 −1) | 41.0 | -0.69 | 2.8 |
| (1 −1 1) | 40.1 | -0.51 | 2.7 |
| (1 −1 −1) | 44.5 | -0.52 | 3.0 |

### How far to trust it

These are the constants of a perfect crystal at 0 K without vibrations. Warming usually softens a crystal, and pores soften a polycrystal much more. No error bar here covers the functional's own error. The cell has no centre of inversion, so a strain may polarise it. These constants are at zero electric field, and the sound speeds leave out the stiffening that such a polarisation would bring.

## Compression and biaxial strain of Si3SnHgSe9, polymorph S58

The elastic constants hold for small strains. These calculations go further, to see how the crystal stiffens under pressure, which of its bonds give way, and what it would cost to hold it to a substrate. They also follow its gap.

The values are for this polymorph's structure S64.

### The set-up

The settings and the unstrained structure are those of the elastic constants: VASP with plane waves up to 600 eV and r²SCAN+rVV10, in a cell of 28 atoms with a 4×3×1 k-mesh. There is no spin polarisation or spin–orbit coupling. Normal stresses first have the finite basis's offset taken off, which the strained cells put at 0.029 GPa, with tension positive, times the unstrained volume over the cell's own. The unstrained cell keeps a stress of -0.007 -0.007 -0.007 -0.002 0.004 0.003 GPa, with tension positive and in the order xx, yy, zz, yz, xz, xy. All pressures, stresses and energies here are counted from the unstrained cell's. A gap is the least over the k-mesh and the two k-points at which an earlier k-mesh had its band edges, so an edge that moved elsewhere, or to another k-point that was equivalent before the strain, would be missed. The k-points are in the calculated cell's reciprocal vectors. A relaxation starts from a guess in the open learned potential PET-OMat, as far as that stays near the start, and DFT takes it to forces under 10 meV/Å, or 20 after eight points. One that doesn't get there may end by repeating its best geometry. For each point the listings have VASP's last cycle, its energy in eV and its stress, and then the largest force. The stress is in kbar, in the order xx, yy, zz, xy, yz, zx, and is positive in compression, so a tenth of the mean of the first three is a pressure in GPa. The unstrained cell's last point was:

```
DAV:  14    -0.464952875456E+03   -0.56025E-09   -0.30495E-08   968   0.319E-03
   1 F= -.46495288E+03 E0= -.46495288E+03  d E =-.275777E-61
  in kB      -0.22854    -0.22402    -0.22441    -0.02783     0.02152    -0.04431
```

The levels, in eV, are:

```
on the mesh  k = 0.0000 0.0000 0.0000  highest filled 2.2261  lowest empty 3.7937
at an edge   k = 0.0000 0.0000 0.0000  highest filled 2.2262  lowest empty 3.7937
```

The gap is 3.7937 − 2.2262 = 1.5675 eV.

### Under pressure

At each pressure the cell and the atoms relax to the least enthalpy, E + PV. The cell keeps its atoms and whatever symmetry it has, so a transition that needs a larger or less symmetric one would not show. Space groups are those found within 0.01 Å.

At a target of -0.50 GPa the points were:

```
point 1
DAV:  11    -0.464907216393E+03   -0.52130E-06   -0.69062E-07  1320   0.139E-02
   1 F= -.46490722E+03 E0= -.46490722E+03  d E =-.889577E-20
  in kB      -4.96245    -4.67161    -4.56401    -0.13288     0.08138     0.24826
  largest force 30.3 meV/Å
point 2
DAV:  23    -0.464915226855E+03   -0.13766E-05   -0.41698E-06  1496   0.187E-02
   1 F= -.46491523E+03 E0= -.46491523E+03  d E =-.292470E-69
  in kB      -5.15377    -5.24334    -5.37267    -0.00720    -0.04713    -0.05613
  largest force 47.5 meV/Å
point 3
DAV:  20    -0.464910210906E+03   -0.10578E-05   -0.10534E-05  2064   0.218E-02
   1 F= -.46491021E+03 E0= -.46491021E+03  d E =-.699245E-68
  in kB      -5.34965    -5.26662    -5.27110    -0.02977     0.00294     0.09096
  largest force 12.0 meV/Å
point 4
DAV:  10    -0.464913758693E+03   -0.26393E-06   -0.75574E-06  1896   0.201E-02
   1 F= -.46491376E+03 E0= -.46491376E+03  d E =-.360281E-68
  in kB      -5.23666    -5.28871    -5.49340    -0.08374     0.03749    -0.11023
  largest force 69.2 meV/Å
point 5
DAV:  20    -0.464911698185E+03   -0.12429E-05   -0.67866E-07  1096   0.104E-02
   1 F= -.46491170E+03 E0= -.46491170E+03  d E =-.421573E-68
  in kB      -5.19846    -5.14829    -5.17665    -0.02333     0.00042     0.04158
  largest force 25.3 meV/Å
point 6
DAV:  12    -0.464913712085E+03    0.63179E-06   -0.31458E-06  1504   0.133E-02
   1 F= -.46491371E+03 E0= -.46491371E+03  d E =-.942084E-69
  in kB      -5.08218    -5.08601    -5.16664    -0.03557    -0.00828     0.00220
  largest force 33.4 meV/Å
point 7
DAV:  13    -0.464915282591E+03   -0.64776E-06   -0.10029E-05  1704   0.206E-02
   1 F= -.46491528E+03 E0= -.46491528E+03  d E =-.209094E-69
  in kB      -4.91311    -4.99381    -5.09490    -0.04850    -0.00133    -0.08183
  largest force 21.0 meV/Å
point 8
DAV:   9    -0.464914511864E+03    0.61883E-06   -0.70367E-06  1656   0.191E-02
   1 F= -.46491451E+03 E0= -.46491451E+03  d E =-.700159E-68
  in kB      -5.19007    -5.19002    -5.23086    -0.02306     0.03645    -0.06595
  largest force 17.6 meV/Å
point 9
DAV:   9    -0.464914357236E+03    0.58326E-06   -0.88202E-06  1832   0.236E-02
   1 F= -.46491436E+03 E0= -.46491436E+03  d E =-.823096E-68
  in kB      -5.50288    -5.55339    -5.41219    -0.01795     0.02969    -0.06688
  largest force 25.4 meV/Å
point 10
DAV:   9    -0.464914885188E+03   -0.58860E-06   -0.68885E-06  1688   0.187E-02
   1 F= -.46491489E+03 E0= -.46491489E+03  d E =-.123815E-68
  in kB      -5.17080    -5.14964    -5.14280    -0.01834     0.02009    -0.05913
  largest force 20.3 meV/Å
point 11
DAV:   9    -0.464914928516E+03    0.22075E-06   -0.50309E-07  1080   0.119E-02
   1 F= -.46491493E+03 E0= -.46491493E+03  d E =-.245605E-68
  in kB      -5.19333    -5.21395    -5.14745    -0.04416    -0.00119    -0.04489
  largest force 11.9 meV/Å
```

The last point's cell, positions and forces are:

```
  volume of cell :      787.46
      direct lattice vectors                 reciprocal lattice vectors
     6.750782052 -0.000447622 -0.035950174     0.148006434 -0.084541656 -0.022335966
     3.359442907  5.882174173 -0.003115206     0.000069255  0.169971380  0.010888467
     2.264690406 -1.270258484 19.814611858     0.000268543 -0.000126664  0.050428994

 POSITION                                       TOTAL-FORCE (eV/Angst)
 -----------------------------------------------------------------------------------
      3.10133      0.97172      0.52300         0.000154      0.000375     -0.000690
      7.52987      1.11406      8.79502         0.002442      0.000944     -0.000969
      5.37671      5.13670      3.50844        -0.000583     -0.000363      0.001149
      1.76499     -0.63887     11.78934        -0.000303      0.001264      0.000504
      3.97311      1.55784     18.43093         0.001642      0.003356     -0.002546
      4.08688     -0.66952     13.65402         0.001510     -0.003158      0.000668
      2.89568      1.09646      7.95518        -0.000951      0.001058      0.000190
      6.53019      2.97600      7.93236         0.002412      0.000402     -0.001183
      9.87391      5.21964      7.77592        -0.000777      0.000304     -0.000758
      5.38443      4.95450      1.22570        -0.001306     -0.000082     -0.000208
      5.33934      1.03607      0.91516         0.000278     -0.002045      0.001644
      1.97534      2.91591      0.90829         0.001282      0.000304      0.001489
      4.24165      3.34216      4.34941        -0.000412     -0.000239     -0.000908
      7.40943      5.14079      4.55146        -0.000573     -0.000944     -0.000771
      7.75449      1.12653      4.31757        -0.001417     -0.001629     -0.000148
      4.71523      3.50056     17.49759         0.000945     -0.002277     -0.004318
      8.71898      1.01111     17.58564        -0.000111      0.001052      0.001466
      5.28171     -0.33572     18.02511         0.001313      0.000123     -0.001093
      4.04393      3.26675     11.43609        -0.001286      0.001055     -0.002752
      3.99622     -0.61892     11.34292        -0.001177      0.000277     -0.001893
      7.39517      1.23769     11.06344         0.000110     -0.001241     -0.000870
      5.39313      0.87867     14.57996        -0.003151      0.001011      0.000765
      8.55754     -0.47656     14.04714         0.002474     -0.000662      0.000392
      7.98175      3.16164     14.47239        -0.005574      0.002853      0.001312
      5.34275      1.18426      3.44389         0.002042     -0.002174      0.001632
      4.14109      3.12811      8.89488        -0.001795      0.000221      0.000453
     10.48784      2.80516     14.83547         0.006513      0.003907      0.009217
      7.25401      3.08741     17.26901        -0.003701     -0.003692     -0.001776
 -----------------------------------------------------------------------------------
    total drift:                                0.001193      0.002221      0.004149
```

The levels, in eV, are:

```
on the mesh  k = 0.0000 0.0000 0.0000  highest filled 1.9463  lowest empty 3.5295
at an edge   k = 0.0000 0.0000 0.0000  highest filled 1.9463  lowest empty 3.5296
```

The gap is 3.5295 − 1.9463 = 1.5832 eV.

At a target of 0.50 GPa the points were:

```
point 1
DAV:  12    -0.464918942667E+03    0.49965E-06   -0.56799E-07  1280   0.139E-02
   1 F= -.46491894E+03 E0= -.46491894E+03  d E =-.198370E-11
  in kB       4.54683     4.36030     4.30738    -0.09520     0.10399    -0.31786
  largest force 28.3 meV/Å
point 2
DAV:  17    -0.464926585137E+03    0.21168E-06   -0.16207E-06  1336   0.103E-02
   1 F= -.46492659E+03 E0= -.46492659E+03  d E =-.781374E-67
  in kB       4.62953     4.69594     4.77052     0.02058     0.00828    -0.03750
  largest force 13.0 meV/Å
point 3
DAV:  12    -0.464925433628E+03   -0.12759E-05   -0.13337E-05  2232   0.271E-02
   1 F= -.46492543E+03 E0= -.46492543E+03  d E =-.162052E-63
  in kB       4.72877     4.75854     4.80505    -0.00814     0.01358    -0.01761
  largest force 7.6 meV/Å
point 4
DAV:  14    -0.464923237824E+03   -0.30420E-06   -0.78025E-07  1088   0.142E-02
   1 F= -.46492324E+03 E0= -.46492324E+03  d E =-.132702E-61
  in kB       4.88285     4.82963     4.78399    -0.06706     0.03247    -0.07160
  largest force 10.3 meV/Å
point 5
DAV:   8    -0.464924478576E+03    0.12689E-07   -0.27469E-06  1440   0.173E-02
   1 F= -.46492448E+03 E0= -.46492448E+03  d E =-.628189E-62
  in kB       4.75999     4.74282     4.73451    -0.03867     0.02099    -0.05288
  largest force 4.3 meV/Å
```

The last point's cell, positions and forces are:

```
  volume of cell :      745.74
      direct lattice vectors                 reciprocal lattice vectors
     6.664168788 -0.000334514  0.016989053     0.150114525 -0.085731178 -0.024557489
     3.316398617  5.807785351 -0.002796614    -0.000021892  0.172200941  0.011978000
     2.387812475 -1.340494137 19.275890833    -0.000132309  0.000100544  0.051901659

 POSITION                                       TOTAL-FORCE (eV/Angst)
 -----------------------------------------------------------------------------------
      3.08772      0.91297      0.55791        -0.000132      0.000209      0.000255
      7.46806      1.08283      8.53073        -0.000387     -0.000150      0.000560
      5.32618      4.97473      3.48553         0.000164     -0.000034     -0.000307
      1.80719     -0.63580     11.44501         0.000970      0.000113      0.000107
      4.05889      1.46042     17.97963         0.000477      0.000293      0.000263
      4.16625     -0.69087     13.25813        -0.000106      0.001488      0.000727
      2.91795      1.01678      7.64904        -0.000645      0.000547     -0.000080
      6.50802      2.94891      7.64788        -0.000487     -0.000575      0.000569
      9.71197      5.12957      7.55671         0.001002     -0.000002      0.000404
      5.33587      4.79934      1.20389        -0.000670      0.000487      0.000545
      5.32262      0.96415      0.94555        -0.000551     -0.000814      0.001241
      1.95231      2.83860      0.99314         0.000516     -0.000229     -0.000620
      4.15234      3.21463      4.33565         0.000933     -0.000432      0.000299
      7.35918      4.91785      4.51830        -0.000620      0.000623     -0.000064
      7.70988      1.06782      4.32347        -0.000433     -0.000718     -0.000177
      4.79401      3.42516     17.10070        -0.000767      0.000416     -0.001766
      8.73141      0.93073     17.16634         0.001721      0.000020     -0.000160
      5.39673     -0.39176     17.52197        -0.000594     -0.000479     -0.000291
      4.02242      3.20424     11.12649         0.000338      0.000871     -0.000721
      4.02589     -0.62944     10.95128         0.000217     -0.000158      0.000826
      7.34531      1.23981     10.79176         0.000280     -0.000516     -0.000617
      5.48202      0.83546     14.18230         0.000390     -0.001036     -0.000495
      8.56704     -0.46690     13.75197        -0.000195     -0.002026      0.000503
      8.03336      3.05947     14.03794        -0.002405      0.001030      0.002239
      5.30112      1.07797      3.46455         0.000237     -0.000227     -0.000057
      4.11983      3.06088      8.59257        -0.000926      0.000107      0.000431
     10.54150      2.81518     14.52556         0.000573     -0.001029     -0.000078
      7.32867      3.04352     16.78209         0.001097      0.002222     -0.003533
 -----------------------------------------------------------------------------------
    total drift:                               -0.000256     -0.001821     -0.002210
```

The levels, in eV, are:

```
on the mesh  k = 0.0000 0.0000 0.0000  highest filled 2.4619  lowest empty 4.0138
at an edge   k = 0.0000 0.0000 0.0000  highest filled 2.4620  lowest empty 4.0138
```

The gap is 4.0138 − 2.4620 = 1.5518 eV.

At a target of 1.50 GPa the points were:

```
point 1
DAV:  11    -0.464719614921E+03    0.10591E-06   -0.71715E-07  1336   0.143E-02
   1 F= -.46471961E+03 E0= -.46471961E+03  d E =-.582622E-74
  in kB      14.40813    14.16998    13.87762    -0.25449     0.12418    -0.51094
  largest force 66.4 meV/Å
point 2
DAV:  16    -0.464768468599E+03   -0.75380E-06   -0.25782E-06  1464   0.168E-02
   1 F= -.46476847E+03 E0= -.46476847E+03  d E =-.276852E-58
  in kB      14.43361    14.54711    14.70167     0.06151     0.07344    -0.08280
  largest force 28.6 meV/Å
point 3
DAV:  10    -0.464762555523E+03   -0.48224E-06   -0.26537E-06  1504   0.144E-02
   1 F= -.46476256E+03 E0= -.46476256E+03  d E =-.369723E-52
  in kB      14.63572    14.68878    14.84156     0.06064     0.01256     0.00155
  largest force 47.0 meV/Å
point 4
DAV:  19    -0.464740188593E+03   -0.41640E-06   -0.10563E-06  1208   0.124E-02
   1 F= -.46474019E+03 E0= -.46474019E+03  d E =-.504840E-48
  in kB      15.22784    15.05043    14.70202    -0.22825    -0.05372     0.09275
  largest force 86.3 meV/Å
point 5
DAV:  16    -0.464738098425E+03   -0.34040E-06   -0.50536E-06  1528   0.195E-02
   1 F= -.46473810E+03 E0= -.46473810E+03  d E =-.964564E-48
  in kB      15.22939    15.08311    14.70142    -0.21646    -0.06022    -0.05171
  largest force 74.6 meV/Å
point 6
DAV:  16    -0.464761150764E+03    0.96569E-06   -0.11031E-06  1168   0.160E-02
   1 F= -.46476115E+03 E0= -.46476115E+03  d E =-.542016E-47
  in kB      14.17289    14.32498    14.48266     0.10142     0.09831    -0.26650
  largest force 66.8 meV/Å
point 7
DAV:   9    -0.464758940980E+03   -0.57734E-06   -0.76535E-06  2000   0.174E-02
   1 F= -.46475894E+03 E0= -.46475894E+03  d E =-.328709E-48
  in kB      14.82933    14.78910    14.98786    -0.01204     0.02711    -0.05317
  largest force 32.0 meV/Å
point 8
DAV:  13    -0.464757910713E+03    0.85302E-06   -0.97308E-07  1200   0.146E-02
   1 F= -.46475791E+03 E0= -.46475791E+03  d E =-.335777E-48
  in kB      14.79083    14.88396    14.59188    -0.04842     0.00144     0.03393
  largest force 53.1 meV/Å
point 9
DAV:  13    -0.464758722833E+03    0.19478E-06   -0.68616E-07  1120   0.112E-02
   1 F= -.46475872E+03 E0= -.46475872E+03  d E =-.889317E-48
  in kB      14.65451    14.63052    14.61666    -0.04048     0.05210    -0.03219
  largest force 34.4 meV/Å
point 10
DAV:   9    -0.464757649035E+03   -0.13954E-05   -0.94279E-06  1912   0.175E-02
   1 F= -.46475765E+03 E0= -.46475765E+03  d E =-.774343E-48
  in kB      14.64761    14.68530    14.49752    -0.02694     0.00760    -0.02983
  largest force 26.7 meV/Å
point 11
DAV:   9    -0.464757701890E+03   -0.31760E-07   -0.97381E-07  1256   0.127E-02
   1 F= -.46475770E+03 E0= -.46475770E+03  d E =-.855216E-47
  in kB      14.67672    14.67899    14.57405    -0.05084     0.04591    -0.03444
  largest force 6.5 meV/Å
```

The last point's cell, positions and forces are:

```
  volume of cell :      718.67
      direct lattice vectors                 reciprocal lattice vectors
     6.599216017 -0.000351004  0.047090618     0.151714007 -0.086655305 -0.025990827
     3.284068601  5.751710527 -0.006811008    -0.000081919  0.173923226  0.012776466
     2.453001531 -1.391514008 18.958102411    -0.000376877  0.000277731  0.052817045

 POSITION                                       TOTAL-FORCE (eV/Angst)
 -----------------------------------------------------------------------------------
      3.07635      0.88603      0.57344         0.001580      0.001959      0.001059
      7.41155      1.04533      8.38123        -0.002098     -0.000378      0.001909
      5.29069      4.87479      3.45515         0.000010      0.000280     -0.001260
      1.82497     -0.64517     11.24637         0.001465      0.000619     -0.000026
      4.09792      1.39812     17.71510         0.002939     -0.001269     -0.004992
      4.20244     -0.71601     13.02236         0.001572      0.002902      0.004520
      2.92455      0.94253      7.48126        -0.001170      0.002474     -0.002216
      6.47840      2.91263      7.48563        -0.002672     -0.001717      0.001306
      9.58608      5.04853      7.43405         0.003333     -0.001208     -0.000783
      5.29805      4.70289      1.17524        -0.001614      0.005177      0.003570
      5.30897      0.93478      0.95573        -0.003743     -0.003901      0.003019
      1.93391      2.79770      1.04223         0.003214      0.000890     -0.003415
      4.09365      3.14117      4.31721         0.002464     -0.002474     -0.000232
      7.32483      4.77697      4.47348        -0.001417      0.003880      0.001842
      7.67628      1.03889      4.31681        -0.000971     -0.002571      0.000948
      4.82655      3.37068     16.86246        -0.001130      0.000275      0.000369
      8.71806      0.87610     16.91328         0.002035     -0.001438     -0.000707
      5.45261     -0.42384     17.22274        -0.001145     -0.002720      0.000413
      3.99852      3.14347     10.94891         0.000123      0.002090     -0.002548
      4.03420     -0.64575     10.72066         0.000078     -0.002364      0.002754
      7.29475      1.22814     10.63508        -0.000814     -0.003037     -0.001095
      5.52249      0.79394     13.95089        -0.001370     -0.001071     -0.001595
      8.55351     -0.47420     13.57869        -0.000680      0.000177      0.000118
      8.03934      2.97591     13.77723        -0.000748      0.003471      0.004989
      5.27203      1.02273      3.46601         0.000808     -0.000556     -0.003430
      4.09378      2.99744      8.42167         0.001902     -0.000015      0.000952
     10.53555      2.78842     14.34335         0.000407     -0.000096     -0.004532
      7.35126      3.00393     16.49023        -0.002359      0.000620     -0.000936
 -----------------------------------------------------------------------------------
    total drift:                               -0.002199     -0.004121      0.000988
```

The levels, in eV, are:

```
on the mesh  k = 0.0000 0.0000 0.0000  highest filled 2.8597  lowest empty 4.3771
at an edge   k = 0.0000 0.0000 0.0000  highest filled 2.8593  lowest empty 4.3771
```

The gap is 4.3771 − 2.8597 = 1.5174 eV.

At a target of 2.00 GPa the points were:

```
point 1
DAV:  11    -0.464579042329E+03   -0.71918E-06   -0.69828E-07  1376   0.130E-02
   1 F= -.46457904E+03 E0= -.46457904E+03  d E =-.116225E-90
  in kB      19.28975    19.15734    18.82018    -0.27986     0.18538    -0.58464
  largest force 83.8 meV/Å
point 2
DAV:  18    -0.464653086930E+03    0.13151E-05   -0.34914E-06  1624   0.158E-02
   1 F= -.46465309E+03 E0= -.46465309E+03  d E =-.480529E-63
  in kB      19.27209    19.45401    19.61944     0.07884     0.13917    -0.05695
  largest force 31.3 meV/Å
point 3
DAV:  11    -0.464641336222E+03    0.12666E-06   -0.15144E-06  1248   0.200E-02
   1 F= -.46464134E+03 E0= -.46464134E+03  d E =-.437778E-59
  in kB      19.70179    19.75715    19.82861    -0.01759     0.03442     0.01946
  largest force 13.7 meV/Å
point 4
DAV:  14    -0.464634653515E+03   -0.79599E-07   -0.43606E-06  1576   0.172E-02
   1 F= -.46463465E+03 E0= -.46463465E+03  d E =-.360116E-56
  in kB      19.83695    19.75270    19.67851    -0.06735    -0.00594    -0.05256
  largest force 65.8 meV/Å
point 5
DAV:  24    -0.464591582875E+03   -0.74137E-06   -0.59516E-06  1784   0.204E-02
   1 F= -.46459158E+03 E0= -.46459158E+03  d E =-.192708E-51
  in kB      20.37199    20.05886    19.45134    -0.30541    -0.19598    -0.38919
  largest force 96.8 meV/Å
point 6
DAV:  20    -0.464632405956E+03   -0.30239E-06   -0.49109E-06  1648   0.133E-02
   1 F= -.46463241E+03 E0= -.46463241E+03  d E =-.794133E-49
  in kB      19.69728    19.61786    19.42458    -0.09475    -0.01905    -0.10933
  largest force 89.8 meV/Å
point 7
DAV:  12    -0.464634293868E+03    0.11917E-05   -0.11935E-05  2000   0.188E-02
   1 F= -.46463429E+03 E0= -.46463429E+03  d E =-.458559E-46
  in kB      20.00633    19.99534    20.02744    -0.02167     0.00485    -0.06817
  largest force 50.8 meV/Å
point 8
DAV:  13    -0.464639315431E+03   -0.93215E-06   -0.71351E-07  1064   0.160E-02
   1 F= -.46463932E+03 E0= -.46463932E+03  d E =-.470896E-45
  in kB      19.57126    19.58366    19.61909    -0.02024     0.03004    -0.10111
  largest force 108.0 meV/Å
point 9
DAV:   9    -0.464637857753E+03   -0.10240E-05   -0.82445E-06  2208   0.182E-02
   1 F= -.46463786E+03 E0= -.46463786E+03  d E =-.984260E-45
  in kB      19.62048    19.62996    19.67352    -0.01903     0.01307    -0.07305
  largest force 23.8 meV/Å
point 10
DAV:   9    -0.464632756364E+03   -0.11345E-05   -0.63845E-06  1680   0.240E-02
   1 F= -.46463276E+03 E0= -.46463276E+03  d E =-.131445E-44
  in kB      19.90856    19.89529    19.82885    -0.06016     0.02557    -0.05393
  largest force 19.7 meV/Å
```

The last point's cell, positions and forces are:

```
  volume of cell :      707.34
      direct lattice vectors                 reciprocal lattice vectors
     6.570209144 -0.001051456  0.058528826     0.152424899 -0.087053838 -0.026568111
     3.269006658  5.726385672 -0.008500334    -0.000088759  0.174700340  0.013102137
     2.476300379 -1.410953447 18.830045910    -0.000473817  0.000349451  0.053195110

 POSITION                                       TOTAL-FORCE (eV/Angst)
 -----------------------------------------------------------------------------------
      3.07023      0.87309      0.57876         0.002408     -0.000023      0.000805
      7.38157      1.02426      8.32149         0.000886      0.000590     -0.000740
      5.27002      4.82930      3.44095        -0.000293      0.000711      0.001517
      1.83072     -0.64811     11.16741         0.000173      0.001221      0.000854
      4.11361      1.37191     17.60511        -0.000549      0.002754      0.000185
      4.21500     -0.71689     12.92884         0.000109      0.000402      0.000649
      2.92280      0.90808      7.41633         0.000127      0.000529     -0.000071
      6.45894      2.89108      7.42123         0.001220      0.001606     -0.000488
      9.52937      5.00649      7.38473        -0.000806      0.001215      0.000060
      5.27399      4.66237      1.16234         0.001130      0.000309     -0.001672
      5.30152      0.91089      0.95929        -0.001797      0.003647      0.001042
      1.93019      2.78185      1.05848         0.000249     -0.003512     -0.000143
      4.06449      3.10540      4.30578        -0.000805      0.000960     -0.000259
      7.30271      4.71648      4.45553         0.000850     -0.000052     -0.002741
      7.65535      1.02146      4.31530         0.000447      0.001374     -0.000644
      4.84032      3.34899     16.76824         0.001865     -0.001421     -0.001364
      8.70990      0.85432     16.80772        -0.001971      0.001917      0.001578
      5.47513     -0.43692     17.10156        -0.002002     -0.000023     -0.000567
      3.98695      3.11625     10.88119        -0.000084     -0.000181     -0.000427
      4.03566     -0.65140     10.62931        -0.000257      0.001380     -0.000584
      7.26654      1.22000     10.57129         0.000077      0.000768     -0.000453
      5.53426      0.78693     13.85941         0.001744     -0.001149     -0.000935
      8.54386     -0.46652     13.50840        -0.001767     -0.004171     -0.000631
      8.03969      2.94881     13.67101         0.000148      0.001760     -0.000285
      5.25571      0.99584      3.46422        -0.000390     -0.001864      0.001304
      4.07877      2.96561      8.35736        -0.000677      0.000562     -0.002782
     10.52992      2.79078     14.27067         0.002023      0.000802     -0.009951
      7.35905      2.98942     16.36500        -0.002057     -0.010112      0.016744
 -----------------------------------------------------------------------------------
    total drift:                                0.001704     -0.002731     -0.004753
```

The levels, in eV, are:

```
on the mesh  k = 0.0000 0.0000 0.0000  highest filled 3.0376  lowest empty 4.5434
at an edge   k = 0.0000 0.0000 0.0000  highest filled 3.0373  lowest empty 4.5434
```

The gap is 4.5434 − 3.0376 = 1.5058 eV.

At a target of 4.00 GPa the points were:

```
point 1
DAV:  11    -0.463855339744E+03    0.24770E-06   -0.80902E-07  1360   0.160E-02
   1 F= -.46385534E+03 E0= -.46385534E+03  d E =-.146155E-54
  in kB      39.20606    38.98247    38.53330    -0.37479     0.21628    -0.84988
  largest force 138.6 meV/Å
point 2
DAV:  17    -0.464043726807E+03   -0.50091E-06   -0.46035E-06  1768   0.144E-02
   1 F= -.46404373E+03 E0= -.46404373E+03  d E =-.843850E-43
  in kB      38.84659    38.97174    39.28255     0.10313     0.14785    -0.27151
  largest force 39.7 meV/Å
point 3
DAV:  13    -0.464007661128E+03    0.51269E-06   -0.19426E-06  1312   0.142E-02
   1 F= -.46400766E+03 E0= -.46400766E+03  d E =-.123737E-37
  in kB      39.86356    39.80634    39.79620    -0.03176     0.04040    -0.10522
  largest force 9.6 meV/Å
```

The last point's cell, positions and forces are:

```
  volume of cell :      673.49
      direct lattice vectors                 reciprocal lattice vectors
     6.478414628 -0.001365233  0.094591297     0.154754579 -0.088338272 -0.028384539
     3.223034938  5.649729860 -0.010849568    -0.000167953  0.177122425  0.014059229
     2.549528044 -1.462112669 18.450595574    -0.000793484  0.000557041  0.054352580

 POSITION                                       TOTAL-FORCE (eV/Angst)
 -----------------------------------------------------------------------------------
      3.05938      0.85063      0.59437         0.000173     -0.001466      0.000276
      7.30518      0.98396      8.15240        -0.000887     -0.000989     -0.000763
      5.22055      4.71524      3.39786        -0.001257     -0.000029     -0.000588
      1.84594     -0.65745     10.93295        -0.004990     -0.000681     -0.002789
      4.15456      1.30144     17.28639        -0.001589     -0.002139      0.002419
      4.24023     -0.75532     12.65169         0.000044     -0.000242     -0.001088
      2.93374      0.82166      7.22941         0.001370     -0.003487     -0.000911
      6.41816      2.85155      7.24040         0.001469      0.001454      0.000439
      9.37050      4.91088      7.24004        -0.003830     -0.002272      0.000537
      5.22053      4.55271      1.12479         0.001818     -0.001597     -0.000113
      5.28515      0.89210      0.96996         0.003131     -0.004211     -0.006383
      1.91447      2.74215      1.10895        -0.002466      0.006015      0.005893
      3.99148      3.02617      4.27950        -0.002980     -0.000752      0.002842
      7.25215      4.55628      4.38919         0.000310     -0.005091      0.004218
      7.60397      0.99565      4.30253         0.000085      0.003746      0.000850
     11.33631      3.27776     16.56138        -0.005635      0.004330     -0.003350
      8.68152      0.78371     16.49576        -0.007675     -0.003342      0.002434
      5.52801     -0.47119     16.74487         0.004237     -0.000751     -0.002748
      3.94441      3.03970     10.67001        -0.001027     -0.002251      0.002660
      4.03739     -0.67360     10.36144        -0.001736      0.003990     -0.004094
      7.18812      1.20713     10.38950        -0.000064      0.004478     -0.000192
      5.56243      0.72777     13.58940         0.009417     -0.000945      0.001507
      8.49997     -0.48415     13.30145         0.000347      0.005078      0.003741
      8.00796      2.84076     13.38451        -0.004682     -0.005631      0.000575
      5.21491      0.94419      3.45998        -0.000332      0.000862     -0.001545
      4.04415      2.89315      8.15902         0.004866     -0.003486     -0.000913
     10.47765      2.72764     14.02419         0.006750      0.005439     -0.001203
      7.35515      2.92128     16.06250         0.005133      0.003970     -0.001710
 -----------------------------------------------------------------------------------
    total drift:                                0.000579     -0.001044     -0.001778
```

The levels, in eV, are:

```
on the mesh  k = 0.0000 0.0000 0.0000  highest filled 3.6212  lowest empty 5.0866
on the mesh  k = -0.2500 0.3333 0.0000  highest filled 3.3215  lowest empty 5.0318
at an edge   k = 0.0000 0.0000 0.0000  highest filled 3.6209  lowest empty 5.0866
```

The gap is 5.0318 − 3.6212 = 1.4106 eV.

Together, the points are:

| pressure (GPa) | volume (Å³/atom) | energy (meV/atom) | a, b, c (Å) | space group | gap (eV) | Hg–Se (Å) | Si–Se (Å) | Sn–Se (Å) |
| --- | --- | --- | --- | --- | --- | --- | --- | --- |
| -0.497 | 28.124 | 1.36 | 6.7509, 6.7739, 19.9840 | P1 | 1.583 | 2.7536 | 2.2870 | 2.5639 |
| 0.000 | 27.280 | 0.00 | 6.7039, 6.7265, 19.6862 | P1 | 1.567 | 2.7315 | 2.2849 | 2.5592 |
| 0.498 | 26.634 | 1.01 | 6.6642, 6.6880, 19.4694 | P1 | 1.552 | 2.7177 | 2.2828 | 2.5550 |
| 1.489 | 25.667 | 6.97 | 6.5994, 6.6232, 19.1667 | P1 | 1.517 | 2.6965 | 2.2787 | 2.5474 |
| 2.013 | 25.262 | 11.43 | 6.5705, 6.5938, 19.0445 | P1 | 1.506 | 2.6862 | 2.2765 | 2.5433 |
| 4.009 | 24.053 | 33.76 | 6.4791, 6.5044, 18.6832 | P1 | 1.411 | 2.6609 | 2.2685 | 2.5300 |

By 4.01 GPa the crystal's lengths have changed by -4.11% on average, and its mean bond lengths by -2.59% for Hg–Se, -0.72% for Si–Se and -1.14% for Sn–Se. The columns of bonds follow the same pairs of atoms at every pressure, those that at rest are within 1.2 times an atom's nearest distance and under 1 Å longer than the sum of the covalent radii, or else under 1.1 times that sum, counting only a cation's distances to anions. No kind of bond shortens nearly as much as the cell, so the volume is lost largely by bending or from the spaces between the polyhedra.

The Birch–Murnaghan equation of third order is P = (3K/2)(x⁷ − x⁵)[1 + (3/4)(K′ − 4)(x² − 1)], with x = (V₀/V)^(1/3). With V₀ held at 27.280 Å³/atom, a fit to 6 points gives K = 18.8 ± 0.1 GPa and K′ = 8.80 ± 0.09, where the error bars are the standard errors of the fit. It returns the pressures -0.501 0.000 0.501 1.490 2.006 4.011 GPa, and misses none by more than 0.006. The same equation fitted to the energies, with V₀ free, gives V₀ = 27.294 Å³/atom, K = 19.0 GPa and K′ = 8.48. A single crystal under pressure has the same stress everywhere, so K should equal Reuss's bound from the elastic tensor, which is 19.2 GPa.

The parabola through the three points nearest to zero pressure gives the gap a slope of -31.6 ± 3.8 meV/GPa. Against the logarithm of the volume the slope, which is the gap's deformation potential, is +0.59 ± 0.11 eV. The error bar is the largest change as further points join the fit.

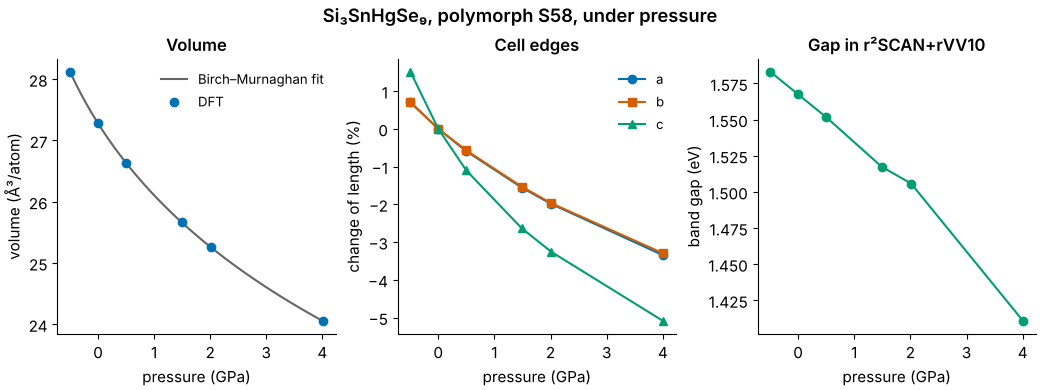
The volume of polymorph S58 against pressure (left), and the change in its cell's edges (middle) and its gap in DFT (right). That is the conventional P1 cell of these runs, whose a, b and c at rest are 6.70, 6.73 and 19.69 Å. At 4.01 GPa the volume is 11.8% smaller than at rest.

### As a strained film

The (0 0 1) planes are the lattice's most widely spaced, with the normal (0.00, 0.00, 1.00), and are the one orientation tried for a film. That plane is stretched or squeezed equally in all directions, as a substrate would hold it, with a positive misfit for a stretch, while the atoms, the thickness and the tilt of the cell's third axis relax. The cell is bulk crystal, with no surface or interface.

At a misfit of -3.0% the points were:

```
point 1
DAV:  11    -0.464612129134E+03   -0.12954E-05   -0.67883E-07  1368   0.144E-02
   1 F= -.46461213E+03 E0= -.46461213E+03  d E =-.660809E-45
  in kB      22.91038    21.68431    -2.36590    -0.40391     0.29531    -0.39589
  largest force 71.3 meV/Å
point 2
DAV:  13    -0.464619980893E+03   -0.40906E-06   -0.56681E-06  2072   0.236E-02
   1 F= -.46461998E+03 E0= -.46461998E+03  d E =-.545978E-33
  in kB      25.98552    24.62745     0.13250    -0.38584    -0.11618    -0.08258
  largest force 75.0 meV/Å
point 3
DAV:  25    -0.464619463339E+03    0.26361E-06   -0.88980E-06  1232   0.303E-02
   1 F= -.46461946E+03 E0= -.46461946E+03  d E =-.117598E-79
  in kB      26.40777    25.25137     0.66553    -0.55963     0.03751    -0.03623
  largest force 37.1 meV/Å
point 4
DAV:  12    -0.464620373927E+03    0.13960E-05   -0.70763E-06  1728   0.124E-02
   1 F= -.46462037E+03 E0= -.46462037E+03  d E =-.123892E-37
  in kB      24.98137    23.67758    -1.07703    -0.48642     0.05129    -0.08948
  largest force 63.9 meV/Å
point 5
DAV:  24    -0.464610465713E+03    0.11194E-05   -0.11961E-06  1088   0.181E-02
   1 F= -.46461047E+03 E0= -.46461047E+03  d E =-.161525E-17
  in kB      23.78970    22.25721    -1.81347    -0.12450     0.19361    -0.18711
  largest force 104.1 meV/Å
point 6
DAV:  29    -0.464620803028E+03   -0.46065E-06   -0.20672E-06  1344   0.131E-02
   1 F= -.46462080E+03 E0= -.46462080E+03  d E =-.462941E-26
  in kB      25.13097    23.72680    -0.93463    -0.42717     0.02770    -0.10618
  largest force 29.8 meV/Å
point 7
DAV:  13    -0.464621157609E+03   -0.71645E-06   -0.51791E-06  1552   0.133E-02
   1 F= -.46462116E+03 E0= -.46462116E+03  d E =-.915016E-27
  in kB      25.27363    23.97347    -0.51140    -0.44919     0.01035    -0.10051
  largest force 16.0 meV/Å
point 8
DAV:  23    -0.464620560920E+03   -0.38840E-06   -0.33823E-06  1608   0.135E-02
   1 F= -.46462056E+03 E0= -.46462056E+03  d E =-.511462E-28
  in kB      25.50235    24.33123     0.07414    -0.49279     0.01311    -0.05537
  largest force 18.0 meV/Å
point 9
DAV:  16    -0.464621203916E+03    0.25153E-07   -0.19925E-06  1360   0.160E-02
   1 F= -.46462120E+03 E0= -.46462120E+03  d E =-.724626E-28
  in kB      25.44688    24.20576    -0.25506    -0.46584     0.01779    -0.07234
  largest force 10.1 meV/Å
```

The last point's cell, positions and forces are:

```
  volume of cell :      727.91
      direct lattice vectors                 reciprocal lattice vectors
     6.502801083 -0.000589935  0.023406451     0.153857919 -0.087802731 -0.023892530
     3.235870142  5.665759272  0.016536929    -0.000024321  0.176480037  0.011205012
     2.353116247 -1.254470643 19.763143896    -0.000182201 -0.000043682  0.050618158

 POSITION                                       TOTAL-FORCE (eV/Angst)
 -----------------------------------------------------------------------------------
      3.01131      0.91531      0.59182        -0.000046     -0.000409      0.000239
      7.29959      1.06608      8.76104         0.000324      0.000189     -0.000152
      5.20335      4.86973      3.58823        -0.000029      0.000051      0.000195
      1.78076     -0.60652     11.71609        -0.000111      0.000453     -0.000122
      3.95403      1.49896     18.44455         0.000304     -0.000898      0.000867
      4.09200     -0.66727     13.58501        -0.000111      0.000007     -0.000434
      2.89936      0.93850      7.88584         0.000553     -0.000246      0.000085
      6.38715      2.94710      7.88450         0.000101      0.000767      0.000185
      9.42978      5.00541      7.80468        -0.000417     -0.000062      0.000122
      5.17081      4.68989      1.30608         0.000250     -0.000124     -0.000134
      5.23826      0.96497      0.99545         0.000430     -0.000546     -0.000607
      1.89287      2.85607      0.97001        -0.000785      0.000219      0.001268
      4.00171      3.14054      4.43337        -0.000638      0.000283      0.000081
      7.22313      4.75999      4.61877         0.000081     -0.000324      0.000198
      7.55474      1.10603      4.43372         0.000207      0.000535      0.000139
     11.17349      3.42926     17.52769         0.001168      0.002088     -0.000216
      8.48093      0.93727     17.65052        -0.001259     -0.001052     -0.000351
      5.30425     -0.33715     18.03940         0.000817      0.000275     -0.000728
      3.92908      3.09461     11.40902         0.000079      0.000131      0.000485
      4.00591     -0.60315     11.27504         0.000132      0.000578     -0.000187
      7.18020      1.25838     11.02372         0.000094      0.000655      0.000076
      5.36480      0.80812     14.61967         0.001177      0.001234      0.000668
      8.33643     -0.41130     14.03069        -0.000021      0.001145      0.000892
      7.84082      2.95199     14.39802         0.001190      0.001178     -0.000870
      5.18549      1.06417      3.51684        -0.000547     -0.000403      0.002078
      4.02990      2.98753      8.87111         0.000090      0.000012     -0.001494
     10.33885      2.83886     14.92971        -0.002556     -0.007514     -0.006220
      7.19351      3.07875     17.14599        -0.000477      0.001777      0.003937
 -----------------------------------------------------------------------------------
    total drift:                               -0.000432     -0.002931     -0.003410
```

The levels, in eV, are:

```
on the mesh  k = 0.0000 0.0000 0.0000  highest filled 2.8419  lowest empty 4.3430
at an edge   k = 0.0000 0.0000 0.0000  highest filled 2.8416  lowest empty 4.3430
```

The gap is 4.3430 − 2.8419 = 1.5011 eV.

At a misfit of -1.5% the points were:

```
point 1
DAV:  11    -0.464873025747E+03   -0.93837E-06   -0.68715E-07  1376   0.141E-02
   1 F= -.46487303E+03 E0= -.46487303E+03  d E =-.179273E-68
  in kB      10.00709     9.52092    -1.25890    -0.16895     0.15543    -0.29817
  largest force 40.4 meV/Å
point 2
DAV:  17    -0.464874949513E+03    0.79635E-07   -0.18311E-06  1128   0.209E-02
   1 F= -.46487495E+03 E0= -.46487495E+03  d E =-.719320E-49
  in kB      11.45135    10.79009    -0.24107    -0.19095    -0.02222    -0.04627
  largest force 12.1 meV/Å
point 3
DAV:   9    -0.464875234688E+03   -0.38638E-06   -0.10517E-05  2016   0.197E-02
   1 F= -.46487523E+03 E0= -.46487523E+03  d E =-.119396E-47
  in kB      11.23811    10.60925    -0.32567    -0.25221     0.05231    -0.05711
  largest force 8.2 meV/Å
```

The last point's cell, positions and forces are:

```
  volume of cell :      745.16
      direct lattice vectors                 reciprocal lattice vectors
     6.603374292 -0.000587703  0.011091118     0.151470052 -0.086482992 -0.023827786
     3.285920288  5.753380957  0.006249775    -0.000003705  0.173800560  0.011415363
     2.350279169 -1.288384471 19.616604250    -0.000085639 -0.000006475  0.050987058

 POSITION                                       TOTAL-FORCE (eV/Angst)
 -----------------------------------------------------------------------------------
      3.05479      0.91899      0.56534         0.000103      0.000572     -0.000174
      7.39895      1.08429      8.69693         0.000630     -0.000010      0.000707
      5.27571      4.95004      3.53805        -0.000021     -0.000248     -0.000367
      1.78535     -0.61880     11.64620        -0.000086      0.000358     -0.000642
      3.99558      1.48935     18.28764        -0.000265     -0.000539      0.002039
      4.11681     -0.67599     13.49698        -0.000400      0.000233     -0.001458
      2.90514      0.99589      7.82462         0.001224     -0.001580     -0.001138
      6.45591      2.95867      7.82103         0.000512      0.001237     -0.000775
      9.60416      5.09029      7.72421        -0.001892      0.001688     -0.004036
      5.26606      4.76952      1.25543        -0.000863     -0.000027     -0.001791
      5.28631      0.97067      0.96447         0.001697      0.001027     -0.002510
      1.92772      2.85522      0.96156         0.001254      0.000033      0.001462
      4.09399      3.19870      4.38422        -0.001585      0.000725     -0.001112
      7.30209      4.87849      4.57400         0.002418     -0.003297     -0.001834
      7.64442      1.09461      4.37427         0.000542      0.001018      0.000810
      4.72321      3.43661     17.37463         0.000447      0.002026     -0.001396
      8.61235      0.94026     17.47871        -0.001522     -0.003637      0.000359
      5.33804     -0.36233     17.86669         0.002929      0.000246      0.000043
      3.97932      3.16687     11.32461        -0.001294     -0.000246     -0.001558
      4.00983     -0.61179     11.18749         0.000829     -0.001580     -0.000126
      7.27543      1.25265     10.96078        -0.000726      0.000209      0.000109
      5.41452      0.83179     14.46792         0.004205     -0.000888     -0.001195
      8.45426     -0.44068     13.95007        -0.000912      0.002586      0.000457
      7.93537      3.02696     14.29946         0.000367     -0.001724      0.000460
      5.25272      1.08625      3.48662        -0.002953      0.002615     -0.001479
      4.08075      3.04146      8.78717        -0.000204      0.000191      0.000027
     10.44486      2.83269     14.77732        -0.002442     -0.001803      0.007645
      7.25648      3.06733     17.05900        -0.001993      0.000812      0.007470
 -----------------------------------------------------------------------------------
    total drift:                               -0.002561     -0.003886      0.007680
```

The levels, in eV, are:

```
on the mesh  k = 0.0000 0.0000 0.0000  highest filled 2.5302  lowest empty 4.0711
at an edge   k = 0.0000 0.0000 0.0000  highest filled 2.5301  lowest empty 4.0712
```

The gap is 4.0711 − 2.5302 = 1.5409 eV.

At a misfit of +1.5% the points were:

```
point 1
DAV:  11    -0.464884433395E+03   -0.10417E-05   -0.64478E-07  1296   0.135E-02
   1 F= -.46488443E+03 E0= -.46488443E+03  d E =-.575959E-21
  in kB      -7.72054    -7.30601     0.74330     0.04549    -0.07793     0.29612
  largest force 43.7 meV/Å
point 2
DAV:  17    -0.464886979474E+03   -0.16753E-06   -0.29688E-06  1536   0.122E-02
   1 F= -.46488698E+03 E0= -.46488698E+03  d E =-.744771E-94
  in kB      -9.55701    -8.92366    -0.31190     0.17917     0.02863     0.00533
  largest force 36.6 meV/Å
point 3
DAV:  13    -0.464888451710E+03   -0.45950E-06   -0.18958E-06  1384   0.144E-02
   1 F= -.46488845E+03 E0= -.46488845E+03  d E =-.375159E-95
  in kB      -9.42007    -8.79373    -0.30178     0.19696     0.03278    -0.11003
  largest force 30.2 meV/Å
point 4
DAV:  18    -0.464882804380E+03   -0.12325E-05   -0.58518E-06  1672   0.146E-02
   1 F= -.46488280E+03 E0= -.46488280E+03  d E =-.218416-102
  in kB      -9.53473    -8.85507    -0.28369     0.19251     0.08733    -0.17575
  largest force 64.8 meV/Å
point 5
DAV:  29    -0.464887883140E+03   -0.81729E-06   -0.50767E-06  1896   0.123E-02
   1 F= -.46488788E+03 E0= -.46488788E+03  d E =-.203382E-91
  in kB      -9.20910    -8.66466    -0.25274     0.13627     0.02775    -0.02097
  largest force 30.5 meV/Å
point 6
DAV:   9    -0.464888384503E+03   -0.33919E-06   -0.82808E-06  1824   0.166E-02
   1 F= -.46488838E+03 E0= -.46488838E+03  d E =-.736144E-90
  in kB      -9.40320    -8.84696    -0.33823     0.18301     0.02634    -0.01694
  largest force 29.0 meV/Å
point 7
DAV:  16    -0.464888572891E+03   -0.10459E-05   -0.89901E-07  1088   0.137E-02
   1 F= -.46488857E+03 E0= -.46488857E+03  d E =-.567919E-88
  in kB      -8.94576    -8.22323     0.50317     0.30284     0.04075    -0.03488
  largest force 227.3 meV/Å
point 8
DAV:  18    -0.464888520769E+03    0.15571E-06   -0.41946E-06  1448   0.150E-02
   1 F= -.46488852E+03 E0= -.46488852E+03  d E =-.251268E-88
  in kB      -9.26091    -8.64345    -0.06111     0.17028     0.04106    -0.05116
  largest force 5.2 meV/Å
```

The last point's cell, positions and forces are:

```
  volume of cell :      782.70
      direct lattice vectors                 reciprocal lattice vectors
     6.804399124 -0.000576954 -0.022049543     0.146881008 -0.083925877 -0.023337283
     3.385965329  5.928620921 -0.009885941     0.000051660  0.168663011  0.011528764
     2.323506971 -1.326335818 19.393558017     0.000167023 -0.000009443  0.051542857

 POSITION                                       TOTAL-FORCE (eV/Angst)
 -----------------------------------------------------------------------------------
      3.12709      0.95455      0.52367        -0.000598      0.000043     -0.000931
      7.59459      1.10648      8.58571        -0.000126      0.000074      0.000377
      5.41923      5.13395      3.45914        -0.000720     -0.000223      0.000294
      1.80032     -0.65201     11.53501         0.000217      0.000656     -0.000426
      4.05471      1.52631     18.05925         0.000236      0.000820      0.000224
      4.15664     -0.67369     13.35350         0.000617      0.001424     -0.000189
      2.90924      1.11316      7.72949        -0.000546     -0.000181     -0.000134
      6.57619      2.95477      7.71157        -0.000764     -0.001082     -0.000482
      9.97289      5.24296      7.57502         0.001007      0.000086     -0.000438
      5.44517      4.96178      1.17739        -0.000311     -0.000177     -0.000542
      5.36867      1.01076      0.90023        -0.000714     -0.000903      0.000182
      1.99570      2.88753      0.95756         0.000981     -0.000229      0.000033
      4.29290      3.33170      4.30391         0.000480     -0.000377      0.000020
      7.45477      5.15194      4.50385        -0.001017     -0.000053     -0.000414
      7.80955      1.07904      4.27492        -0.000760     -0.000894     -0.000440
      4.81247      3.48940     17.16939        -0.000278      0.001088      0.001320
      8.84883      1.00963     17.21681         0.002457     -0.001842      0.000337
      5.35929     -0.36135     17.60802        -0.001791     -0.001325     -0.000139
      4.09839      3.29781     11.19984        -0.000097     -0.000312      0.000377
      4.02377     -0.62880     11.04486         0.000368      0.000790     -0.000216
      7.46614      1.22410     10.85118        -0.001571     -0.000727     -0.000543
      5.47042      0.88618     14.24712        -0.000614      0.000651     -0.002260
      8.68776     -0.48895     13.80305         0.000158      0.000203      0.000164
      8.10590      3.19006     14.13120        -0.000460      0.000001     -0.002059
      5.38524      1.15172      3.42437        -0.001153     -0.000925      0.000139
      4.17940      3.13660      8.66224        -0.000051     -0.000868     -0.000168
     10.61187      2.81727     14.56434         0.003413      0.000362      0.003945
      7.35237      3.07534     16.87393         0.001635      0.003920      0.001968
 -----------------------------------------------------------------------------------
    total drift:                                0.010199      0.020449     -0.002304
```

The levels, in eV, are:

```
on the mesh  k = 0.0000 0.0000 0.0000  highest filled 1.9430  lowest empty 3.5273
at an edge   k = 0.0000 0.0000 0.0000  highest filled 1.9431  lowest empty 3.5273
```

The gap is 3.5273 − 1.9431 = 1.5842 eV.

At a misfit of +3.0% the points were:

```
point 1
DAV:  11    -0.464696964279E+03   -0.12901E-05   -0.70093E-07  1368   0.136E-02
   1 F= -.46469696E+03 E0= -.46469696E+03  d E =-.444948E-20
  in kB     -12.68257   -11.82846     1.88781     0.13830    -0.05799     0.59144
  largest force 69.5 meV/Å
point 2
DAV:  22    -0.464714347671E+03   -0.12155E-05   -0.64587E-06  1944   0.173E-02
   1 F= -.46471435E+03 E0= -.46471435E+03  d E =-.354160E-13
  in kB     -16.23865   -15.18795    -0.30001     0.15913    -0.11586     0.06318
  largest force 68.0 meV/Å
point 3
DAV:  22    -0.464715008336E+03   -0.73374E-06   -0.57587E-06  1576   0.235E-02
   1 F= -.46471501E+03 E0= -.46471501E+03  d E =-.124253E-90
  in kB     -15.64694   -14.50297    -0.40537     0.64401     0.06465    -0.03703
  largest force 25.1 meV/Å
point 4
DAV:  18    -0.464716376641E+03    0.81806E-06   -0.22153E-06  1192   0.186E-02
   1 F= -.46471638E+03 E0= -.46471638E+03  d E =-.378776-102
  in kB     -15.01061   -13.83378    -0.07781     0.57512     0.08511    -0.08941
  largest force 25.4 meV/Å
point 5
DAV:  13    -0.464716177112E+03   -0.92696E-06   -0.30386E-07  1136   0.921E-03
   1 F= -.46471618E+03 E0= -.46471618E+03  d E =-.257713E-96
  in kB     -15.19319   -13.97639    -0.05847     0.61115     0.02332    -0.05548
  largest force 76.6 meV/Å
point 6
DAV:  11    -0.464716557515E+03    0.42657E-06   -0.91657E-06  2232   0.187E-02
   1 F= -.46471656E+03 E0= -.46471656E+03  d E =-.233601E-99
  in kB     -15.29104   -14.08941    -0.21125     0.57363     0.05424    -0.07616
  largest force 15.7 meV/Å
point 7
DAV:   9    -0.464716624104E+03   -0.22827E-06   -0.11458E-05  1704   0.185E-02
   1 F= -.46471662E+03 E0= -.46471662E+03  d E =-.240946-101
  in kB     -15.57476   -14.36040    -0.36136     0.56335     0.01048    -0.03944
  largest force 32.9 meV/Å
point 8
DAV:   9    -0.464716594570E+03    0.39615E-06   -0.36867E-06  1704   0.151E-02
   1 F= -.46471659E+03 E0= -.46471659E+03  d E =-.252514E-99
  in kB     -15.44492   -14.21851    -0.28877     0.57088     0.04946    -0.07519
  largest force 18.5 meV/Å
point 9
DAV:   9    -0.464716640693E+03   -0.94333E-08   -0.12270E-06  1256   0.143E-02
   1 F= -.46471664E+03 E0= -.46471664E+03  d E =-.172269-100
  in kB     -15.37834   -14.15292    -0.12379     0.55429     0.00925    -0.05757
  largest force 15.5 meV/Å
```

The last point's cell, positions and forces are:

```
  volume of cell :      803.86
      direct lattice vectors                 reciprocal lattice vectors
     6.904729821 -0.000602031 -0.049869834     0.144656542 -0.082691294 -0.022776880
     3.435897840  6.016231139 -0.020408328     0.000097319  0.166200340  0.011467987
     2.280736145 -1.335324478 19.332898731     0.000373249 -0.000037859  0.051678653

 POSITION                                       TOTAL-FORCE (eV/Angst)
 -----------------------------------------------------------------------------------
      3.15862      1.00108      0.50456        -0.000523     -0.000463      0.000642
      7.68785      1.12079      8.54145         0.000291      0.000073     -0.000929
      5.49933      5.25967      3.42887        -0.000959     -0.001309      0.000502
      1.80629     -0.66551     11.50019         0.000814     -0.000385     -0.000219
      4.06305      1.57241     17.99922        -0.001552     -0.000503     -0.000567
      4.16071     -0.68798     13.30492        -0.000283     -0.001215     -0.001580
      2.90318      1.17917      7.70230        -0.000350      0.001236     -0.001252
      6.62668      2.94914      7.66561         0.000105      0.000431     -0.000337
     10.16511      5.32314      7.50064        -0.000432      0.000779      0.000724
      5.53459      5.08987      1.14924        -0.000370     -0.000374     -0.000321
      5.40592      1.06155      0.86195        -0.000524     -0.001109      0.000535
      2.02709      2.93283      0.95797         0.000200     -0.000047      0.000356
      4.41140      3.42911      4.27373        -0.000936     -0.000934      0.000428
      7.53831      5.33439      4.47392        -0.001069     -0.001664      0.000750
      7.89625      1.10013      4.22529        -0.000983     -0.001237      0.000731
      4.81884      3.52184     17.08432        -0.000643     -0.000529     -0.002260
      8.95760      1.03910     17.10746        -0.001982      0.002276      0.001560
      5.32032     -0.34331     17.53754        -0.000369     -0.000415     -0.000878
      4.16141      3.36531     11.15352        -0.000545      0.001364      0.000114
      4.02898     -0.63395     10.99655        -0.000022     -0.002428     -0.000807
      7.55904      1.21148     10.80771         0.001800      0.000892      0.000343
      5.46679      0.90781     14.17470         0.001542     -0.001295     -0.000745
      1.88997     -0.52547     13.78661         0.000972     -0.000903      0.000314
      8.12763      3.27137     14.11173         0.000319     -0.001364     -0.000227
      5.46006      1.21884      3.38698        -0.000639     -0.002057     -0.000383
      4.22475      3.18731      8.61660        -0.001530      0.000958     -0.001299
     10.59312      2.70882     14.40272         0.003473      0.009965      0.011285
      7.32027      2.98645     16.91700         0.004197      0.000257     -0.006481
 -----------------------------------------------------------------------------------
    total drift:                               -0.001470     -0.001440      0.001188
```

The levels, in eV, are:

```
on the mesh  k = 0.0000 0.0000 0.0000  highest filled 1.6945  lowest empty 3.2727
at an edge   k = 0.0000 0.0000 0.0000  highest filled 1.6948  lowest empty 3.2726
```

The gap is 3.2726 − 1.6948 = 1.5778 eV.

The stress that the unstrained cell keeps does work on any strain, which would favour one sign. So the strain energy is the energy less V₀ σ₀:ε, where ε is the whole strain of the relaxed cell. Together, the points are:

| misfit (%) | energy (meV/atom) | strain energy (meV/atom) | from the elastic tensor (meV/atom) | mean tension in the plane (GPa) | strain along the normal (%) | space group | gap (eV) |
| --- | --- | --- | --- | --- | --- | --- | --- |
| -3.0 | 11.85 | 11.78 | 10.27 | -2.507 | 1.28 | P1 | 1.501 |
| -1.5 | 2.77 | 2.74 | 2.57 | -1.116 | 0.55 | P1 | 1.541 |
| 0.0 | 0.00 | 0.00 | 0.00 | 0.000 | 0.00 | P1 | 1.567 |
| 1.5 | 2.30 | 2.33 | 2.57 | 0.873 | -0.54 | P1 | 1.584 |
| 3.0 | 8.44 | 8.51 | 10.27 | 1.455 | -0.80 | P1 | 1.578 |

The elastic tensor gives this plane a biaxial modulus M of 67.0 GPa, an energy of M e² per volume, and a strain along the normal of -0.35 e. The strain energies depart from that as the response stops being linear.

A strain can split a band edge or change which band it is, so the gap's slope is given for each side, from the unstrained point and the nearest other. For each 1% by which the misfit rises it is +18 ± 4 meV when squeezed and +11 ± 8 meV when stretched. The error bar is the change when the further point is used instead.

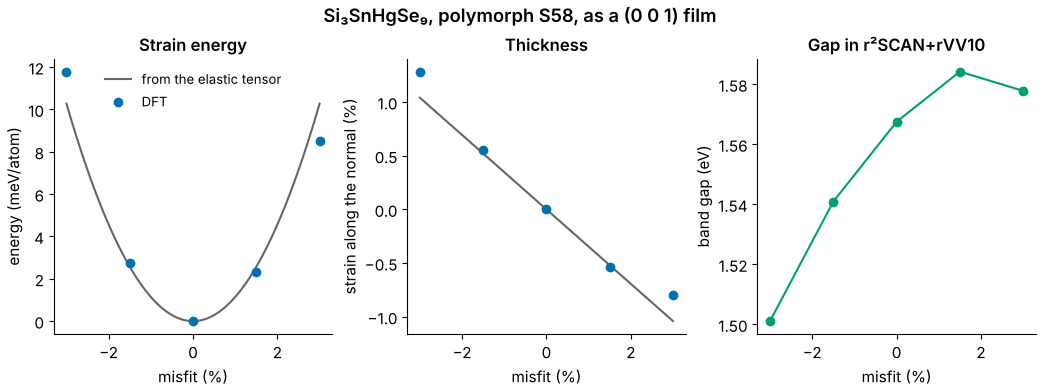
The strain energy of polymorph S58 when its (0 0 1) plane is stretched or squeezed equally in all directions (left), and its strain along the normal (middle) and its gap in DFT (right). The grey lines are what the elastic tensor predicts.

### How far to trust it

The error bars are those of the fits, and leave out the functional's error and the effect of temperature. These runs follow this polymorph alone, in its own cell and symmetry, so they would miss most transitions. These gaps are those of r²SCAN+rVV10, which are usually too small, so their changes mean more than their sizes.

## Ideal strength of Si3SnHgSe9, polymorph S58

The ideal strength is the highest stress that a perfect crystal bears before it gives way. A real one fails at its flaws far sooner, but the ideal strength sets the limit, and shows which bonds go first and whether shear or tension is the easier way to fail.

The values are for this polymorph's structure S64.

The settings and the unstrained structure are those of the elastic constants: VASP with plane waves up to 600 eV and r²SCAN+rVV10, in a cell of 28 atoms with a 4×3×1 k-mesh. There is no spin polarisation or spin–orbit coupling. A load is applied in steps, each to the last one's relaxed cell. One strain is imposed, and the other five and the atoms relax until those stresses match the unstrained cell's, to forces under 10 meV/Å, or 20 after eight points. A relaxation starts from a guess in the open learned potential PET-OMat, where that stays near the start. That guess could break a bond too soon, so where the stress falls by over 3% straight after its highest, the step is done again without it. A load ends once its stress has fallen by about 2% from its highest, or after twelve steps, or at a step that doesn't settle. So only the first peak is found, which may be a slip or a change of structure rather than a fracture. The first pull is across the most widely spaced planes. The shear slides the most widely spaced planes along their shortest repeat, in one sense only. The cell keeps whatever symmetry the load leaves it, so a weaker way of failing that breaks that symmetry, or needs a larger cell, would be missed. The numbers of k-points and of points in the Fourier grids stay as they were, so along a stretch the k-mesh gets finer and the grids coarser.

For each point the listings have VASP's last cycle, its energy in eV and its stress, and then the largest force. The stress is in kbar, in the order xx, yy, zz, xy, yz, zx, and is positive in compression. In the tables it is multiplied by −0.1 and resolved on the load. It is the true stress, and the strain is the engineering one. Normal stresses first have the finite basis's offset taken off, which is 0.029 GPa, with tension positive, times the unstrained volume over the cell's own. The unstrained cell keeps a stress of -0.007 -0.007 -0.007 -0.002 0.004 0.003 GPa, with tension positive and in the order xx, yy, zz, yz, xz, xy. Indices are the conventional cell's, and Cartesian directions refer to the frame that has x along a and y in the plane of a and b. The unstrained cell's last point was:

```
DAV:  14    -0.464952875456E+03   -0.56025E-09   -0.30495E-08   968   0.319E-03
   1 F= -.46495288E+03 E0= -.46495288E+03  d E =-.275777E-61
  in kB      -0.22854    -0.22402    -0.22441    -0.02783     0.02152    -0.04431
```

Gaps are followed on the k-mesh alone, whose points are in the calculated cell's reciprocal vectors, so the true one may be smaller.

The levels, in eV, are:

```
on the mesh  k = 0.0000 0.0000 0.0000  highest filled 2.2261  lowest empty 3.7937
```

The gap is 3.7937 − 2.2261 = 1.5676 eV.

### The pull across (0 0 1)

In Cartesian axes the pull is along (0.00, 0.00, 1.00). Each step adds a strain of 3% to the last cell. Step 3, where the stress falls, started without a guess.

Step 1:

```
point 1
DAV:  11    -0.464892732762E+03   -0.36343E-06   -0.65522E-07  1336   0.136E-02
   1 F= -.46489273E+03 E0= -.46489273E+03  d E =-.696597E-64
  in kB       0.28498     0.49209    -6.37757    -0.12613     0.17847     0.19893
  largest force 48.1 meV/Å
point 2
DAV:  14    -0.464896382709E+03    0.12539E-05   -0.93228E-07  1352   0.108E-02
   1 F= -.46489638E+03 E0= -.46489638E+03  d E =-.721552E-58
  in kB      -0.32051    -0.33799    -7.73291     0.01393    -0.09436    -0.12026
  largest force 65.9 meV/Å
point 3
DAV:  28    -0.464896324501E+03   -0.78678E-06   -0.10263E-05  2392   0.258E-02
   1 F= -.46489632E+03 E0= -.46489632E+03  d E =-.334973E-55
  in kB      -0.47059    -0.50087    -7.36613     0.07648    -0.02789    -0.04020
  largest force 75.1 meV/Å
point 4
DAV:  13    -0.464896402843E+03   -0.17346E-06   -0.67132E-07  1240   0.117E-02
   1 F= -.46489640E+03 E0= -.46489640E+03  d E =-.924318E-62
  in kB       0.12809     0.17057    -6.94149    -0.13635     0.09362    -0.00130
  largest force 86.8 meV/Å
point 5
DAV:  13    -0.464897350607E+03   -0.43542E-06   -0.10136E-05  2104   0.207E-02
   1 F= -.46489735E+03 E0= -.46489735E+03  d E =-.171110E-55
  in kB      -0.45123    -0.49203    -7.35343     0.05265    -0.05387    -0.07653
  largest force 220.4 meV/Å
point 6
DAV:  12    -0.464897676734E+03   -0.76959E-06   -0.48287E-06  1728   0.128E-02
   1 F= -.46489768E+03 E0= -.46489768E+03  d E =-.289737E-56
  in kB       0.07049     0.09564    -7.03106    -0.06407    -0.06841    -0.01261
  largest force 32.1 meV/Å
point 7
DAV:  12    -0.464896264918E+03    0.81805E-06   -0.75933E-06  2088   0.141E-02
   1 F= -.46489626E+03 E0= -.46489626E+03  d E =-.482667E-55
  in kB      -0.26322    -0.44553    -7.43746    -0.03474     0.15150    -0.08147
  largest force 97.1 meV/Å
point 8
DAV:  12    -0.464898030304E+03   -0.88749E-06   -0.68837E-06  1904   0.123E-02
   1 F= -.46489803E+03 E0= -.46489803E+03  d E =-.352401E-58
  in kB      -0.26443    -0.27787    -7.27618    -0.04138     0.01176    -0.05449
  largest force 52.1 meV/Å
point 9
DAV:  13    -0.464897714880E+03    0.80630E-06   -0.27290E-06  1224   0.172E-02
   1 F= -.46489771E+03 E0= -.46489771E+03  d E =-.715289E-57
  in kB      -0.65914    -0.71815    -7.57446     0.01743     0.10769    -0.10207
  largest force 38.5 meV/Å
point 10
DAV:   8    -0.464898105049E+03   -0.63796E-06   -0.43970E-06  1656   0.156E-02
   1 F= -.46489811E+03 E0= -.46489811E+03  d E =-.150013E-56
  in kB      -0.32872    -0.34801    -7.38978    -0.00697     0.03575    -0.05543
  largest force 16.3 meV/Å
```

The last point's cell, positions and forces are:

```
  volume of cell :      783.91
      direct lattice vectors                 reciprocal lattice vectors
     6.698062951 -0.003072995 -0.042515452     0.149119843 -0.085271957 -0.021730140
     3.330917398  5.824217046  0.002921820     0.000145114  0.171608659  0.010458119
     2.224175780 -1.224984855 20.070077433     0.000315867 -0.000205619  0.049777864

 POSITION                                       TOTAL-FORCE (eV/Angst)
 -----------------------------------------------------------------------------------
      3.08951      0.97719      0.52723        -0.001437     -0.000715     -0.000381
      7.45395      1.11243      8.91740         0.000647     -0.000356     -0.001392
      5.33976      5.10145      3.54228        -0.000224      0.000686      0.004083
      1.72960     -0.62576     11.93826         0.001507      0.003519      0.001610
      3.91722      1.58148     18.66330        -0.002164      0.000776     -0.001446
      4.02973     -0.66186     13.83391         0.000980     -0.005568     -0.000866
      2.86978      1.06764      8.08801        -0.001829      0.001179      0.000293
      6.47335      2.98522      8.06280        -0.000426     -0.001221      0.001245
      9.75021      5.17511      7.90346         0.002621     -0.000173      0.002429
      5.33570      4.91759      1.25911         0.000760      0.001001     -0.001774
      5.32420      1.03809      0.93134        -0.000345      0.000131     -0.000421
      1.97210      2.92994      0.88302        -0.000828     -0.000782      0.002114
      4.18739      3.31865      4.37513         0.000363     -0.001100     -0.000476
      7.36928      5.07871      4.58453        -0.001320      0.001021     -0.001673
      7.71190      1.14831      4.34893        -0.000207     -0.002672     -0.001947
      4.64547      3.50987     17.69873        -0.002139     -0.002979      0.000565
      8.61210      1.01356     17.82936        -0.002845      0.007785     -0.001296
      5.23443     -0.30756     18.28251        -0.000557     -0.001714      0.000290
      3.98432      3.22467     11.57861        -0.000230      0.001061      0.000989
      3.96494     -0.61022     11.52091        -0.000133      0.001226      0.001992
      7.31916      1.24680     11.18667         0.001271     -0.002316      0.000653
      5.32646      0.87175     14.78990         0.001848      0.000253      0.000201
      8.44508     -0.45695     14.19109         0.000208     -0.002594     -0.000123
      7.88499      3.11992     14.67204        -0.003072      0.003383      0.005822
      5.31039      1.18214      3.46188        -0.002127     -0.000933      0.001940
      4.09121      3.10444      9.03599         0.000748      0.000577     -0.004354
     10.39719      2.81676     15.02270        -0.000726      0.005945      0.003826
      7.18155      3.10327     17.49023         0.009653     -0.005421     -0.011903
 -----------------------------------------------------------------------------------
    total drift:                               -0.001364     -0.002794      0.001698
```

The levels, in eV, are:

```
on the mesh  k = 0.0000 0.0000 0.0000  highest filled 2.0490  lowest empty 3.6066
```

The gap is 3.6066 − 2.0490 = 1.5576 eV.

Step 2:

```
point 1
DAV:  11    -0.464752010293E+03   -0.93488E-06   -0.62281E-07  1304   0.130E-02
   1 F= -.46475201E+03 E0= -.46475201E+03  d E =-.480211E-72
  in kB       0.20109     0.25497   -10.15812     0.07438     0.18787     0.04325
  largest force 50.1 meV/Å
point 2
DAV:  23    -0.464762311532E+03   -0.76169E-06   -0.23078E-06  1280   0.154E-02
   1 F= -.46476231E+03 E0= -.46476231E+03  d E =-.785576E-48
  in kB      -0.29768    -0.23205   -11.34582    -0.08830    -0.13751    -0.08421
  largest force 34.4 meV/Å
point 3
DAV:  16    -0.464764035585E+03    0.71460E-06   -0.36290E-06  1392   0.226E-02
   1 F= -.46476404E+03 E0= -.46476404E+03  d E =-.358312E-46
  in kB      -0.45100    -0.46232   -11.08360    -0.01488    -0.07743    -0.08204
  largest force 82.0 meV/Å
point 4
DAV:  16    -0.464763853842E+03    0.41438E-06   -0.23920E-06  1464   0.134E-02
   1 F= -.46476385E+03 E0= -.46476385E+03  d E =-.176142E-46
  in kB      -0.07407    -0.04655   -11.00667    -0.02416    -0.06506    -0.13249
  largest force 70.5 meV/Å
point 5
DAV:  13    -0.464763617509E+03   -0.36838E-06   -0.34916E-07  1176   0.865E-03
   1 F= -.46476362E+03 E0= -.46476362E+03  d E =-.249132E-46
  in kB       0.13846    -0.00851   -10.48939     0.17159     0.06648    -0.20357
  largest force 74.4 meV/Å
point 6
DAV:  13    -0.464765464600E+03    0.83105E-06   -0.45479E-06  1800   0.212E-02
   1 F= -.46476546E+03 E0= -.46476546E+03  d E =-.586054E-49
  in kB      -0.39510    -0.39906   -10.94105     0.04868     0.05294    -0.06500
  largest force 120.9 meV/Å
point 7
DAV:  13    -0.464764215784E+03    0.74234E-06   -0.69480E-07  1200   0.121E-02
   1 F= -.46476422E+03 E0= -.46476422E+03  d E =-.274000E-45
  in kB      -0.50869    -0.34882   -10.87498    -0.22363    -0.11731     0.07203
  largest force 66.2 meV/Å
point 8
DAV:  14    -0.464765589249E+03    0.13519E-06   -0.57256E-07  1184   0.144E-02
   1 F= -.46476559E+03 E0= -.46476559E+03  d E =-.764355E-46
  in kB      -0.10970    -0.18045   -10.62920    -0.02583     0.02843    -0.07788
  largest force 30.8 meV/Å
point 9
DAV:  18    -0.464766035312E+03   -0.92591E-06   -0.13243E-05  2672   0.200E-02
   1 F= -.46476604E+03 E0= -.46476604E+03  d E =-.593123E-47
  in kB      -0.19044    -0.15664   -10.47630     0.03048     0.03226    -0.08361
  largest force 27.5 meV/Å
point 10
DAV:  16    -0.464765673154E+03    0.12877E-05   -0.31050E-06  1272   0.217E-02
   1 F= -.46476567E+03 E0= -.46476567E+03  d E =-.391492E-50
  in kB      -0.23853    -0.09008   -10.22406     0.08208     0.06673    -0.10390
  largest force 59.2 meV/Å
point 11
DAV:  23    -0.464766360248E+03    0.81917E-06   -0.23187E-06  1152   0.210E-02
   1 F= -.46476636E+03 E0= -.46476636E+03  d E =-.208504E-47
  in kB      -0.22136    -0.17566   -10.49056    -0.01643     0.02834    -0.07184
  largest force 22.0 meV/Å
point 12
DAV:  10    -0.464766585295E+03    0.49769E-06   -0.93934E-07  1272   0.116E-02
   1 F= -.46476659E+03 E0= -.46476659E+03  d E =-.423880E-48
  in kB      -0.28434    -0.29148   -10.55558    -0.10679     0.06041    -0.04372
  largest force 21.6 meV/Å
point 13
DAV:   8    -0.464766690751E+03   -0.30806E-06   -0.15658E-06  1344   0.163E-02
   1 F= -.46476669E+03 E0= -.46476669E+03  d E =-.244303E-47
  in kB      -0.19999    -0.16534   -10.36047    -0.05794     0.05197    -0.06644
  largest force 18.9 meV/Å
```

The last point's cell, positions and forces are:

```
  volume of cell :      805.76
      direct lattice vectors                 reciprocal lattice vectors
     6.693725693 -0.003293048 -0.047686326     0.149204545 -0.085297282 -0.020651916
     3.328715503  5.816480810  0.025638255     0.000151690  0.171796892  0.009429016
     2.210728018 -1.136105223 20.664298128     0.000344126 -0.000409987  0.048333287

 POSITION                                       TOTAL-FORCE (eV/Angst)
 -----------------------------------------------------------------------------------
      3.05820      0.99830      0.48326        -0.000705     -0.000611      0.000295
      7.50618      1.15890      9.30025        -0.001603     -0.000415     -0.007107
      5.30278      5.12704      3.54685        -0.000748      0.000083      0.003079
      1.75775     -0.58906     12.34858        -0.000543     -0.002254      0.003995
      3.88211      1.66284     19.18012        -0.002356      0.001056      0.002403
      4.01353     -0.62343     14.29428         0.001097     -0.001408     -0.000795
      2.92795      1.11644      8.48099        -0.001855     -0.001778      0.003116
      6.52784      3.04158      8.46496        -0.003411     -0.000720      0.000124
      9.81256      5.22045      8.28576         0.000693      0.001176      0.002704
      5.29573      4.94586      1.26310         0.001123     -0.002665     -0.001134
      5.29134      1.06554      0.89809        -0.001396     -0.000561     -0.000029
      1.94729      2.96054      0.80455         0.000978     -0.003044     -0.003592
      4.15175      3.33848      4.36574         0.003053      0.001467      0.001150
      7.32883      5.10876      4.59298        -0.001376      0.000392      0.000243
      7.66458      1.17131      4.33682         0.001421     -0.002250      0.002473
      4.60436      3.57084     18.17556         0.000900     -0.000726      0.000566
      8.57159      1.07638     18.35463         0.003688      0.000084      0.003536
      5.19403     -0.23665     18.83295        -0.001656     -0.003051      0.001849
      4.02216      3.25359     11.98346        -0.000476     -0.000221     -0.000835
      4.00137     -0.57230     11.98018         0.000250     -0.000976      0.004065
      7.35934      1.28438     11.57075        -0.001573     -0.001365      0.001891
      5.29738      0.90933     15.27543         0.000875     -0.000756     -0.001093
      8.41680     -0.42183     14.59666        -0.001293     -0.003695     -0.000858
      7.84234      3.16091     15.18634         0.001245      0.001467     -0.000565
      5.27035      1.21006      3.43144        -0.000195     -0.000804      0.003157
      4.14582      3.15113      9.43863        -0.000628      0.000026      0.002293
     10.34988      2.83250     15.47367         0.001163      0.012322     -0.004791
      7.13903      3.15829     18.04039         0.003328      0.009228     -0.016139
 -----------------------------------------------------------------------------------
    total drift:                                0.000909      0.006269     -0.017015
```

The levels, in eV, are:

```
on the mesh  k = 0.0000 0.0000 0.0000  highest filled 1.8575  lowest empty 3.4174
```

The gap is 3.4174 − 1.8575 = 1.5599 eV.

Step 3:

```
point 1
DAV:  12    -0.464370094979E+03    0.23067E-06   -0.49385E-07  1296   0.126E-02
   1 F= -.46437009E+03 E0= -.46437009E+03  d E =-.310588E-20
  in kB      -4.84629    -5.70151   -41.21492    -0.31693     0.03143    -0.61342
  largest force 669.5 meV/Å
point 2
DAV:  12    -0.464595604361E+03   -0.13298E-05   -0.33498E-06  1768   0.153E-02
   1 F= -.46459560E+03 E0= -.46459560E+03  d E =-.260498E-47
  in kB      -0.74108    -0.35832    -8.17017    -0.25183     0.68358     0.00938
  largest force 150.8 meV/Å
point 3
DAV:  24    -0.464602484565E+03    0.31374E-06   -0.11678E-06  1248   0.138E-02
   1 F= -.46460248E+03 E0= -.46460248E+03  d E =-.983820E-45
  in kB       0.11123     0.37136    -9.64626     0.56879    -0.36901    -0.24849
  largest force 109.6 meV/Å
point 4
DAV:  26    -0.464612090964E+03   -0.52787E-08   -0.22140E-06  1672   0.138E-02
   1 F= -.46461209E+03 E0= -.46461209E+03  d E =-.436039E-48
  in kB       0.17517    -0.04054   -11.78031    -0.17500    -0.40868     0.16112
  largest force 78.9 meV/Å
point 5
DAV:  25    -0.464618336504E+03    0.59919E-06   -0.12446E-05  1320   0.283E-02
   1 F= -.46461834E+03 E0= -.46461834E+03  d E =-.700649E-55
  in kB       0.50114     0.06515   -10.74507    -0.27389    -0.21671     0.08364
  largest force 59.0 meV/Å
point 6
DAV:  27    -0.464625633154E+03   -0.14841E-06   -0.43486E-06  1752   0.148E-02
   1 F= -.46462563E+03 E0= -.46462563E+03  d E =-.161047E-53
  in kB      -1.02272    -1.06791    -8.99146    -0.16823     0.10470     0.07073
  largest force 48.7 meV/Å
point 7
DAV:  12    -0.464629398211E+03   -0.11469E-05   -0.72755E-06  2120   0.213E-02
   1 F= -.46462940E+03 E0= -.46462940E+03  d E =-.551404E-55
  in kB      -0.51731    -0.40208    -7.12986    -0.05010     0.10023    -0.00898
  largest force 35.2 meV/Å
point 8
DAV:  13    -0.464630377281E+03   -0.73529E-06   -0.17014E-06  1416   0.198E-02
   1 F= -.46463038E+03 E0= -.46463038E+03  d E =-.520417E-59
  in kB       0.04296     0.16359    -6.83664     0.07758    -0.07861    -0.06032
  largest force 41.2 meV/Å
point 9
DAV:  14    -0.464630025086E+03    0.58228E-06   -0.13303E-05  2368   0.247E-02
   1 F= -.46463003E+03 E0= -.46463003E+03  d E =-.149036E-56
  in kB      -0.03456    -0.12355    -7.28677     0.02560     0.00053    -0.07304
  largest force 19.0 meV/Å
point 10
DAV:  12    -0.464630144586E+03   -0.48408E-06   -0.88683E-06  2224   0.142E-02
   1 F= -.46463014E+03 E0= -.46463014E+03  d E =-.142199E-52
  in kB      -0.31071    -0.35894    -7.61202    -0.08724     0.09078    -0.03032
  largest force 21.5 meV/Å
point 11
DAV:   9    -0.464630715577E+03   -0.81656E-06   -0.12433E-05  2000   0.193E-02
   1 F= -.46463072E+03 E0= -.46463072E+03  d E =-.281129E-54
  in kB      -0.38223    -0.35126    -7.65602    -0.03882     0.02136    -0.03180
  largest force 7.8 meV/Å
```

The last point's cell, positions and forces are:

```
  volume of cell :      831.73
      direct lattice vectors                 reciprocal lattice vectors
     6.698742234 -0.000910589 -0.034011361     0.149164705 -0.085316593 -0.020769515
     3.333208637  5.825770058  0.007811119     0.000073714  0.171595646  0.009924254
     2.260022575 -1.232523726 21.294205356     0.000238221 -0.000199213  0.046924319

 POSITION                                       TOTAL-FORCE (eV/Angst)
 -----------------------------------------------------------------------------------
      3.07103      0.97452      0.30550        -0.000103      0.001063     -0.000366
      7.50666      1.10867      9.90312         0.000026      0.000111     -0.003465
      5.31475      5.09758      3.32963        -0.000446     -0.000486      0.002035
      1.76629     -0.63134     12.92601        -0.000074     -0.000412     -0.003817
      3.93984      1.57087     19.66068        -0.001328      0.001725     -0.002550
      4.06280     -0.66027     14.83033        -0.001027      0.002607      0.002583
      2.92579      1.06440      9.07763         0.000735     -0.000931      0.001182
      6.52779      2.98770      9.06187         0.000335      0.000437     -0.000434
      9.82283      5.17398      8.87596         0.000269      0.000799      0.000401
      5.31450      4.92105      1.04596         0.000866      0.000495     -0.004505
      5.30545      1.03333      0.71148        -0.000114     -0.000317      0.000457
      1.95529      2.92867      0.65707        -0.000658      0.000370      0.001601
      4.16449      3.31262      4.15451         0.000655      0.000458     -0.001387
      7.33803      5.08549      4.37858         0.000217     -0.000464     -0.002651
      7.67123      1.12992      4.15473         0.000062     -0.000325     -0.001407
      4.67589      3.50165     18.70316        -0.000649      0.000249     -0.002340
      8.63513      1.00821     18.83551         0.001686      0.002273     -0.003562
      5.25855     -0.31763     19.28408        -0.000141      0.001840     -0.000605
      4.02049      3.22289     12.56696         0.000660     -0.000217      0.003922
      4.00279     -0.61557     12.51757         0.001263     -0.000324     -0.001933
      7.35857      1.23975     12.17187         0.001249      0.000087      0.005470
      5.35563      0.87552     15.78593        -0.001269     -0.002566      0.005083
      8.47626     -0.45299     15.18745        -0.001481      0.002212      0.006537
      7.92580      3.12276     15.67117        -0.000573     -0.003974      0.000443
      5.28080      1.17572      3.24114         0.002498      0.000031      0.002622
      4.14351      3.10362     10.02570        -0.000275      0.000203     -0.002769
     10.44400      2.84219     16.03790        -0.001123      0.001266     -0.005064
      7.21597      3.10352     18.47021        -0.001263     -0.006209      0.004519
 -----------------------------------------------------------------------------------
    total drift:                                0.008749      0.007332     -0.000211
```

The levels, in eV, are:

```
on the mesh  k = 0.0000 0.0000 0.0000  highest filled 1.5801  lowest empty 3.2033
```

The gap is 3.2033 − 1.5801 = 1.6232 eV.

The table follows the longest of each kind of bond that the unstrained crystal has, which are the contacts within 1.2 times an atom's nearest distance and under 1 Å longer than the sum of the covalent radii, or else under 1.1 times that sum, counting only a cation's distances to anions. Together, the steps are:

| strain (%) | stress (GPa) | energy (meV/atom) | volume (Å³/atom) | space group | gap on the mesh (eV) | longest Hg–Se (Å) | longest Si–Se (Å) | longest Sn–Se (Å) |
| --- | --- | --- | --- | --- | --- | --- | --- | --- |
| 0.00 | -0.007 | 0.00 | 27.280 | P1 | 1.568 | 3.000 | 2.334 | 2.582 |
| 3.00 | 0.710 | 1.96 | 27.997 | P1 | 1.558 | 3.015 | 2.334 | 2.581 |
| 6.08 | 1.008 | 6.65 | 28.777 | P1 | 1.560 | 3.039 | 2.334 | 2.580 |
| 9.26 | 0.739 | 11.51 | 29.705 | P1 | 1.623 | 2.996 | 2.334 | 2.578 |

In the relaxed steps the other five stresses stay within 0.018 GPa of the unstrained cell's. The first step's rise in stress over its strain is 23.9 GPa, where the elastic tensor, calculated separately, gives 30.5 for a very small one. The work of a step is the mean of stress times volume at its two ends, times its logarithmic strain, summed over the components. Up to step 2 that comes to 6.3 meV per atom, against a rise in energy of 6.6.

The highest stress is 1.01 GPa, at step 2, so the peak lies at a strain between 3.0 and 9.3%. If the curve bends downwards, no step rises by more than the one before it, so the peak is at most 2 × 0.710 − (-0.007) = 1.43 GPa. The strength is then 1.01 to 1.43 GPa. At step 3 the bond that has stretched most in proportion, which need not be the longest, is Hg–Se, from 2.85 Å at rest to 2.89.

### The pull along [0 1 0]

In Cartesian axes the pull is along (0.50, 0.87, 0.00). Each step adds a strain of 3% to the last cell.

Step 1:

```
point 1
DAV:  11    -0.464857671009E+03    0.82799E-06   -0.67193E-07  1320   0.139E-02
   1 F= -.46485767E+03 E0= -.46485767E+03  d E =-.115953E-13
  in kB      -2.48315    -8.11669     0.45358    -5.01688     0.17595    -0.03676
  largest force 49.5 meV/Å
point 2
DAV:  20    -0.464860497428E+03    0.15560E-06   -0.23101E-06  1272   0.116E-02
   1 F= -.46486050E+03 E0= -.46486050E+03  d E =-.170383E-96
  in kB      -3.43693    -9.68765    -0.48547    -5.31509    -0.14055    -0.13727
  largest force 51.8 meV/Å
point 3
DAV:  21    -0.464862798045E+03   -0.77704E-06   -0.19831E-06  1144   0.163E-02
   1 F= -.46486280E+03 E0= -.46486280E+03  d E =-.840960E-95
  in kB      -3.24779    -9.37124    -0.22891    -5.24681     0.05865    -0.03991
  largest force 11.4 meV/Å
point 4
DAV:  14    -0.464862747106E+03    0.62551E-07   -0.31014E-06  1320   0.139E-02
   1 F= -.46486275E+03 E0= -.46486275E+03  d E =-.623058E-93
  in kB      -3.17412    -9.34315    -0.19552    -5.27693     0.01660    -0.05206
  largest force 7.5 meV/Å
point 5
DAV:  25    -0.464860278358E+03    0.28480E-05   -0.54254E-06  1176   0.348E-02
   1 F= -.46486028E+03 E0= -.46486028E+03  d E =-.125750E-18
  in kB      -2.58516    -8.87092     0.36716    -5.38425    -0.02252    -0.05539
  largest force 29.7 meV/Å
point 6
DAV:  22    -0.464862614823E+03   -0.74140E-06   -0.84017E-06  1920   0.233E-02
   1 F= -.46486261E+03 E0= -.46486261E+03  d E =-.932827E-99
  in kB      -3.23485    -9.38983    -0.27458    -5.26605     0.01221    -0.03820
  largest force 14.5 meV/Å
point 7
DAV:  10    -0.464861958948E+03    0.82984E-06   -0.76378E-06  1960   0.271E-02
   1 F= -.46486196E+03 E0= -.46486196E+03  d E =-.185684E-88
  in kB      -3.83405   -10.03884    -0.96938    -5.32047     0.03946    -0.02563
  largest force 23.3 meV/Å
point 8
DAV:   9    -0.464861847689E+03    0.38273E-06   -0.16792E-06  1480   0.116E-02
   1 F= -.46486185E+03 E0= -.46486185E+03  d E =-.107304E-86
  in kB      -3.09599    -9.40796     0.05062    -5.34900     0.00908    -0.04120
  largest force 18.4 meV/Å
point 9
DAV:  13    -0.464862414895E+03    0.36332E-07   -0.33932E-07  1120   0.909E-03
   1 F= -.46486241E+03 E0= -.46486241E+03  d E =-.145455E-87
  in kB      -2.89453    -9.15501     0.25814    -5.35165     0.00577    -0.05541
  largest force 68.7 meV/Å
point 10
DAV:  17    -0.464862167048E+03   -0.68296E-07   -0.11170E-06  1112   0.119E-02
   1 F= -.46486217E+03 E0= -.46486217E+03  d E =-.794453E-86
  in kB      -3.19021    -9.42264    -0.12885    -5.33320     0.01800    -0.03949
  largest force 13.8 meV/Å
```

The last point's cell, positions and forces are:

```
  volume of cell :      777.18
      direct lattice vectors                 reciprocal lattice vectors
     6.720032807  0.105167164  0.011108461     0.150191277 -0.085784566 -0.024179087
     3.436180596  6.016135635 -0.000299001    -0.002644354  0.167730591  0.011738132
     2.369332719 -1.320452416 19.402202940    -0.000086031  0.000051700  0.051554563

 POSITION                                       TOTAL-FORCE (eV/Angst)
 -----------------------------------------------------------------------------------
      3.12230      0.96316      0.52857         0.000521      0.000600      0.000851
      7.58197      1.26805      8.62444         0.000578      0.000849     -0.000399
      5.47961      5.22456      3.47639         0.000176      0.000776      0.000356
      1.79268     -0.61693     11.55348         0.001520      0.000682      0.000445
      4.09616      1.53770     18.07251        -0.000099     -0.000253      0.001341
      4.14816     -0.64618     13.36597        -0.000042      0.000759     -0.000536
      2.99075      1.20735      7.75825         0.001118      0.000666     -0.000188
      6.59451      3.12441      7.74664         0.000499      0.000884      0.000208
      9.99287      5.50931      7.60497         0.000734      0.000324     -0.000095
      5.49778      5.05248      1.19340         0.000883      0.000834      0.000067
      5.35771      1.04259      0.92362         0.000256      0.001804      0.000243
      1.99911      2.89950      0.96086         0.000529     -0.000400      0.000465
      4.31250      3.44245      4.31660         0.000129      0.000833      0.000091
      7.51004      5.27918      4.52757         0.000828     -0.000176     -0.000541
      7.75612      1.19605      4.30671         0.000437      0.001102     -0.000143
      4.83486      3.51787     17.19345        -0.000209      0.000176     -0.000837
      8.81933      1.10428     17.25836         0.000602      0.000228     -0.000126
      5.38923     -0.35308     17.62040         0.000632      0.001404     -0.000265
      4.11729      3.43148     11.22446         0.000525      0.000907      0.000367
      4.01365     -0.59351     11.05975         0.000717      0.000009      0.000241
      7.40102      1.37352     10.88663         0.001041      0.000429      0.000437
      5.49039      0.89228     14.25643         0.000384     -0.001008      0.000688
      8.60070     -0.36873     13.85634         0.000126     -0.000786      0.000231
      8.11118      3.29875     14.15524        -0.002959     -0.000083      0.002217
      5.34339      1.23076      3.44396        -0.000285     -0.000683      0.001418
      4.19924      3.27323      8.68588         0.001245      0.001075     -0.000779
     10.61474      2.97862     14.62116        -0.007292     -0.008322     -0.008163
      7.39021      3.21035     16.89154        -0.002593     -0.002629      0.002407
 -----------------------------------------------------------------------------------
    total drift:                                0.001915     -0.000080     -0.003560
```

The levels, in eV, are:

```
on the mesh  k = 0.0000 0.0000 0.0000  highest filled 1.9711  lowest empty 3.5863
```

The gap is 3.5863 − 1.9711 = 1.6152 eV.

Step 2:

```
point 1
DAV:  11    -0.464605873741E+03   -0.71120E-06   -0.59955E-07  1328   0.134E-02
   1 F= -.46460587E+03 E0= -.46460587E+03  d E =-.109144E-26
  in kB      -4.20422   -14.24611     0.78200    -8.16618     0.16759     0.16380
  largest force 107.8 meV/Å
point 2
DAV:  12    -0.464621234611E+03   -0.13688E-05   -0.73309E-06  2008   0.182E-02
   1 F= -.46462123E+03 E0= -.46462123E+03  d E =-.482519E-11
  in kB      -5.52142   -15.54924    -0.24977    -8.69820     0.22361    -0.09381
  largest force 72.0 meV/Å
point 3
DAV:  18    -0.464622211051E+03   -0.81718E-06   -0.74632E-06  1712   0.188E-02
   1 F= -.46462221E+03 E0= -.46462221E+03  d E =-.808948E-11
  in kB      -5.56478   -15.94761    -0.26700    -8.94734     0.01023    -0.01474
  largest force 45.1 meV/Å
point 4
DAV:  13    -0.464623353832E+03    0.34345E-06   -0.14805E-06  1320   0.145E-02
   1 F= -.46462335E+03 E0= -.46462335E+03  d E =-.822979E-11
  in kB      -5.21183   -15.53269    -0.22242    -8.83469    -0.05346    -0.01662
  largest force 16.0 meV/Å
point 5
DAV:  17    -0.464623311467E+03    0.30220E-06   -0.19007E-06  1320   0.123E-02
   1 F= -.46462331E+03 E0= -.46462331E+03  d E =-.419496E-11
  in kB      -5.20483   -15.51439    -0.19979    -8.79341     0.06654    -0.05360
  largest force 10.4 meV/Å
point 6
DAV:   8    -0.464623410181E+03   -0.91674E-06   -0.95725E-06  1840   0.204E-02
   1 F= -.46462341E+03 E0= -.46462341E+03  d E =-.907350E-11
  in kB      -5.26735   -15.62299    -0.23443    -8.81757     0.01162    -0.05082
  largest force 8.4 meV/Å
```

The last point's cell, positions and forces are:

```
  volume of cell :      793.80
      direct lattice vectors                 reciprocal lattice vectors
     6.752479395  0.205165217  0.022196762     0.150791971 -0.086138835 -0.024642634
     3.539463350  6.196464843 -0.001363671    -0.005030180  0.164258252  0.011988558
     2.393378353 -1.336623754 19.317636956    -0.000173621  0.000110572  0.051795328

 POSITION                                       TOTAL-FORCE (eV/Angst)
 -----------------------------------------------------------------------------------
      3.15071      1.02423      0.51661        -0.000216     -0.000476     -0.000031
      7.70290      1.43700      8.61013        -0.000100     -0.000145      0.000217
      5.61822      5.44167      3.45916        -0.000378     -0.000832     -0.000579
      1.82308     -0.59454     11.52002         0.001447     -0.001175      0.000674
      4.15706      1.58975     17.99743        -0.000461     -0.000384     -0.000025
      4.17644     -0.65288     13.30209         0.000878      0.000669     -0.001179
      3.08939      1.37117      7.74518         0.000062     -0.000319     -0.000150
      6.69273      3.27843      7.72776        -0.000475     -0.000790     -0.000292
     10.24995      5.84533      7.56557         0.000752     -0.000768     -0.001692
      5.64438      5.28116      1.17652         0.000119     -0.000690      0.000150
      5.38675      1.12371      0.91060        -0.000141     -0.000600     -0.000062
      2.02970      2.96054      0.96823        -0.000187     -0.000735      0.000097
      4.45078      3.64600      4.29145         0.000153     -0.000484      0.000066
      7.64656      5.58547      4.51750        -0.000416     -0.000421     -0.000206
      7.79211      1.32009      4.29314        -0.000274     -0.000839      0.000032
      4.85905      3.57000     17.08170         0.000656     -0.001288     -0.000649
      8.91498      1.23665     17.18390         0.000199     -0.000222     -0.001073
      5.40307     -0.32712     17.53224         0.000646      0.000646      0.001030
      4.22216      3.64413     11.19945        -0.000166      0.000549     -0.000738
      4.04045     -0.60141     10.99894        -0.000242     -0.001155      0.002710
      7.48640      1.51122     10.86907        -0.001689     -0.000511     -0.000437
      5.55371      0.88491     14.16818        -0.002497     -0.000434     -0.001268
      8.67771     -0.27253     13.82719         0.000457     -0.000548     -0.000183
      8.15436      3.46566     14.12784        -0.000720     -0.000115     -0.000283
      5.37860      1.36965      3.42828        -0.000731     -0.000099     -0.000674
      4.29462      3.45838      8.65941        -0.001166      0.002261      0.001695
     10.60754      2.94864     14.52089         0.003471      0.004695      0.005995
      7.41020      3.28512     16.88510         0.001019      0.004207     -0.003143
 -----------------------------------------------------------------------------------
    total drift:                                0.009466      0.010325     -0.000143
```

The levels, in eV, are:

```
on the mesh  k = 0.0000 0.0000 0.0000  highest filled 1.7369  lowest empty 3.3468
```

The gap is 3.3468 − 1.7369 = 1.6099 eV.

Step 3:

```
point 1
DAV:  12    -0.464098949740E+03    0.30747E-06   -0.42631E-07  1304   0.109E-02
   1 F= -.46409895E+03 E0= -.46409895E+03  d E =-.100074E-89
  in kB     -19.16767   -39.29099    -6.12587   -17.33964     0.25992    -0.91343
  largest force 634.9 meV/Å
point 2
DAV:  22    -0.464274172733E+03   -0.11223E-05   -0.86162E-06  1840   0.151E-02
   1 F= -.46427417E+03 E0= -.46427417E+03  d E =-.141244E-99
  in kB      -6.68786   -19.13621    -0.34531   -10.64433    -0.11510     0.18415
  largest force 92.7 meV/Å
point 3
DAV:  29    -0.464282991527E+03    0.39948E-06   -0.74280E-06  2104   0.240E-02
   1 F= -.46428299E+03 E0= -.46428299E+03  d E =-.533119E-91
  in kB      -6.70219   -19.79141     0.09242   -11.01904     0.12225    -0.05178
  largest force 53.5 meV/Å
point 4
DAV:  17    -0.464289509437E+03    0.13190E-06   -0.76101E-07  1256   0.111E-02
   1 F= -.46428951E+03 E0= -.46428951E+03  d E =-.124858E-92
  in kB      -6.82377   -19.79590     0.30062   -10.90936     0.23533    -0.26594
  largest force 102.1 meV/Å
point 5
DAV:  25    -0.464296598191E+03    0.28963E-06   -0.76108E-07  1064   0.102E-02
   1 F= -.46429660E+03 E0= -.46429660E+03  d E =-.388525E-88
  in kB      -6.60019   -19.11283     0.01328   -10.70611     0.10198    -0.30605
  largest force 80.6 meV/Å
point 6
DAV:  18    -0.464299869661E+03   -0.19489E-06   -0.48832E-07  1072   0.108E-02
   1 F= -.46429987E+03 E0= -.46429987E+03  d E =-.644006E-83
  in kB      -5.72520   -17.82038    -0.02196   -10.32432     0.01309    -0.02705
  largest force 83.7 meV/Å
point 7
DAV:  23    -0.464291528618E+03    0.46800E-06   -0.12364E-05  2168   0.189E-02
   1 F= -.46429153E+03 E0= -.46429153E+03  d E =-.430059E-75
  in kB      -4.71406   -15.49954    -0.28636    -8.91374    -0.18912     0.25288
  largest force 182.2 meV/Å
point 8
DAV:  18    -0.464300124889E+03   -0.15706E-06   -0.32191E-06  1560   0.165E-02
   1 F= -.46430012E+03 E0= -.46430012E+03  d E =-.301998E-81
  in kB      -5.57437   -17.15981    -0.08120    -9.82975     0.00039     0.02008
  largest force 53.1 meV/Å
point 9
DAV:  16    -0.464298986535E+03    0.86187E-06   -0.10593E-06  1096   0.169E-02
   1 F= -.46429899E+03 E0= -.46429899E+03  d E =-.727187E-78
  in kB      -5.94713   -17.69283    -0.28523   -10.05158    -0.10050     0.14286
  largest force 100.6 meV/Å
point 10
DAV:  13    -0.464300567373E+03   -0.37987E-06   -0.14676E-06  1280   0.134E-02
   1 F= -.46430057E+03 E0= -.46430057E+03  d E =-.935533E-81
  in kB      -5.80366   -17.52439    -0.22266    -9.95552     0.00144     0.03849
  largest force 70.2 meV/Å
point 11
DAV:   9    -0.464300585242E+03    0.86812E-06   -0.59866E-06  1824   0.170E-02
   1 F= -.46430059E+03 E0= -.46430059E+03  d E =-.653740E-81
  in kB      -6.15193   -18.02540    -0.42698   -10.13389    -0.04520    -0.02239
  largest force 67.5 meV/Å
point 12
DAV:  12    -0.464300265187E+03    0.25526E-06   -0.59174E-06  1640   0.209E-02
   1 F= -.46430027E+03 E0= -.46430027E+03  d E =-.102995E-78
  in kB      -5.72967   -17.61971    -0.08899   -10.24127     0.00936    -0.04654
  largest force 50.1 meV/Å
point 13
DAV:  11    -0.464300792990E+03    0.79273E-06   -0.11056E-05  2024   0.221E-02
   1 F= -.46430079E+03 E0= -.46430079E+03  d E =-.163661E-80
  in kB      -5.98695   -17.72727    -0.24734   -10.04305     0.02924     0.03197
  largest force 11.9 meV/Å
```

The last point's cell, positions and forces are:

```
  volume of cell :      815.14
      direct lattice vectors                 reciprocal lattice vectors
     6.802716538  0.303535713  0.030520068     0.150967230 -0.086400636 -0.024953817
     3.650651176  6.379500772 -0.002573956    -0.007233742  0.160896474  0.012164740
     2.416029314 -1.349847400 19.290392589    -0.000239816  0.000158166  0.051880380

 POSITION                                       TOTAL-FORCE (eV/Angst)
 -----------------------------------------------------------------------------------
      3.19897      1.13478      0.51534         0.002005      0.001461     -0.001223
      7.84583      1.61272      8.61164         0.000284      0.001625     -0.000035
      5.78883      5.69318      3.44291         0.001970      0.002471     -0.000283
      1.85377     -0.56977     11.49988         0.003884      0.003532      0.001900
      4.22877      1.65721     17.99565         0.005556      0.003407      0.005649
      4.20466     -0.67624     13.27642        -0.005246     -0.002257     -0.001773
      3.19070      1.54612      7.75189        -0.001090     -0.001135     -0.001192
      6.80376      3.43293      7.72248         0.000587      0.000747     -0.000206
      6.89822     -0.19157      7.54184         0.000504     -0.004249      0.000063
      5.83530      5.54892      1.15887        -0.001618     -0.005003      0.000251
      5.43194      1.28985      0.91067         0.002361     -0.000268     -0.000432
      2.00940      3.02714      0.99766        -0.000116      0.000101     -0.000886
      4.62897      3.88657      4.27870        -0.001859     -0.003303      0.001851
      7.81376      5.93077      4.50787        -0.001165     -0.001564      0.001339
      7.86257      1.46448      4.29004         0.001008      0.000634     -0.000606
     11.69823      3.93701     17.09365         0.000415     -0.001135      0.000708
      9.10854      1.25609     17.10363        -0.010911     -0.004748     -0.000733
      5.48494     -0.22814     17.51961        -0.000844     -0.001544     -0.003564
      4.32522      3.87072     11.18674        -0.003423     -0.005201      0.002253
      4.06919     -0.64002     10.97129         0.000547     -0.001112     -0.000731
      7.60323      1.65806     10.86727         0.000202      0.000883      0.000831
      5.58496      0.91321     14.09126         0.002635      0.003128      0.000351
      8.76064     -0.15269     13.80888        -0.000093      0.000740      0.001297
      8.18357      3.67173     14.21886         0.006173     -0.004353     -0.000384
      5.44640      1.54582      3.42645         0.001276     -0.000167     -0.000202
      4.40360      3.65199      8.64665         0.000355      0.005335      0.000243
     10.55432      2.90914     14.32199        -0.004154      0.006909     -0.005270
      7.31362      2.97911     17.07693         0.000756      0.005064      0.000785
 -----------------------------------------------------------------------------------
    total drift:                                0.002777      0.006226     -0.005072
```

The levels, in eV, are:

```
on the mesh  k = 0.0000 0.0000 0.0000  highest filled 1.5269  lowest empty 3.0961
```

The gap is 3.0961 − 1.5269 = 1.5692 eV.

Step 4:

```
point 1
DAV:  12    -0.463907122294E+03    0.39037E-06   -0.48152E-07  1336   0.124E-02
   1 F= -.46390712E+03 E0= -.46390712E+03  d E =-.115447E-12
  in kB      -6.01686   -19.21097     0.45960   -11.39803    -0.02176     0.22184
  largest force 53.1 meV/Å
point 2
DAV:  18    -0.463913339726E+03    0.43659E-06   -0.45362E-06  1752   0.186E-02
   1 F= -.46391334E+03 E0= -.46391334E+03  d E =-.990792E-89
  in kB      -7.68632   -21.25715    -0.76912   -11.67862     0.14692    -0.12670
  largest force 75.8 meV/Å
point 3
DAV:  13    -0.463916357838E+03    0.47738E-07   -0.11369E-06  1296   0.135E-02
   1 F= -.46391636E+03 E0= -.46391636E+03  d E =-.283931E-85
  in kB      -6.71629   -20.61874     0.00945   -11.76147    -0.02076    -0.04686
  largest force 87.7 meV/Å
point 4
DAV:  24    -0.463911702617E+03    0.15506E-06   -0.45909E-05  2112   0.881E-02
   1 F= -.46391170E+03 E0= -.46391170E+03  d E =-.636458E-84
  in kB      -5.31729   -19.15277     0.99226   -11.52556    -0.12174     0.02641
  largest force 85.4 meV/Å
point 5
DAV:  18    -0.463917125846E+03    0.98284E-06   -0.44255E-07  1264   0.981E-03
   1 F= -.46391713E+03 E0= -.46391713E+03  d E =-.787965E-76
  in kB      -7.06989   -20.94074    -0.43035   -11.64878    -0.03929    -0.06192
  largest force 140.5 meV/Å
point 6
DAV:   9    -0.463916678479E+03    0.47929E-06   -0.13631E-05  2176   0.197E-02
   1 F= -.46391668E+03 E0= -.46391668E+03  d E =-.518769E-75
  in kB      -6.94337   -20.91407    -0.35206   -11.76549    -0.02256    -0.04347
  largest force 48.4 meV/Å
point 7
DAV:  11    -0.463917027039E+03    0.10936E-05   -0.76087E-06  1936   0.198E-02
   1 F= -.46391703E+03 E0= -.46391703E+03  d E =-.327290E-74
  in kB      -6.84517   -20.78022    -0.23015   -11.70604    -0.02947    -0.00816
  largest force 22.8 meV/Å
point 8
DAV:  15    -0.463917457338E+03   -0.41221E-06   -0.43809E-06  1632   0.187E-02
   1 F= -.46391746E+03 E0= -.46391746E+03  d E =-.462951E-75
  in kB      -6.87504   -20.66070    -0.33296   -11.62561     0.00221    -0.03349
  largest force 11.7 meV/Å
point 9
DAV:   9    -0.463917501133E+03   -0.80738E-07   -0.30362E-06  1504   0.140E-02
   1 F= -.46391750E+03 E0= -.46391750E+03  d E =-.424073E-75
  in kB      -6.82396   -20.56617    -0.17634   -11.65013     0.01736    -0.05232
  largest force 7.1 meV/Å
```

The last point's cell, positions and forces are:

```
  volume of cell :      831.04
      direct lattice vectors                 reciprocal lattice vectors
     6.831841633  0.410000645  0.082259088     0.151900828 -0.086791150 -0.026476957
     3.757222628  6.572556116  0.010783874    -0.009612149  0.157621806  0.012687232
     2.553139816 -1.390088322 19.204299479    -0.000645250  0.000283248  0.052177959

 POSITION                                       TOTAL-FORCE (eV/Angst)
 -----------------------------------------------------------------------------------
      3.24154      1.19728      0.51436        -0.000201     -0.000137      0.000415
      8.03365      1.76895      8.63665         0.001083      0.000262     -0.000537
      5.93569      5.90304      3.42873         0.000293     -0.000027     -0.000085
      1.92521     -0.56292     11.46913         0.000150     -0.000585      0.000393
      4.38940      1.69035     17.93653        -0.001638      0.000083     -0.000890
      4.28650     -0.69297     13.22802        -0.000964     -0.000544      0.000713
      3.36311      1.69771      7.76345         0.000011      0.000857     -0.000968
      6.97098      3.56841      7.73194        -0.000045      0.000429      0.000067
      7.14945     -0.05950      7.54058         0.000073      0.000594     -0.000256
      6.01284      5.77659      1.14272        -0.000378     -0.000126     -0.000029
      5.47028      1.38901      0.92066         0.000663      0.000085     -0.000125
      2.01016      3.05578      1.02772         0.000048      0.000439     -0.000124
      4.77779      4.08293      4.26021         0.000081      0.000047      0.000605
      7.94435      6.23311      4.51572        -0.000223     -0.000003      0.000179
      7.89210      1.56512      4.31209         0.000009      0.000185      0.000262
     11.88202      4.08216     17.10375         0.000077      0.001700     -0.000419
      9.31883      1.36439     17.06852        -0.000663      0.002696      0.001155
      5.67406     -0.16599     17.43511         0.000577      0.000270     -0.000522
      4.46685      4.08750     11.18471        -0.000121     -0.000465      0.000028
      7.89118      5.87444     10.93444         0.001435      0.000549     -0.002589
      7.73936      1.78941     10.88562        -0.000743      0.001520      0.000217
      5.67260      0.91936     14.00119         0.002710      0.000258      0.000908
      8.88020     -0.01953     13.82565        -0.000494      0.000316      0.000313
      8.33126      3.87117     14.24398         0.001368      0.000128     -0.000598
      5.48213      1.67353      3.43268        -0.000286      0.000064      0.000536
      4.57028      3.83069      8.64447         0.000591      0.000197      0.000220
     10.65309      2.99480     14.23894        -0.005006     -0.002791      0.004213
      7.45169      2.99574     17.11199         0.001594     -0.006000     -0.003082
 -----------------------------------------------------------------------------------
    total drift:                               -0.000642     -0.001444      0.004722
```

The levels, in eV, are:

```
on the mesh  k = 0.5000 0.0000 0.0000  highest filled 1.3583  lowest empty 2.9376
on the mesh  k = 0.0000 0.0000 0.0000  highest filled 1.3500  lowest empty 2.8326
```

The gap is 2.8326 − 1.3583 = 1.4743 eV.

Step 5:

```
point 1
DAV:  12    -0.463470624151E+03    0.32047E-06   -0.39112E-07  1328   0.122E-02
   1 F= -.46347062E+03 E0= -.46347062E+03  d E =-.137882E-15
  in kB      -7.01174   -22.33487     0.38183   -13.25437    -0.06941    -0.01049
  largest force 33.2 meV/Å
point 2
DAV:  17    -0.463473425143E+03    0.62031E-07   -0.39582E-06  1800   0.150E-02
   1 F= -.46347343E+03 E0= -.46347343E+03  d E =-.574223E-82
  in kB      -7.79891   -23.00473    -0.16292   -13.20779     0.09872    -0.04216
  largest force 19.8 meV/Å
point 3
DAV:  14    -0.463473989861E+03    0.91497E-06   -0.12897E-06  1232   0.155E-02
   1 F= -.46347399E+03 E0= -.46347399E+03  d E =-.346399E-83
  in kB      -7.77901   -22.92545    -0.23825   -13.06839     0.02934     0.01419
  largest force 27.6 meV/Å
point 4
DAV:  17    -0.463458624390E+03    0.65817E-06   -0.10112E-05  1832   0.213E-02
   1 F= -.46345862E+03 E0= -.46345862E+03  d E =-.100847E-84
  in kB      -7.95605   -22.88737    -0.60507   -12.39452    -0.14118     0.12216
  largest force 108.5 meV/Å
point 5
DAV:  17    -0.463473063839E+03    0.23274E-06   -0.68319E-06  1680   0.181E-02
   1 F= -.46347306E+03 E0= -.46347306E+03  d E =-.777671E-80
  in kB      -7.59928   -22.83621    -0.20788   -12.95076    -0.02841     0.01728
  largest force 29.6 meV/Å
point 6
DAV:   9    -0.463473802931E+03   -0.70590E-06   -0.41720E-06  1752   0.168E-02
   1 F= -.46347380E+03 E0= -.46347380E+03  d E =-.704978E-78
  in kB      -7.71030   -22.93622    -0.32608   -12.97956     0.00257     0.00059
  largest force 14.2 meV/Å
point 7
DAV:   9    -0.463473669588E+03   -0.13564E-05   -0.82396E-06  1952   0.225E-02
   1 F= -.46347367E+03 E0= -.46347367E+03  d E =-.640628E-78
  in kB      -7.53770   -22.86412    -0.09627   -13.01964     0.01852    -0.03733
  largest force 18.1 meV/Å
point 8
DAV:  17    -0.463467393343E+03   -0.61441E-06   -0.49507E-06  1816   0.180E-02
   1 F= -.46346739E+03 E0= -.46346739E+03  d E =-.107596E-86
  in kB      -7.46533   -23.16267     0.29034   -13.25403     0.07428    -0.02490
  largest force 45.6 meV/Å
point 9
DAV:  13    -0.463473106405E+03   -0.12222E-05   -0.58819E-07  1208   0.125E-02
   1 F= -.46347311E+03 E0= -.46347311E+03  d E =-.114169E-78
  in kB      -7.53931   -22.87773    -0.06622   -13.06070     0.02658     0.04046
  largest force 102.5 meV/Å
point 10
DAV:  12    -0.463470927867E+03   -0.57117E-06   -0.26679E-06  1656   0.104E-02
   1 F= -.46347093E+03 E0= -.46347093E+03  d E =-.240882E-82
  in kB      -7.48154   -22.92094     0.00894   -13.13712     0.03541    -0.01039
  largest force 94.0 meV/Å
point 11
DAV:   9    -0.463469750935E+03    0.58452E-06   -0.26010E-06  1584   0.129E-02
   1 F= -.46346975E+03 E0= -.46346975E+03  d E =-.851463E-77
  in kB      -7.47609   -23.17901     0.11478   -12.90987     0.03550    -0.21052
  largest force 109.4 meV/Å
point 12
DAV:  11    -0.463472077649E+03   -0.11992E-06   -0.41658E-06  1648   0.129E-02
   1 F= -.46347208E+03 E0= -.46347208E+03  d E =-.179632E-80
  in kB      -7.56150   -23.01567    -0.16718   -13.07231     0.01885    -0.02180
  largest force 49.8 meV/Å
point 13
DAV:  10    -0.463473219645E+03    0.32220E-06   -0.77658E-06  1888   0.199E-02
   1 F= -.46347322E+03 E0= -.46347322E+03  d E =-.216874E-78
  in kB      -7.58613   -23.08480    -0.15699   -13.04514    -0.00174    -0.11398
  largest force 50.2 meV/Å
point 14
DAV:  10    -0.463473108038E+03   -0.10523E-05   -0.12691E-05  2320   0.218E-02
   1 F= -.46347311E+03 E0= -.46347311E+03  d E =-.171119E-77
  in kB      -7.44672   -22.91393     0.03636   -13.04017    -0.02314    -0.05762
  largest force 46.6 meV/Å
point 15
DAV:   9    -0.463473438182E+03   -0.13383E-06   -0.41794E-06  1528   0.165E-02
   1 F= -.46347344E+03 E0= -.46347344E+03  d E =-.211409E-76
  in kB      -7.57039   -22.97689    -0.09567   -13.06056     0.00944    -0.03795
  largest force 23.9 meV/Å
point 16
DAV:  13    -0.463474085665E+03    0.46002E-07   -0.54763E-07  1184   0.106E-02
   1 F= -.46347409E+03 E0= -.46347409E+03  d E =-.183999E-72
  in kB      -7.57959   -22.91592    -0.09875   -13.04417    -0.00954    -0.02006
  largest force 29.6 meV/Å
point 17
DAV:   9    -0.463474062947E+03    0.25540E-06   -0.44626E-06  1696   0.143E-02
   1 F= -.46347406E+03 E0= -.46347406E+03  d E =-.250476E-74
  in kB      -7.48500   -22.95037    -0.07986   -13.00603     0.00262    -0.08501
  largest force 27.1 meV/Å
point 18
DAV:   9    -0.463474333525E+03   -0.39865E-07   -0.35318E-06  1528   0.139E-02
   1 F= -.46347433E+03 E0= -.46347433E+03  d E =-.140328E-73
  in kB      -7.55074   -22.94553    -0.12080   -12.99003    -0.00111    -0.09626
  largest force 14.2 meV/Å
```

The last point's cell, positions and forces are:

```
  volume of cell :      845.52
      direct lattice vectors                 reciprocal lattice vectors
     6.860357792  0.520734505  0.161687922     0.153064323 -0.087248216 -0.028714970
     3.866994765  6.771459780  0.038347509    -0.012040098  0.154478868  0.013339925
     2.766526762 -1.434121459 19.104358700    -0.001271278  0.000428337  0.052560325

 POSITION                                       TOTAL-FORCE (eV/Angst)
 -----------------------------------------------------------------------------------
      3.28147      1.25970      0.52473        -0.000135     -0.000925      0.000308
      8.28505      1.92497      8.68526         0.000207      0.000488      0.000783
      6.07376      6.11566      3.43289        -0.000535      0.000125     -0.000371
      2.03562     -0.56240     11.43355         0.000542     -0.000880      0.001248
      4.63097      1.72764     17.87342        -0.001345     -0.000498     -0.000620
      4.40726     -0.71305     13.17685         0.000642      0.001238      0.003018
      3.60208      1.84494      7.78596         0.000136      0.000259     -0.000899
      7.20815      3.70428      7.75849         0.000140      0.000526      0.000798
      7.47473      0.06934      7.56596         0.003943      0.001320     -0.002397
      6.18899      6.01104      1.14570         0.000682     -0.001054      0.001081
      5.50428      1.49123      0.94674         0.000441     -0.002325     -0.000334
      2.01062      3.08361      1.06723        -0.002878      0.001505      0.000788
      4.91869      4.27941      4.25585        -0.000804      0.001850      0.002515
      8.06103      6.53828      4.54385        -0.003943     -0.001541      0.004406
      7.90374      1.66280      4.36513        -0.001097     -0.000932     -0.000889
     12.14872      4.23773     17.14853        -0.001439      0.000045      0.002573
      9.60747      1.49778     17.05539        -0.000609     -0.003594     -0.003273
      5.94403     -0.10084     17.34748         0.000745      0.000395      0.000437
      4.65275      4.30511     11.18650         0.001080     -0.000678      0.000380
      8.10355      6.00697     10.91305         0.001049      0.000895     -0.000177
      7.92284      1.92188     10.92390         0.001542      0.000761      0.000311
      5.79840      0.91766     13.90760        -0.000625      0.001205     -0.001568
      9.03732      0.11393     13.86602        -0.001075     -0.000377      0.000539
      8.53217      4.07424     14.27511         0.002101      0.000138      0.001865
      5.50692      1.80091      3.45488        -0.000601      0.000877      0.000548
      4.80421      4.00959      8.64855         0.004876      0.000326      0.000074
     10.80094      3.09289     14.17323         0.000537      0.001649      0.002576
      7.68265      3.04857     17.15924        -0.003577     -0.000796     -0.013718
 -----------------------------------------------------------------------------------
    total drift:                               -0.001042     -0.000098     -0.009503
```

The levels, in eV, are:

```
on the mesh  k = 0.5000 0.0000 0.0000  highest filled 1.2105  lowest empty 2.6045
on the mesh  k = 0.0000 0.0000 0.0000  highest filled 1.2021  lowest empty 2.5662
```

The gap is 2.5662 − 1.2105 = 1.3557 eV.

Step 6:

```
point 1
DAV:  12    -0.462967321672E+03    0.44546E-06   -0.36369E-07  1328   0.112E-02
   1 F= -.46296732E+03 E0= -.46296732E+03  d E =-.515538E-89
  in kB      -7.54926   -24.60258     0.58882   -14.37034    -0.08914    -0.00463
  largest force 55.8 meV/Å
point 2
DAV:  18    -0.462973502058E+03   -0.74099E-06   -0.41844E-06  1680   0.172E-02
   1 F= -.46297350E+03 E0= -.46297350E+03  d E =-.123712E-70
  in kB      -8.44896   -25.64193    -0.25791   -14.43895     0.08281    -0.03947
  largest force 19.9 meV/Å
point 3
DAV:  18    -0.462973928319E+03    0.10563E-05   -0.52730E-07  1088   0.112E-02
   1 F= -.46297393E+03 E0= -.46297393E+03  d E =-.338201E-68
  in kB      -8.56428   -25.53853    -0.26297   -14.36821     0.07829    -0.02661
  largest force 77.1 meV/Å
point 4
DAV:  13    -0.462974545121E+03   -0.85003E-06   -0.20796E-06  1512   0.159E-02
   1 F= -.46297455E+03 E0= -.46297455E+03  d E =-.106811E-66
  in kB      -8.37887   -25.37928    -0.10543   -14.41616     0.01489    -0.08313
  largest force 22.4 meV/Å
point 5
DAV:  13    -0.462974861231E+03   -0.14213E-06   -0.58102E-07  1216   0.821E-03
   1 F= -.46297486E+03 E0= -.46297486E+03  d E =-.937452E-68
  in kB      -8.34004   -25.12585    -0.07825   -14.39549     0.00163    -0.03290
  largest force 45.2 meV/Å
point 6
DAV:  21    -0.462975654160E+03    0.11333E-06   -0.98164E-07  1240   0.124E-02
   1 F= -.46297565E+03 E0= -.46297565E+03  d E =-.335758E-67
  in kB      -8.43492   -25.23422    -0.18441   -14.42347    -0.00238     0.02862
  largest force 11.5 meV/Å
point 7
DAV:  13    -0.462976521694E+03    0.59431E-06   -0.61335E-06  2096   0.228E-02
   1 F= -.46297652E+03 E0= -.46297652E+03  d E =-.181146E-65
  in kB      -8.68300   -25.43643    -0.38700   -14.40346    -0.01235     0.11532
  largest force 122.0 meV/Å
point 8
DAV:  13    -0.462976273548E+03    0.64611E-06   -0.83071E-06  2064   0.229E-02
   1 F= -.46297627E+03 E0= -.46297627E+03  d E =-.186363E-66
  in kB      -8.47341   -25.37784    -0.24014   -14.37908     0.01868     0.09537
  largest force 16.7 meV/Å
point 9
DAV:   9    -0.462976913363E+03    0.26142E-06   -0.74020E-06  1928   0.195E-02
   1 F= -.46297691E+03 E0= -.46297691E+03  d E =-.627350E-66
  in kB      -8.41598   -25.40285    -0.21120   -14.38092     0.00641    -0.07454
  largest force 30.6 meV/Å
point 10
DAV:  14    -0.462978124964E+03   -0.14242E-06   -0.11056E-06  1192   0.134E-02
   1 F= -.46297812E+03 E0= -.46297812E+03  d E =-.712117E-66
  in kB      -8.42025   -25.45361    -0.15536   -14.29916    -0.00669     0.09714
  largest force 25.5 meV/Å
point 11
DAV:   8    -0.462979969996E+03    0.33191E-06   -0.41219E-06  1712   0.179E-02
   1 F= -.46297997E+03 E0= -.46297997E+03  d E =-.633713E-65
  in kB      -8.55734   -25.65223    -0.36485   -14.24485    -0.02076     0.15734
  largest force 22.8 meV/Å
point 12
DAV:   9    -0.462982619040E+03   -0.11533E-05   -0.69142E-06  1936   0.209E-02
   1 F= -.46298262E+03 E0= -.46298262E+03  d E =-.905479E-65
  in kB      -8.40586   -25.48074    -0.21659   -14.38283    -0.02445     0.06641
  largest force 52.1 meV/Å
point 13
DAV:  17    -0.462985984312E+03   -0.68832E-06   -0.49216E-07  1216   0.128E-02
   1 F= -.46298598E+03 E0= -.46298598E+03  d E =-.871767E-63
  in kB      -7.68021   -24.69212     0.62257   -14.61106    -0.26810    -0.16839
  largest force 48.4 meV/Å
point 14
DAV:  13    -0.462987969862E+03    0.20056E-06   -0.35912E-06  1528   0.185E-02
   1 F= -.46298797E+03 E0= -.46298797E+03  d E =-.267281E-61
  in kB      -7.83340   -24.59206     0.56612   -14.56482    -0.40194    -0.40040
  largest force 72.0 meV/Å
point 15
DAV:  20    -0.462990374581E+03   -0.54054E-06   -0.32582E-06  1848   0.149E-02
   1 F= -.46299037E+03 E0= -.46299037E+03  d E =-.123467E-61
  in kB      -8.04738   -24.54148     0.18548   -14.48436    -0.24128    -0.27971
  largest force 51.3 meV/Å
point 16
DAV:  13    -0.462991776971E+03    0.65261E-06   -0.12575E-06  1232   0.132E-02
   1 F= -.46299178E+03 E0= -.46299178E+03  d E =-.237866E-63
  in kB      -8.45547   -24.78167    -0.24217   -14.24571    -0.00262    -0.05630
  largest force 52.6 meV/Å
point 17
DAV:  13    -0.462992311196E+03    0.47137E-06   -0.72675E-07  1232   0.123E-02
   1 F= -.46299231E+03 E0= -.46299231E+03  d E =-.853755E-64
  in kB      -8.34484   -24.90942    -0.09512   -14.18339    -0.06777    -0.17071
  largest force 90.6 meV/Å
point 18
DAV:  15    -0.462992872381E+03    0.15409E-06   -0.22756E-06  1272   0.225E-02
   1 F= -.46299287E+03 E0= -.46299287E+03  d E =-.142027E-61
  in kB      -8.35450   -24.97018    -0.06452   -14.28453    -0.22377    -0.18962
  largest force 60.1 meV/Å
```

The last point's cell, positions and forces are:

```
  volume of cell :      858.56
      direct lattice vectors                 reciprocal lattice vectors
     6.898871191  0.648259082  0.403316488     0.155300995 -0.088440061 -0.034884488
     3.998788880  6.966244374  0.141060282    -0.015142526  0.151941875  0.014798887
     3.427012436 -1.519680861 19.109327637    -0.003165964  0.000744996  0.052957486

 POSITION                                       TOTAL-FORCE (eV/Angst)
 -----------------------------------------------------------------------------------
      3.11165      1.34084      0.60896         0.000627     -0.001203      0.001435
      9.11380      2.04970      8.95952        -0.000486      0.004338     -0.006193
      5.95821      6.34420      3.56190        -0.004535      0.002988      0.001070
      2.64581     -0.60618     11.46645        -0.003756      0.000970     -0.003088
      5.15114      1.72694     17.94243        -0.006082     -0.001344     -0.003708
      4.97474     -0.75157     13.26529        -0.002407      0.007078     -0.000672
      4.42500      1.93209      7.91430        -0.004208     -0.003896     -0.004135
      8.05664      3.81573      7.97825        -0.002216     -0.001210     -0.007077
      1.42828     -0.46833      7.43502        -0.004572     -0.002308      0.005136
      6.15431      6.26730      1.27860        -0.006350      0.001672     -0.002711
      5.31845      1.63088      1.08129        -0.006683     -0.001527     -0.000942
      8.68358      3.77944      1.53855        -0.009761      0.001135      0.005115
      4.81764      4.48830      4.38212        -0.004017      0.007013      0.000341
      7.90248      6.87518      4.72061         0.005969      0.005041     -0.004387
      7.60230      1.75751      4.63394        -0.000355     -0.000652      0.007887
     12.73489      4.36788     17.49222        -0.000621      0.001395      0.003473
     10.21693      1.60422     17.28334        -0.005339     -0.000389     -0.003426
      6.50705     -0.07270     17.43643        -0.000579     -0.000990     -0.001786
      5.36715      4.47485     11.29805         0.000193      0.003521      0.002375
      8.85285      6.09269     11.10431        -0.004318      0.002812     -0.001844
      8.65920      2.04196     11.18030        -0.003130      0.000433      0.005717
      6.36212      0.89375     13.97294        -0.004870      0.002270     -0.003007
      9.63386      0.23006     14.13987         0.000203      0.001141      0.004697
      9.18675      4.26366     14.53489        -0.009087      0.000229     -0.001186
      5.26759      1.94488      3.59012        -0.002877      0.001764     -0.000991
      5.61950      4.13880      8.76924        -0.003361      0.004072     -0.002530
     11.41428      3.20613     14.42106         0.051759     -0.030364      0.002882
      8.22084      3.06055     17.35387         0.030860     -0.003988      0.007554
 -----------------------------------------------------------------------------------
    total drift:                                0.064719     -0.030432     -0.009079
```

The levels, in eV, are:

```
on the mesh  k = 0.5000 0.0000 0.0000  highest filled 1.1023  lowest empty 2.3607
on the mesh  k = 0.0000 0.0000 0.0000  highest filled 1.0766  lowest empty 2.3409
```

The gap is 2.3409 − 1.1023 = 1.2386 eV.

The table follows the longest of each kind of bond that the unstrained crystal has, which are the contacts within 1.2 times an atom's nearest distance and under 1 Å longer than the sum of the covalent radii, or else under 1.1 times that sum, counting only a cation's distances to anions. Together, the steps are:

| strain (%) | stress (GPa) | energy (meV/atom) | volume (Å³/atom) | space group | gap on the mesh (eV) | longest Hg–Se (Å) | longest Si–Se (Å) | longest Sn–Se (Å) |
| --- | --- | --- | --- | --- | --- | --- | --- | --- |
| 0.00 | -0.005 | 0.00 | 27.280 | P1 | 1.568 | 3.000 | 2.334 | 2.582 |
| 3.00 | 1.219 | 3.24 | 27.756 | P1 | 1.615 | 3.119 | 2.335 | 2.591 |
| 6.09 | 2.039 | 11.77 | 28.350 | P1 | 1.610 | 3.453 | 2.333 | 2.605 |
| 9.27 | 2.321 | 23.29 | 29.112 | P1 | 1.569 | 3.837 | 2.315 | 2.622 |
| 12.55 | 2.695 | 36.98 | 29.680 | P1 | 1.474 | 4.094 | 2.326 | 2.643 |
| 15.93 | 3.008 | 52.81 | 30.197 | P1 | 1.356 | 4.345 | 2.341 | 2.670 |
| 19.41 | 3.292 | 70.00 | 30.663 | P1 | 1.239 | 4.568 | 2.362 | 2.702 |

At step 6 the atoms were still moving when the relaxation stopped, with a force of 60 meV/Å, so that row is no relaxed state. In the relaxed steps the other five stresses stay within 0.009 GPa of the unstrained cell's. The first step's rise in stress over its strain is 40.8 GPa, where the elastic tensor, calculated separately, gives 46.6 for a very small one. The work of a step is the mean of stress times volume at its two ends, times its logarithmic strain, summed over the components. Up to step 5 that comes to 52.6 meV per atom, against a rise in energy of 52.8.

The stress was at its highest in the last relaxed step, and the next step did not settle, so that stress, 3.01 GPa at a strain of 15.9%, is only a lower bound on this path's strength.

### The pull along [1 0 0]

In Cartesian axes the pull is along (1.00, 0.00, 0.00). Each step adds a strain of 3% to the last cell.

Step 1:

```
point 1
DAV:  11    -0.464858775269E+03   -0.12415E-05   -0.58908E-07  1320   0.140E-02
   1 F= -.46485878E+03 E0= -.46485878E+03  d E =-.176432E-14
  in kB     -10.35059     0.31010     0.41654    -0.10065    -0.06807     0.44488
  largest force 50.0 meV/Å
point 2
DAV:  16    -0.464863848098E+03   -0.78827E-06   -0.16043E-06  1240   0.175E-02
   1 F= -.46486385E+03 E0= -.46486385E+03  d E =-.519807-105
  in kB     -12.51201    -0.20893    -0.33006     0.02292     0.00698     0.08364
  largest force 76.2 meV/Å
point 3
DAV:  19    -0.464863000298E+03   -0.11292E-06   -0.28830E-06  1440   0.136E-02
   1 F= -.46486300E+03 E0= -.46486300E+03  d E =-.577939E-97
  in kB     -12.56506    -0.37936    -0.39393     0.12822     0.00119    -0.06318
  largest force 30.5 meV/Å
point 4
DAV:  13    -0.464864303051E+03    0.13277E-05   -0.68416E-06  1936   0.224E-02
   1 F= -.46486430E+03 E0= -.46486430E+03  d E =-.388796E-93
  in kB     -11.72022    -0.08992    -0.11999    -0.10396     0.03786    -0.05992
  largest force 87.3 meV/Å
point 5
DAV:  25    -0.464863818654E+03   -0.33645E-06   -0.14530E-06  1136   0.205E-02
   1 F= -.46486382E+03 E0= -.46486382E+03  d E =-.248651E-72
  in kB     -12.09201    -0.28568    -0.21746     0.02736    -0.01773    -0.04684
  largest force 30.8 meV/Å
point 6
DAV:  10    -0.464864485720E+03    0.11206E-05   -0.97933E-06  1888   0.233E-02
   1 F= -.46486449E+03 E0= -.46486449E+03  d E =-.574392E-69
  in kB     -11.88815    -0.16242    -0.21255    -0.09646     0.02784    -0.03520
  largest force 32.1 meV/Å
point 7
DAV:   9    -0.464864195266E+03   -0.16692E-06   -0.10352E-05  1816   0.200E-02
   1 F= -.46486420E+03 E0= -.46486420E+03  d E =-.316212E-65
  in kB     -12.09375    -0.26964    -0.18709    -0.00998    -0.00251    -0.06769
  largest force 41.1 meV/Å
point 8
DAV:   9    -0.464864432692E+03   -0.17710E-06   -0.83477E-06  1688   0.182E-02
   1 F= -.46486443E+03 E0= -.46486443E+03  d E =-.589345E-64
  in kB     -12.03950    -0.27164    -0.30912    -0.04470     0.00474    -0.04066
  largest force 18.1 meV/Å
point 9
DAV:   9    -0.464864417128E+03   -0.20438E-06   -0.98954E-07  1160   0.132E-02
   1 F= -.46486442E+03 E0= -.46486442E+03  d E =-.221797E-62
  in kB     -12.00109    -0.12259    -0.08454    -0.01789     0.01222    -0.05658
  largest force 25.5 meV/Å
point 10
DAV:   9    -0.464864462054E+03    0.70821E-06   -0.52980E-06  1632   0.212E-02
   1 F= -.46486446E+03 E0= -.46486446E+03  d E =-.458795E-61
  in kB     -12.24704    -0.35022    -0.28718     0.00285     0.02291    -0.04962
  largest force 51.4 meV/Å
point 11
DAV:   9    -0.464864515614E+03   -0.18871E-06   -0.47285E-06  1416   0.160E-02
   1 F= -.46486452E+03 E0= -.46486452E+03  d E =-.623237E-62
  in kB     -12.01327    -0.15491    -0.12648    -0.00536     0.01008    -0.04666
  largest force 21.9 meV/Å
point 12
DAV:   8    -0.464864615786E+03   -0.70797E-06   -0.41838E-06  1520   0.169E-02
   1 F= -.46486462E+03 E0= -.46486462E+03  d E =-.959776E-62
  in kB     -12.11122    -0.28917    -0.25379    -0.02170     0.02089    -0.05592
  largest force 11.3 meV/Å
```

The last point's cell, positions and forces are:

```
  volume of cell :      777.95
      direct lattice vectors                 reciprocal lattice vectors
     6.904790552  0.017962540 -0.045502019     0.144901869 -0.086339110 -0.022720242
     3.451601518  5.797383073 -0.017490304    -0.000374467  0.172748872  0.011370743
     2.289640368 -1.275170931 19.448309310     0.000338681 -0.000046645  0.051375420

 POSITION                                       TOTAL-FORCE (eV/Angst)
 -----------------------------------------------------------------------------------
      3.21092      0.94140      0.52121        -0.000721     -0.000172      0.000476
      7.64812      1.14230      8.58469         0.000264     -0.000236      0.000846
      5.51392      5.04861      3.46239        -0.000643     -0.000593     -0.000526
      1.80003     -0.62878     11.55120        -0.000742     -0.000457     -0.000163
      4.09569      1.54650     18.11623        -0.000162     -0.001159      0.000986
      4.16510     -0.66794     13.36854         0.000112      0.001137      0.001472
      2.85164      1.08945      7.72254         0.000219     -0.000239      0.000625
      6.58792      2.97206      7.72397        -0.000509     -0.001552      0.000118
     10.04717      5.17191      7.58108         0.001167     -0.000489      0.000735
      5.56810      4.84200      1.18420         0.000440     -0.000119      0.000762
      5.45504      0.97266      0.89194        -0.001199     -0.001014      0.000254
      2.09106      2.87777      0.95560         0.000059      0.000070     -0.000924
      4.35934      3.27044      4.30261         0.000604     -0.000459     -0.000473
      7.54835      5.03912      4.51557        -0.000335     -0.000421     -0.000426
      7.90405      1.12845      4.24851        -0.001793     -0.001640     -0.000377
      4.86459      3.47010     17.17179         0.001627     -0.000261      0.003363
      8.98393      1.02372     17.27797        -0.000295     -0.000508     -0.000074
      5.40492     -0.33309     17.66033        -0.001658     -0.001613      0.000603
      4.14226      3.20256     11.21341         0.000480     -0.000688     -0.000240
      4.02502     -0.62194     11.05983        -0.000789     -0.000474      0.001716
      7.56654      1.26696     10.85158        -0.000251     -0.000777     -0.000474
      5.50110      0.87956     14.25200        -0.004072      0.002525      0.000812
      1.89149     -0.48169     13.84018        -0.001552      0.002220     -0.000613
      8.17500      3.08682     14.17745         0.004852      0.001351     -0.000222
      5.47077      1.11307      3.41773         0.000139     -0.000144     -0.000140
      4.18494      3.06203      8.67486         0.000184     -0.001534     -0.000758
     10.68291      2.76015     14.55419         0.003092      0.005940      0.003757
      7.39501      3.01342     16.96264         0.001482      0.001306     -0.011114
 -----------------------------------------------------------------------------------
    total drift:                               -0.003299     -0.005916     -0.003384
```

The levels, in eV, are:

```
on the mesh  k = 0.0000 0.0000 0.0000  highest filled 2.0779  lowest empty 3.5870
```

The gap is 3.5870 − 2.0779 = 1.5091 eV.

Step 2:

```
point 1
DAV:  11    -0.464615389569E+03   -0.12961E-05   -0.58942E-07  1376   0.131E-02
   1 F= -.46461539E+03 E0= -.46461539E+03  d E =-.158978E-90
  in kB     -19.69356     0.46042     0.50750    -0.07983     0.09710     0.14299
  largest force 43.7 meV/Å
point 2
DAV:  20    -0.464620137149E+03    0.12548E-06   -0.99378E-07  1264   0.143E-02
   1 F= -.46462014E+03 E0= -.46462014E+03  d E =-.129879E-78
  in kB     -22.11034    -0.46654    -0.31354    -0.01182     0.04253    -0.03302
  largest force 32.0 meV/Å
point 3
DAV:   9    -0.464621658355E+03   -0.14450E-07   -0.45552E-06  1768   0.154E-02
   1 F= -.46462166E+03 E0= -.46462166E+03  d E =-.322709E-76
  in kB     -21.87949    -0.30180    -0.41029    -0.06266     0.00161    -0.02956
  largest force 16.9 meV/Å
point 4
DAV:  10    -0.464621377628E+03   -0.21734E-06   -0.25009E-06  1552   0.144E-02
   1 F= -.46462138E+03 E0= -.46462138E+03  d E =-.445990E-76
  in kB     -21.59553    -0.10616    -0.18240    -0.04096     0.05805    -0.05824
  largest force 87.0 meV/Å
point 5
DAV:  12    -0.464621761357E+03    0.39470E-06   -0.84391E-06  2056   0.130E-02
   1 F= -.46462176E+03 E0= -.46462176E+03  d E =-.379422E-70
  in kB     -21.65408    -0.11947    -0.13730     0.00377     0.03492    -0.02890
  largest force 55.0 meV/Å
point 6
DAV:  11    -0.464621574211E+03   -0.95959E-07   -0.38935E-06  1448   0.160E-02
   1 F= -.46462157E+03 E0= -.46462157E+03  d E =-.592185E-70
  in kB     -21.51421    -0.00629     0.03318     0.04394     0.00887    -0.02733
  largest force 16.9 meV/Å
point 7
DAV:   8    -0.464621761135E+03   -0.56584E-06   -0.84607E-06  1888   0.197E-02
   1 F= -.46462176E+03 E0= -.46462176E+03  d E =-.735774E-69
  in kB     -21.70471    -0.21831    -0.21244     0.00068     0.03960    -0.03794
  largest force 14.0 meV/Å
point 8
DAV:  10    -0.464621621791E+03   -0.14849E-06   -0.90227E-07  1296   0.113E-02
   1 F= -.46462162E+03 E0= -.46462162E+03  d E =-.103953E-65
  in kB     -21.65998    -0.30110    -0.32515    -0.06198     0.04968    -0.08732
  largest force 44.6 meV/Å
point 9
DAV:  10    -0.464621809380E+03    0.60803E-06   -0.74612E-07  1304   0.120E-02
   1 F= -.46462181E+03 E0= -.46462181E+03  d E =-.796070E-67
  in kB     -21.75488    -0.28605    -0.31774    -0.01276     0.05181    -0.01107
  largest force 30.5 meV/Å
point 10
DAV:   9    -0.464621740036E+03   -0.61110E-06   -0.19167E-06  1352   0.141E-02
   1 F= -.46462174E+03 E0= -.46462174E+03  d E =-.127089E-64
  in kB     -21.59425    -0.15977    -0.19561    -0.04387     0.01546    -0.02053
  largest force 18.6 meV/Å
```

The last point's cell, positions and forces are:

```
  volume of cell :      792.37
      direct lattice vectors                 reciprocal lattice vectors
     7.112076113  0.033270676 -0.087346905     0.140744941 -0.087358627 -0.021955547
     3.567826256  5.757866237 -0.038523050    -0.000674734  0.174169833  0.011402658
     2.240719069 -1.259908063 19.377049229     0.000633102 -0.000047528  0.051531144

 POSITION                                       TOTAL-FORCE (eV/Angst)
 -----------------------------------------------------------------------------------
      3.30547      0.93712      0.49627         0.001860      0.004169     -0.001611
      7.81366      1.15798      8.51942         0.000661      0.001813     -0.004499
      5.66420      5.04386      3.41194         0.002039      0.003545      0.000357
      1.81722     -0.63583     11.50442        -0.004235     -0.001846     -0.001506
      4.15961      1.58246     18.04547        -0.001475      0.004897      0.002766
      4.20377     -0.64961     13.29969         0.008896      0.005483      0.002109
      2.80566      1.10319      7.66973        -0.003192     -0.000151      0.001636
      6.66873      2.94520      7.66636         0.001048     -0.003037      0.000215
     10.33780      5.14156      7.49854        -0.000064      0.001390     -0.001604
      5.75798      4.81138      1.13896        -0.002188     -0.002284     -0.001850
      5.55604      0.93959      0.84312         0.001316     -0.000246     -0.000573
      2.21652      2.88582      0.95365        -0.001398     -0.000939     -0.000200
      4.52305      3.26099      4.25582        -0.001009      0.001990     -0.001488
      7.70002      5.06213      4.47952         0.000299     -0.001110     -0.002840
      8.06522      1.14468      4.16331        -0.000887     -0.001611     -0.000707
      4.97724      3.47575     17.07562         0.005220     -0.003315      0.002302
      9.23392      1.08189     17.19339         0.010914     -0.006727      0.002201
      5.44244     -0.31047     17.56703        -0.001773     -0.006372      0.000452
      4.27923      3.14896     11.16362         0.002029      0.002723      0.003347
      4.04084     -0.62122     10.99154         0.002203     -0.000878      0.001006
      7.76884      1.27001     10.78691         0.002382     -0.000477     -0.001233
      5.54042      0.91501     14.15983        -0.002126      0.003047     -0.002706
      1.93295     -0.48705     13.78979        -0.004882     -0.005207     -0.003897
      8.35689      3.07172     14.09362        -0.016596      0.004201      0.007304
      5.60825      1.09076      3.37085        -0.000049     -0.002562     -0.000961
      4.25512      3.00558      8.62470         0.002374      0.004957     -0.002439
     10.86271      2.74076     14.46985         0.007249     -0.005746      0.000992
      7.50522      2.96574     16.87091        -0.008614      0.004292      0.003427
 -----------------------------------------------------------------------------------
    total drift:                               -0.003953     -0.003778      0.017434
```

The levels, in eV, are:

```
on the mesh  k = 0.0000 0.0000 0.0000  highest filled 1.9194  lowest empty 3.3518
```

The gap is 3.3518 − 1.9194 = 1.4324 eV.

Step 3:

```
point 1
DAV:  11    -0.464245542714E+03   -0.11463E-05   -0.63769E-07  1392   0.129E-02
   1 F= -.46424554E+03 E0= -.46424554E+03  d E =-.370125E-77
  in kB     -27.27354     0.78521     0.59987    -0.03459     0.01475     0.14526
  largest force 70.9 meV/Å
point 2
DAV:  19    -0.464249478279E+03    0.10754E-05   -0.74144E-06  1640   0.197E-02
   1 F= -.46424948E+03 E0= -.46424948E+03  d E =-.865762E-49
  in kB     -29.30506    -0.53034    -0.31591    -0.02682     0.01428    -0.03558
  largest force 62.6 meV/Å
point 3
DAV:  20    -0.464234763635E+03    0.56549E-07   -0.14830E-06  1224   0.124E-02
   1 F= -.46423476E+03 E0= -.46423476E+03  d E =-.320240E-54
  in kB     -31.23836    -1.22631    -0.97958    -0.01918     0.02201    -0.25687
  largest force 96.5 meV/Å
point 4
DAV:  17    -0.464249394533E+03    0.10630E-05   -0.65361E-06  1704   0.176E-02
   1 F= -.46424939E+03 E0= -.46424939E+03  d E =-.206152E-48
  in kB     -29.28682    -0.25638    -0.29582    -0.07845     0.04935    -0.07843
  largest force 29.9 meV/Å
point 5
DAV:  10    -0.464250176217E+03    0.12975E-05   -0.56494E-06  1816   0.269E-02
   1 F= -.46425018E+03 E0= -.46425018E+03  d E =-.595900E-48
  in kB     -29.30180    -0.30963    -0.43799    -0.04573     0.02529    -0.08360
  largest force 63.5 meV/Å
point 6
DAV:  12    -0.464250026596E+03    0.24050E-06   -0.12022E-06  1192   0.140E-02
   1 F= -.46425003E+03 E0= -.46425003E+03  d E =-.757846E-47
  in kB     -29.22770    -0.22625    -0.24215    -0.00105     0.05681    -0.06282
  largest force 47.1 meV/Å
point 7
DAV:   9    -0.464250266827E+03    0.14021E-06   -0.18768E-06  1392   0.143E-02
   1 F= -.46425027E+03 E0= -.46425027E+03  d E =-.474323E-46
  in kB     -29.14599    -0.17015    -0.23421     0.04492     0.07173    -0.05127
  largest force 15.1 meV/Å
point 8
DAV:  10    -0.464250731657E+03    0.79446E-07   -0.73731E-07  1352   0.956E-03
   1 F= -.46425073E+03 E0= -.46425073E+03  d E =-.196011E-45
  in kB     -29.06664    -0.31515    -0.29859     0.00346     0.00964    -0.01571
  largest force 17.8 meV/Å
point 9
DAV:   9    -0.464250674408E+03   -0.41865E-06   -0.48601E-06  1752   0.151E-02
   1 F= -.46425067E+03 E0= -.46425067E+03  d E =-.145838E-46
  in kB     -28.92294    -0.07497    -0.09274    -0.00408     0.05477    -0.04573
  largest force 16.6 meV/Å
```

The last point's cell, positions and forces are:

```
  volume of cell :      808.58
      direct lattice vectors                 reciprocal lattice vectors
     7.325878352  0.046717686 -0.131199508     0.136684459 -0.088204718 -0.021242485
     3.685721847  5.726895044 -0.063941112    -0.000911573  0.175330112  0.011531641
     2.189068550 -1.258822175 19.312509832     0.000925548 -0.000018724  0.051673778

 POSITION                                       TOTAL-FORCE (eV/Angst)
 -----------------------------------------------------------------------------------
      3.40426      0.94191      0.47426        -0.000364     -0.000416      0.000171
      7.99270      1.16676      8.44900         0.001329      0.001895     -0.000098
      5.82622      5.05619      3.36042         0.000943      0.000806     -0.001144
      1.83061     -0.65781     11.45439         0.000251      0.001200     -0.000053
      4.23252      1.62319     17.98672         0.000021      0.000151     -0.001061
      4.22893     -0.65339     13.23266        -0.002345      0.002878     -0.000434
      2.76688      1.11674      7.61669         0.001051      0.001286     -0.001394
      6.76474      2.90874      7.60346         0.000807      0.001067     -0.000652
     10.65194      5.11244      7.39801         0.001853      0.002197     -0.001319
      5.95736      4.79640      1.09428         0.000338     -0.000944     -0.000568
      5.66132      0.91506      0.78974         0.000429      0.001245     -0.000232
      2.35432      2.90477      0.95846        -0.002391      0.000647     -0.000663
      4.70590      3.26475      4.20948         0.000265      0.000118     -0.000133
      7.86497      5.11103      4.43709         0.000331      0.000593     -0.001265
      8.23797      1.16415      4.07441        -0.000187     -0.000546     -0.001209
      5.10263      3.46724     16.98163         0.000142     -0.000216     -0.002186
      9.50008      1.13963     17.10968         0.000158      0.000100     -0.000073
      5.46801     -0.29864     17.48580         0.001382     -0.000753      0.000043
      4.41960      3.08826     11.09876        -0.000651      0.001841     -0.000900
      4.05344     -0.63659     10.92519         0.001306     -0.000230     -0.000673
      7.98089      1.26054     10.71806         0.000263      0.001151     -0.001445
      5.54940      0.94149     14.07893         0.002597     -0.001349     -0.000429
      1.96248     -0.52089     13.73670        -0.000274      0.000986     -0.001027
      8.49960      3.05472     14.03731         0.001827     -0.000061     -0.001291
      5.75653      1.07942      3.31928         0.000289     -0.002858     -0.000525
      4.33499      2.95013      8.56017         0.000595      0.001415     -0.001599
     10.99421      2.66305     14.32890        -0.007092     -0.011234      0.003845
      7.62177      2.90088     16.85672        -0.002872     -0.000967      0.016317
 -----------------------------------------------------------------------------------
    total drift:                               -0.003384     -0.007943      0.006152
```

The levels, in eV, are:

```
on the mesh  k = 0.0000 0.0000 0.0000  highest filled 1.7543  lowest empty 3.0860
```

The gap is 3.0860 − 1.7543 = 1.3317 eV.

Step 4:

```
point 1
DAV:  12    -0.463786449621E+03    0.34233E-06   -0.40613E-07  1344   0.117E-02
   1 F= -.46378645E+03 E0= -.46378645E+03  d E =-.286957E-47
  in kB     -31.34394     0.74062     0.98108     0.17042     0.13965     0.19649
  largest force 103.9 meV/Å
point 2
DAV:  20    -0.463798913735E+03   -0.13163E-05   -0.34023E-07  1240   0.918E-03
   1 F= -.46379891E+03 E0= -.46379891E+03  d E =-.518290E-46
  in kB     -32.56658    -0.53275    -0.09251     0.00598     0.01969    -0.14331
  largest force 144.1 meV/Å
point 3
DAV:  17    -0.463779468734E+03    0.15385E-06   -0.11091E-05  2144   0.215E-02
   1 F= -.46377947E+03 E0= -.46377947E+03  d E =-.299769E-48
  in kB     -33.87075    -1.80483    -1.42088    -0.21470    -0.02525    -0.52450
  largest force 108.7 meV/Å
point 4
DAV:  17    -0.463798206300E+03   -0.10105E-06   -0.17606E-06  1440   0.135E-02
   1 F= -.46379821E+03 E0= -.46379821E+03  d E =-.185753E-46
  in kB     -32.41333    -0.43874    -0.34607    -0.05828     0.12465    -0.16728
  largest force 56.4 meV/Å
point 5
DAV:  10    -0.463799647600E+03    0.13611E-05   -0.15534E-06  1456   0.133E-02
   1 F= -.46379965E+03 E0= -.46379965E+03  d E =-.525412E-45
  in kB     -32.31626    -0.40306    -0.37249    -0.08503     0.02534    -0.08033
  largest force 30.1 meV/Å
point 6
DAV:  15    -0.463799188454E+03   -0.13397E-05   -0.70106E-06  1880   0.175E-02
   1 F= -.46379919E+03 E0= -.46379919E+03  d E =-.110386E-44
  in kB     -32.02381     0.03277    -0.04566    -0.01530     0.03077     0.02129
  largest force 48.8 meV/Å
point 7
DAV:  13    -0.463799738685E+03    0.96062E-06   -0.84511E-07  1240   0.108E-02
   1 F= -.46379974E+03 E0= -.46379974E+03  d E =-.328560E-45
  in kB     -32.24755    -0.24913    -0.23133    -0.05018     0.03466    -0.04641
  largest force 64.4 meV/Å
point 8
DAV:   9    -0.463799306864E+03   -0.90829E-06   -0.78609E-06  2056   0.219E-02
   1 F= -.46379931E+03 E0= -.46379931E+03  d E =-.244969E-45
  in kB     -32.18922    -0.05297    -0.07355    -0.02782     0.03567     0.02659
  largest force 33.7 meV/Å
point 9
DAV:   8    -0.463799526824E+03   -0.12223E-05   -0.70217E-06  1984   0.172E-02
   1 F= -.46379953E+03 E0= -.46379953E+03  d E =-.674148E-45
  in kB     -32.02458     0.01135    -0.03849    -0.01244     0.00883     0.03265
  largest force 28.5 meV/Å
point 10
DAV:   9    -0.463799150315E+03   -0.51739E-06   -0.63427E-06  1992   0.187E-02
   1 F= -.46379915E+03 E0= -.46379915E+03  d E =-.267777E-45
  in kB     -32.18191    -0.24165    -0.23555    -0.05655     0.16747    -0.05149
  largest force 37.1 meV/Å
point 11
DAV:  10    -0.463799855782E+03   -0.88427E-06   -0.51326E-06  1872   0.148E-02
   1 F= -.46379986E+03 E0= -.46379986E+03  d E =-.696417E-45
  in kB     -32.10557    -0.07922    -0.09252     0.00926     0.03132     0.02151
  largest force 41.8 meV/Å
point 12
DAV:   9    -0.463799986064E+03   -0.73040E-06   -0.90401E-06  1832   0.201E-02
   1 F= -.46379999E+03 E0= -.46379999E+03  d E =-.261517E-44
  in kB     -32.23975    -0.21380    -0.15354    -0.00421     0.06143    -0.01057
  largest force 26.2 meV/Å
point 13
DAV:   9    -0.463800170435E+03   -0.88142E-06   -0.52152E-06  1648   0.202E-02
   1 F= -.46380017E+03 E0= -.46380017E+03  d E =-.371775E-44
  in kB     -32.21521    -0.23295    -0.20918    -0.02777     0.05519    -0.02204
  largest force 26.9 meV/Å
point 14
DAV:  19    -0.463800137233E+03    0.12896E-05   -0.39680E-06  1512   0.175E-02
   1 F= -.46380014E+03 E0= -.46380014E+03  d E =-.111072E-43
  in kB     -32.12496    -0.19456    -0.21912    -0.06386     0.07346     0.00405
  largest force 36.6 meV/Å
point 15
DAV:  16    -0.463800315735E+03   -0.10805E-05   -0.46120E-06  1352   0.164E-02
   1 F= -.46380032E+03 E0= -.46380032E+03  d E =-.496396E-44
  in kB     -32.15657    -0.18819    -0.19720    -0.04401     0.04247    -0.00376
  largest force 14.7 meV/Å
```

The last point's cell, positions and forces are:

```
  volume of cell :      830.71
      direct lattice vectors                 reciprocal lattice vectors
     7.545648351  0.049450092 -0.130474578     0.132735650 -0.088715884 -0.021540364
     3.798126317  5.703175540 -0.084283444    -0.000944429  0.176149314  0.012142361
     2.257134643 -1.321983164 19.353578863     0.000890741  0.000169028  0.051577692

 POSITION                                       TOTAL-FORCE (eV/Angst)
 -----------------------------------------------------------------------------------
      3.61706      0.97443      0.48026        -0.000516     -0.001497     -0.001140
      8.17978      1.09882      8.45357         0.000499      0.000607      0.000334
      6.09921      5.11219      3.35427         0.001371      0.000454      0.000076
      1.78837     -0.73650     11.46029         0.001483      0.000666      0.000388
      4.56596      1.63158     18.04254         0.001506      0.000444     -0.002577
      4.17113     -0.73458     13.25269        -0.001816      0.003863     -0.002293
      2.74316      1.05476      7.62216         0.000470      0.000797     -0.000974
      6.88143      2.79185      7.59565         0.000511      0.000577     -0.000440
     10.99730      5.01031      7.35371         0.001030      0.001190      0.000268
      6.30326      4.79857      1.10255        -0.000002     -0.000290      0.001550
      5.87955      0.93990      0.77647         0.002286      0.000798     -0.000261
      2.54589      2.91654      0.98609        -0.000945      0.003112      0.002250
      5.00486      3.31166      4.20765         0.000945     -0.000259      0.001419
      8.13338      5.22898      4.44985         0.000755      0.001293      0.000281
      8.52039      1.20754      4.04614         0.001768      0.001228      0.000537
      5.54547      3.41082     17.07103         0.001301     -0.001514     -0.000939
     10.04612      1.19946     17.08923         0.001316     -0.001085     -0.001197
      5.73537     -0.33329     17.53833         0.001048     -0.000427     -0.000624
      4.52070      2.97056     11.06555         0.000310      0.001752     -0.001744
      4.01521     -0.70344     10.94387        -0.001079      0.000051      0.002163
      8.14888      1.17904     10.72461         0.003600     -0.000959     -0.000415
      5.43437      0.91716     14.11357        -0.002219      0.004122      0.000885
      1.89799     -0.63785     13.74455         0.001260      0.000256      0.000082
      8.51813      2.97780     14.08590        -0.005308     -0.001283      0.000118
      6.01732      1.11267      3.30797        -0.002289     -0.000945      0.001870
      4.42317      2.83295      8.52744         0.000514     -0.000902      0.000588
     10.95521      2.44077     14.12234        -0.003769     -0.001689      0.009410
      8.00328      2.75354     17.17178        -0.004032     -0.010359     -0.009615
 -----------------------------------------------------------------------------------
    total drift:                               -0.006007     -0.000923      0.002333
```

The levels, in eV, are:

```
on the mesh  k = 0.0000 0.0000 0.0000  highest filled 1.5681  lowest empty 2.7722
```

The gap is 2.7722 − 1.5681 = 1.2041 eV.

Step 5:

```
point 1
DAV:  12    -0.463265880289E+03    0.18674E-06   -0.37217E-07  1400   0.122E-02
   1 F= -.46326588E+03 E0= -.46326588E+03  d E =-.138608E-56
  in kB     -36.23550     0.68202     0.31235    -0.23099     0.02602    -0.02085
  largest force 36.1 meV/Å
point 2
DAV:  19    -0.463270233876E+03    0.10346E-06   -0.63099E-07  1184   0.906E-03
   1 F= -.46327023E+03 E0= -.46327023E+03  d E =-.991610E-40
  in kB     -37.26143    -0.34687    -0.27026    -0.06125    -0.01841    -0.15155
  largest force 36.6 meV/Å
point 3
DAV:  13    -0.463271590151E+03   -0.19674E-07   -0.45198E-07  1216   0.119E-02
   1 F= -.46327159E+03 E0= -.46327159E+03  d E =-.890826E-38
  in kB     -36.95221    -0.20682    -0.12250    -0.01183     0.02195     0.00073
  largest force 80.9 meV/Å
point 4
DAV:  18    -0.463266958266E+03    0.93391E-06   -0.62900E-06  2016   0.172E-02
   1 F= -.46326696E+03 E0= -.46326696E+03  d E =-.126721E-36
  in kB     -36.52517    -0.12994    -0.18649     0.16027     0.01512     0.32259
  largest force 66.5 meV/Å
point 5
DAV:  13    -0.463271608022E+03   -0.27311E-06   -0.11808E-06  1320   0.164E-02
   1 F= -.46327161E+03 E0= -.46327161E+03  d E =-.694686E-37
  in kB     -36.86030    -0.15847    -0.09352     0.00190    -0.02131    -0.00495
  largest force 27.4 meV/Å
point 6
DAV:  15    -0.463271030867E+03   -0.12936E-05   -0.26898E-06  1488   0.160E-02
   1 F= -.46327103E+03 E0= -.46327103E+03  d E =-.847711E-40
  in kB     -36.60574    -0.14948    -0.14684     0.02745    -0.05516     0.03741
  largest force 57.5 meV/Å
point 7
DAV:  12    -0.463271759031E+03   -0.70078E-06   -0.71822E-06  1904   0.155E-02
   1 F= -.46327176E+03 E0= -.46327176E+03  d E =-.162026E-37
  in kB     -36.86085    -0.22223    -0.21341     0.01525    -0.00414     0.01929
  largest force 15.8 meV/Å
point 8
DAV:  10    -0.463271527036E+03   -0.27720E-06   -0.73784E-07  1288   0.102E-02
   1 F= -.46327153E+03 E0= -.46327153E+03  d E =-.811480E-39
  in kB     -36.92775    -0.28545    -0.34027    -0.00001     0.00980    -0.00017
  largest force 34.5 meV/Å
point 9
DAV:   9    -0.463271759146E+03    0.51812E-06   -0.46145E-06  1592   0.181E-02
   1 F= -.46327176E+03 E0= -.46327176E+03  d E =-.753151E-38
  in kB     -36.86963    -0.21671    -0.22325     0.00505    -0.00476     0.01572
  largest force 11.9 meV/Å
```

The last point's cell, positions and forces are:

```
  volume of cell :      847.46
      direct lattice vectors                 reciprocal lattice vectors
     7.772521458  0.056121717 -0.160735160     0.128864219 -0.089493038 -0.021293372
     3.917382556  5.667473215 -0.112192120    -0.001021021  0.177399998  0.012567785
     2.248077527 -1.354073561 19.296000098     0.001067499  0.000285977  0.051719911

 POSITION                                       TOTAL-FORCE (eV/Angst)
 -----------------------------------------------------------------------------------
      3.76049      0.97827      0.46357         0.000658      0.000412     -0.000400
      8.38381      1.06998      8.38661         0.000270     -0.001482     -0.000360
      6.31261      5.13209      3.31032         0.001112      0.001358      0.000067
      1.76549     -0.79410     11.41747         0.000454     -0.000712     -0.000336
      4.72405      1.63006     17.98977        -0.000144      0.000254     -0.000104
      4.14959     -0.77820     13.20995         0.000384     -0.000816     -0.000320
      2.72228      1.03714      7.57082        -0.000045     -0.001752      0.000232
      7.00778      2.71752      7.54030        -0.000162     -0.001355     -0.000783
     11.35638      4.93969      7.23657        -0.000003     -0.001584     -0.000919
      6.58170      4.76499      1.07460         0.000419      0.000934     -0.000477
      6.02792      0.93848      0.73018         0.001155     -0.000026     -0.000553
      2.69845      2.91874      0.99275         0.001581      0.000799      0.000084
      5.24214      3.32577      4.17310         0.001550      0.001867     -0.000687
      8.34330      5.31088      4.41962         0.001272      0.001475     -0.000336
      8.75070      1.23305      3.95172         0.001081      0.001539     -0.000059
      5.80188      3.35983     17.03145        -0.000842     -0.000849     -0.000322
     10.40900      1.25138     17.00036         0.000120     -0.000699      0.001209
      5.84500     -0.35753     17.46785         0.000135     -0.000606     -0.000697
      4.61950      2.87669     10.99099        -0.000190     -0.000795      0.000021
      7.90932      4.90891     10.78860         0.000500     -0.000539     -0.000237
      8.35421      1.13199     10.65858         0.000099     -0.000687     -0.000377
      5.37565      0.91158     14.05613         0.000736     -0.000710      0.000455
      1.87618     -0.70918     13.70325         0.000577     -0.000294     -0.000182
      8.62797      2.90300     14.01796         0.000240     -0.000937      0.000105
      6.21367      1.11317      3.26472         0.001360      0.002244     -0.000010
      4.51920      2.74439      8.45279        -0.000020     -0.001161      0.000087
     11.06045      2.35633     14.00592        -0.004879     -0.004900      0.002836
      8.25229      2.66577     17.16954        -0.007418      0.009023      0.002064
 -----------------------------------------------------------------------------------
    total drift:                               -0.012222     -0.012321      0.019925
```

The levels, in eV, are:

```
on the mesh  k = 0.0000 0.0000 0.0000  highest filled 1.3951  lowest empty 2.4610
```

The gap is 2.4610 − 1.3951 = 1.0659 eV.

Step 6:

```
point 1
DAV:  12    -0.462452815428E+03    0.59653E-06   -0.33160E-07  1384   0.115E-02
   1 F= -.46245282E+03 E0= -.46245282E+03  d E =-.106551E-19
  in kB     -65.49752    -8.60348    -5.25921     1.11370     0.08051    -0.10135
  largest force 677.3 meV/Å
point 2
DAV:  18    -0.462647349088E+03    0.99765E-06   -0.13673E-05  2488   0.215E-02
   1 F= -.46264735E+03 E0= -.46264735E+03  d E =-.751690E-35
  in kB     -38.11373    -0.17901     0.16775    -0.41096    -0.07206    -0.27569
  largest force 155.5 meV/Å
point 3
DAV:  17    -0.462654480231E+03    0.13151E-05   -0.31161E-06  1576   0.161E-02
   1 F= -.46265448E+03 E0= -.46265448E+03  d E =-.206486E-29
  in kB     -41.68814     0.07038    -0.39002     0.16523    -0.09560     0.13929
  largest force 85.0 meV/Å
point 4
DAV:  17    -0.462656691290E+03   -0.53236E-06   -0.59648E-07  1152   0.134E-02
   1 F= -.46265669E+03 E0= -.46265669E+03  d E =-.307275E-25
  in kB     -42.84440    -0.03549     0.06343    -0.15545     0.12269     0.16428
  largest force 94.4 meV/Å
point 5
DAV:  19    -0.462639521866E+03   -0.11675E-05   -0.31672E-06  1624   0.115E-02
   1 F= -.46263952E+03 E0= -.46263952E+03  d E =-.983953E-24
  in kB     -43.58278    -0.54811     0.42743    -0.67514     0.35948     0.08423
  largest force 220.1 meV/Å
point 6
DAV:  24    -0.462657292941E+03   -0.29338E-06   -0.11475E-06  1288   0.148E-02
   1 F= -.46265729E+03 E0= -.46265729E+03  d E =-.115112E-27
  in kB     -41.50352    -0.31765    -0.08919    -0.15817     0.06705    -0.00938
  largest force 44.9 meV/Å
point 7
DAV:  11    -0.462659839877E+03   -0.31081E-06   -0.80709E-06  1936   0.144E-02
   1 F= -.46265984E+03 E0= -.46265984E+03  d E =-.260232E-28
  in kB     -41.63976    -0.29149    -0.14438    -0.09643    -0.03764     0.06992
  largest force 19.5 meV/Å
point 8
DAV:  12    -0.462664928030E+03    0.13164E-06   -0.15543E-06  1344   0.169E-02
   1 F= -.46266493E+03 E0= -.46266493E+03  d E =-.692028E-31
  in kB     -41.30422    -0.07015    -0.12878     0.02030    -0.12671     0.19261
  largest force 31.5 meV/Å
point 9
DAV:  11    -0.462672587604E+03    0.62080E-06   -0.12062E-06  1416   0.966E-03
   1 F= -.46267259E+03 E0= -.46267259E+03  d E =-.306720E-38
  in kB     -41.14278    -0.01660    -0.30239     0.21135    -0.31608     0.32471
  largest force 79.6 meV/Å
point 10
DAV:  11    -0.462685027022E+03    0.49605E-06   -0.29538E-06  1616   0.129E-02
   1 F= -.46268503E+03 E0= -.46268503E+03  d E =-.446812E-45
  in kB     -41.06931     0.08117    -0.31497     0.31260    -0.39355     0.41276
  largest force 113.0 meV/Å
point 11
DAV:  12    -0.462703326987E+03   -0.51545E-06   -0.68085E-06  2040   0.225E-02
   1 F= -.46270333E+03 E0= -.46270333E+03  d E =-.647565E-51
  in kB     -40.89385     0.03040    -0.32078     0.38833    -0.35401     0.43036
  largest force 107.9 meV/Å
point 12
DAV:  15    -0.462719871664E+03    0.85439E-06   -0.88693E-06  2224   0.169E-02
   1 F= -.46271987E+03 E0= -.46271987E+03  d E =-.138613E-52
  in kB     -40.83967    -0.28019    -0.16718     0.05141    -0.01932     0.19494
  largest force 35.0 meV/Å
point 13
DAV:  11    -0.462719949998E+03    0.65153E-06   -0.33368E-06  1656   0.125E-02
   1 F= -.46271995E+03 E0= -.46271995E+03  d E =-.556823E-59
  in kB     -40.63484     0.11730     0.66248     0.04467     0.35322     0.73316
  largest force 60.1 meV/Å
point 14
DAV:  10    -0.462723098948E+03    0.43666E-06   -0.37852E-06  1640   0.140E-02
   1 F= -.46272310E+03 E0= -.46272310E+03  d E =-.307605E-55
  in kB     -40.77652    -0.17803    -0.21225    -0.13108    -0.06307     0.26144
  largest force 14.1 meV/Å
point 15
DAV:  12    -0.462725203685E+03   -0.29455E-06   -0.14538E-06  1336   0.155E-02
   1 F= -.46272520E+03 E0= -.46272520E+03  d E =-.176772E-56
  in kB     -41.00672    -0.12796    -0.15541    -0.10470     0.09639     0.42780
  largest force 22.9 meV/Å
point 16
DAV:  13    -0.462725623379E+03   -0.23246E-06   -0.92923E-07  1216   0.103E-02
   1 F= -.46272562E+03 E0= -.46272562E+03  d E =-.590835E-58
  in kB     -40.88843    -0.28940    -0.26117    -0.13318     0.03286     0.38776
  largest force 13.0 meV/Å
```

The last point's cell, positions and forces are:

```
  volume of cell :      855.37
      direct lattice vectors                 reciprocal lattice vectors
     8.008464001  0.096458078 -0.297851907     0.125116670 -0.091647111 -0.022990473
     4.061109371  5.645056992 -0.401935390    -0.001427032  0.179581652  0.019787574
     1.980354117 -2.089631585 19.107219057     0.001920356  0.002349005  0.052394101

 POSITION                                       TOTAL-FORCE (eV/Angst)
 -----------------------------------------------------------------------------------
      4.01971      1.28195      0.36459        -0.000488      0.002417     -0.001494
      8.32103      0.19928      8.06694        -0.002274     -0.000781     -0.000662
      2.60056     -0.04558      3.37440         0.001944      0.004913     -0.000998
      5.55705      4.04715     10.87435         0.000189     -0.004261     -0.000775
      4.69002      1.16550     17.67866         0.000835     -0.000156      0.000887
      7.96648      4.15509     12.63300         0.000653      0.000223     -0.000757
      2.44979      0.07273      7.42238         0.001527      0.000920     -0.002884
      6.87856      1.79260      7.19318         0.000774     -0.000582      0.002614
     11.42889      4.01657      6.68173         0.003187      0.003989      0.001705
      7.01507      5.06878      0.78395         0.000835      0.000163     -0.000974
      6.29205      1.23699      0.58637        -0.002092      0.001194      0.002121
      2.99245      3.24641      0.86738        -0.000201     -0.003085     -0.002395
      5.63348      3.82491      3.93476        -0.002553     -0.007625      0.000332
      4.59626      0.34242      4.49897         0.000640     -0.003157      0.000039
      9.11426      1.74764      3.65576        -0.000826      0.001748      0.001822
      5.82270      2.82177     16.64372        -0.001266     -0.000731      0.000069
     10.56729      0.84008     16.63051        -0.002061      0.002151     -0.001780
      5.76338     -0.85730     17.18690        -0.002655      0.001608      0.004031
      4.50252      2.03499     10.63725         0.000196      0.002478     -0.002350
      7.77681      4.08465     10.32906        -0.001177      0.000057      0.002100
      8.29167      0.33672     10.33574         0.003084     -0.000491     -0.002837
      5.12137      0.25673     13.77902        -0.004552      0.000368      0.000885
      1.63976     -1.43869     13.55792        -0.000244     -0.000267     -0.003521
      8.56329      2.20741     13.61704         0.001146      0.000573      0.000572
      6.53192      1.56584      3.10865        -0.000025     -0.012479     -0.003591
      4.34625      1.81116      8.10408        -0.000480      0.004194      0.004052
     11.00299      1.68656     13.57603         0.005332      0.004764      0.009098
      8.30259      2.16763     16.77574         0.000554      0.001855     -0.005310
 -----------------------------------------------------------------------------------
    total drift:                               -0.002960     -0.002444     -0.003035
```

The levels, in eV, are:

```
on the mesh  k = 0.0000 0.0000 0.0000  highest filled 1.3152  lowest empty 2.2632
```

The gap is 2.2632 − 1.3152 = 0.9480 eV.

Step 7:

```
point 1
DAV:  12    -0.461845860174E+03    0.39175E-06   -0.38950E-07  1384   0.121E-02
   1 F= -.46184586E+03 E0= -.46184586E+03  d E =-.678795E-26
  in kB     -68.17055    -8.35233    -5.71292     0.77200     0.22541     0.54249
  largest force 671.5 meV/Å
point 2
DAV:  20    -0.462045613393E+03   -0.73574E-06   -0.84004E-06  1832   0.142E-02
   1 F= -.46204561E+03 E0= -.46204561E+03  d E =-.237669E-45
  in kB     -41.25330    -0.04696     0.38225    -0.35892     0.06836    -0.39342
  largest force 151.2 meV/Å
point 3
DAV:  13    -0.462054457609E+03    0.79974E-06   -0.72595E-07  1248   0.120E-02
   1 F= -.46205446E+03 E0= -.46205446E+03  d E =-.353609E-37
  in kB     -44.51950    -0.01563    -0.45474    -0.06992     0.08846     0.14106
  largest force 74.7 meV/Å
point 4
DAV:  17    -0.462051136634E+03   -0.31825E-06   -0.52304E-06  1816   0.164E-02
   1 F= -.46205114E+03 E0= -.46205114E+03  d E =-.889906E-40
  in kB     -45.51691    -0.22189    -0.33081     0.08304     0.06412     0.29986
  largest force 63.0 meV/Å
point 5
DAV:  19    -0.462053648133E+03   -0.24538E-06   -0.79608E-07  1176   0.108E-02
   1 F= -.46205365E+03 E0= -.46205365E+03  d E =-.175890E-40
  in kB     -44.20534    -0.21352    -0.11370    -0.06140     0.00447     0.02926
  largest force 49.7 meV/Å
point 6
DAV:  17    -0.462052680859E+03   -0.13853E-07   -0.35175E-07  1104   0.870E-03
   1 F= -.46205268E+03 E0= -.46205268E+03  d E =-.122643E-38
  in kB     -43.97974    -0.16417    -0.09095    -0.05848     0.00889    -0.04033
  largest force 39.9 meV/Å
point 7
DAV:  20    -0.462053664588E+03   -0.78819E-06   -0.14409E-06  1336   0.117E-02
   1 F= -.46205366E+03 E0= -.46205366E+03  d E =-.352321E-39
  in kB     -44.41962    -0.11081    -0.13176    -0.04950     0.05632     0.09033
  largest force 31.0 meV/Å
point 8
DAV:  12    -0.462054867575E+03   -0.19655E-06   -0.33195E-06  1600   0.133E-02
   1 F= -.46205487E+03 E0= -.46205487E+03  d E =-.123807E-38
  in kB     -44.45968    -0.15562    -0.14029    -0.03189     0.03595     0.10728
  largest force 14.6 meV/Å
point 9
DAV:   9    -0.462054952463E+03    0.32664E-06   -0.22931E-06  1472   0.128E-02
   1 F= -.46205495E+03 E0= -.46205495E+03  d E =-.566111E-39
  in kB     -44.25845    -0.27919    -0.28458    -0.05133     0.03094     0.05627
  largest force 39.6 meV/Å
point 10
DAV:  10    -0.462055241041E+03    0.32365E-06   -0.10105E-06  1320   0.106E-02
   1 F= -.46205524E+03 E0= -.46205524E+03  d E =-.615256E-39
  in kB     -43.65935    -0.28861    -0.38028    -0.07452    -0.00262    -0.05109
  largest force 42.3 meV/Å
point 11
DAV:  12    -0.462055133359E+03    0.13319E-05   -0.38870E-06  1528   0.969E-03
   1 F= -.46205513E+03 E0= -.46205513E+03  d E =-.869770E-39
  in kB     -44.21617    -0.24255    -0.22961    -0.04819     0.04947     0.06804
  largest force 60.2 meV/Å
point 12
DAV:   9    -0.462055387163E+03   -0.27865E-06   -0.11685E-06  1304   0.148E-02
   1 F= -.46205539E+03 E0= -.46205539E+03  d E =-.908198E-39
  in kB     -44.03632    -0.03864    -0.07489    -0.07480     0.03823     0.06450
  largest force 31.5 meV/Å
point 13
DAV:   9    -0.462055743647E+03    0.42798E-06   -0.26928E-06  1504   0.143E-02
   1 F= -.46205574E+03 E0= -.46205574E+03  d E =-.327711E-38
  in kB     -44.16960    -0.29772    -0.30031    -0.05252     0.05229     0.03758
  largest force 22.2 meV/Å
point 14
DAV:  13    -0.462056304271E+03    0.93369E-06   -0.75626E-06  2032   0.234E-02
   1 F= -.46205630E+03 E0= -.46205630E+03  d E =-.122458E-37
  in kB     -44.10336    -0.17096    -0.17635    -0.05781     0.05177     0.05007
  largest force 34.8 meV/Å
point 15
DAV:  10    -0.462056915251E+03    0.26965E-07   -0.56943E-06  1728   0.164E-02
   1 F= -.46205692E+03 E0= -.46205692E+03  d E =-.394760E-37
  in kB     -44.26820    -0.05683    -0.08166    -0.05230     0.02449     0.09221
  largest force 24.1 meV/Å
point 16
DAV:  17    -0.462057642101E+03   -0.89937E-06   -0.52039E-06  1576   0.128E-02
   1 F= -.46205764E+03 E0= -.46205764E+03  d E =-.289464E-36
  in kB     -44.05784     0.20424     0.13100    -0.04495     0.00350     0.11735
  largest force 38.9 meV/Å
point 17
DAV:  18    -0.462059296790E+03    0.58278E-06   -0.16378E-06  1384   0.191E-02
   1 F= -.46205930E+03 E0= -.46205930E+03  d E =-.243092E-35
  in kB     -43.50487     0.48391     0.39231    -0.05858     0.02233     0.15696
  largest force 126.8 meV/Å
point 18
DAV:  21    -0.462058586648E+03    0.59578E-06   -0.31351E-07  1072   0.838E-03
   1 F= -.46205859E+03 E0= -.46205859E+03  d E =-.672490E-36
  in kB     -43.94661    -0.08433    -0.09381    -0.02209     0.04988     0.11812
  largest force 55.8 meV/Å
```

The last point's cell, positions and forces are:

```
  volume of cell :      862.75
      direct lattice vectors                 reciprocal lattice vectors
     8.249546093  0.093555594 -0.317946551     0.121406933 -0.092390013 -0.022304093
     4.184026704  5.588395351 -0.374015229    -0.001328321  0.181198500  0.018852515
     1.984061294 -1.949132621 18.873629579     0.002018907  0.002034368  0.052981840

 POSITION                                       TOTAL-FORCE (eV/Angst)
 -----------------------------------------------------------------------------------
      4.16445      1.27843      0.37231         0.008637     -0.007457      0.000653
      8.58192      0.26500      7.91096         0.003038     -0.001814     -0.001171
      2.65902     -0.02778      3.32957        -0.000125     -0.001500     -0.000843
      5.70929      4.00668     10.73715         0.004863     -0.002700     -0.001272
      4.80845      1.36618     17.50390         0.007173      0.002044     -0.002109
      8.10659      4.12538     12.51623        -0.017345      0.001997     -0.003080
      2.47761      0.14570      7.28925        -0.001625     -0.003644     -0.000994
      7.07201      1.81947      7.05995        -0.000423      0.000657     -0.001625
     11.82111      4.03581      6.53084        -0.000513     -0.002416     -0.001110
      7.28370      4.99403      0.78959         0.001135      0.000002     -0.000864
      6.43758      1.20484      0.56447        -0.005895     -0.002119     -0.001173
      3.15958      3.24054      0.92199         0.004408      0.005289      0.004333
      5.82691      3.77739      3.90835        -0.000451     -0.002212      0.001702
      4.64728      0.40381      4.46888        -0.000118     -0.002806      0.001483
      9.33712      1.72372      3.53760         0.003064      0.000537      0.000739
      5.94973      3.02135     16.47976         0.004011     -0.000396      0.001123
     10.89603      1.13281     16.50515        -0.011766     -0.000572     -0.010077
      5.88774     -0.65150     16.95910        -0.003216     -0.000340     -0.008253
      4.64501      2.00547     10.47696         0.002576     -0.002713     -0.002682
      7.93668      4.03473     10.21339        -0.003480     -0.002768      0.000993
      8.56960      0.36536     10.18282         0.001367      0.000403     -0.000397
      5.11487      0.30339     13.62234         0.003098      0.002835      0.006931
      5.84015      4.14741     13.02227         0.017252     -0.002931     -0.001647
      8.73980      2.17330     13.49878         0.004307     -0.005179     -0.003274
      6.71146      1.51155      3.09069         0.002976      0.000806     -0.003621
      4.48861      1.81237      7.93948         0.002654      0.000891      0.000645
     11.20581      1.67400     13.53002        -0.015504     -0.019062      0.050109
      8.48882      2.48590     16.50306        -0.010097      0.045168     -0.024518
 -----------------------------------------------------------------------------------
    total drift:                                0.001619      0.020080     -0.001434
```

The levels, in eV, are:

```
on the mesh  k = 0.0000 0.0000 0.0000  highest filled 1.2851  lowest empty 2.0448
on the mesh  k = 0.0000 0.3333 0.0000  highest filled 1.1036  lowest empty 2.0285
```

The gap is 2.0285 − 1.2851 = 0.7434 eV.

The table follows the longest of each kind of bond that the unstrained crystal has, which are the contacts within 1.2 times an atom's nearest distance and under 1 Å longer than the sum of the covalent radii, or else under 1.1 times that sum, counting only a cation's distances to anions. Together, the steps are:

| strain (%) | stress (GPa) | energy (meV/atom) | volume (Å³/atom) | space group | gap on the mesh (eV) | longest Hg–Se (Å) | longest Si–Se (Å) | longest Sn–Se (Å) |
| --- | --- | --- | --- | --- | --- | --- | --- | --- |
| 0.00 | -0.007 | 0.00 | 27.280 | P1 | 1.568 | 3.000 | 2.334 | 2.582 |
| 3.00 | 1.182 | 3.15 | 27.784 | P1 | 1.509 | 3.111 | 2.336 | 2.586 |
| 6.09 | 2.131 | 11.83 | 28.299 | P1 | 1.432 | 3.207 | 2.336 | 2.598 |
| 9.28 | 2.864 | 25.08 | 28.878 | P1 | 1.332 | 3.354 | 2.339 | 2.612 |
| 12.56 | 3.189 | 41.16 | 29.668 | P1 | 1.204 | 3.680 | 2.341 | 2.629 |
| 15.94 | 3.660 | 60.04 | 30.267 | P1 | 1.066 | 3.956 | 2.341 | 2.651 |
| 19.46 | 4.063 | 79.54 | 30.549 | P1 | 0.948 | 4.146 | 2.342 | 2.691 |
| 23.06 | 4.369 | 103.37 | 30.813 | P1 | 0.743 | 4.238 | 2.352 | 2.729 |

At step 7 the atoms were still moving when the relaxation stopped, with a force of 56 meV/Å, so that row is no relaxed state. In the relaxed steps the other five stresses stay within 0.040 GPa of the unstrained cell's. The first step's rise in stress over its strain is 39.7 GPa, where the elastic tensor, calculated separately, gives 45.8 for a very small one. The work of a step is the mean of stress times volume at its two ends, times its logarithmic strain, summed over the components. Up to step 6 that comes to 81.8 meV per atom, against a rise in energy of 79.5.

The stress was at its highest in the last relaxed step, and the next step did not settle, so that stress, 4.06 GPa at a strain of 19.5%, is only a lower bound on this path's strength.

### The shear on (0 0 −1) along [1 0 0]

In Cartesian axes the plane's normal is (0.00, 0.00, -1.00), and the side that it faces slides along (1.00, 0.00, 0.00). Each step adds a strain of 4% to the last cell. Step 2, where the stress falls, started without a guess.

Step 1:

```
point 1
DAV:  11    -0.464922167959E+03   -0.13345E-05   -0.61172E-07  1296   0.129E-02
   1 F= -.46492217E+03 E0= -.46492217E+03  d E =-.593447E-75
  in kB      -0.31840    -0.13091     0.11038    -0.15936    -0.04112     2.89153
  largest force 36.2 meV/Å
point 2
DAV:  14    -0.464924194474E+03    0.89106E-06   -0.20899E-06  1384   0.166E-02
   1 F= -.46492419E+03 E0= -.46492419E+03  d E =-.270183E-67
  in kB      -0.45053    -0.51230    -0.74898    -0.01372    -0.03592     3.08706
  largest force 59.1 meV/Å
point 3
DAV:  14    -0.464923624644E+03    0.98021E-06   -0.77588E-07  1208   0.131E-02
   1 F= -.46492362E+03 E0= -.46492362E+03  d E =-.151858E-66
  in kB      -0.29874    -0.18912    -0.11705    -0.08812    -0.08507     3.00841
  largest force 56.2 meV/Å
point 4
DAV:  12    -0.464923425125E+03    0.63675E-06   -0.43872E-06  1648   0.142E-02
   1 F= -.46492343E+03 E0= -.46492343E+03  d E =-.693718E-66
  in kB       0.13206    -0.01549    -0.68546     0.02269    -0.10557     3.17336
  largest force 36.9 meV/Å
point 5
DAV:  13    -0.464923986470E+03    0.88612E-06   -0.11554E-06  1312   0.130E-02
   1 F= -.46492399E+03 E0= -.46492399E+03  d E =-.183813E-65
  in kB      -0.31247    -0.25824    -0.29347    -0.06163    -0.05978     3.01013
  largest force 29.9 meV/Å
point 6
DAV:   9    -0.464924277179E+03    0.85445E-07   -0.78819E-06  1824   0.175E-02
   1 F= -.46492428E+03 E0= -.46492428E+03  d E =-.392468E-66
  in kB      -0.10932    -0.04717    -0.13054    -0.06044    -0.04138     3.03842
  largest force 12.4 meV/Å
point 7
DAV:  16    -0.464924679231E+03    0.37056E-06   -0.29284E-06  1576   0.156E-02
   1 F= -.46492468E+03 E0= -.46492468E+03  d E =-.195014E-64
  in kB      -0.08829    -0.08332    -0.04343    -0.00565    -0.01046     3.03134
  largest force 30.8 meV/Å
point 8
DAV:  10    -0.464923675977E+03    0.12851E-05   -0.43374E-06  1688   0.160E-02
   1 F= -.46492368E+03 E0= -.46492368E+03  d E =-.223194E-59
  in kB      -0.70959    -0.77891    -0.65695    -0.04190     0.06696     2.98133
  largest force 126.5 meV/Å
point 9
DAV:  10    -0.464924712824E+03    0.48185E-06   -0.27134E-06  1616   0.149E-02
   1 F= -.46492471E+03 E0= -.46492471E+03  d E =-.200182E-64
  in kB      -0.51465    -0.51521    -0.39899     0.02795    -0.07070     3.00559
  largest force 92.0 meV/Å
point 10
DAV:  12    -0.464924299944E+03    0.12769E-05   -0.94020E-06  1952   0.194E-02
   1 F= -.46492430E+03 E0= -.46492430E+03  d E =-.129113E-61
  in kB      -0.50940    -0.56324    -0.52283    -0.00392    -0.01799     2.90152
  largest force 31.4 meV/Å
point 11
DAV:  11    -0.464924062204E+03   -0.43332E-06   -0.13393E-05  2296   0.200E-02
   1 F= -.46492406E+03 E0= -.46492406E+03  d E =-.707676E-63
  in kB      -0.12250    -0.01648    -0.00895    -0.02553     0.04437     2.98997
  largest force 18.1 meV/Å
```

The last point's cell, positions and forces are:

```
  volume of cell :      768.88
      direct lattice vectors                 reciprocal lattice vectors
     6.719152408 -0.008510347 -0.005585389     0.148705691 -0.085122602 -0.017791917
     3.336647847  5.833279673 -0.020538585     0.000226964  0.171342448  0.011963762
     1.560917764 -1.370999940 19.605557185     0.000042602  0.000155246  0.051013411

 POSITION                                       TOTAL-FORCE (eV/Angst)
 -----------------------------------------------------------------------------------
      3.11236      0.96077      0.53789         0.001177     -0.001278      0.000773
      7.09935      1.00704      8.68005        -0.000552      0.000893     -0.003924
      5.30059      5.08065      3.47405        -0.003041     -0.000094      0.007058
      1.29327     -0.70397     11.65302        -0.001890      0.001414     -0.000867
      3.31284      1.46533     18.25291         0.008376      0.003618     -0.005496
      3.58443     -0.72807     13.52431        -0.004725     -0.005648     -0.003602
      2.50896      0.94824      7.84915         0.000994      0.000428      0.000305
      6.12315      2.86516      7.79285        -0.000556      0.001273     -0.001219
      9.41788      5.06431      7.64936        -0.001134      0.001292     -0.000899
      5.34372      4.90134      1.19244        -0.001411     -0.001430      0.002058
      5.34412      0.99223      0.94106         0.001289     -0.005392      0.000709
      1.99627      2.90466      0.94029         0.000451      0.004872      0.005246
      4.12909      3.30444      4.29488         0.000046      0.000564      0.001571
      7.31994      5.06022      4.53596         0.000326     -0.000744     -0.000642
      7.68238      1.11017      4.34432         0.001165      0.003477     -0.000706
      4.07171      3.41812     17.35391         0.011105     -0.008125     -0.008423
      8.03935      0.90737     17.42623         0.002236     -0.005971     -0.005922
      4.63322     -0.41212     17.83245         0.006343     -0.001151     -0.000348
      3.56826      3.14749     11.28504        -0.001476     -0.001632      0.004704
      3.52359     -0.68138     11.21504        -0.000460      0.000704     -0.002538
      6.90589      1.16006     10.93842        -0.003125     -0.001446      0.003430
      4.87959      0.82199     14.45037         0.000659     -0.000850      0.001142
      8.02394     -0.53211     13.93754         0.000477     -0.000220      0.003064
      7.43270      3.05400     14.31844        -0.004759     -0.001115     -0.003489
      5.28404      1.15266      3.46006        -0.003176     -0.000412      0.010312
      3.73280      3.00088      8.75268         0.002980      0.001407     -0.006402
      9.93642      2.74361     14.71524        -0.005719     -0.001390      0.006842
      6.60306      2.99272     17.08182        -0.005600      0.016959     -0.002738
 -----------------------------------------------------------------------------------
    total drift:                               -0.018510      0.010760      0.010962
```

The levels, in eV, are:

```
on the mesh  k = 0.0000 0.0000 0.0000  highest filled 2.1764  lowest empty 3.7485
```

The gap is 3.7485 − 2.1764 = 1.5721 eV.

Step 2:

```
point 1
DAV:  12    -0.464761593780E+03   -0.15155E-06   -0.41035E-07  1288   0.125E-02
   1 F= -.46476159E+03 E0= -.46476159E+03  d E =-.303750E-72
  in kB       1.77808     0.73733     1.00420     0.58941     0.56050    13.95930
  largest force 441.2 meV/Å
point 2
DAV:  16    -0.464836939011E+03   -0.51564E-06   -0.94679E-07  1328   0.121E-02
   1 F= -.46483694E+03 E0= -.46483694E+03  d E =-.191341E-70
  in kB       0.00150    -0.15741     0.12178     0.08340     0.02387     5.60805
  largest force 43.4 meV/Å
point 3
DAV:  14    -0.464840791808E+03    0.13283E-06   -0.33184E-06  1456   0.204E-02
   1 F= -.46484079E+03 E0= -.46484079E+03  d E =-.477355E-72
  in kB      -0.08711    -0.14882    -0.07418    -0.13876    -0.05596     5.66074
  largest force 25.9 meV/Å
point 4
DAV:  25    -0.464843993975E+03    0.15914E-05   -0.11384E-05  1344   0.278E-02
   1 F= -.46484399E+03 E0= -.46484399E+03  d E =-.549655E-80
  in kB       0.12985     0.24528     0.01307    -0.17619    -0.23419     5.61147
  largest force 44.0 meV/Å
point 5
DAV:  12    -0.464851366390E+03    0.10183E-05   -0.23487E-06  1584   0.153E-02
   1 F= -.46485137E+03 E0= -.46485137E+03  d E =-.479767E-81
  in kB      -1.52964    -1.26971    -1.64798    -0.00176    -0.39320     4.82867
  largest force 61.5 meV/Å
point 6
DAV:  13    -0.464864933142E+03    0.40849E-06   -0.11902E-06  1208   0.202E-02
   1 F= -.46486493E+03 E0= -.46486493E+03  d E =-.132234E-83
  in kB      -2.00460    -1.64533    -2.08356     0.29306    -0.38313     3.99002
  largest force 53.6 meV/Å
point 7
DAV:  13    -0.464886301890E+03   -0.11706E-05   -0.34285E-06  1504   0.174E-02
   1 F= -.46488630E+03 E0= -.46488630E+03  d E =-.226145E-77
  in kB      -1.71167    -1.38684    -1.67594     0.61530    -0.16592     3.08592
  largest force 69.7 meV/Å
point 8
DAV:  13    -0.464909578927E+03   -0.15725E-06   -0.38772E-06  1560   0.154E-02
   1 F= -.46490958E+03 E0= -.46490958E+03  d E =-.419616E-78
  in kB      -0.97340    -0.87580    -0.83975     0.57076     0.19253     2.12037
  largest force 123.9 meV/Å
point 9
DAV:  15    -0.464929474862E+03   -0.18901E-06   -0.81272E-07  1224   0.125E-02
   1 F= -.46492947E+03 E0= -.46492947E+03  d E =-.244075E-67
  in kB      -0.14802    -0.17321     0.38614     0.54942     0.68682     1.61959
  largest force 132.0 meV/Å
point 10
DAV:  28    -0.464935317022E+03    0.32675E-06   -0.74465E-06  1736   0.221E-02
   1 F= -.46493532E+03 E0= -.46493532E+03  d E =-.108854E-60
  in kB       0.53646     0.19690     1.03869     0.04700     0.64711     1.54084
  largest force 87.8 meV/Å
point 11
DAV:  10    -0.464943584361E+03   -0.25208E-06   -0.37757E-06  1816   0.907E-03
   1 F= -.46494358E+03 E0= -.46494358E+03  d E =-.198102E-60
  in kB      -0.19168    -0.63157    -0.73633    -0.20889    -0.29420     1.94593
  largest force 42.1 meV/Å
point 12
DAV:  13    -0.464944810292E+03   -0.26866E-06   -0.10146E-06  1216   0.154E-02
   1 F= -.46494481E+03 E0= -.46494481E+03  d E =-.205944E-59
  in kB       0.35123     0.12070     0.80364     0.18777     0.29019     2.23337
  largest force 36.4 meV/Å
point 13
DAV:  18    -0.464946229747E+03    0.38507E-06   -0.27371E-06  1408   0.161E-02
   1 F= -.46494623E+03 E0= -.46494623E+03  d E =-.204258E-61
  in kB      -0.00354     0.07209     0.30637     0.01213     0.21344     2.14255
  largest force 18.4 meV/Å
point 14
DAV:  10    -0.464946051762E+03   -0.22306E-06   -0.77855E-07  1320   0.109E-02
   1 F= -.46494605E+03 E0= -.46494605E+03  d E =-.114197E-59
  in kB      -0.13625    -0.12075    -0.37421    -0.19855    -0.12536     2.19004
  largest force 47.7 meV/Å
point 15
DAV:  10    -0.464946607136E+03    0.63717E-06   -0.20502E-06  1504   0.134E-02
   1 F= -.46494661E+03 E0= -.46494661E+03  d E =-.172088E-60
  in kB      -0.31527    -0.27788    -0.33929    -0.06187     0.02557     2.09534
  largest force 47.3 meV/Å
point 16
DAV:  12    -0.464946574669E+03    0.79137E-07   -0.44851E-06  1432   0.190E-02
   1 F= -.46494657E+03 E0= -.46494657E+03  d E =-.442388E-60
  in kB      -0.29212    -0.28571    -0.52215    -0.12309    -0.05170     2.06033
  largest force 13.7 meV/Å
```

The last point's cell, positions and forces are:

```
  volume of cell :      765.98
      direct lattice vectors                 reciprocal lattice vectors
     6.712774153  0.001954133 -0.005208068     0.148982478 -0.086177855 -0.015874191
     3.343078786  5.833571436 -0.293842245    -0.000034651  0.172451069  0.020044049
     0.773764327 -2.286944996 19.677307628     0.000038914  0.002552412  0.051115078

 POSITION                                       TOTAL-FORCE (eV/Angst)
 -----------------------------------------------------------------------------------
      3.30061      1.32507      0.48197         0.000377      0.000150     -0.004685
      6.39878     -0.04753      8.65767         0.000899      0.001080     -0.000175
      2.16918     -0.25672      3.51003         0.004432     -0.001572     -0.005657
      3.93966      4.19374     11.41193         0.001903     -0.002113      0.002138
      2.70965      0.82691     18.18261        -0.002921     -0.005493      0.003646
      6.25420      4.24677     13.26922         0.001394     -0.002046     -0.003222
      1.81688     -0.16362      7.83865        -0.000631      0.003007      0.005222
      5.44671      1.80720      7.72865        -0.001656      0.000600     -0.001615
      8.72851      3.97002      7.41051         0.004331     -0.000775      0.008640
      5.53592      5.29748      0.94500        -0.002201     -0.002061      0.008981
      5.53308      1.37540      0.88412         0.001247     -0.000133      0.006604
      2.18713      3.28678      0.79442        -0.001258      0.002373     -0.006433
      4.36192      3.84809      4.15743         0.000844     -0.004625      0.000374
      4.18552     -0.22139      4.56637         0.002407      0.004797     -0.004705
      7.88705      1.65827      4.27123        -0.010727      0.002680     -0.005110
      3.46407      2.73502     17.19115         0.004915      0.003281     -0.003291
      7.42743      0.24433     17.38695         0.004763     -0.005595      0.004196
      4.03088     -1.06762     17.84890         0.001760      0.000307      0.008432
      2.85709      2.20858     11.15188        -0.001466     -0.002971     -0.002860
      6.16741      4.19299     10.96101         0.001287     -0.001473      0.006614
      6.19675      0.19784     10.90856        -0.001234     -0.000201     -0.008497
      4.21549     -0.00229     14.41381        -0.006066      0.003534     -0.000082
      7.34661     -1.35758     13.98223        -0.002983     -0.001663     -0.006304
      6.78308      2.23194     14.16688        -0.003483      0.007505     -0.001801
      5.48403      1.65870      3.39398        -0.001619     -0.003987     -0.002251
      3.03180      1.94446      8.62772        -0.000293      0.003623      0.001162
      9.29432      1.97060     14.59393         0.008226     -0.004435      0.010042
      6.00092      2.31822     16.92472        -0.002248      0.006205     -0.009362
 -----------------------------------------------------------------------------------
    total drift:                                0.007014      0.013538     -0.010977
```

The levels, in eV, are:

```
on the mesh  k = 0.0000 0.0000 0.0000  highest filled 2.2050  lowest empty 3.7542
```

The gap is 3.7542 − 2.2050 = 1.5492 eV.

The table follows the longest of each kind of bond that the unstrained crystal has, which are the contacts within 1.2 times an atom's nearest distance and under 1 Å longer than the sum of the covalent radii, or else under 1.1 times that sum, counting only a cation's distances to anions. Together, the steps are:

| strain (%) | stress (GPa) | energy (meV/atom) | volume (Å³/atom) | space group | gap on the mesh (eV) | longest Hg–Se (Å) | longest Si–Se (Å) | longest Sn–Se (Å) |
| --- | --- | --- | --- | --- | --- | --- | --- | --- |
| 0.00 | -0.004 | 0.00 | 27.280 | P1 | 1.568 | 3.000 | 2.334 | 2.582 |
| 4.01 | 0.299 | 1.03 | 27.460 | P1 | 1.572 | 3.034 | 2.333 | 2.581 |
| 8.02 | 0.206 | 0.23 | 27.356 | P1 | 1.549 | 3.007 | 2.334 | 2.580 |

In the relaxed steps the other five stresses stay within 0.030 GPa of the unstrained cell's. The first step's rise in stress over its strain is 7.6 GPa, where the elastic tensor, calculated separately, gives 7.4 for a very small one. The work of a step is the mean of stress times volume at its two ends, times its logarithmic strain, summed over the components. Up to step 1 that comes to 1.0 meV per atom, against a rise in energy of 1.0.

The highest stress is 0.30 GPa, at step 1, so the peak lies at a strain between 0.0 and 8.0%. If the curve bends downwards, no step rises by more than the one before it, so the peak is at most 2 × 0.299 − (-0.004) = 0.60 GPa. The strength is then 0.30 to 0.60 GPa. At step 2 the bond that has stretched most in proportion, which need not be the longest, is Hg–Se, from 2.85 Å at rest to 2.87.

### All the loads

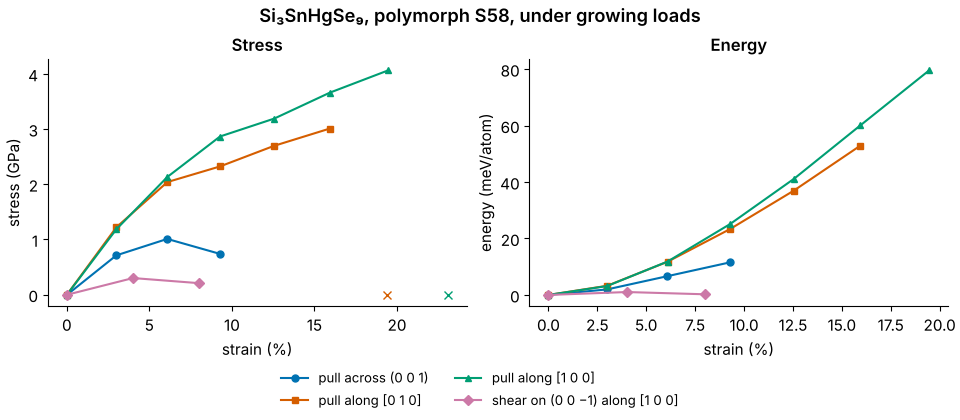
The stress (left) and the energy (right) of polymorph S58 along each load, with the other strains and the atoms relaxed at every step. A curve's peak, which lies near its highest point, is its ideal strength. A curve that ends without a peak gives only a lower bound on its strength. A cross at zero stress marks the strain of a further step, which isn't drawn since its atoms didn't settle.

In the pull along [0 1 0], step 5 stopped short of the limits, with a force of 14 meV/Å. In the pull along [0 1 0], the atoms were still moving when the last step stopped, with a force of 60 meV/Å. In the pull along [1 0 0], the atoms were still moving when the last step stopped, with a force of 56 meV/Å. These strengths are for a perfect crystal at 0 K, with its symmetry kept, and along these loads alone. The weakest direction may be another, and vibrations and flaws would lower them all. Their ranges come from the steps' size alone, and leave out the k-mesh and the functional's error.

## Vibrations at the zone centre, in DFT: polymorph S58 of Si3SnHgSe9

The state of this polymorph that was run is S64.

### The relaxed cell

Frequencies are curvatures of the energy at its minimum, and a low one moves a lot with a small error in the structure. So the cell and the atoms were relaxed again with the settings that give the forces: r²SCAN+rVV10 in our DFT code, with projector-augmented waves up to 500 eV and a mesh of 5×5×2 k-points through Γ. All the runs here are without spin polarisation or spin–orbit coupling. Our DFT code's steps follow, between which the energy can also shift slightly as the basis follows the cell. The aim was forces under 0.004 eV/Å and stresses under 0.01 GPa.

| Step | Energy above the lowest (meV/atom) | Largest force component (eV/Å) | Pressure (GPa) |
| --- | --- | --- | --- |
| 1 | 0.056 | 0.0309 | -0.030 |
| 2 | 0.047 | 0.0621 | 0.005 |
| 3 | 0.003 | 0.0123 | -0.001 |
| 4 | 0.001 | 0.0060 | 0.002 |
| 5 | 0.000 | 0.0014 | 0.000 |

The volume went from 27.240 to 27.204 Å³ per atom. The total energy at rest is -5076.7424 eV per atom, which compares only with runs of the same build and settings. The space group is P1 and the point group 1. The gap on this mesh is 1.59 eV. The primitive cell that it returned, averaged over that symmetry, has these vectors, as rows in Å. They fix the Cartesian axes x, y and z of every tensor below:

```
 6.6983   0.0002  -0.0036
 3.3339   5.8374  -0.0034
 2.3397  -1.3145  19.4806
```

| Atom | Fractional coordinates in the primitive cell |
| --- | --- |
| Si1 | 0.36982 0.16543 0.02802 |
| Si2 | 0.81981 0.28796 0.44323 |
| Si3 | 0.28640 0.90236 0.17959 |
| Si4 | 0.04684 0.02481 0.59424 |
| Si5 | 0.04383 0.46567 0.93177 |
| Si6 | 0.35754 0.03864 0.68845 |
| Se1 | 0.16021 0.26991 0.39866 |
| Se2 | 0.53567 0.59735 0.39832 |
| Se3 | 0.83722 0.97357 0.39243 |
| Se4 | 0.35692 0.84551 0.06242 |
| Se5 | 0.68971 0.17934 0.04815 |
| Se6 | 0.02623 0.50135 0.04939 |
| Se7 | 0.24487 0.60801 0.22300 |
| Se8 | 0.56820 0.90886 0.23285 |
| Se9 | 0.95853 0.23567 0.22211 |
| Se10 | 0.00858 0.79135 0.88607 |
| Se11 | 0.81034 0.36528 0.88952 |
| Se12 | 0.41199 0.14074 0.90925 |
| Se13 | 0.05956 0.68327 0.57720 |
| Se14 | 0.38897 0.02146 0.56991 |
| Se15 | 0.73499 0.33843 0.55947 |
| Se16 | 0.40046 0.31231 0.73593 |
| Se17 | 0.98947 0.08028 0.71192 |
| Se18 | 0.59685 0.69534 0.72901 |
| Sn1 | 0.61720 0.23054 0.17758 |
| Sn2 | 0.14593 0.63006 0.44705 |
| Hg1 | 0.98389 0.65489 0.75281 |
| Hg2 | 0.42786 0.72196 0.87014 |

### Displaced cells and force constants

Each atom that symmetry doesn't relate to an earlier one was moved by 0.015 Å, in as many directions as its site's symmetry needs, and in both senses unless symmetry turns one into the other. That takes 168 cells, where there would be 168 without symmetry. Our DFT code returned these energies in eV (at zero smearing) and forces along x, y and z in eV/Å, with the shifts in Å:

```
at rest; energy -142148.786339
Si1 0.00046 -0.00085 -0.00045
Si2 -0.00044 -0.00046 0.00027
Si3 0.00006 -0.00010 0.00113
Si4 -0.00043 -0.00017 -0.00046
Si5 0.00045 0.00013 -0.00139
Si6 -0.00041 -0.00100 -0.00019
Se1 -0.00011 0.00019 -0.00009
Se2 0.00020 -0.00011 -0.00031
Se3 -0.00017 0.00032 -0.00016
Se4 0.00036 0.00066 -0.00065
Se5 -0.00016 -0.00019 0.00016
Se6 -0.00019 0.00024 0.00046
Se7 0.00015 0.00002 -0.00056
Se8 -0.00036 0.00003 -0.00057
Se9 -0.00012 0.00015 -0.00029
Se10 0.00062 0.00003 0.00052
Se11 -0.00067 0.00057 -0.00002
Se12 0.00006 0.00035 0.00044
Se13 0.00023 0.00009 0.00017
Se14 0.00050 -0.00006 0.00007
Se15 -0.00001 0.00046 -0.00027
Se16 0.00025 0.00086 0.00075
Se17 0.00001 -0.00004 -0.00004
Se18 0.00028 0.00003 0.00015
Sn1 0.00003 -0.00003 0.00107
Sn2 0.00025 0.00003 0.00061
Hg1 -0.00017 -0.00039 -0.00099
Hg2 -0.00066 -0.00075 0.00068

Si1 moved by 0.01500 0.00000 -0.00001; energy -142148.784559
Si1 -0.23936 0.00821 -0.00468
Si2 -0.00035 -0.00033 0.00133
Si3 0.00171 -0.00383 -0.02160
Si4 0.00044 -0.00010 0.00043
Si5 0.00515 -0.00602 0.01934
Si6 0.00013 -0.00056 0.00069
Se1 -0.00020 0.00008 -0.00053
Se2 0.00021 0.00005 -0.00056
Se3 -0.00027 0.00007 -0.00066
Se4 0.03491 0.04977 -0.00231
Se5 0.14796 0.00177 0.00215
Se6 0.03987 -0.05380 -0.01614
Se7 -0.00036 -0.00431 0.00006
Se8 0.00346 0.00317 -0.00073
Se9 -0.00507 0.00177 -0.00016
Se10 0.00093 0.00107 -0.00337
Se11 -0.00177 -0.00080 -0.00133
Se12 0.01441 0.00081 -0.00209
Se13 0.00010 -0.00028 -0.00045
Se14 0.00012 -0.00016 -0.00070
Se15 -0.00026 0.00073 -0.00104
Se16 -0.00086 0.00072 -0.00010
Se17 -0.00020 0.00007 -0.00082
Se18 0.00002 0.00032 -0.00007
Sn1 -0.00024 0.00237 0.02932
Sn2 0.00026 0.00014 0.00189
Hg1 0.00027 0.00012 -0.00011
Hg2 -0.00099 -0.00107 0.00224

Si1 moved by -0.01500 0.00000 0.00001; energy -142148.784593
Si1 0.23078 -0.01066 0.00011
Si2 -0.00052 -0.00059 -0.00077
Si3 -0.00167 0.00362 0.02374
Si4 -0.00128 -0.00025 -0.00134
Si5 -0.00413 0.00625 -0.02215
Si6 -0.00093 -0.00144 -0.00105
Se1 -0.00001 0.00029 0.00033
Se2 0.00019 -0.00025 -0.00006
Se3 -0.00007 0.00057 0.00033
Se4 -0.03435 -0.04992 0.00160
Se5 -0.13828 -0.00190 0.00002
Se6 -0.04072 0.05625 0.01753
Se7 0.00065 0.00429 -0.00116
Se8 -0.00417 -0.00310 -0.00049
Se9 0.00487 -0.00148 -0.00039
Se10 0.00031 -0.00098 0.00442
Se11 0.00041 0.00192 0.00129
Se12 -0.01428 -0.00015 0.00369
Se13 0.00036 0.00045 0.00078
Se14 0.00088 0.00004 0.00083
Se15 0.00024 0.00019 0.00048
Se16 0.00136 0.00100 0.00159
Se17 0.00022 -0.00015 0.00073
Se18 0.00054 -0.00027 0.00034
Sn1 0.00033 -0.00238 -0.02701
Sn2 0.00023 -0.00009 -0.00066
Hg1 -0.00062 -0.00090 -0.00186
Hg2 -0.00031 -0.00038 -0.00088

Si1 moved by 0.00744 0.01303 -0.00001; energy -142148.784668
Si1 -0.10617 -0.19396 0.00266
Si2 -0.00026 -0.00050 -0.00062
Si3 -0.00062 -0.00508 -0.03388
Si4 -0.00101 -0.00024 -0.00139
Si5 -0.00173 -0.00323 -0.01971
Si6 -0.00038 0.00059 -0.00115
Se1 -0.00033 0.00009 0.00025
Se2 0.00009 -0.00010 0.00020
Se3 0.00001 0.00030 0.00005
Se4 0.05994 0.10902 -0.00877
Se5 0.07259 0.00646 0.00132
Se6 -0.02799 0.06567 0.02092
Se7 -0.00175 -0.00658 0.00311
Se8 0.00445 0.00231 0.00132
Se9 -0.00404 0.00345 0.00155
Se10 0.00043 0.00106 0.00269
Se11 0.00131 0.00111 0.00266
Se12 0.00589 0.01867 0.00505
Se13 0.00032 0.00024 0.00076
Se14 0.00056 -0.00030 0.00050
Se15 0.00006 0.00026 0.00041
Se16 -0.00051 0.00096 -0.00031
Se17 0.00005 -0.00023 0.00061
Se18 0.00032 -0.00014 0.00172
Sn1 -0.00011 0.00293 0.02034
Sn2 0.00035 0.00012 -0.00055
Hg1 0.00025 -0.00095 -0.00212
Hg2 -0.00171 -0.00191 0.00236

Si1 moved by -0.00744 -0.01303 0.00001; energy -142148.784645
Si1 0.11056 0.19892 -0.00808
Si2 -0.00061 -0.00042 0.00117
Si3 0.00065 0.00483 0.03636
Si4 0.00016 -0.00011 0.00047
Si5 0.00266 0.00333 0.01693
Si6 -0.00043 -0.00258 0.00078
Se1 0.00012 0.00028 -0.00044
Se2 0.00031 -0.00012 -0.00082
Se3 -0.00035 0.00035 -0.00038
Se4 -0.06322 -0.11491 0.01024
Se5 -0.07091 -0.00744 -0.00055
Se6 0.02617 -0.06385 -0.01953
Se7 0.00204 0.00662 -0.00416
Se8 -0.00521 -0.00227 -0.00257
Se9 0.00386 -0.00319 -0.00217
Se10 0.00080 -0.00099 -0.00163
Se11 -0.00267 0.00002 -0.00269
Se12 -0.00575 -0.01796 -0.00347
Se13 0.00014 -0.00007 -0.00043
Se14 0.00043 0.00018 -0.00036
Se15 -0.00008 0.00066 -0.00096
Se16 0.00101 0.00075 0.00180
Se17 -0.00003 0.00015 -0.00070
Se18 0.00024 0.00020 -0.00143
Sn1 0.00017 -0.00293 -0.01826
Sn2 0.00014 -0.00007 0.00177
Hg1 -0.00060 0.00017 0.00014
Hg2 0.00039 0.00043 -0.00103

Si1 moved by 0.00178 -0.00100 0.01486; energy -142148.784732
Si1 -0.03066 0.02358 -0.20892
Si2 -0.00032 -0.00029 0.00274
Si3 -0.00463 -0.00718 0.01114
Si4 0.00128 -0.00002 0.00130
Si5 0.01666 -0.02589 -0.01845
Si6 0.00107 -0.00229 0.00263
Se1 0.00003 0.00021 -0.00084
Se2 0.00037 0.00006 -0.00124
Se3 -0.00056 0.00018 -0.00116
Se4 -0.01033 -0.01925 0.02158
Se5 0.02965 0.00217 0.01629
Se6 -0.00694 0.01655 0.03138
Se7 -0.00029 -0.00196 0.00104
Se8 -0.00076 0.00062 -0.00260
Se9 0.00247 -0.00152 0.00014
Se10 -0.00257 0.00105 0.00443
Se11 -0.00304 0.00185 0.00507
Se12 -0.00120 0.00171 0.12252
Se13 -0.00012 -0.00056 -0.00132
Se14 -0.00048 0.00010 -0.00146
Se15 -0.00047 0.00111 -0.00196
Se16 -0.00021 0.00066 0.00091
Se17 -0.00040 0.00010 -0.00101
Se18 0.00017 0.00009 -0.00271
Sn1 0.00810 0.00160 0.01183
Sn2 0.00017 -0.00010 0.00347
Hg1 -0.00100 -0.00056 0.00011
Hg2 0.00400 0.00797 0.00510

Si1 moved by -0.00178 0.00100 -0.01486; energy -142148.784692
Si1 0.03145 -0.02437 0.21833
Si2 -0.00055 -0.00063 -0.00222
Si3 0.00467 0.00690 -0.00894
Si4 -0.00216 -0.00033 -0.00225
Si5 -0.01592 0.02645 0.01610
Si6 -0.00189 0.00034 -0.00304
Se1 -0.00024 0.00016 0.00066
Se2 0.00003 -0.00027 0.00063
Se3 0.00022 0.00047 0.00084
Se4 0.01094 0.02038 -0.02325
Se5 -0.02987 -0.00253 -0.01653
Se6 0.00689 -0.01669 -0.03102
Se7 0.00055 0.00197 -0.00210
Se8 0.00004 -0.00057 0.00150
Se9 -0.00264 0.00184 -0.00067
Se10 0.00385 -0.00099 -0.00340
Se11 0.00170 -0.00082 -0.00510
Se12 0.00121 -0.00125 -0.13085
Se13 0.00058 0.00074 0.00168
Se14 0.00149 -0.00023 0.00161
Se15 0.00046 -0.00020 0.00144
Se16 0.00071 0.00108 0.00054
Se17 0.00042 -0.00018 0.00094
Se18 0.00039 -0.00005 0.00304
Sn1 -0.00795 -0.00162 -0.00968
Sn2 0.00033 0.00016 -0.00229
Hg1 0.00067 -0.00022 -0.00212
Hg2 -0.00537 -0.00953 -0.00384

Si2 moved by 0.01500 0.00000 -0.00001; energy -142148.784787
Si1 0.00054 -0.00069 -0.00033
Si2 -0.20773 0.00680 0.00803
Si3 -0.00043 0.00021 0.00138
Si4 0.00004 0.00400 0.00327
Si5 0.00049 0.00030 -0.00130
Si6 -0.00131 -0.00094 0.00026
Se1 0.10620 -0.01991 -0.04781
Se2 0.02382 -0.03916 0.01580
Se3 0.04265 0.03603 0.03134
Se4 0.00028 0.00040 -0.00058
Se5 0.00010 -0.00033 -0.00006
Se6 -0.00019 0.00018 0.00045
Se7 0.00024 -0.00073 -0.00121
Se8 0.00006 0.00042 0.00061
Se9 0.00008 0.00003 -0.00122
Se10 0.00056 -0.00018 0.00053
Se11 -0.00071 0.00055 -0.00016
Se12 0.00010 0.00032 0.00058
Se13 -0.00191 -0.00362 0.00276
Se14 0.00180 -0.00146 -0.00052
Se15 0.01321 -0.00519 -0.01384
Se16 0.00097 0.00068 -0.00002
Se17 0.00037 -0.00228 0.00140
Se18 0.00031 0.00028 0.00011
Sn1 -0.00013 0.00062 0.00097
Sn2 0.02145 0.02424 0.00016
Hg1 -0.00016 0.00013 -0.00117
Hg2 -0.00070 -0.00069 0.00056

Si2 moved by -0.01500 0.00000 0.00001; energy -142148.784838
Si1 0.00037 -0.00100 -0.00057
Si2 0.19933 -0.00758 -0.00172
Si3 0.00054 -0.00041 0.00087
Si4 -0.00103 -0.00427 -0.00420
Si5 0.00041 -0.00005 -0.00147
Si6 0.00049 -0.00105 -0.00060
Se1 -0.09891 0.02014 0.04409
Se2 -0.02354 0.04011 -0.01691
Se3 -0.04322 -0.03665 -0.03250
Se4 0.00044 0.00092 -0.00073
Se5 -0.00043 -0.00004 0.00037
Se6 -0.00019 0.00029 0.00047
Se7 0.00006 0.00078 0.00008
Se8 -0.00079 -0.00036 -0.00175
Se9 -0.00031 0.00027 0.00065
Se10 0.00068 0.00025 0.00052
Se11 -0.00064 0.00058 0.00012
Se12 0.00002 0.00038 0.00029
Se13 0.00235 0.00374 -0.00240
Se14 -0.00079 0.00132 0.00065
Se15 -0.01291 0.00601 0.01233
Se16 -0.00046 0.00103 0.00151
Se17 -0.00033 0.00217 -0.00146
Se18 0.00025 -0.00022 0.00018
Sn1 0.00017 -0.00067 0.00117
Sn2 -0.02076 -0.02396 0.00100
Hg1 -0.00019 -0.00091 -0.00081
Hg2 -0.00062 -0.00082 0.00080

Si2 moved by 0.00744 0.01303 -0.00001; energy -142148.784801
Si1 0.00061 -0.00087 -0.00026
Si2 -0.09338 -0.18083 -0.00103
Si3 0.00020 0.00048 0.00144
Si4 0.00231 -0.00050 -0.00545
Si5 0.00056 0.00009 -0.00117
Si6 0.00000 -0.00145 0.00005
Se1 0.04645 0.00098 -0.01738
Se2 -0.01161 0.06346 -0.03232
Se3 0.06266 0.07405 0.04927
Se4 0.00019 0.00061 -0.00079
Se5 -0.00015 -0.00047 -0.00009
Se6 -0.00029 0.00027 0.00033
Se7 0.00063 -0.00103 0.00057
Se8 -0.00035 0.00027 0.00018
Se9 -0.00002 0.00033 -0.00171
Se10 0.00060 0.00000 0.00037
Se11 -0.00072 0.00049 -0.00015
Se12 0.00005 0.00036 0.00050
Se13 0.00188 -0.00279 0.00224
Se14 0.00097 -0.00015 -0.00087
Se15 0.00114 0.01450 0.00693
Se16 0.00034 0.00054 0.00019
Se17 -0.00165 0.00053 -0.00066
Se18 0.00014 0.00049 0.00050
Sn1 0.00027 0.00034 0.00087
Sn2 -0.00988 0.03116 -0.00125
Hg1 -0.00037 -0.00024 -0.00088
Hg2 -0.00056 -0.00061 0.00057

Si2 moved by -0.00744 -0.01303 0.00001; energy -142148.784787
Si1 0.00030 -0.00082 -0.00064
Si2 0.09600 0.18550 0.00783
Si3 -0.00008 -0.00069 0.00080
Si4 -0.00317 0.00031 0.00452
Si5 0.00034 0.00016 -0.00160
Si6 -0.00082 -0.00054 -0.00040
Se1 -0.04550 -0.00105 0.01665
Se2 0.01082 -0.06245 0.03080
Se3 -0.06654 -0.07938 -0.05348
Se4 0.00053 0.00071 -0.00052
Se5 -0.00017 0.00009 0.00040
Se6 -0.00009 0.00021 0.00059
Se7 -0.00033 0.00108 -0.00168
Se8 -0.00037 -0.00020 -0.00131
Se9 -0.00022 -0.00004 0.00115
Se10 0.00064 0.00006 0.00068
Se11 -0.00063 0.00064 0.00011
Se12 0.00008 0.00034 0.00037
Se13 -0.00144 0.00297 -0.00191
Se14 0.00005 0.00002 0.00101
Se15 -0.00118 -0.01382 -0.00843
Se16 0.00016 0.00118 0.00131
Se17 0.00169 -0.00063 0.00061
Se18 0.00042 -0.00044 -0.00021
Sn1 -0.00023 -0.00040 0.00125
Sn2 0.01048 -0.03138 0.00243
Hg1 0.00002 -0.00054 -0.00110
Hg2 -0.00076 -0.00090 0.00078

Si2 moved by 0.00178 -0.00100 0.01486; energy -142148.784369
Si1 0.00151 -0.00244 0.00180
Si2 -0.01941 0.00636 -0.26440
Si3 -0.00062 0.00108 0.00390
Si4 0.01219 -0.03138 0.01382
Si5 0.00097 -0.00100 0.00124
Si6 0.00025 -0.00127 0.00328
Se1 -0.03487 0.00254 0.03489
Se2 0.02100 -0.05747 0.04741
Se3 0.03449 0.03868 0.04844
Se4 0.00083 0.00102 -0.00299
Se5 -0.00145 -0.00041 -0.00102
Se6 -0.00072 0.00094 -0.00115
Se7 0.00044 -0.00001 -0.00130
Se8 -0.00040 0.00044 -0.00081
Se9 -0.00015 -0.00079 -0.00061
Se10 0.00071 0.00083 -0.00149
Se11 -0.00119 0.00103 -0.00163
Se12 -0.00049 0.00016 -0.00072
Se13 0.00211 0.00978 0.00863
Se14 -0.00377 0.00180 -0.00412
Se15 -0.01609 0.02450 0.14224
Se16 0.00080 -0.00010 -0.00077
Se17 -0.00076 0.00308 -0.00184
Se18 -0.00010 0.00083 -0.00157
Sn1 0.00081 0.00010 0.00435
Sn2 0.00487 0.00276 -0.02990
Hg1 -0.00039 -0.00022 0.00101
Hg2 -0.00056 -0.00085 0.00331

Si2 moved by -0.00178 0.00100 -0.01486; energy -142148.784413
Si1 -0.00059 0.00074 -0.00270
Si2 0.02064 -0.00844 0.25416
Si3 0.00075 -0.00130 -0.00164
Si4 -0.01300 0.03096 -0.01446
Si5 -0.00007 0.00125 -0.00401
Si6 -0.00108 -0.00073 -0.00358
Se1 0.03478 -0.00223 -0.03449
Se2 -0.02132 0.05896 -0.04794
Se3 -0.03554 -0.03918 -0.04866
Se4 -0.00011 0.00030 0.00167
Se5 0.00113 0.00004 0.00132
Se6 0.00033 -0.00046 0.00207
Se7 -0.00013 0.00005 0.00019
Se8 -0.00033 -0.00037 -0.00032
Se9 -0.00008 0.00111 0.00001
Se10 0.00053 -0.00076 0.00253
Se11 -0.00016 0.00010 0.00158
Se12 0.00062 0.00054 0.00158
Se13 -0.00165 -0.00955 -0.00824
Se14 0.00475 -0.00190 0.00416
Se15 0.01526 -0.02283 -0.13283
Se16 -0.00030 0.00181 0.00226
Se17 0.00082 -0.00320 0.00181
Se18 0.00066 -0.00078 0.00185
Sn1 -0.00078 -0.00016 -0.00221
Sn2 -0.00443 -0.00274 0.03079
Hg1 0.00005 -0.00055 -0.00298
Hg2 -0.00076 -0.00065 -0.00195

Si3 moved by 0.01500 0.00000 -0.00001; energy -142148.784792
Si1 0.00209 -0.00257 -0.00548
Si2 -0.00092 -0.00004 -0.00034
Si3 -0.20736 -0.00892 -0.00587
Si4 -0.00021 -0.00021 -0.00029
Si5 0.00097 0.00000 -0.00090
Si6 -0.00027 -0.00087 -0.00004
Se1 -0.00021 0.00035 0.00048
Se2 0.00014 -0.00069 0.00046
Se3 0.00031 0.00030 0.00030
Se4 0.01288 0.00568 0.00401
Se5 -0.00186 -0.00323 0.00154
Se6 0.00009 -0.00009 -0.00042
Se7 0.05060 0.03905 -0.03050
Se8 0.09930 -0.01802 0.05364
Se9 0.02398 -0.03733 -0.01550
Se10 0.00072 0.00030 0.00026
Se11 -0.00134 0.00029 0.00006
Se12 -0.00106 0.00155 -0.00004
Se13 0.00013 -0.00003 0.00007
Se14 0.00041 -0.00009 0.00000
Se15 0.00014 0.00046 -0.00066
Se16 0.00018 0.00085 0.00044
Se17 -0.00006 -0.00005 -0.00014
Se18 0.00026 -0.00002 0.00012
Sn1 0.02107 0.02448 -0.00066
Sn2 0.00064 -0.00002 -0.00012
Hg1 -0.00010 -0.00041 -0.00091
Hg2 -0.00050 -0.00070 0.00047

Si3 moved by -0.01500 0.00000 0.00001; energy -142148.784821
Si1 -0.00131 0.00080 0.00456
Si2 0.00005 -0.00091 0.00088
Si3 0.20129 0.00908 0.00193
Si4 -0.00064 -0.00014 -0.00063
Si5 -0.00006 0.00025 -0.00189
Si6 -0.00055 -0.00112 -0.00034
Se1 0.00000 0.00001 -0.00068
Se2 0.00026 0.00049 -0.00109
Se3 -0.00064 0.00035 -0.00063
Se4 -0.01201 -0.00427 -0.00443
Se5 0.00155 0.00283 -0.00123
Se6 -0.00047 0.00058 0.00134
Se7 -0.05082 -0.04072 0.03030
Se8 -0.09340 0.01800 -0.05085
Se9 -0.02438 0.03881 0.01539
Se10 0.00052 -0.00023 0.00079
Se11 -0.00001 0.00083 -0.00010
Se12 0.00120 -0.00081 0.00088
Se13 0.00033 0.00020 0.00027
Se14 0.00059 -0.00003 0.00014
Se15 -0.00016 0.00047 0.00011
Se16 0.00032 0.00087 0.00106
Se17 0.00008 -0.00003 0.00006
Se18 0.00030 0.00008 0.00017
Sn1 -0.02081 -0.02431 0.00281
Sn2 -0.00015 0.00009 0.00133
Hg1 -0.00024 -0.00037 -0.00107
Hg2 -0.00082 -0.00080 0.00090

Si3 moved by 0.00744 0.01303 -0.00001; energy -142148.784713
Si1 -0.00197 -0.00483 -0.00893
Si2 -0.00040 0.00018 0.00101
Si3 -0.10696 -0.18713 -0.01051
Si4 -0.00020 0.00018 -0.00028
Si5 0.00106 -0.00106 -0.00137
Si6 -0.00013 -0.00077 0.00008
Se1 -0.00083 -0.00002 0.00040
Se2 0.00095 -0.00102 0.00010
Se3 -0.00020 0.00118 -0.00013
Se4 0.01072 0.02020 0.01815
Se5 0.00264 -0.00326 -0.00066
Se6 0.00076 0.00167 0.00044
Se7 0.06981 0.07595 -0.04363
Se8 0.04431 0.00187 0.01918
Se9 -0.00985 0.06334 0.02903
Se10 0.00062 0.00024 0.00042
Se11 -0.00148 0.00071 0.00018
Se12 0.00088 0.00298 -0.00142
Se13 0.00008 -0.00008 -0.00035
Se14 0.00035 -0.00010 -0.00011
Se15 0.00004 0.00029 -0.00030
Se16 0.00001 0.00081 0.00026
Se17 -0.00006 -0.00008 -0.00017
Se18 0.00023 0.00000 0.00010
Sn1 -0.01036 0.03001 -0.00008
Sn2 0.00061 -0.00036 -0.00112
Hg1 -0.00009 -0.00046 -0.00084
Hg2 -0.00053 -0.00044 0.00055

Si3 moved by -0.00744 -0.01303 0.00001; energy -142148.784680
Si1 0.00281 0.00305 0.00804
Si2 -0.00045 -0.00112 -0.00046
Si3 0.11134 0.19261 0.00707
Si4 -0.00065 -0.00053 -0.00064
Si5 -0.00016 0.00131 -0.00141
Si6 -0.00068 -0.00122 -0.00046
Se1 0.00061 0.00039 -0.00058
Se2 -0.00056 0.00082 -0.00073
Se3 -0.00014 -0.00053 -0.00023
Se4 -0.00996 -0.01874 -0.01873
Se5 -0.00292 0.00293 0.00097
Se6 -0.00115 -0.00117 0.00049
Se7 -0.07370 -0.08229 0.04600
Se8 -0.04401 -0.00225 -0.01972
Se9 0.00841 -0.06178 -0.02873
Se10 0.00062 -0.00017 0.00063
Se11 0.00013 0.00041 -0.00022
Se12 -0.00075 -0.00225 0.00226
Se13 0.00038 0.00026 0.00069
Se14 0.00065 -0.00002 0.00025
Se15 -0.00006 0.00063 -0.00025
Se16 0.00049 0.00090 0.00124
Se17 0.00007 0.00000 0.00008
Se18 0.00033 0.00006 0.00019
Sn1 0.01050 -0.03036 0.00223
Sn2 -0.00012 0.00041 0.00234
Hg1 -0.00026 -0.00032 -0.00114
Hg2 -0.00079 -0.00106 0.00083

Si3 moved by 0.00178 -0.00100 0.01486; energy -142148.784532
Si1 -0.02153 -0.02801 0.01018
Si2 -0.00026 -0.00022 0.00287
Si3 -0.02878 0.00585 -0.23888
Si4 0.00161 -0.00008 0.00169
Si5 0.00178 -0.00075 0.00322
Si6 0.00128 -0.00140 0.00250
Se1 -0.00002 0.00009 -0.00012
Se2 -0.00007 0.00026 -0.00069
Se3 -0.00040 0.00013 -0.00106
Se4 0.01176 0.02642 0.12007
Se5 0.01082 0.00316 0.00779
Se6 -0.00079 0.00476 -0.00343
Se7 -0.02960 -0.03501 0.03883
Se8 0.06329 -0.01330 0.05571
Se9 -0.01213 0.03197 0.03234
Se10 0.00012 0.00085 -0.00138
Se11 -0.00217 -0.00068 -0.00017
Se12 0.00117 0.00299 -0.00135
Se13 -0.00024 -0.00072 -0.00154
Se14 -0.00053 0.00001 -0.00162
Se15 -0.00055 0.00122 -0.00232
Se16 -0.00037 0.00026 -0.00106
Se17 -0.00042 0.00030 -0.00170
Se18 0.00022 0.00073 -0.00179
Sn1 0.00589 0.00177 -0.02840
Sn2 0.00055 -0.00014 0.00385
Hg1 -0.00010 -0.00025 0.00155
Hg2 -0.00055 -0.00020 0.00491

Si3 moved by -0.00178 0.00100 -0.01486; energy -142148.784450
Si1 0.02248 0.02639 -0.01135
Si2 -0.00061 -0.00070 -0.00233
Si3 0.02656 -0.00463 0.25118
Si4 -0.00248 -0.00027 -0.00262
Si5 -0.00086 0.00099 -0.00607
Si6 -0.00210 -0.00058 -0.00289
Se1 -0.00020 0.00028 -0.00007
Se2 0.00046 -0.00047 0.00007
Se3 0.00006 0.00051 0.00072
Se4 -0.01081 -0.02605 -0.13084
Se5 -0.01120 -0.00357 -0.00755
Se6 0.00040 -0.00431 0.00444
Se7 0.02942 0.03454 -0.04040
Se8 -0.06150 0.01324 -0.05638
Se9 0.01191 -0.03165 -0.03354
Se10 0.00111 -0.00078 0.00245
Se11 0.00082 0.00179 0.00015
Se12 -0.00103 -0.00220 0.00216
Se13 0.00070 0.00090 0.00190
Se14 0.00154 -0.00013 0.00176
Se15 0.00054 -0.00030 0.00179
Se16 0.00087 0.00145 0.00257
Se17 0.00044 -0.00039 0.00162
Se18 0.00034 -0.00068 0.00209
Sn1 -0.00579 -0.00177 0.03086
Sn2 -0.00005 0.00020 -0.00266
Hg1 -0.00025 -0.00052 -0.00354
Hg2 -0.00077 -0.00129 -0.00354

Si4 moved by 0.01500 0.00000 -0.00001; energy -142148.784491
Si1 0.00132 -0.00201 0.00111
Si2 0.00008 0.00240 0.01311
Si3 0.00027 0.00004 0.00318
Si4 -0.24747 -0.00333 -0.00371
Si5 0.00097 -0.00054 0.00034
Si6 0.00750 -0.00171 0.03927
Se1 0.00099 -0.00134 -0.00187
Se2 -0.00115 0.00226 -0.00335
Se3 -0.00172 -0.00041 -0.00233
Se4 0.00055 0.00113 -0.00233
Se5 -0.00097 -0.00032 -0.00069
Se6 -0.00063 0.00078 -0.00073
Se7 0.00030 0.00002 -0.00139
Se8 -0.00048 0.00024 -0.00144
Se9 -0.00005 -0.00002 -0.00097
Se10 0.00081 0.00072 -0.00087
Se11 -0.00171 0.00142 -0.00136
Se12 -0.00049 0.00025 -0.00040
Se13 0.03879 0.05591 -0.00031
Se14 0.14319 -0.00046 -0.04165
Se15 0.04146 -0.05434 0.00681
Se16 -0.00058 -0.00127 -0.00448
Se17 0.01867 0.00044 -0.00532
Se18 0.00092 0.00167 -0.00446
Sn1 -0.00012 -0.00008 0.00342
Sn2 0.00060 -0.00003 0.00949
Hg1 -0.00048 -0.00104 -0.00167
Hg2 -0.00058 -0.00037 0.00260

Si4 moved by -0.01500 0.00000 0.00001; energy -142148.784550
Si1 -0.00040 0.00031 -0.00200
Si2 -0.00100 -0.00332 -0.01255
Si3 -0.00016 -0.00023 -0.00092
Si4 0.23736 0.00307 0.00669
Si5 -0.00007 0.00081 -0.00310
Si6 -0.00835 -0.00033 -0.03913
Se1 -0.00122 0.00168 0.00170
Se2 0.00153 -0.00243 0.00270
Se3 0.00137 0.00106 0.00200
Se4 0.00017 0.00019 0.00101
Se5 0.00064 -0.00005 0.00100
Se6 0.00025 -0.00031 0.00165
Se7 0.00000 0.00002 0.00026
Se8 -0.00025 -0.00018 0.00030
Se9 -0.00018 0.00032 0.00038
Se10 0.00043 -0.00067 0.00190
Se11 0.00035 -0.00027 0.00131
Se12 0.00061 0.00045 0.00126
Se13 -0.03858 -0.05754 0.00033
Se14 -0.13232 0.00039 0.03914
Se15 -0.04173 0.05697 -0.00798
Se16 0.00108 0.00294 0.00590
Se17 -0.01864 -0.00059 0.00453
Se18 -0.00036 -0.00160 0.00467
Sn1 0.00017 0.00003 -0.00128
Sn2 -0.00012 0.00010 -0.00824
Hg1 0.00016 0.00033 -0.00032
Hg2 -0.00075 -0.00113 -0.00122

Si4 moved by 0.00744 0.01303 -0.00001; energy -142148.784630
Si1 0.00095 -0.00152 0.00044
Si2 0.00342 -0.00148 -0.02124
Si3 0.00013 0.00033 0.00225
Si4 -0.12127 -0.19091 0.00048
Si5 -0.00017 -0.00101 -0.00060
Si6 0.00359 -0.00367 0.01770
Se1 -0.00379 -0.00299 0.00023
Se2 0.00336 -0.00264 0.00016
Se3 -0.00094 0.00494 0.00000
Se4 0.00048 0.00085 -0.00158
Se5 -0.00063 -0.00018 -0.00028
Se6 -0.00029 0.00073 -0.00019
Se7 0.00020 0.00002 -0.00085
Se8 -0.00042 0.00014 -0.00106
Se9 -0.00007 -0.00006 -0.00085
Se10 0.00097 0.00153 -0.00085
Se11 -0.00068 0.00160 -0.00002
Se12 -0.00027 0.00038 -0.00010
Se13 0.06543 0.11617 -0.00243
Se14 0.06891 0.00756 -0.02061
Se15 -0.02699 0.05716 -0.00351
Se16 0.00080 -0.00015 -0.00071
Se17 0.01008 0.01310 0.00656
Se18 -0.00034 0.00143 -0.00269
Sn1 0.00018 -0.00022 0.00236
Sn2 -0.00150 0.00164 0.02907
Hg1 -0.00089 -0.00186 -0.00356
Hg2 -0.00023 -0.00091 0.00189

Si4 moved by -0.00744 -0.01303 0.00001; energy -142148.784593
Si1 -0.00004 -0.00016 -0.00135
Si2 -0.00426 0.00062 0.02188
Si3 -0.00002 -0.00054 -0.00001
Si4 0.12472 0.19916 0.00202
Si5 0.00106 0.00127 -0.00218
Si6 -0.00454 0.00161 -0.01804
Se1 0.00356 0.00332 -0.00045
Se2 -0.00299 0.00247 -0.00081
Se3 0.00060 -0.00430 -0.00026
Se4 0.00025 0.00046 0.00028
Se5 0.00032 -0.00019 0.00060
Se6 -0.00009 -0.00027 0.00113
Se7 0.00011 0.00002 -0.00028
Se8 -0.00030 -0.00008 -0.00008
Se9 -0.00017 0.00036 0.00027
Se10 0.00027 -0.00146 0.00190
Se11 -0.00066 -0.00047 -0.00002
Se12 0.00040 0.00032 0.00097
Se13 -0.06978 -0.12463 0.00121
Se14 -0.06602 -0.00830 0.02024
Se15 0.02576 -0.05539 0.00238
Se16 -0.00028 0.00188 0.00220
Se17 -0.01010 -0.01332 -0.00737
Se18 0.00091 -0.00138 0.00297
Sn1 -0.00013 0.00016 -0.00024
Sn2 0.00201 -0.00165 -0.02803
Hg1 0.00054 0.00107 0.00160
Hg2 -0.00109 -0.00060 -0.00054

Si4 moved by 0.00178 -0.00100 0.01486; energy -142148.784629
Si1 0.00144 -0.00255 0.00130
Si2 0.00302 -0.00766 0.01713
Si3 0.00025 0.00001 0.00352
Si4 -0.03397 0.01521 -0.22629
Si5 0.00086 -0.00198 0.00055
Si6 0.03197 -0.00038 -0.01959
Se1 0.00338 0.00199 -0.00024
Se2 0.00078 -0.00049 0.00083
Se3 -0.00126 -0.00111 -0.00245
Se4 0.00063 0.00134 -0.00259
Se5 -0.00119 -0.00036 -0.00086
Se6 -0.00087 0.00135 -0.00120
Se7 0.00039 0.00002 -0.00139
Se8 -0.00057 0.00023 -0.00154
Se9 0.00001 -0.00007 -0.00109
Se10 0.00074 0.00189 -0.00112
Se11 -0.00079 0.00059 -0.00093
Se12 -0.00035 0.00054 -0.00041
Se13 0.00405 0.00913 0.02009
Se14 -0.02059 -0.00139 0.03342
Se15 0.01982 -0.03144 0.01993
Se16 -0.00231 0.00213 0.00602
Se17 -0.00223 0.01343 0.13904
Se18 -0.00257 0.00020 0.00403
Sn1 -0.00010 0.00001 0.00396
Sn2 0.00346 0.00739 0.00578
Hg1 -0.00407 -0.00768 0.00291
Hg2 0.00006 -0.00034 0.00118

Si4 moved by -0.00178 0.00100 -0.01486; energy -142148.784694
Si1 -0.00052 0.00084 -0.00218
Si2 -0.00396 0.00687 -0.01656
Si3 -0.00014 -0.00020 -0.00124
Si4 0.03386 -0.01786 0.21492
Si5 0.00001 0.00222 -0.00329
Si6 -0.03241 -0.00161 0.01878
Se1 -0.00360 -0.00169 0.00001
Se2 -0.00039 0.00032 -0.00153
Se3 0.00091 0.00175 0.00208
Se4 0.00010 -0.00002 0.00125
Se5 0.00085 -0.00001 0.00115
Se6 0.00049 -0.00087 0.00211
Se7 -0.00009 0.00002 0.00025
Se8 -0.00016 -0.00016 0.00039
Se9 -0.00024 0.00037 0.00050
Se10 0.00049 -0.00181 0.00212
Se11 -0.00055 0.00057 0.00088
Se12 0.00047 0.00016 0.00127
Se13 -0.00331 -0.00841 -0.01929
Se14 0.02095 0.00127 -0.03268
Se15 -0.02037 0.03327 -0.02027
Se16 0.00278 -0.00041 -0.00448
Se17 0.00223 -0.01263 -0.12952
Se18 0.00306 -0.00017 -0.00372
Sn1 0.00015 -0.00006 -0.00179
Sn2 -0.00296 -0.00743 -0.00456
Hg1 0.00370 0.00685 -0.00483
Hg2 -0.00137 -0.00117 0.00020

Si5 moved by 0.01500 0.00000 -0.00001; energy -142148.784650
Si1 0.00501 -0.00598 0.01511
Si2 -0.00040 -0.00036 0.00079
Si3 0.00057 0.00031 0.00243
Si4 0.00009 -0.00118 -0.00017
Si5 -0.22428 -0.01306 -0.03669
Si6 -0.00155 -0.00384 -0.00140
Se1 -0.00017 0.00014 -0.00038
Se2 0.00023 -0.00007 -0.00048
Se3 -0.00026 0.00032 -0.00032
Se4 0.00052 0.00063 -0.00316
Se5 0.00211 0.00152 -0.00383
Se6 0.01253 -0.00181 0.00597
Se7 0.00078 0.00082 -0.00079
Se8 -0.00105 -0.00084 -0.00003
Se9 0.00013 0.00122 -0.00106
Se10 0.02668 0.03438 -0.01069
Se11 0.12635 0.04268 0.04832
Se12 0.04646 -0.03793 -0.01233
Se13 0.00016 0.00002 -0.00078
Se14 0.00039 0.00090 -0.00054
Se15 -0.00010 0.00063 -0.00064
Se16 0.00210 0.00232 0.00210
Se17 -0.00056 0.00059 0.00110
Se18 0.00095 0.00459 -0.00072
Sn1 -0.00166 -0.00065 0.00132
Sn2 0.00018 -0.00019 0.00139
Hg1 -0.00391 -0.00368 -0.00537
Hg2 0.00869 -0.02149 0.00084

Si5 moved by -0.01500 0.00000 0.00001; energy -142148.784598
Si1 -0.00426 0.00432 -0.01598
Si2 -0.00048 -0.00057 -0.00025
Si3 -0.00046 -0.00051 -0.00016
Si4 -0.00095 0.00084 -0.00076
Si5 0.23303 0.01764 0.03945
Si6 0.00074 0.00189 0.00102
Se1 -0.00004 0.00024 0.00019
Se2 0.00017 -0.00014 -0.00014
Se3 -0.00008 0.00032 0.00000
Se4 0.00020 0.00065 0.00182
Se5 -0.00242 -0.00191 0.00411
Se6 -0.01303 0.00224 -0.00567
Se7 -0.00047 -0.00078 -0.00034
Se8 0.00033 0.00091 -0.00112
Se9 -0.00037 -0.00093 0.00048
Se10 -0.02562 -0.03387 0.01150
Se11 -0.13598 -0.04418 -0.05247
Se12 -0.04533 0.03633 0.01271
Se13 0.00031 0.00015 0.00112
Se14 0.00062 -0.00103 0.00069
Se15 0.00008 0.00028 0.00010
Se16 -0.00162 -0.00063 -0.00060
Se17 0.00057 -0.00066 -0.00116
Se18 -0.00036 -0.00459 0.00102
Sn1 0.00171 0.00060 0.00083
Sn2 0.00031 0.00025 -0.00019
Hg1 0.00359 0.00292 0.00343
Hg2 -0.01019 0.02020 0.00036

Si5 moved by 0.00744 0.01303 -0.00001; energy -142148.784561
Si1 -0.00262 -0.00354 -0.01506
Si2 -0.00027 -0.00053 -0.00049
Si3 0.00020 -0.00102 0.00094
Si4 -0.00077 -0.00148 -0.00215
Si5 -0.12581 -0.20237 -0.00523
Si6 -0.00120 -0.00248 -0.00176
Se1 -0.00023 0.00021 0.00009
Se2 0.00018 -0.00020 0.00007
Se3 -0.00009 0.00039 0.00014
Se4 0.00055 0.00282 0.00071
Se5 0.00056 0.00241 0.00038
Se6 0.00417 0.01464 0.01333
Se7 0.00050 -0.00019 0.00005
Se8 -0.00073 -0.00030 0.00010
Se9 0.00061 0.00107 -0.00075
Se10 0.03544 0.11346 -0.03909
Se11 0.09150 0.04689 0.03889
Se12 -0.01956 0.03800 0.01040
Se13 0.00031 0.00033 0.00010
Se14 0.00006 0.00077 -0.00003
Se15 0.00006 0.00037 0.00042
Se16 0.00149 0.00395 0.00260
Se17 -0.00072 0.00011 0.00309
Se18 -0.00047 0.00395 -0.00018
Sn1 -0.00040 -0.00066 0.00029
Sn2 0.00019 -0.00014 -0.00022
Hg1 -0.00548 -0.00597 -0.01210
Hg2 0.02255 -0.01048 0.00546

Si5 moved by -0.00744 -0.01303 0.00001; energy -142148.784575
Si1 0.00347 0.00204 0.01413
Si2 -0.00061 -0.00040 0.00101
Si3 -0.00010 0.00082 0.00131
Si4 -0.00010 0.00113 0.00121
Si5 0.12758 0.19671 0.00906
Si6 0.00035 0.00053 0.00136
Se1 0.00002 0.00017 -0.00028
Se2 0.00022 -0.00001 -0.00068
Se3 -0.00025 0.00026 -0.00046
Se4 0.00017 -0.00152 -0.00201
Se5 -0.00086 -0.00280 -0.00007
Se6 -0.00467 -0.01433 -0.01305
Se7 -0.00020 0.00023 -0.00117
Se8 0.00000 0.00037 -0.00125
Se9 -0.00085 -0.00078 0.00017
Se10 -0.03175 -0.10666 0.03659
Se11 -0.09692 -0.04601 -0.04095
Se12 0.02046 -0.03806 -0.00980
Se13 0.00015 -0.00015 0.00025
Se14 0.00095 -0.00089 0.00017
Se15 -0.00007 0.00054 -0.00096
Se16 -0.00098 -0.00220 -0.00105
Se17 0.00072 -0.00018 -0.00313
Se18 0.00106 -0.00394 0.00048
Sn1 0.00046 0.00061 0.00184
Sn2 0.00031 0.00020 0.00140
Hg1 0.00511 0.00514 0.01000
Hg2 -0.02371 0.00919 -0.00413

Si5 moved by 0.00178 -0.00100 0.01486; energy -142148.784533
Si1 0.02200 -0.03420 -0.01895
Si2 -0.00036 -0.00024 0.00304
Si3 0.00061 -0.00022 0.00595
Si4 0.00138 -0.00030 0.00143
Si5 -0.06328 0.02572 -0.23404
Si6 0.00179 -0.00190 0.00299
Se1 0.00009 0.00015 -0.00108
Se2 0.00035 0.00009 -0.00142
Se3 -0.00061 0.00023 -0.00128
Se4 0.00058 0.00640 -0.00008
Se5 -0.00471 0.00348 0.00098
Se6 0.00709 0.01661 0.13572
Se7 -0.00039 0.00015 -0.00101
Se8 -0.00098 -0.00092 -0.00051
Se9 0.00086 0.00034 -0.00085
Se10 -0.01258 -0.04354 0.03150
Se11 0.06337 0.02266 0.03766
Se12 -0.00757 0.01781 0.02638
Se13 -0.00017 -0.00066 -0.00156
Se14 -0.00081 0.00020 -0.00165
Se15 -0.00057 0.00117 -0.00211
Se16 -0.00001 -0.00026 0.00002
Se17 -0.00026 0.00020 -0.00044
Se18 0.00058 0.00178 -0.00142
Sn1 -0.00065 -0.00080 0.00474
Sn2 0.00021 -0.00009 0.00404
Hg1 -0.00037 -0.00403 0.00740
Hg2 -0.00559 -0.00982 0.00454

Si5 moved by -0.00178 0.00100 -0.01486; energy -142148.784621
Si1 -0.02101 0.03229 0.01780
Si2 -0.00052 -0.00068 -0.00250
Si3 -0.00052 0.00002 -0.00362
Si4 -0.00224 -0.00004 -0.00235
Si5 0.06468 -0.02671 0.22134
Si6 -0.00261 -0.00014 -0.00339
Se1 -0.00030 0.00022 0.00089
Se2 0.00005 -0.00031 0.00080
Se3 0.00027 0.00042 0.00096
Se4 0.00012 -0.00505 -0.00124
Se5 0.00440 -0.00380 -0.00079
Se6 -0.00636 -0.01570 -0.12534
Se7 0.00072 -0.00010 -0.00011
Se8 0.00025 0.00098 -0.00064
Se9 -0.00109 -0.00006 0.00026
Se10 0.01425 0.04460 -0.03021
Se11 -0.06648 -0.02205 -0.03748
Se12 0.00736 -0.01673 -0.02515
Se13 0.00063 0.00084 0.00190
Se14 0.00182 -0.00032 0.00179
Se15 0.00056 -0.00025 0.00156
Se16 0.00053 0.00195 0.00149
Se17 0.00027 -0.00028 0.00037
Se18 -0.00003 -0.00172 0.00166
Sn1 0.00070 0.00076 -0.00252
Sn2 0.00028 0.00015 -0.00283
Hg1 0.00001 0.00335 -0.00948
Hg2 0.00427 0.00837 -0.00318

Si6 moved by 0.01500 0.00000 -0.00001; energy -142148.784662
Si1 0.00098 -0.00112 0.00096
Si2 -0.00133 0.00052 0.00110
Si3 0.00019 0.00014 0.00283
Si4 0.00754 -0.00003 0.03091
Si5 -0.00070 -0.00012 0.00095
Si6 -0.22202 -0.02906 -0.04009
Se1 -0.00083 -0.00041 -0.00038
Se2 -0.00021 0.00048 -0.00119
Se3 0.00011 0.00013 -0.00041
Se4 0.00055 0.00090 -0.00222
Se5 -0.00071 -0.00016 -0.00081
Se6 -0.00010 0.00001 0.00018
Se7 0.00033 0.00005 -0.00129
Se8 -0.00050 0.00015 -0.00117
Se9 -0.00014 -0.00001 -0.00082
Se10 0.00086 -0.00292 -0.00430
Se11 -0.00053 0.00143 -0.00049
Se12 -0.00038 0.00006 0.00030
Se13 0.00131 0.00056 -0.00328
Se14 0.01875 0.00078 -0.00599
Se15 0.00224 -0.00068 -0.00423
Se16 0.07912 0.06016 0.04360
Se17 0.09696 -0.02041 -0.02447
Se18 0.01974 -0.02524 0.00478
Sn1 -0.00005 -0.00013 0.00295
Sn2 -0.00056 -0.00107 0.00196
Hg1 -0.00028 0.01674 -0.00387
Hg2 -0.00036 -0.00073 0.00451

Si6 moved by -0.01500 0.00000 0.00001; energy -142148.784637
Si1 -0.00007 -0.00057 -0.00186
Si2 0.00048 -0.00146 -0.00059
Si3 -0.00008 -0.00033 -0.00058
Si4 -0.00829 -0.00036 -0.03222
Si5 0.00159 0.00036 -0.00373
Si6 0.22864 0.02337 0.03549
Se1 0.00061 0.00079 0.00019
Se2 0.00062 -0.00070 0.00058
Se3 -0.00046 0.00052 0.00008
Se4 0.00017 0.00041 0.00092
Se5 0.00039 -0.00021 0.00112
Se6 -0.00028 0.00047 0.00075
Se7 -0.00003 -0.00001 0.00017
Se8 -0.00023 -0.00009 0.00003
Se9 -0.00010 0.00031 0.00023
Se10 0.00039 0.00297 0.00537
Se11 -0.00080 -0.00033 0.00045
Se12 0.00051 0.00064 0.00057
Se13 -0.00088 -0.00040 0.00374
Se14 -0.01782 -0.00090 0.00683
Se15 -0.00229 0.00165 0.00377
Se16 -0.07738 -0.05556 -0.04033
Se17 -0.10515 0.02099 0.02640
Se18 -0.01964 0.02539 -0.00448
Sn1 0.00010 0.00007 -0.00083
Sn2 0.00107 0.00113 -0.00079
Hg1 -0.00013 -0.01739 0.00193
Hg2 -0.00095 -0.00077 -0.00322

Si6 moved by 0.00744 0.01303 -0.00001; energy -142148.784406
Si1 0.00111 0.00038 -0.00084
Si2 -0.00083 -0.00045 0.00041
Si3 0.00024 0.00018 0.00162
Si4 0.00297 -0.00235 0.01566
Si5 -0.00262 -0.00008 -0.00069
Si6 -0.13810 -0.21783 -0.02844
Se1 -0.00106 0.00042 -0.00056
Se2 0.00022 0.00078 -0.00033
Se3 -0.00001 -0.00005 -0.00022
Se4 0.00034 0.00056 -0.00169
Se5 -0.00016 -0.00001 -0.00058
Se6 0.00002 -0.00004 0.00097
Se7 0.00028 0.00011 -0.00084
Se8 -0.00046 0.00001 -0.00057
Se9 -0.00020 0.00014 -0.00035
Se10 0.00106 -0.00367 -0.00230
Se11 0.00239 -0.00186 0.00271
Se12 -0.00005 -0.00043 0.00330
Se13 0.00091 0.00156 -0.00136
Se14 0.01066 0.01014 -0.00360
Se15 0.00121 0.00056 -0.00192
Se16 0.10054 0.10218 0.06100
Se17 0.04403 0.00092 -0.01176
Se18 -0.00435 0.09025 -0.02694
Sn1 -0.00002 -0.00017 0.00138
Sn2 -0.00031 -0.00097 0.00064
Hg1 -0.02007 0.01822 0.00340
Hg2 0.00225 0.00149 -0.00810

Si6 moved by -0.00744 -0.01303 0.00001; energy -142148.784469
Si1 -0.00018 -0.00208 -0.00002
Si2 -0.00003 -0.00046 0.00012
Si3 -0.00012 -0.00037 0.00065
Si4 -0.00367 0.00208 -0.01656
Si5 0.00349 0.00033 -0.00206
Si6 0.13089 0.21237 0.02072
Se1 0.00084 -0.00004 0.00037
Se2 0.00019 -0.00100 -0.00030
Se3 -0.00032 0.00069 -0.00010
Se4 0.00038 0.00076 0.00036
Se5 -0.00017 -0.00037 0.00088
Se6 -0.00040 0.00052 -0.00005
Se7 0.00002 -0.00007 -0.00030
Se8 -0.00027 0.00006 -0.00058
Se9 -0.00003 0.00015 -0.00024
Se10 0.00017 0.00374 0.00335
Se11 -0.00372 0.00299 -0.00275
Se12 0.00017 0.00114 -0.00249
Se13 -0.00046 -0.00140 0.00171
Se14 -0.00966 -0.01030 0.00445
Se15 -0.00125 0.00037 0.00138
Se16 -0.09428 -0.09425 -0.05485
Se17 -0.04507 -0.00072 0.01194
Se18 0.00643 -0.09354 0.02885
Sn1 0.00007 0.00012 0.00077
Sn2 0.00081 0.00102 0.00057
Hg1 0.01976 -0.01869 -0.00528
Hg2 -0.00358 -0.00304 0.00946

Si6 moved by 0.00178 -0.00100 0.01486; energy -142148.784619
Si1 0.00136 -0.00258 0.00243
Si2 -0.00011 -0.00029 0.00372
Si3 0.00021 0.00014 0.00405
Si4 0.03928 -0.00180 -0.02058
Si5 -0.00069 -0.00098 0.00219
Si6 -0.06369 0.00471 -0.22177
Se1 -0.00014 0.00093 -0.00041
Se2 0.00024 -0.00088 -0.00060
Se3 0.00016 -0.00008 -0.00022
Se4 0.00069 0.00125 -0.00307
Se5 -0.00127 -0.00031 -0.00138
Se6 -0.00030 0.00078 -0.00118
Se7 0.00043 0.00008 -0.00167
Se8 -0.00056 0.00027 -0.00169
Se9 -0.00008 -0.00015 -0.00126
Se10 0.00000 0.00025 -0.00219
Se11 0.00059 0.00063 0.00009
Se12 0.00013 -0.00003 -0.00034
Se13 -0.00443 -0.00295 0.00319
Se14 -0.00872 -0.00353 0.12341
Se15 -0.00478 0.00340 0.00071
Se16 0.04763 0.04836 0.04388
Se17 -0.01879 -0.00139 0.02931
Se18 0.00961 -0.05046 0.02624
Sn1 -0.00012 -0.00003 0.00450
Sn2 0.00053 -0.00075 0.00431
Hg1 0.00355 0.00833 0.00257
Hg2 -0.00071 -0.00294 0.00576

Si6 moved by -0.00178 0.00100 -0.01486; energy -142148.784576
Si1 -0.00044 0.00089 -0.00331
Si2 -0.00075 -0.00063 -0.00328
Si3 -0.00010 -0.00034 -0.00179
Si4 -0.04034 0.00140 0.01992
Si5 0.00159 0.00126 -0.00496
Si6 0.06156 -0.00684 0.23122
Se1 -0.00010 -0.00054 0.00020
Se2 0.00016 0.00066 -0.00001
Se3 -0.00050 0.00074 -0.00009
Se4 0.00003 0.00006 0.00176
Se5 0.00094 -0.00007 0.00168
Se6 -0.00008 -0.00031 0.00211
Se7 -0.00012 -0.00004 0.00055
Se8 -0.00016 -0.00020 0.00055
Se9 -0.00015 0.00044 0.00068
Se10 0.00124 -0.00020 0.00328
Se11 -0.00194 0.00048 -0.00013
Se12 0.00001 0.00073 0.00121
Se13 0.00492 0.00312 -0.00279
Se14 0.00938 0.00358 -0.13267
Se15 0.00480 -0.00246 -0.00121
Se16 -0.04614 -0.04534 -0.04257
Se17 0.01929 0.00123 -0.02974
Se18 -0.00873 0.04927 -0.02611
Sn1 0.00018 -0.00003 -0.00237
Sn2 -0.00003 0.00079 -0.00317
Hg1 -0.00390 -0.00904 -0.00456
Hg2 -0.00062 0.00139 -0.00439

Se1 moved by 0.01500 0.00000 -0.00001; energy -142148.785139
Si1 0.00036 -0.00105 -0.00031
Si2 0.09838 -0.00596 -0.04579
Si3 -0.00005 -0.00087 0.00118
Si4 0.00066 -0.00505 0.00260
Si5 0.00039 0.00002 -0.00119
Si6 -0.00113 -0.00168 -0.00017
Se1 -0.15863 -0.02494 0.03471
Se2 0.02264 0.00116 -0.00437
Se3 0.01173 0.00465 0.00249
Se4 0.00053 0.00106 -0.00083
Se5 -0.00003 -0.00022 0.00013
Se6 -0.00019 0.00029 0.00038
Se7 0.00071 0.00061 -0.00055
Se8 -0.00037 -0.00094 -0.00174
Se9 0.00090 0.00043 0.00086
Se10 0.00064 0.00007 0.00035
Se11 -0.00062 0.00062 -0.00005
Se12 0.00008 0.00037 0.00035
Se13 0.00193 0.00369 -0.00043
Se14 -0.00002 0.00041 0.00075
Se15 0.00394 0.00157 -0.00698
Se16 0.00078 0.00092 0.00021
Se17 0.00025 0.00058 0.00030
Se18 0.00035 -0.00001 0.00022
Sn1 -0.00037 0.00034 0.00180
Sn2 0.01801 0.02489 0.01604
Hg1 -0.00022 -0.00018 -0.00084
Hg2 -0.00064 -0.00079 0.00087

Se1 moved by -0.01500 0.00000 0.00001; energy -142148.785104
Si1 0.00055 -0.00065 -0.00059
Si2 -0.10673 0.00525 0.05003
Si3 0.00016 0.00067 0.00107
Si4 -0.00156 0.00468 -0.00352
Si5 0.00051 0.00024 -0.00159
Si6 0.00031 -0.00031 -0.00020
Se1 0.16595 0.02392 -0.03909
Se2 -0.02231 -0.00124 0.00380
Se3 -0.01229 -0.00406 -0.00289
Se4 0.00019 0.00026 -0.00048
Se5 -0.00030 -0.00015 0.00018
Se6 -0.00019 0.00018 0.00055
Se7 -0.00040 -0.00056 -0.00058
Se8 -0.00037 0.00101 0.00060
Se9 -0.00114 -0.00014 -0.00148
Se10 0.00060 -0.00001 0.00070
Se11 -0.00073 0.00051 0.00000
Se12 0.00005 0.00033 0.00053
Se13 -0.00148 -0.00349 0.00082
Se14 0.00103 -0.00054 -0.00062
Se15 -0.00398 -0.00065 0.00648
Se16 -0.00027 0.00079 0.00129
Se17 -0.00022 -0.00066 -0.00037
Se18 0.00021 0.00007 0.00007
Sn1 0.00042 -0.00038 0.00034
Sn2 -0.01720 -0.02376 -0.01438
Hg1 -0.00013 -0.00060 -0.00114
Hg2 -0.00068 -0.00071 0.00048

Se1 moved by 0.00744 0.01303 -0.00001; energy -142148.785267
Si1 0.00032 -0.00099 -0.00035
Si2 0.03234 0.00790 -0.01826
Si3 0.00015 -0.00078 0.00103
Si4 -0.00120 -0.00504 0.00267
Si5 0.00037 0.00012 -0.00131
Si6 -0.00129 -0.00080 0.00057
Se1 -0.10271 -0.10705 -0.02736
Se2 0.00343 0.00444 -0.00002
Se3 0.01872 0.01561 0.00619
Se4 0.00046 0.00097 -0.00074
Se5 0.00010 -0.00019 0.00017
Se6 -0.00017 0.00025 0.00045
Se7 0.00062 0.00053 -0.00084
Se8 -0.00098 0.00036 0.00023
Se9 0.00083 0.00034 0.00011
Se10 0.00066 0.00004 0.00046
Se11 -0.00064 0.00071 -0.00004
Se12 0.00011 0.00037 0.00040
Se13 0.00213 0.00427 -0.00041
Se14 0.00034 -0.00005 -0.00090
Se15 0.00332 -0.00077 -0.00444
Se16 0.00064 0.00074 0.00028
Se17 0.00081 0.00059 0.00033
Se18 0.00025 0.00018 -0.00031
Sn1 -0.00060 0.00022 0.00159
Sn2 0.04279 0.07898 0.04068
Hg1 -0.00011 -0.00017 -0.00106
Hg2 -0.00069 -0.00080 0.00089

Se1 moved by -0.00744 -0.01303 0.00001; energy -142148.785291
Si1 0.00059 -0.00070 -0.00055
Si2 -0.03456 -0.00844 0.01941
Si3 -0.00004 0.00057 0.00122
Si4 0.00032 0.00460 -0.00358
Si5 0.00052 0.00014 -0.00147
Si6 0.00047 -0.00118 -0.00094
Se1 0.10072 0.10216 0.02394
Se2 -0.00270 -0.00458 -0.00067
Se3 -0.01917 -0.01484 -0.00653
Se4 0.00026 0.00035 -0.00057
Se5 -0.00043 -0.00018 0.00014
Se6 -0.00021 0.00022 0.00048
Se7 -0.00031 -0.00047 -0.00030
Se8 0.00026 -0.00028 -0.00137
Se9 -0.00106 -0.00005 -0.00071
Se10 0.00058 0.00003 0.00059
Se11 -0.00071 0.00042 -0.00001
Se12 0.00002 0.00033 0.00047
Se13 -0.00160 -0.00396 0.00083
Se14 0.00065 -0.00007 0.00102
Se15 -0.00329 0.00176 0.00383
Se16 -0.00013 0.00098 0.00122
Se17 -0.00077 -0.00065 -0.00039
Se18 0.00031 -0.00013 0.00060
Sn1 0.00065 -0.00028 0.00055
Sn2 -0.03951 -0.07443 -0.03678
Hg1 -0.00024 -0.00061 -0.00092
Hg2 -0.00064 -0.00070 0.00046

Se1 moved by 0.00178 -0.00100 0.01486; energy -142148.785874
Si1 0.00003 -0.00023 -0.00109
Si2 -0.03246 0.00464 0.03449
Si3 0.00060 0.00006 0.00104
Si4 -0.00198 0.00081 -0.00002
Si5 0.00016 0.00048 -0.00229
Si6 -0.00074 -0.00149 -0.00054
Se1 0.01872 -0.04598 -0.06764
Se2 -0.00100 -0.00126 -0.00525
Se3 0.00375 0.00200 -0.00470
Se4 0.00004 0.00036 0.00016
Se5 0.00052 -0.00004 0.00060
Se6 0.00001 -0.00003 0.00097
Se7 -0.00007 -0.00038 -0.00038
Se8 -0.00112 0.00133 0.00071
Se9 0.00118 0.00024 0.00104
Se10 0.00068 -0.00013 0.00121
Se11 -0.00040 0.00046 0.00060
Se12 0.00030 0.00036 0.00085
Se13 0.00293 0.00430 -0.00176
Se14 0.00176 -0.00041 0.00362
Se15 -0.00911 -0.00044 0.00582
Se16 -0.00001 0.00116 0.00139
Se17 0.00057 0.00058 0.00011
Se18 0.00050 -0.00044 0.00092
Sn1 -0.00042 -0.00029 0.00075
Sn2 0.01643 0.03572 0.03113
Hg1 -0.00017 -0.00056 -0.00166
Hg2 -0.00071 -0.00083 -0.00011

Se1 moved by -0.00178 0.00100 -0.01486; energy -142148.785874
Si1 0.00089 -0.00146 0.00018
Si2 0.03140 -0.00550 -0.03455
Si3 -0.00049 -0.00027 0.00117
Si4 0.00109 -0.00119 -0.00086
Si5 0.00073 -0.00023 -0.00049
Si6 -0.00008 -0.00052 0.00017
Se1 -0.01889 0.04581 0.06818
Se2 0.00154 0.00105 0.00463
Se3 -0.00417 -0.00141 0.00442
Se4 0.00069 0.00096 -0.00146
Se5 -0.00085 -0.00034 -0.00029
Se6 -0.00039 0.00050 -0.00005
Se7 0.00038 0.00043 -0.00074
Se8 0.00041 -0.00129 -0.00187
Se9 -0.00145 0.00007 -0.00165
Se10 0.00056 0.00020 -0.00016
Se11 -0.00095 0.00067 -0.00065
Se12 -0.00017 0.00034 0.00002
Se13 -0.00242 -0.00405 0.00216
Se14 -0.00072 0.00025 -0.00338
Se15 0.00896 0.00134 -0.00623
Se16 0.00051 0.00056 0.00011
Se17 -0.00054 -0.00065 -0.00019
Se18 0.00006 0.00049 -0.00062
Sn1 0.00047 0.00023 0.00135
Sn2 -0.01576 -0.03512 -0.03035
Hg1 -0.00018 -0.00022 -0.00033
Hg2 -0.00062 -0.00068 0.00146

Se2 moved by 0.01500 0.00000 -0.00001; energy -142148.785330
Si1 0.00046 -0.00098 -0.00029
Si2 0.02338 -0.02752 0.01724
Si3 -0.00001 0.00080 0.00093
Si4 -0.00178 0.00421 0.00058
Si5 0.00048 0.00008 -0.00124
Si6 -0.00082 -0.00074 -0.00007
Se1 0.02234 -0.00921 -0.00469
Se2 -0.13386 0.04162 0.01985
Se3 0.00569 -0.00003 0.00009
Se4 0.00051 0.00041 -0.00099
Se5 -0.00025 -0.00017 0.00010
Se6 -0.00024 0.00027 0.00039
Se7 0.00060 -0.00050 0.00089
Se8 -0.00015 -0.00002 -0.00083
Se9 0.00029 -0.00062 -0.00030
Se10 0.00058 0.00004 0.00037
Se11 -0.00070 0.00060 -0.00010
Se12 0.00002 0.00034 0.00038
Se13 0.00233 -0.00183 -0.00279
Se14 0.00019 -0.00021 0.00033
Se15 0.00240 -0.00542 0.00175
Se16 0.00020 0.00083 0.00087
Se17 0.00023 -0.00066 0.00061
Se18 0.00051 -0.00003 -0.00022
Sn1 0.00033 -0.00011 0.00111
Sn2 0.07790 -0.00011 -0.03398
Hg1 0.00004 -0.00030 -0.00087
Hg2 -0.00066 -0.00076 0.00089

Se2 moved by -0.01500 0.00000 0.00001; energy -142148.785298
Si1 0.00045 -0.00072 -0.00061
Si2 -0.02398 0.02529 -0.01618
Si3 0.00012 -0.00101 0.00133
Si4 0.00090 -0.00463 -0.00152
Si5 0.00042 0.00017 -0.00154
Si6 0.00001 -0.00125 -0.00029
Se1 -0.02261 0.00941 0.00453
Se2 0.13936 -0.04100 -0.02352
Se3 -0.00624 0.00090 -0.00048
Se4 0.00021 0.00091 -0.00032
Se5 -0.00007 -0.00021 0.00021
Se6 -0.00014 0.00021 0.00053
Se7 -0.00030 0.00054 -0.00204
Se8 -0.00058 0.00008 -0.00032
Se9 -0.00054 0.00092 -0.00029
Se10 0.00066 0.00003 0.00067
Se11 -0.00065 0.00054 0.00006
Se12 0.00011 0.00036 0.00049
Se13 -0.00194 0.00203 0.00323
Se14 0.00081 0.00009 -0.00022
Se15 -0.00248 0.00639 -0.00228
Se16 0.00030 0.00088 0.00063
Se17 -0.00021 0.00060 -0.00070
Se18 0.00005 0.00009 0.00051
Sn1 -0.00028 0.00005 0.00101
Sn2 -0.08234 0.00055 0.03775
Hg1 -0.00039 -0.00048 -0.00111
Hg2 -0.00067 -0.00074 0.00047

Se2 moved by 0.00744 0.01303 -0.00001; energy -142148.785613
Si1 0.00059 -0.00098 -0.00024
Si2 -0.02237 0.06852 -0.03228
Si3 -0.00048 -0.00028 0.00138
Si4 0.00096 -0.00171 -0.00080
Si5 0.00050 -0.00001 -0.00115
Si6 -0.00010 -0.00027 -0.00083
Se1 0.01204 -0.00055 -0.00326
Se2 -0.03212 -0.09302 0.06119
Se3 -0.00644 0.01885 -0.00462
Se4 0.00049 0.00066 -0.00083
Se5 -0.00021 -0.00019 -0.00005
Se6 -0.00023 0.00033 0.00029
Se7 0.00000 -0.00015 -0.00103
Se8 0.00018 0.00045 -0.00110
Se9 -0.00017 0.00029 0.00024
Se10 0.00061 0.00013 0.00033
Se11 -0.00074 0.00059 -0.00020
Se12 0.00002 0.00035 0.00033
Se13 -0.00045 -0.00080 -0.00018
Se14 -0.00001 -0.00022 0.00142
Se15 -0.00191 0.00310 -0.00168
Se16 0.00040 0.00095 0.00104
Se17 -0.00064 0.00017 -0.00036
Se18 0.00014 0.00009 -0.00001
Sn1 -0.00011 0.00036 0.00122
Sn2 0.05081 0.00456 -0.01890
Hg1 -0.00012 -0.00045 -0.00083
Hg2 -0.00065 -0.00077 0.00089

Se2 moved by -0.00744 -0.01303 0.00001; energy -142148.785612
Si1 0.00033 -0.00072 -0.00065
Si2 0.02304 -0.07052 0.03380
Si3 0.00060 0.00008 0.00089
Si4 -0.00179 0.00136 -0.00013
Si5 0.00040 0.00026 -0.00162
Si6 -0.00071 -0.00171 0.00045
Se1 -0.01233 0.00085 0.00306
Se2 0.03154 0.09346 -0.06323
Se3 0.00618 -0.01835 0.00431
Se4 0.00023 0.00066 -0.00048
Se5 -0.00012 -0.00018 0.00035
Se6 -0.00015 0.00015 0.00063
Se7 0.00030 0.00018 -0.00009
Se8 -0.00089 -0.00037 -0.00005
Se9 -0.00007 0.00002 -0.00083
Se10 0.00063 -0.00006 0.00072
Se11 -0.00061 0.00054 0.00015
Se12 0.00011 0.00035 0.00054
Se13 0.00093 0.00097 0.00051
Se14 0.00101 0.00010 -0.00127
Se15 0.00188 -0.00214 0.00114
Se16 0.00010 0.00077 0.00047
Se17 0.00064 -0.00025 0.00027
Se18 0.00042 -0.00003 0.00030
Sn1 0.00015 -0.00042 0.00090
Sn2 -0.05091 -0.00391 0.02054
Hg1 -0.00023 -0.00033 -0.00114
Hg2 -0.00068 -0.00073 0.00047

Se2 moved by 0.00178 -0.00100 0.01486; energy -142148.785734
Si1 0.00020 -0.00014 -0.00129
Si2 0.02166 -0.05608 0.04804
Si3 0.00084 0.00009 0.00060
Si4 -0.00376 0.00292 0.00145
Si5 0.00028 0.00066 -0.00243
Si6 -0.00138 -0.00053 -0.00027
Se1 -0.00150 0.00144 -0.00483
Se2 0.00219 0.07318 -0.07638
Se3 0.00369 -0.00403 -0.00426
Se4 0.00005 0.00042 0.00036
Se5 0.00013 -0.00010 0.00057
Se6 0.00000 -0.00009 0.00108
Se7 0.00115 -0.00102 0.00179
Se8 -0.00079 -0.00075 0.00060
Se9 -0.00076 0.00106 0.00042
Se10 0.00063 -0.00031 0.00135
Se11 -0.00046 0.00047 0.00053
Se12 0.00025 0.00037 0.00088
Se13 -0.00392 0.00030 0.00185
Se14 0.00163 0.00014 0.00216
Se15 0.00727 -0.01210 0.00207
Se16 0.00058 0.00112 0.00115
Se17 0.00143 -0.00169 0.00098
Se18 0.00038 -0.00021 0.00073
Sn1 -0.00011 -0.00059 -0.00070
Sn2 -0.02873 -0.00350 0.02574
Hg1 -0.00016 -0.00026 -0.00194
Hg2 -0.00079 -0.00078 -0.00025

Se2 moved by -0.00178 0.00100 -0.01486; energy -142148.785742
Si1 0.00071 -0.00156 0.00039
Si2 -0.02174 0.05342 -0.04765
Si3 -0.00075 -0.00029 0.00163
Si4 0.00286 -0.00323 -0.00231
Si5 0.00062 -0.00040 -0.00034
Si6 0.00055 -0.00146 -0.00009
Se1 0.00141 -0.00111 0.00468
Se2 -0.00261 -0.07157 0.07612
Se3 -0.00410 0.00480 0.00393
Se4 0.00067 0.00089 -0.00167
Se5 -0.00046 -0.00027 -0.00026
Se6 -0.00038 0.00056 -0.00016
Se7 -0.00089 0.00109 -0.00297
Se8 0.00008 0.00084 -0.00176
Se9 0.00054 -0.00077 -0.00101
Se10 0.00061 0.00037 -0.00030
Se11 -0.00089 0.00067 -0.00058
Se12 -0.00012 0.00033 -0.00001
Se13 0.00435 -0.00011 -0.00147
Se14 -0.00061 -0.00024 -0.00199
Se15 -0.00715 0.01278 -0.00245
Se16 -0.00007 0.00059 0.00035
Se17 -0.00139 0.00158 -0.00103
Se18 0.00018 0.00026 -0.00044
Sn1 0.00016 0.00054 0.00283
Sn2 0.02911 0.00353 -0.02502
Hg1 -0.00019 -0.00051 -0.00005
Hg2 -0.00054 -0.00073 0.00160

Se3 moved by 0.01500 0.00000 -0.00001; energy -142148.785683
Si1 0.00036 -0.00059 -0.00081
Si2 0.04248 0.05011 0.03424
Si3 0.00054 -0.00041 0.00082
Si4 -0.00197 -0.00018 -0.00136
Si5 0.00036 0.00027 -0.00180
Si6 -0.00012 -0.00098 0.00011
Se1 0.01193 0.01521 0.00349
Se2 0.00621 -0.01078 0.00219
Se3 -0.08720 -0.01335 -0.06547
Se4 0.00031 0.00059 -0.00022
Se5 -0.00004 -0.00001 0.00033
Se6 -0.00010 0.00014 0.00070
Se7 0.00009 -0.00006 -0.00128
Se8 0.00001 0.00026 0.00000
Se9 -0.00053 0.00067 -0.00033
Se10 0.00065 -0.00005 0.00086
Se11 -0.00058 0.00052 0.00019
Se12 0.00013 0.00036 0.00061
Se13 -0.00004 -0.00014 0.00039
Se14 0.00068 0.00014 0.00017
Se15 -0.00086 0.00131 0.00075
Se16 0.00024 0.00087 0.00094
Se17 0.00057 -0.00002 -0.00035
Se18 0.00030 0.00003 0.00050
Sn1 -0.00041 -0.00040 0.00053
Sn2 0.02792 -0.04230 0.02578
Hg1 -0.00026 -0.00046 -0.00128
Hg2 -0.00068 -0.00074 0.00030

Se3 moved by -0.01500 0.00000 0.00001; energy -142148.785687
Si1 0.00056 -0.00111 -0.00009
Si2 -0.04340 -0.04953 -0.03282
Si3 -0.00042 0.00021 0.00143
Si4 0.00113 -0.00018 0.00046
Si5 0.00053 -0.00002 -0.00096
Si6 -0.00070 -0.00101 -0.00049
Se1 -0.01208 -0.01471 -0.00365
Se2 -0.00572 0.01055 -0.00280
Se3 0.08709 0.01316 0.06377
Se4 0.00041 0.00073 -0.00110
Se5 -0.00029 -0.00036 -0.00002
Se6 -0.00029 0.00033 0.00022
Se7 0.00019 0.00011 0.00016
Se8 -0.00075 -0.00020 -0.00116
Se9 0.00030 -0.00037 -0.00025
Se10 0.00059 0.00012 0.00018
Se11 -0.00077 0.00062 -0.00024
Se12 0.00000 0.00033 0.00025
Se13 0.00048 0.00034 -0.00005
Se14 0.00031 -0.00026 -0.00003
Se15 0.00080 -0.00041 -0.00133
Se16 0.00026 0.00085 0.00057
Se17 -0.00056 -0.00006 0.00027
Se18 0.00026 0.00003 -0.00021
Sn1 0.00047 0.00033 0.00163
Sn2 -0.02768 0.04159 -0.02412
Hg1 -0.00009 -0.00032 -0.00069
Hg2 -0.00065 -0.00076 0.00107

Se3 moved by 0.00744 0.01303 -0.00001; energy -142148.785119
Si1 0.00019 -0.00062 -0.00072
Si2 0.05424 0.08593 0.05321
Si3 0.00027 0.00061 0.00086
Si4 -0.00183 0.00481 -0.00175
Si5 0.00040 0.00026 -0.00167
Si6 -0.00044 -0.00126 -0.00040
Se1 0.00971 0.02067 0.00363
Se2 0.00279 0.01358 -0.00163
Se3 -0.05724 -0.15626 -0.04102
Se4 0.00034 0.00042 -0.00048
Se5 -0.00011 0.00014 0.00053
Se6 -0.00014 0.00011 0.00064
Se7 -0.00058 0.00101 -0.00005
Se8 -0.00029 0.00027 -0.00023
Se9 0.00045 0.00080 -0.00229
Se10 0.00057 -0.00007 0.00075
Se11 -0.00059 0.00046 0.00017
Se12 0.00011 0.00034 0.00061
Se13 -0.00219 0.00035 -0.00249
Se14 0.00080 -0.00013 0.00046
Se15 0.00368 0.00135 0.00586
Se16 0.00024 0.00116 0.00074
Se17 0.00041 -0.00076 0.00003
Se18 0.00033 0.00012 0.00081
Sn1 0.00036 -0.00080 0.00111
Sn2 -0.01059 0.02852 -0.01575
Hg1 -0.00026 -0.00031 -0.00117
Hg2 -0.00063 -0.00068 0.00022

Se3 moved by -0.00744 -0.01303 0.00001; energy -142148.785147
Si1 0.00072 -0.00108 -0.00017
Si2 -0.05155 -0.08088 -0.04869
Si3 -0.00016 -0.00082 0.00137
Si4 0.00097 -0.00515 0.00084
Si5 0.00049 -0.00001 -0.00110
Si6 -0.00038 -0.00073 0.00002
Se1 -0.00977 -0.02030 -0.00375
Se2 -0.00232 -0.01351 0.00099
Se3 0.05224 0.15159 0.03604
Se4 0.00039 0.00090 -0.00083
Se5 -0.00021 -0.00052 -0.00022
Se6 -0.00024 0.00037 0.00028
Se7 0.00089 -0.00095 -0.00107
Se8 -0.00043 -0.00020 -0.00092
Se9 -0.00068 -0.00051 0.00169
Se10 0.00067 0.00014 0.00029
Se11 -0.00076 0.00067 -0.00022
Se12 0.00001 0.00036 0.00026
Se13 0.00267 -0.00013 0.00285
Se14 0.00020 0.00000 -0.00033
Se15 -0.00369 -0.00044 -0.00634
Se16 0.00026 0.00056 0.00077
Se17 -0.00038 0.00068 -0.00011
Se18 0.00023 -0.00006 -0.00051
Sn1 -0.00032 0.00074 0.00102
Sn2 0.01193 -0.02944 0.01753
Hg1 -0.00008 -0.00047 -0.00081
Hg2 -0.00069 -0.00082 0.00113

Se3 moved by 0.00178 -0.00100 0.01486; energy -142148.785557
Si1 -0.00003 -0.00030 -0.00139
Si2 0.03426 0.04210 0.04903
Si3 0.00057 -0.00041 0.00013
Si4 -0.00271 0.00082 -0.00242
Si5 0.00028 0.00057 -0.00250
Si6 -0.00060 -0.00090 -0.00015
Se1 0.00366 0.00664 -0.00432
Se2 0.00122 -0.00804 -0.00429
Se3 -0.07448 0.00275 -0.09590
Se4 0.00026 0.00051 0.00022
Se5 0.00027 0.00011 0.00075
Se6 0.00004 -0.00002 0.00116
Se7 -0.00052 0.00151 0.00062
Se8 0.00042 0.00002 0.00028
Se9 -0.00100 -0.00152 0.00305
Se10 0.00067 -0.00029 0.00147
Se11 -0.00047 0.00036 0.00057
Se12 0.00029 0.00044 0.00091
Se13 0.00246 -0.00512 0.00418
Se14 0.00081 0.00001 0.00098
Se15 0.00499 0.00817 0.00631
Se16 0.00029 0.00073 0.00123
Se17 -0.00018 -0.00011 0.00010
Se18 0.00028 -0.00003 0.00096
Sn1 -0.00025 -0.00079 0.00059
Sn2 0.03043 -0.04607 0.04093
Hg1 -0.00027 -0.00045 -0.00207
Hg2 -0.00071 -0.00070 -0.00042

Se3 moved by -0.00178 0.00100 -0.01486; energy -142148.785564
Si1 0.00095 -0.00140 0.00049
Si2 -0.03439 -0.04176 -0.04864
Si3 -0.00047 0.00021 0.00210
Si4 0.00185 -0.00117 0.00150
Si5 0.00062 -0.00031 -0.00027
Si6 -0.00021 -0.00109 -0.00022
Se1 -0.00394 -0.00636 0.00411
Se2 -0.00082 0.00790 0.00370
Se3 0.07263 -0.00204 0.09555
Se4 0.00046 0.00080 -0.00153
Se5 -0.00060 -0.00049 -0.00044
Se6 -0.00042 0.00050 -0.00024
Se7 0.00084 -0.00151 -0.00175
Se8 -0.00118 0.00004 -0.00144
Se9 0.00079 0.00188 -0.00371
Se10 0.00057 0.00036 -0.00042
Se11 -0.00088 0.00077 -0.00061
Se12 -0.00016 0.00026 -0.00004
Se13 -0.00199 0.00520 -0.00369
Se14 0.00017 -0.00013 -0.00083
Se15 -0.00496 -0.00708 -0.00669
Se16 0.00021 0.00097 0.00027
Se17 0.00019 0.00004 -0.00019
Se18 0.00028 0.00009 -0.00066
Sn1 0.00030 0.00075 0.00151
Sn2 -0.02916 0.04472 -0.03974
Hg1 -0.00008 -0.00033 0.00009
Hg2 -0.00061 -0.00081 0.00177

Se4 moved by 0.01500 0.00000 -0.00001; energy -142148.785852
Si1 0.03506 0.05097 -0.01221
Si2 -0.00051 -0.00061 0.00075
Si3 0.01238 0.00464 0.01086
Si4 -0.00024 -0.00015 -0.00021
Si5 0.00062 0.00022 -0.00121
Si6 -0.00021 -0.00113 0.00012
Se1 0.00006 0.00020 -0.00044
Se2 0.00035 -0.00004 -0.00064
Se3 -0.00022 0.00032 -0.00026
Se4 -0.06530 -0.06095 0.00713
Se5 0.01488 0.01078 0.00227
Se6 0.00283 -0.00447 0.00074
Se7 0.00144 0.00535 -0.00698
Se8 0.00167 0.00102 0.00835
Se9 0.00042 -0.00316 -0.00597
Se10 0.00042 -0.00021 0.00041
Se11 -0.00112 0.00080 -0.00001
Se12 -0.00006 -0.00006 0.00040
Se13 0.00022 0.00000 0.00000
Se14 0.00039 -0.00004 -0.00013
Se15 -0.00005 0.00055 -0.00045
Se16 0.00022 0.00075 0.00059
Se17 -0.00002 0.00000 -0.00024
Se18 0.00026 0.00017 -0.00014
Sn1 -0.00242 -0.00403 -0.00453
Sn2 0.00013 0.00016 0.00124
Hg1 -0.00019 -0.00032 -0.00057
Hg2 -0.00101 -0.00073 0.00115

Se4 moved by -0.01500 0.00000 0.00001; energy -142148.785841
Si1 -0.03419 -0.05123 0.01071
Si2 -0.00036 -0.00031 -0.00020
Si3 -0.01252 -0.00495 -0.00945
Si4 -0.00062 -0.00020 -0.00071
Si5 0.00029 -0.00002 -0.00165
Si6 -0.00060 -0.00086 -0.00049
Se1 -0.00028 0.00017 0.00025
Se2 0.00005 -0.00017 0.00002
Se3 -0.00012 0.00033 -0.00007
Se4 0.06601 0.06085 -0.00700
Se5 -0.01503 -0.01095 -0.00199
Se6 -0.00320 0.00488 0.00025
Se7 -0.00114 -0.00537 0.00596
Se8 -0.00240 -0.00100 -0.00943
Se9 -0.00059 0.00345 0.00538
Se10 0.00083 0.00029 0.00067
Se11 -0.00022 0.00032 -0.00003
Se12 0.00022 0.00085 0.00038
Se13 0.00024 0.00017 0.00033
Se14 0.00061 -0.00008 0.00027
Se15 0.00004 0.00037 -0.00010
Se16 0.00027 0.00097 0.00091
Se17 0.00003 -0.00008 0.00016
Se18 0.00030 -0.00011 0.00043
Sn1 0.00247 0.00401 0.00659
Sn2 0.00036 -0.00010 -0.00003
Hg1 -0.00016 -0.00046 -0.00141
Hg2 -0.00031 -0.00077 0.00025

Se4 moved by 0.00744 0.01303 -0.00001; energy -142148.784998
Si1 0.06288 0.11523 -0.02425
Si2 -0.00070 -0.00046 0.00087
Si3 0.01050 0.01915 0.02945
Si4 0.00008 -0.00020 0.00022
Si5 0.00053 0.00235 0.00393
Si6 -0.00010 -0.00129 0.00045
Se1 0.00032 0.00031 -0.00057
Se2 0.00006 0.00005 -0.00065
Se3 -0.00026 0.00012 -0.00035
Se4 -0.08707 -0.15858 0.00796
Se5 0.01034 0.01072 0.00252
Se6 0.00273 0.01089 -0.00540
Se7 0.00344 0.00889 -0.01351
Se8 -0.00155 -0.00212 0.00318
Se9 -0.00294 -0.00007 0.00328
Se10 0.00098 0.00014 -0.00117
Se11 -0.00112 0.00049 -0.00058
Se12 0.00014 -0.00169 0.00067
Se13 0.00015 -0.00008 -0.00019
Se14 0.00030 -0.00002 -0.00036
Se15 -0.00010 0.00065 -0.00088
Se16 0.00025 0.00058 0.00051
Se17 -0.00004 0.00010 -0.00060
Se18 0.00024 0.00028 -0.00040
Sn1 0.00177 -0.00410 -0.00724
Sn2 0.00026 0.00016 0.00204
Hg1 -0.00014 -0.00013 -0.00007
Hg2 -0.00096 -0.00140 0.00113

Se4 moved by -0.00744 -0.01303 0.00001; energy -142148.785016
Si1 -0.05809 -0.10994 0.02056
Si2 -0.00017 -0.00046 -0.00030
Si3 -0.01051 -0.01961 -0.02778
Si4 -0.00092 -0.00015 -0.00112
Si5 0.00038 -0.00211 -0.00662
Si6 -0.00071 -0.00072 -0.00081
Se1 -0.00053 0.00006 0.00037
Se2 0.00034 -0.00026 0.00002
Se3 -0.00008 0.00052 0.00001
Se4 0.08389 0.15287 -0.00569
Se5 -0.01034 -0.01103 -0.00223
Se6 -0.00320 -0.01014 0.00618
Se7 -0.00319 -0.00890 0.01254
Se8 0.00076 0.00212 -0.00438
Se9 0.00269 0.00032 -0.00390
Se10 0.00028 -0.00005 0.00221
Se11 -0.00025 0.00064 0.00054
Se12 0.00001 0.00246 0.00009
Se13 0.00031 0.00025 0.00051
Se14 0.00070 -0.00010 0.00048
Se15 0.00008 0.00027 0.00032
Se16 0.00025 0.00113 0.00099
Se17 0.00005 -0.00018 0.00051
Se18 0.00033 -0.00022 0.00068
Sn1 -0.00170 0.00407 0.00925
Sn2 0.00023 -0.00011 -0.00081
Hg1 -0.00021 -0.00065 -0.00189
Hg2 -0.00036 -0.00010 0.00026

Se4 moved by 0.00178 -0.00100 0.01486; energy -142148.784995
Si1 -0.00058 -0.01108 0.02148
Si2 -0.00035 -0.00069 -0.00206
Si3 0.00532 0.01834 0.13133
Si4 -0.00210 -0.00029 -0.00221
Si5 -0.00201 0.00292 -0.00074
Si6 -0.00197 -0.00128 -0.00245
Se1 -0.00029 0.00018 0.00072
Se2 -0.00010 -0.00011 0.00072
Se3 0.00026 0.00029 0.00065
Se4 0.00354 0.00614 -0.18185
Se5 -0.00427 -0.00251 -0.00642
Se6 -0.00061 -0.00501 -0.00086
Se7 -0.00113 -0.00330 0.00101
Se8 0.00628 0.00320 0.00785
Se9 -0.00452 0.00564 0.00548
Se10 0.00164 -0.00103 0.00175
Se11 0.00007 0.00194 0.00048
Se12 -0.00320 -0.01030 0.00773
Se13 0.00052 0.00071 0.00165
Se14 0.00143 -0.00002 0.00151
Se15 0.00041 -0.00006 0.00134
Se16 0.00107 0.00128 0.00293
Se17 0.00040 -0.00032 0.00120
Se18 0.00043 -0.00037 0.00144
Sn1 0.00058 -0.00265 0.01272
Sn2 0.00040 0.00017 -0.00197
Hg1 -0.00032 -0.00021 -0.00273
Hg2 -0.00093 -0.00156 -0.00070

Se4 moved by -0.00178 0.00100 -0.01486; energy -142148.785062
Si1 0.00169 0.00956 -0.02234
Si2 -0.00052 -0.00024 0.00258
Si3 -0.00546 -0.01757 -0.11988
Si4 0.00122 -0.00006 0.00127
Si5 0.00289 -0.00270 -0.00215
Si6 0.00114 -0.00071 0.00205
Se1 0.00007 0.00019 -0.00091
Se2 0.00050 -0.00010 -0.00133
Se3 -0.00060 0.00036 -0.00098
Se4 -0.00278 -0.00604 0.17089
Se5 0.00383 0.00205 0.00667
Se6 0.00023 0.00545 0.00189
Se7 0.00136 0.00321 -0.00196
Se8 -0.00680 -0.00306 -0.00872
Se9 0.00421 -0.00520 -0.00592
Se10 -0.00043 0.00110 -0.00069
Se11 -0.00140 -0.00086 -0.00056
Se12 0.00342 0.01123 -0.00712
Se13 -0.00005 -0.00053 -0.00129
Se14 -0.00042 -0.00010 -0.00136
Se15 -0.00043 0.00097 -0.00187
Se16 -0.00057 0.00044 -0.00141
Se17 -0.00039 0.00024 -0.00127
Se18 0.00013 0.00042 -0.00112
Sn1 -0.00053 0.00258 -0.01037
Sn2 0.00010 -0.00011 0.00316
Hg1 -0.00002 -0.00057 0.00074
Hg2 -0.00039 0.00004 0.00200

Se5 moved by 0.01500 0.00000 -0.00001; energy -142148.784979
Si1 0.13868 -0.00003 0.01157
Si2 -0.00017 -0.00060 -0.00106
Si3 -0.00166 0.00410 0.01264
Si4 -0.00123 -0.00026 -0.00139
Si5 0.00272 -0.00032 -0.00625
Si6 -0.00096 -0.00068 -0.00121
Se1 0.00003 0.00041 0.00059
Se2 0.00011 -0.00010 0.00000
Se3 -0.00004 0.00030 0.00025
Se4 0.01521 0.00390 -0.00625
Se5 -0.17958 -0.00225 -0.00508
Se6 0.01217 -0.00145 0.00587
Se7 -0.00116 -0.00002 -0.00290
Se8 -0.00166 -0.00075 -0.00339
Se9 0.00569 -0.00184 0.00532
Se10 -0.00034 -0.00043 0.00119
Se11 -0.00066 0.00056 -0.00015
Se12 0.00114 0.00093 0.00249
Se13 0.00042 0.00046 0.00090
Se14 0.00086 -0.00012 0.00079
Se15 0.00014 0.00023 0.00049
Se16 0.00038 0.00099 0.00132
Se17 0.00018 -0.00019 0.00066
Se18 0.00023 -0.00045 0.00094
Sn1 0.01025 -0.00171 -0.01482
Sn2 0.00008 -0.00020 -0.00058
Hg1 -0.00011 -0.00043 -0.00187
Hg2 -0.00072 -0.00007 -0.00006

Se5 moved by -0.01500 0.00000 0.00001; energy -142148.784934
Si1 -0.14757 -0.00192 -0.01434
Si2 -0.00070 -0.00032 0.00162
Si3 0.00173 -0.00426 -0.01055
Si4 0.00038 -0.00009 0.00048
Si5 -0.00181 0.00064 0.00356
Si6 0.00015 -0.00132 0.00085
Se1 -0.00024 -0.00004 -0.00079
Se2 0.00029 -0.00011 -0.00062
Se3 -0.00030 0.00034 -0.00059
Se4 -0.01470 -0.00283 0.00506
Se5 0.18921 0.00222 0.00797
Se6 -0.01277 0.00213 -0.00506
Se7 0.00147 0.00002 0.00175
Se8 0.00099 0.00082 0.00222
Se9 -0.00582 0.00213 -0.00579
Se10 0.00159 0.00051 -0.00015
Se11 -0.00069 0.00053 0.00011
Se12 -0.00106 -0.00024 -0.00176
Se13 0.00004 -0.00030 -0.00058
Se14 0.00014 0.00000 -0.00066
Se15 -0.00016 0.00069 -0.00105
Se16 0.00011 0.00072 0.00017
Se17 -0.00016 0.00011 -0.00075
Se18 0.00033 0.00051 -0.00066
Sn1 -0.01002 0.00161 0.01635
Sn2 0.00041 0.00026 0.00181
Hg1 -0.00023 -0.00035 -0.00008
Hg2 -0.00062 -0.00144 0.00143

Se5 moved by 0.00744 0.01303 -0.00001; energy -142148.785848
Si1 0.07201 0.00601 0.00802
Si2 -0.00043 -0.00074 -0.00059
Si3 -0.00343 0.00039 0.01000
Si4 -0.00095 -0.00015 -0.00106
Si5 0.00309 0.00163 -0.00072
Si6 -0.00066 -0.00067 -0.00080
Se1 -0.00007 0.00031 0.00038
Se2 0.00017 -0.00011 -0.00008
Se3 0.00005 0.00056 0.00031
Se4 0.01707 0.00779 -0.00619
Se5 -0.09243 -0.02214 -0.00987
Se6 -0.00256 0.00412 -0.00019
Se7 -0.00053 0.00340 0.00216
Se8 0.00098 0.00032 -0.00576
Se9 0.00336 -0.00101 0.00228
Se10 -0.00018 -0.00052 0.00132
Se11 -0.00179 -0.00067 -0.00102
Se12 0.00119 -0.00046 0.00136
Se13 0.00035 0.00028 0.00065
Se14 0.00076 -0.00014 0.00055
Se15 0.00014 0.00035 0.00026
Se16 0.00022 0.00073 0.00102
Se17 0.00010 -0.00017 0.00033
Se18 0.00024 -0.00051 0.00073
Sn1 0.00446 0.00141 -0.00150
Sn2 0.00011 0.00005 -0.00040
Hg1 0.00012 -0.00013 -0.00118
Hg2 -0.00137 0.00007 -0.00001

Se5 moved by -0.00744 -0.01303 0.00001; energy -142148.785853
Si1 -0.07305 -0.00701 -0.00936
Si2 -0.00044 -0.00018 0.00113
Si3 0.00351 -0.00057 -0.00781
Si4 0.00008 -0.00020 0.00013
Si5 -0.00214 -0.00140 -0.00211
Si6 -0.00015 -0.00132 0.00041
Se1 -0.00015 0.00006 -0.00057
Se2 0.00023 -0.00010 -0.00053
Se3 -0.00039 0.00009 -0.00063
Se4 -0.01662 -0.00651 0.00494
Se5 0.09426 0.02108 0.01126
Se6 0.00222 -0.00364 0.00115
Se7 0.00081 -0.00336 -0.00324
Se8 -0.00168 -0.00027 0.00464
Se9 -0.00353 0.00128 -0.00281
Se10 0.00142 0.00060 -0.00025
Se11 0.00040 0.00180 0.00104
Se12 -0.00113 0.00117 -0.00058
Se13 0.00011 -0.00011 -0.00031
Se14 0.00025 0.00002 -0.00041
Se15 -0.00016 0.00056 -0.00080
Se16 0.00028 0.00099 0.00048
Se17 -0.00008 0.00009 -0.00041
Se18 0.00032 0.00056 -0.00044
Sn1 -0.00433 -0.00143 0.00292
Sn2 0.00039 0.00000 0.00160
Hg1 -0.00047 -0.00065 -0.00081
Hg2 0.00005 -0.00155 0.00137

Se5 moved by 0.00178 -0.00100 0.01486; energy -142148.785053
Si1 0.01827 -0.00078 0.01740
Si2 -0.00061 -0.00062 -0.00105
Si3 0.00144 -0.00120 0.00985
Si4 -0.00137 -0.00021 -0.00149
Si5 -0.00326 0.00245 -0.00067
Si6 -0.00145 -0.00124 -0.00177
Se1 -0.00011 0.00024 0.00044
Se2 0.00013 -0.00031 0.00014
Se3 0.00001 0.00064 0.00047
Se4 0.00359 0.00216 -0.00789
Se5 -0.02824 -0.00753 -0.17167
Se6 0.00572 -0.00169 -0.00036
Se7 -0.00065 0.00299 0.00101
Se8 -0.00292 -0.00111 0.00211
Se9 0.00008 0.00025 -0.00088
Se10 0.00110 0.00148 0.00435
Se11 -0.00147 -0.00118 0.00640
Se12 0.01438 0.00039 0.00992
Se13 0.00040 0.00048 0.00097
Se14 0.00104 -0.00001 0.00086
Se15 0.00031 0.00012 0.00071
Se16 0.00045 0.00130 0.00223
Se17 0.00024 -0.00025 0.00074
Se18 0.00036 0.00023 0.00091
Sn1 -0.00637 0.00654 0.13064
Sn2 0.00027 0.00001 -0.00109
Hg1 -0.00036 -0.00026 -0.00240
Hg2 -0.00099 -0.00289 0.00012

Se5 moved by -0.00178 0.00100 -0.01486; energy -142148.785089
Si1 -0.01759 -0.00104 -0.01796
Si2 -0.00027 -0.00031 0.00154
Si3 -0.00131 0.00098 -0.00720
Si4 0.00047 -0.00013 0.00053
Si5 0.00429 -0.00217 -0.00207
Si6 0.00061 -0.00072 0.00134
Se1 -0.00010 0.00013 -0.00061
Se2 0.00027 0.00009 -0.00074
Se3 -0.00034 0.00002 -0.00078
Se4 -0.00273 -0.00080 0.00642
Se5 0.02835 0.00670 0.16380
Se6 -0.00605 0.00217 0.00130
Se7 0.00088 -0.00277 -0.00204
Se8 0.00203 0.00101 -0.00308
Se9 -0.00016 0.00004 0.00036
Se10 0.00014 -0.00150 -0.00340
Se11 0.00017 0.00230 -0.00658
Se12 -0.01449 0.00029 -0.00934
Se13 0.00007 -0.00029 -0.00059
Se14 -0.00002 -0.00012 -0.00069
Se15 -0.00031 0.00078 -0.00121
Se16 0.00006 0.00041 -0.00071
Se17 -0.00021 0.00017 -0.00080
Se18 0.00021 -0.00021 -0.00057
Sn1 0.00615 -0.00602 -0.12073
Sn2 0.00023 0.00005 0.00223
Hg1 0.00002 -0.00052 0.00040
Hg2 -0.00036 0.00145 0.00118

Se6 moved by 0.01500 0.00000 -0.00001; energy -142148.785812
Si1 0.04095 -0.05602 -0.01609
Si2 -0.00043 -0.00057 -0.00027
Si3 0.00034 0.00085 0.00059
Si4 -0.00087 -0.00004 -0.00109
Si5 0.01322 -0.00204 0.00396
Si6 -0.00032 -0.00080 -0.00030
Se1 -0.00011 0.00021 0.00011
Se2 0.00015 -0.00012 -0.00012
Se3 -0.00007 0.00032 0.00006
Se4 0.00336 0.00239 -0.00135
Se5 0.01238 -0.01014 0.00394
Se6 -0.07003 0.07028 0.00530
Se7 -0.00033 0.00016 0.00001
Se8 -0.00032 -0.00003 -0.00025
Se9 -0.00044 0.00004 -0.00003
Se10 -0.00208 -0.00007 0.00107
Se11 0.00453 0.00111 0.00946
Se12 -0.00243 -0.00772 -0.00546
Se13 0.00029 0.00023 0.00063
Se14 0.00054 -0.00015 0.00045
Se15 0.00010 0.00035 0.00014
Se16 0.00021 0.00110 0.00083
Se17 0.00017 -0.00021 0.00035
Se18 0.00014 -0.00068 0.00001
Sn1 0.00103 -0.00094 -0.00179
Sn2 0.00025 0.00009 -0.00005
Hg1 -0.00020 -0.00028 -0.00138
Hg2 -0.00002 0.00265 0.00127

Se6 moved by -0.01500 0.00000 0.00001; energy -142148.785820
Si1 -0.03965 0.05243 0.01490
Si2 -0.00044 -0.00035 0.00080
Si3 -0.00023 -0.00103 0.00173
Si4 0.00001 -0.00032 0.00016
Si5 -0.01234 0.00239 -0.00609
Si6 -0.00050 -0.00119 -0.00008
Se1 -0.00010 0.00016 -0.00030
Se2 0.00025 -0.00009 -0.00050
Se3 -0.00026 0.00032 -0.00038
Se4 -0.00268 -0.00100 0.00000
Se5 -0.01256 0.00960 -0.00361
Se6 0.06929 -0.06781 -0.00467
Se7 0.00064 -0.00011 -0.00114
Se8 -0.00042 0.00010 -0.00090
Se9 0.00019 0.00026 -0.00057
Se10 0.00336 0.00011 0.00007
Se11 -0.00596 -0.00001 -0.00963
Se12 0.00249 0.00838 0.00633
Se13 0.00017 -0.00006 -0.00029
Se14 0.00046 0.00003 -0.00030
Se15 -0.00011 0.00056 -0.00068
Se16 0.00030 0.00061 0.00068
Se17 -0.00015 0.00013 -0.00042
Se18 0.00042 0.00074 0.00028
Sn1 -0.00098 0.00083 0.00390
Sn2 0.00024 -0.00004 0.00125
Hg1 -0.00016 -0.00051 -0.00062
Hg2 -0.00128 -0.00415 0.00008

Se6 moved by 0.00744 0.01303 -0.00001; energy -142148.785799
Si1 -0.02658 0.06372 0.01824
Si2 -0.00048 -0.00046 0.00063
Si3 -0.00008 0.00194 0.00494
Si4 -0.00017 0.00013 0.00016
Si5 0.00512 0.01468 0.01684
Si6 -0.00056 -0.00106 0.00024
Se1 -0.00006 0.00019 -0.00023
Se2 0.00020 -0.00004 -0.00050
Se3 -0.00021 0.00024 -0.00028
Se4 -0.00216 0.01423 -0.00418
Se5 0.00445 -0.00031 0.00081
Se6 0.02429 -0.09694 -0.03571
Se7 0.00006 0.00016 -0.00113
Se8 -0.00053 -0.00016 -0.00067
Se9 -0.00030 -0.00068 -0.00123
Se10 0.00022 0.00223 -0.01068
Se11 0.00128 -0.00144 0.00254
Se12 -0.00548 0.00308 0.00739
Se13 0.00021 -0.00002 0.00005
Se14 0.00062 -0.00015 -0.00009
Se15 -0.00004 0.00053 -0.00060
Se16 0.00036 0.00034 0.00057
Se17 0.00019 0.00006 -0.00095
Se18 0.00007 -0.00035 -0.00004
Sn1 0.00092 -0.00023 0.00121
Sn2 0.00021 0.00007 0.00107
Hg1 0.00076 0.00090 0.00115
Hg2 -0.00230 -0.00068 0.00044

Se6 moved by -0.00744 -0.01303 0.00001; energy -142148.785796
Si1 0.02898 -0.06660 -0.01941
Si2 -0.00039 -0.00047 -0.00009
Si3 0.00022 -0.00217 -0.00274
Si4 -0.00069 -0.00047 -0.00109
Si5 -0.00405 -0.01411 -0.01890
Si6 -0.00025 -0.00092 -0.00063
Se1 -0.00015 0.00019 0.00004
Se2 0.00020 -0.00017 -0.00012
Se3 -0.00013 0.00041 -0.00005
Se4 0.00296 -0.01312 0.00295
Se5 -0.00481 -0.00005 -0.00056
Se6 -0.02649 0.09833 0.03627
Se7 0.00025 -0.00011 0.00000
Se8 -0.00019 0.00024 -0.00048
Se9 0.00005 0.00098 0.00065
Se10 0.00103 -0.00213 0.01163
Se11 -0.00261 0.00258 -0.00254
Se12 0.00572 -0.00233 -0.00656
Se13 0.00026 0.00019 0.00030
Se14 0.00038 0.00003 0.00024
Se15 0.00003 0.00038 0.00006
Se16 0.00014 0.00137 0.00094
Se17 -0.00018 -0.00013 0.00086
Se18 0.00049 0.00040 0.00034
Sn1 -0.00091 0.00018 0.00098
Sn2 0.00028 -0.00001 0.00013
Hg1 -0.00110 -0.00167 -0.00313
Hg2 0.00096 -0.00082 0.00091

Se6 moved by 0.00178 -0.00100 0.01486; energy -142148.785034
Si1 -0.00789 0.01847 0.03129
Si2 -0.00044 -0.00062 -0.00146
Si3 -0.00077 0.00036 -0.00305
Si4 -0.00170 -0.00025 -0.00213
Si5 0.00747 0.01020 0.12400
Si6 -0.00067 -0.00021 -0.00179
Se1 -0.00019 0.00022 0.00047
Se2 0.00012 -0.00026 0.00035
Se3 0.00009 0.00040 0.00055
Se4 0.00123 -0.00683 -0.00237
Se5 0.00684 -0.00553 -0.00109
Se6 -0.00757 -0.02531 -0.17522
Se7 0.00109 0.00033 0.00168
Se8 0.00005 0.00010 0.00017
Se9 -0.00113 -0.00134 0.00332
Se10 0.00156 -0.00244 0.00889
Se11 0.00483 0.00114 0.00570
Se12 -0.00479 0.01180 0.01141
Se13 0.00044 0.00053 0.00129
Se14 0.00085 -0.00016 0.00113
Se15 0.00028 0.00006 0.00097
Se16 0.00050 0.00080 0.00078
Se17 0.00024 -0.00023 0.00133
Se18 0.00046 -0.00044 0.00131
Sn1 0.00031 0.00082 -0.00352
Sn2 0.00028 0.00011 -0.00150
Hg1 -0.00030 -0.00100 -0.00300
Hg2 -0.00119 -0.00071 0.00049

Se6 moved by -0.00178 0.00100 -0.01486; energy -142148.784974
Si1 0.00848 -0.01967 -0.03175
Si2 -0.00043 -0.00030 0.00201
Si3 0.00086 -0.00055 0.00532
Si4 0.00085 -0.00009 0.00121
Si5 -0.00754 -0.01048 -0.13608
Si6 -0.00015 -0.00178 0.00142
Se1 -0.00002 0.00015 -0.00066
Se2 0.00028 0.00005 -0.00097
Se3 -0.00043 0.00025 -0.00088
Se4 -0.00059 0.00823 0.00100
Se5 -0.00719 0.00526 0.00131
Se6 0.00858 0.02582 0.18556
Se7 -0.00074 -0.00028 -0.00273
Se8 -0.00078 -0.00003 -0.00131
Se9 0.00087 0.00157 -0.00380
Se10 -0.00034 0.00260 -0.00804
Se11 -0.00628 -0.00002 -0.00587
Se12 0.00503 -0.01137 -0.01083
Se13 0.00002 -0.00036 -0.00096
Se14 0.00015 0.00003 -0.00100
Se15 -0.00030 0.00086 -0.00152
Se16 0.00000 0.00092 0.00073
Se17 -0.00022 0.00015 -0.00141
Se18 0.00010 0.00049 -0.00102
Sn1 -0.00026 -0.00086 0.00566
Sn2 0.00021 -0.00005 0.00271
Hg1 -0.00004 0.00023 0.00103
Hg2 -0.00011 -0.00079 0.00087

Se7 moved by 0.01500 0.00000 -0.00001; energy -142148.785589
Si1 -0.00006 -0.00274 -0.00094
Si2 -0.00034 0.00002 0.00058
Si3 0.05088 0.05450 -0.03166
Si4 -0.00028 -0.00021 -0.00024
Si5 0.00107 0.00017 -0.00202
Si6 -0.00023 -0.00095 0.00007
Se1 0.00044 0.00040 -0.00037
Se2 0.00065 -0.00053 0.00065
Se3 -0.00021 -0.00049 -0.00090
Se4 0.00165 0.00374 -0.00186
Se5 -0.00148 -0.00020 -0.00046
Se6 -0.00067 0.00040 0.00145
Se7 -0.10017 -0.01751 0.05880
Se8 0.01266 0.01478 -0.00453
Se9 0.00510 -0.01021 -0.00335
Se10 0.00055 0.00005 0.00038
Se11 -0.00043 0.00056 0.00031
Se12 -0.00006 0.00094 0.00027
Se13 0.00022 0.00002 0.00007
Se14 0.00040 -0.00007 -0.00004
Se15 -0.00003 0.00037 -0.00059
Se16 0.00016 0.00080 0.00050
Se17 -0.00001 -0.00002 -0.00017
Se18 0.00027 0.00004 0.00001
Sn1 0.03050 -0.04288 -0.01802
Sn2 0.00024 0.00001 0.00197
Hg1 -0.00014 -0.00041 -0.00081
Hg2 -0.00066 -0.00058 0.00091

Se7 moved by -0.01500 0.00000 0.00001; energy -142148.785585
Si1 0.00095 0.00106 0.00004
Si2 -0.00052 -0.00098 -0.00004
Si3 -0.05053 -0.05277 0.03292
Si4 -0.00058 -0.00014 -0.00069
Si5 -0.00018 0.00008 -0.00075
Si6 -0.00059 -0.00104 -0.00045
Se1 -0.00067 -0.00003 0.00019
Se2 -0.00025 0.00033 -0.00125
Se3 -0.00011 0.00115 0.00057
Se4 -0.00094 -0.00244 0.00054
Se5 0.00115 -0.00015 0.00078
Se6 0.00030 0.00007 -0.00054
Se7 0.10023 0.01642 -0.05852
Se8 -0.01327 -0.01455 0.00338
Se9 -0.00524 0.01045 0.00278
Se10 0.00070 0.00002 0.00068
Se11 -0.00093 0.00057 -0.00036
Se12 0.00019 -0.00024 0.00060
Se13 0.00025 0.00016 0.00027
Se14 0.00061 -0.00005 0.00018
Se15 0.00002 0.00055 0.00006
Se16 0.00034 0.00092 0.00101
Se17 0.00003 -0.00006 0.00009
Se18 0.00029 0.00002 0.00029
Sn1 -0.03060 0.04190 0.01971
Sn2 0.00024 0.00004 -0.00078
Hg1 -0.00021 -0.00037 -0.00118
Hg2 -0.00066 -0.00093 0.00044

Se7 moved by 0.00744 0.01303 -0.00001; energy -142148.785084
Si1 -0.00354 -0.00628 -0.00226
Si2 -0.00104 -0.00091 0.00043
Si3 0.06198 0.08902 -0.04739
Si4 -0.00035 -0.00019 -0.00035
Si5 0.00145 -0.00046 -0.00172
Si6 -0.00029 -0.00089 0.00000
Se1 0.00066 0.00050 -0.00062
Se2 -0.00003 -0.00022 -0.00071
Se3 -0.00027 0.00093 0.00087
Se4 0.00568 0.00847 -0.00429
Se5 -0.00081 0.00320 0.00259
Se6 -0.00031 0.00039 0.00122
Se7 -0.06694 -0.15598 0.03859
Se8 0.01019 0.02019 -0.00473
Se9 0.00278 0.01331 0.00078
Se10 0.00042 0.00034 0.00079
Se11 -0.00065 0.00029 0.00039
Se12 0.00010 0.00155 -0.00038
Se13 0.00026 0.00004 0.00014
Se14 0.00044 -0.00008 -0.00003
Se15 0.00014 0.00054 -0.00037
Se16 0.00013 0.00093 0.00050
Se17 -0.00002 -0.00003 -0.00009
Se18 0.00029 0.00001 0.00005
Sn1 -0.00961 0.02573 0.01492
Sn2 0.00004 0.00040 0.00164
Hg1 -0.00017 -0.00045 -0.00103
Hg2 -0.00053 -0.00037 0.00107

Se7 moved by -0.00744 -0.01303 0.00001; energy -142148.785119
Si1 0.00443 0.00454 0.00137
Si2 0.00019 -0.00004 0.00011
Si3 -0.05764 -0.08287 0.04602
Si4 -0.00050 -0.00016 -0.00057
Si5 -0.00056 0.00071 -0.00106
Si6 -0.00052 -0.00110 -0.00038
Se1 -0.00090 -0.00014 0.00045
Se2 0.00042 0.00002 0.00007
Se3 -0.00008 -0.00030 -0.00120
Se4 -0.00491 -0.00708 0.00288
Se5 0.00052 -0.00355 -0.00230
Se6 -0.00007 0.00009 -0.00028
Se7 0.06200 0.15036 -0.03551
Se8 -0.01078 -0.02011 0.00354
Se9 -0.00298 -0.01275 -0.00133
Se10 0.00082 -0.00027 0.00026
Se11 -0.00069 0.00084 -0.00044
Se12 0.00003 -0.00083 0.00124
Se13 0.00020 0.00013 0.00019
Se14 0.00056 -0.00004 0.00016
Se15 -0.00016 0.00038 -0.00018
Se16 0.00037 0.00079 0.00101
Se17 0.00003 -0.00005 0.00001
Se18 0.00027 0.00005 0.00024
Sn1 0.01047 -0.02682 -0.01325
Sn2 0.00044 -0.00035 -0.00041
Hg1 -0.00018 -0.00033 -0.00094
Hg2 -0.00080 -0.00114 0.00029

Se7 moved by 0.00178 -0.00100 0.01486; energy -142148.785889
Si1 0.00129 0.00306 0.00134
Si2 -0.00101 0.00132 -0.00024
Si3 -0.02642 -0.03185 0.04084
Si4 -0.00123 -0.00004 -0.00114
Si5 0.00025 0.00100 -0.00183
Si6 -0.00111 -0.00089 -0.00118
Se1 -0.00006 -0.00013 0.00006
Se2 0.00177 -0.00154 0.00201
Se3 -0.00090 0.00115 0.00098
Se4 -0.00620 -0.01057 0.00087
Se5 -0.00262 0.00393 0.00194
Se6 0.00030 -0.00071 0.00260
Se7 0.04715 0.01780 -0.06452
Se8 -0.00025 -0.00242 -0.00571
Se9 0.00092 0.00156 -0.00537
Se10 0.00065 -0.00011 0.00126
Se11 0.00005 0.00054 0.00020
Se12 -0.00027 -0.00115 0.00114
Se13 0.00024 0.00030 0.00064
Se14 0.00090 -0.00011 0.00070
Se15 0.00045 -0.00032 0.00039
Se16 0.00054 0.00112 0.00153
Se17 0.00021 -0.00025 0.00060
Se18 0.00032 -0.00023 0.00081
Sn1 -0.01531 0.02002 0.02441
Sn2 0.00122 -0.00023 -0.00034
Hg1 -0.00021 -0.00037 -0.00186
Hg2 -0.00067 -0.00088 -0.00015

Se7 moved by -0.00178 0.00100 -0.01486; energy -142148.785909
Si1 -0.00038 -0.00479 -0.00229
Si2 0.00014 -0.00220 0.00080
Si3 0.02702 0.03227 -0.03808
Si4 0.00037 -0.00031 0.00023
Si5 0.00065 -0.00076 -0.00095
Si6 0.00029 -0.00110 0.00080
Se1 -0.00015 0.00049 -0.00025
Se2 -0.00131 0.00130 -0.00258
Se3 0.00053 -0.00049 -0.00130
Se4 0.00703 0.01205 -0.00230
Se5 0.00230 -0.00434 -0.00169
Se6 -0.00071 0.00119 -0.00174
Se7 -0.04741 -0.01848 0.06265
Se8 -0.00055 0.00234 0.00455
Se9 -0.00116 -0.00114 0.00474
Se10 0.00059 0.00018 -0.00022
Se11 -0.00141 0.00059 -0.00024
Se12 0.00040 0.00187 -0.00030
Se13 0.00022 -0.00013 -0.00030
Se14 0.00010 -0.00001 -0.00057
Se15 -0.00046 0.00123 -0.00094
Se16 -0.00005 0.00059 -0.00003
Se17 -0.00020 0.00017 -0.00068
Se18 0.00024 0.00028 -0.00052
Sn1 0.01539 -0.02003 -0.02177
Sn2 -0.00071 0.00027 0.00158
Hg1 -0.00014 -0.00041 -0.00011
Hg2 -0.00066 -0.00063 0.00151

Se8 moved by 0.01500 0.00000 -0.00001; energy -142148.785177
Si1 0.00427 0.00253 -0.00108
Si2 -0.00002 -0.00070 0.00017
Si3 0.09309 -0.00416 0.05026
Si4 -0.00055 -0.00018 -0.00066
Si5 -0.00023 0.00010 -0.00193
Si6 -0.00054 -0.00102 -0.00038
Se1 -0.00010 -0.00053 -0.00091
Se2 0.00041 0.00038 -0.00074
Se3 0.00022 0.00019 0.00060
Se4 0.00240 -0.00183 0.00551
Se5 -0.00151 0.00210 -0.00205
Se6 -0.00014 0.00002 0.00086
Se7 0.01299 0.00465 -0.00165
Se8 -0.15344 -0.02643 -0.03803
Se9 0.02317 0.00112 0.00304
Se10 0.00077 0.00009 0.00086
Se11 0.00004 0.00106 -0.00077
Se12 -0.00017 -0.00029 0.00060
Se13 0.00026 -0.00005 0.00032
Se14 0.00058 -0.00004 0.00017
Se15 -0.00007 0.00058 -0.00005
Se16 0.00035 0.00091 0.00095
Se17 0.00001 -0.00004 0.00003
Se18 0.00025 0.00004 0.00031
Sn1 0.01844 0.02264 -0.01494
Sn2 0.00028 0.00033 0.00038
Hg1 -0.00024 -0.00046 -0.00119
Hg2 -0.00049 -0.00100 0.00032

Se8 moved by -0.01500 0.00000 0.00001; energy -142148.785155
Si1 -0.00336 -0.00423 0.00017
Si2 -0.00087 -0.00023 0.00037
Si3 -0.09962 0.00408 -0.05204
Si4 -0.00031 -0.00017 -0.00027
Si5 0.00115 0.00016 -0.00084
Si6 -0.00027 -0.00096 -0.00001
Se1 -0.00010 0.00090 0.00073
Se2 -0.00001 -0.00060 0.00013
Se3 -0.00054 0.00046 -0.00091
Se4 -0.00166 0.00315 -0.00687
Se5 0.00114 -0.00248 0.00232
Se6 -0.00024 0.00046 0.00006
Se7 -0.01295 -0.00469 0.00053
Se8 0.15929 0.02518 0.04159
Se9 -0.02351 -0.00068 -0.00372
Se10 0.00047 -0.00002 0.00019
Se11 -0.00140 0.00006 0.00074
Se12 0.00029 0.00100 0.00026
Se13 0.00020 0.00021 0.00002
Se14 0.00042 -0.00008 -0.00003
Se15 0.00007 0.00034 -0.00050
Se16 0.00015 0.00081 0.00055
Se17 0.00001 -0.00004 -0.00012
Se18 0.00031 0.00002 -0.00001
Sn1 -0.01796 -0.02154 0.01654
Sn2 0.00023 -0.00025 0.00083
Hg1 -0.00010 -0.00032 -0.00079
Hg2 -0.00083 -0.00050 0.00104

Se8 moved by 0.00744 0.01303 -0.00001; energy -142148.785327
Si1 0.00509 0.00158 -0.00052
Si2 0.00011 -0.00055 0.00054
Si3 0.03155 0.00904 0.01715
Si4 -0.00031 -0.00017 -0.00041
Si5 -0.00065 0.00021 -0.00240
Si6 -0.00037 -0.00110 -0.00009
Se1 -0.00095 0.00063 0.00080
Se2 0.00026 0.00057 -0.00117
Se3 0.00023 0.00038 0.00019
Se4 0.00227 -0.00318 0.00489
Se5 -0.00149 0.00166 -0.00179
Se6 -0.00023 -0.00004 0.00071
Se7 0.01925 0.01528 -0.00387
Se8 -0.10114 -0.09837 0.02514
Se9 0.00366 0.00409 0.00010
Se10 0.00079 0.00016 0.00072
Se11 0.00030 0.00135 -0.00117
Se12 -0.00040 0.00011 0.00095
Se13 0.00024 -0.00005 0.00008
Se14 0.00046 -0.00002 -0.00001
Se15 -0.00026 0.00069 -0.00022
Se16 0.00031 0.00084 0.00076
Se17 -0.00004 0.00003 -0.00015
Se18 0.00026 0.00016 0.00010
Sn1 0.04157 0.06827 -0.04079
Sn2 0.00024 0.00007 0.00080
Hg1 -0.00026 -0.00049 -0.00092
Hg2 -0.00048 -0.00113 0.00059

Se8 moved by -0.00744 -0.01303 0.00001; energy -142148.785355
Si1 -0.00414 -0.00324 -0.00038
Si2 -0.00099 -0.00039 0.00001
Si3 -0.03265 -0.00887 -0.01549
Si4 -0.00056 -0.00018 -0.00052
Si5 0.00156 0.00005 -0.00038
Si6 -0.00044 -0.00089 -0.00029
Se1 0.00073 -0.00027 -0.00099
Se2 0.00014 -0.00080 0.00058
Se3 -0.00055 0.00026 -0.00050
Se4 -0.00149 0.00453 -0.00616
Se5 0.00118 -0.00199 0.00198
Se6 -0.00016 0.00051 0.00021
Se7 -0.01908 -0.01511 0.00270
Se8 0.09869 0.09398 -0.02285
Se9 -0.00358 -0.00370 -0.00068
Se10 0.00045 -0.00010 0.00033
Se11 -0.00165 -0.00022 0.00113
Se12 0.00052 0.00059 -0.00008
Se13 0.00022 0.00022 0.00027
Se14 0.00054 -0.00010 0.00015
Se15 0.00025 0.00023 -0.00032
Se16 0.00019 0.00087 0.00074
Se17 0.00006 -0.00011 0.00007
Se18 0.00031 -0.00011 0.00020
Sn1 -0.03887 -0.06451 0.04018
Sn2 0.00026 0.00000 0.00041
Hg1 -0.00008 -0.00029 -0.00106
Hg2 -0.00085 -0.00037 0.00076

Se8 moved by 0.00178 -0.00100 0.01486; energy -142148.785530
Si1 0.00057 0.00177 -0.00242
Si2 0.00077 -0.00031 -0.00013
Si3 0.06315 -0.00872 0.05703
Si4 -0.00132 -0.00024 -0.00136
Si5 0.00097 0.00058 -0.00137
Si6 -0.00103 -0.00065 -0.00125
Se1 -0.00121 0.00163 0.00125
Se2 -0.00003 -0.00054 0.00088
Se3 0.00044 0.00036 0.00073
Se4 0.00925 -0.00016 0.00695
Se5 -0.00301 -0.00429 0.00254
Se6 0.00014 -0.00008 0.00118
Se7 -0.00324 -0.00292 -0.00532
Se8 -0.05553 0.05277 -0.09779
Se9 0.00952 0.00068 -0.00408
Se10 0.00065 -0.00021 0.00099
Se11 -0.00126 -0.00003 0.00112
Se12 -0.00031 0.00031 0.00049
Se13 0.00057 0.00069 0.00092
Se14 0.00092 -0.00011 0.00074
Se15 -0.00027 0.00013 0.00082
Se16 0.00037 0.00110 0.00133
Se17 0.00022 -0.00015 0.00063
Se18 0.00030 -0.00039 0.00099
Sn1 -0.01926 -0.03972 0.03792
Sn2 -0.00055 -0.00049 -0.00021
Hg1 -0.00008 -0.00037 -0.00203
Hg2 -0.00074 -0.00063 -0.00055

Se8 moved by -0.00178 0.00100 -0.01486; energy -142148.785545
Si1 0.00032 -0.00349 0.00153
Si2 -0.00162 -0.00061 0.00069
Si3 -0.06568 0.00861 -0.05519
Si4 0.00046 -0.00011 0.00044
Si5 -0.00007 -0.00032 -0.00141
Si6 0.00021 -0.00134 0.00087
Se1 0.00097 -0.00122 -0.00142
Se2 0.00041 0.00032 -0.00148
Se3 -0.00076 0.00028 -0.00104
Se4 -0.00873 0.00146 -0.00850
Se5 0.00276 0.00395 -0.00233
Se6 -0.00052 0.00054 -0.00027
Se7 0.00347 0.00291 0.00417
Se8 0.05713 -0.05356 0.09708
Se9 -0.00969 -0.00039 0.00353
Se10 0.00059 0.00027 0.00006
Se11 -0.00009 0.00116 -0.00116
Se12 0.00045 0.00040 0.00038
Se13 -0.00011 -0.00050 -0.00058
Se14 0.00008 -0.00001 -0.00060
Se15 0.00024 0.00079 -0.00136
Se16 0.00013 0.00062 0.00018
Se17 -0.00020 0.00007 -0.00071
Se18 0.00026 0.00045 -0.00070
Sn1 0.01979 0.04046 -0.03557
Sn2 0.00103 0.00054 0.00143
Hg1 -0.00027 -0.00041 0.00005
Hg2 -0.00058 -0.00087 0.00191

Se9 moved by 0.01500 0.00000 -0.00001; energy -142148.785273
Si1 -0.00445 -0.00255 0.00261
Si2 -0.00024 -0.00045 0.00022
Si3 0.02439 -0.02512 -0.01585
Si4 -0.00037 -0.00015 -0.00034
Si5 0.00070 0.00082 -0.00039
Si6 -0.00043 -0.00108 -0.00016
Se1 0.00091 0.00069 0.00116
Se2 0.00061 -0.00040 -0.00103
Se3 -0.00058 0.00122 -0.00097
Se4 0.00082 -0.00287 -0.00533
Se5 0.00549 0.00049 -0.00042
Se6 -0.00051 0.00021 -0.00050
Se7 0.00522 0.00051 -0.00008
Se8 0.02295 -0.00920 0.00571
Se9 -0.14109 0.03445 -0.02231
Se10 0.00066 0.00015 0.00009
Se11 -0.00075 0.00015 -0.00009
Se12 0.00103 0.00039 0.00060
Se13 0.00028 0.00031 -0.00004
Se14 0.00048 -0.00004 0.00003
Se15 -0.00003 0.00046 -0.00032
Se16 0.00024 0.00082 0.00078
Se17 0.00003 -0.00001 -0.00008
Se18 0.00033 0.00007 0.00008
Sn1 0.08516 0.00300 0.03585
Sn2 0.00012 -0.00072 0.00065
Hg1 -0.00015 -0.00030 -0.00082
Hg2 -0.00083 -0.00086 0.00097

Se9 moved by -0.01500 0.00000 0.00001; energy -142148.785249
Si1 0.00548 0.00088 -0.00351
Si2 -0.00063 -0.00045 0.00034
Si3 -0.02396 0.02357 0.01755
Si4 -0.00049 -0.00020 -0.00058
Si5 0.00019 -0.00058 -0.00240
Si6 -0.00039 -0.00091 -0.00022
Se1 -0.00112 -0.00031 -0.00132
Se2 -0.00021 0.00019 0.00042
Se3 0.00025 -0.00056 0.00062
Se4 -0.00019 0.00420 0.00409
Se5 -0.00601 -0.00087 0.00062
Se6 0.00013 0.00025 0.00145
Se7 -0.00512 -0.00021 -0.00099
Se8 -0.02372 0.00911 -0.00685
Se9 0.14635 -0.03308 0.02474
Se10 0.00058 -0.00008 0.00097
Se11 -0.00061 0.00099 0.00004
Se12 -0.00093 0.00031 0.00025
Se13 0.00018 -0.00014 0.00038
Se14 0.00052 -0.00009 0.00011
Se15 0.00002 0.00045 -0.00023
Se16 0.00026 0.00089 0.00073
Se17 -0.00001 -0.00007 0.00000
Se18 0.00024 -0.00001 0.00022
Sn1 -0.09051 -0.00292 -0.03622
Sn2 0.00039 0.00076 0.00057
Hg1 -0.00020 -0.00049 -0.00115
Hg2 -0.00049 -0.00064 0.00039

Se9 moved by 0.00744 0.01303 -0.00001; energy -142148.785562
Si1 -0.00060 0.00082 -0.00040
Si2 -0.00044 -0.00021 -0.00057
Si3 -0.02022 0.06871 0.02971
Si4 -0.00055 -0.00029 -0.00059
Si5 0.00151 0.00087 -0.00080
Si6 -0.00056 -0.00096 -0.00042
Se1 0.00065 0.00049 0.00057
Se2 -0.00027 0.00026 0.00025
Se3 0.00007 0.00116 -0.00206
Se4 -0.00226 0.00036 0.00221
Se5 0.00097 -0.00001 0.00017
Se6 -0.00045 -0.00056 -0.00134
Se7 -0.00620 0.01827 0.00315
Se8 0.01194 -0.00111 0.00316
Se9 -0.04238 -0.09505 -0.05838
Se10 0.00062 0.00012 0.00001
Se11 -0.00084 0.00034 0.00027
Se12 0.00038 -0.00005 0.00037
Se13 0.00019 0.00031 0.00032
Se14 0.00057 -0.00007 0.00022
Se15 0.00000 0.00042 -0.00029
Se16 0.00030 0.00088 0.00092
Se17 0.00006 -0.00006 0.00004
Se18 0.00027 -0.00007 0.00032
Sn1 0.05747 0.00673 0.02332
Sn2 0.00068 -0.00037 0.00049
Hg1 -0.00011 -0.00028 -0.00107
Hg2 -0.00081 -0.00069 0.00041

Se9 moved by -0.00744 -0.01303 0.00001; energy -142148.785559
Si1 0.00151 -0.00250 -0.00049
Si2 -0.00042 -0.00070 0.00110
Si3 0.02188 -0.07003 -0.02841
Si4 -0.00032 -0.00006 -0.00034
Si5 -0.00061 -0.00061 -0.00198
Si6 -0.00026 -0.00103 0.00003
Se1 -0.00086 -0.00011 -0.00075
Se2 0.00065 -0.00048 -0.00087
Se3 -0.00042 -0.00051 0.00176
Se4 0.00298 0.00098 -0.00350
Se5 -0.00128 -0.00036 0.00010
Se6 0.00006 0.00101 0.00226
Se7 0.00661 -0.01840 -0.00428
Se8 -0.01277 0.00107 -0.00428
Se9 0.04150 0.09608 0.05923
Se10 0.00063 -0.00005 0.00104
Se11 -0.00051 0.00079 -0.00031
Se12 -0.00025 0.00075 0.00049
Se13 0.00026 -0.00013 0.00002
Se14 0.00043 -0.00005 -0.00008
Se15 -0.00001 0.00049 -0.00026
Se16 0.00020 0.00083 0.00059
Se17 -0.00004 -0.00003 -0.00012
Se18 0.00030 0.00012 -0.00001
Sn1 -0.05833 -0.00619 -0.02170
Sn2 -0.00017 0.00040 0.00072
Hg1 -0.00024 -0.00050 -0.00091
Hg2 -0.00052 -0.00081 0.00094

Se9 moved by 0.00178 -0.00100 0.01486; energy -142148.785787
Si1 -0.00010 0.00081 0.00053
Si2 -0.00135 -0.00159 0.00008
Si3 -0.00977 0.03237 0.03419
Si4 -0.00108 -0.00042 -0.00116
Si5 -0.00035 0.00009 -0.00175
Si6 -0.00092 -0.00078 -0.00105
Se1 0.00118 0.00004 0.00125
Se2 0.00029 0.00044 0.00029
Se3 -0.00031 -0.00189 0.00313
Se4 -0.00493 0.00740 0.00519
Se5 0.00609 -0.00033 -0.00127
Se6 0.00005 -0.00091 0.00385
Se7 -0.00162 0.00167 -0.00527
Se8 0.00574 -0.00281 -0.00421
Se9 -0.04230 -0.04088 -0.07177
Se10 0.00073 -0.00034 0.00130
Se11 -0.00049 0.00070 0.00015
Se12 0.00140 0.00040 0.00051
Se13 0.00064 0.00013 0.00110
Se14 0.00082 -0.00010 0.00053
Se15 0.00030 0.00044 0.00026
Se16 0.00038 0.00099 0.00128
Se17 0.00010 -0.00011 0.00049
Se18 0.00030 -0.00019 0.00081
Sn1 0.04682 0.00483 0.03375
Sn2 -0.00067 0.00133 -0.00015
Hg1 -0.00018 -0.00042 -0.00181
Hg2 -0.00077 -0.00088 -0.00024

Se9 moved by -0.00178 0.00100 -0.01486; energy -142148.785799
Si1 0.00107 -0.00252 -0.00148
Si2 0.00045 0.00065 0.00052
Si3 0.00995 -0.03268 -0.03127
Si4 0.00023 0.00007 0.00025
Si5 0.00126 0.00016 -0.00103
Si6 0.00011 -0.00121 0.00068
Se1 -0.00135 0.00032 -0.00142
Se2 0.00011 -0.00064 -0.00091
Se3 -0.00006 0.00246 -0.00338
Se4 0.00575 -0.00616 -0.00663
Se5 -0.00655 -0.00003 0.00149
Se6 -0.00042 0.00143 -0.00301
Se7 0.00184 -0.00150 0.00413
Se8 -0.00638 0.00284 0.00301
Se9 0.04304 0.04140 0.07040
Se10 0.00051 0.00042 -0.00026
Se11 -0.00086 0.00043 -0.00020
Se12 -0.00129 0.00030 0.00035
Se13 -0.00017 0.00004 -0.00075
Se14 0.00017 -0.00002 -0.00040
Se15 -0.00031 0.00048 -0.00081
Se16 0.00012 0.00072 0.00022
Se17 -0.00008 0.00003 -0.00058
Se18 0.00026 0.00025 -0.00052
Sn1 -0.04780 -0.00499 -0.03123
Sn2 0.00114 -0.00124 0.00138
Hg1 -0.00017 -0.00035 -0.00016
Hg2 -0.00055 -0.00063 0.00161

Se10 moved by 0.01500 0.00000 -0.00001; energy -142148.785386
Si1 0.00078 -0.00124 -0.00376
Si2 -0.00049 -0.00046 0.00037
Si3 0.00016 -0.00016 0.00061
Si4 -0.00024 0.00011 -0.00034
Si5 0.02671 0.02367 -0.01638
Si6 -0.00018 -0.00065 -0.00083
Se1 -0.00008 0.00022 -0.00003
Se2 0.00016 -0.00010 -0.00029
Se3 -0.00014 0.00025 -0.00012
Se4 0.00015 0.00118 0.00046
Se5 -0.00112 -0.00056 0.00071
Se6 -0.00292 0.00135 0.00181
Se7 0.00008 -0.00017 -0.00054
Se8 -0.00021 0.00014 -0.00055
Se9 -0.00008 0.00012 -0.00019
Se10 -0.12852 -0.01968 0.01638
Se11 0.01897 0.01778 -0.00058
Se12 0.00980 -0.00516 0.00391
Se13 0.00025 0.00021 -0.00017
Se14 0.00046 -0.00018 0.00014
Se15 -0.00005 0.00043 -0.00053
Se16 0.00038 0.00075 0.00164
Se17 0.00018 0.00028 -0.00066
Se18 0.00832 -0.00022 0.00060
Sn1 0.00027 -0.00005 0.00100
Sn2 0.00028 0.00000 0.00064
Hg1 0.00180 0.00179 0.00263
Hg2 0.06528 -0.01968 -0.00591

Se10 moved by -0.01500 0.00000 0.00001; energy -142148.785393
Si1 0.00015 -0.00046 0.00285
Si2 -0.00038 -0.00047 0.00017
Si3 -0.00004 -0.00004 0.00164
Si4 -0.00063 -0.00046 -0.00058
Si5 -0.02558 -0.02382 0.01382
Si6 -0.00066 -0.00140 0.00043
Se1 -0.00013 0.00015 -0.00016
Se2 0.00024 -0.00011 -0.00033
Se3 -0.00020 0.00039 -0.00020
Se4 0.00056 0.00014 -0.00175
Se5 0.00081 0.00018 -0.00044
Se6 0.00252 -0.00083 -0.00090
Se7 0.00023 0.00021 -0.00058
Se8 -0.00051 -0.00008 -0.00059
Se9 -0.00015 0.00018 -0.00039
Se10 0.12458 0.02129 -0.01457
Se11 -0.02038 -0.01700 0.00054
Se12 -0.00967 0.00611 -0.00302
Se13 0.00021 -0.00004 0.00051
Se14 0.00055 0.00006 0.00001
Se15 0.00004 0.00048 -0.00002
Se16 0.00012 0.00104 -0.00008
Se17 -0.00019 -0.00037 0.00061
Se18 -0.00775 0.00033 -0.00047
Sn1 -0.00022 -0.00002 0.00113
Sn2 0.00021 0.00005 0.00057
Hg1 -0.00204 -0.00265 -0.00477
Hg2 -0.06170 0.01711 0.00660

Se10 moved by 0.00744 0.01303 -0.00001; energy -142148.785143
Si1 0.00150 -0.00052 -0.00130
Si2 -0.00065 -0.00038 0.00104
Si3 0.00034 -0.00005 0.00155
Si4 0.00027 0.00113 0.00121
Si5 0.04190 0.10169 -0.04297
Si6 -0.00286 -0.00307 -0.00016
Se1 -0.00006 0.00019 -0.00021
Se2 0.00018 0.00000 -0.00059
Se3 -0.00023 0.00023 -0.00042
Se4 0.00003 0.00113 -0.00099
Se5 -0.00105 -0.00071 0.00177
Se6 -0.00162 0.00298 -0.00088
Se7 0.00013 0.00022 -0.00065
Se8 -0.00024 0.00019 -0.00077
Se9 0.00000 0.00016 -0.00059
Se10 -0.07873 -0.13756 0.03926
Se11 0.01157 0.02128 -0.00230
Se12 0.00505 0.01256 0.00089
Se13 0.00021 0.00005 -0.00027
Se14 0.00124 -0.00017 -0.00018
Se15 0.00002 0.00051 -0.00114
Se16 0.00034 0.00526 0.00468
Se17 0.00118 0.00095 -0.00448
Se18 0.00501 0.00023 -0.00208
Sn1 -0.00006 0.00016 0.00144
Sn2 0.00028 0.00006 0.00129
Hg1 0.00574 0.00329 0.01002
Hg2 0.01051 -0.00982 -0.00319

Se10 moved by -0.00744 -0.01303 0.00001; energy -142148.785096
Si1 -0.00059 -0.00116 0.00034
Si2 -0.00022 -0.00054 -0.00051
Si3 -0.00023 -0.00015 0.00068
Si4 -0.00114 -0.00146 -0.00216
Si5 -0.04331 -0.10813 0.04393
Si6 0.00201 0.00104 -0.00025
Se1 -0.00015 0.00018 0.00003
Se2 0.00022 -0.00021 -0.00002
Se3 -0.00011 0.00042 0.00010
Se4 0.00068 0.00017 -0.00030
Se5 0.00073 0.00032 -0.00146
Se6 0.00124 -0.00256 0.00188
Se7 0.00018 -0.00018 -0.00047
Se8 -0.00048 -0.00012 -0.00037
Se9 -0.00024 0.00014 0.00000
Se10 0.08234 0.14479 -0.04168
Se11 -0.01337 -0.02027 0.00222
Se12 -0.00483 -0.01205 0.00012
Se13 0.00025 0.00013 0.00061
Se14 -0.00024 0.00005 0.00032
Se15 -0.00004 0.00040 0.00059
Se16 0.00022 -0.00349 -0.00314
Se17 -0.00119 -0.00107 0.00440
Se18 -0.00441 -0.00015 0.00229
Sn1 0.00011 -0.00022 0.00068
Sn2 0.00021 0.00000 -0.00011
Hg1 -0.00615 -0.00405 -0.01237
Hg2 -0.01149 0.00817 0.00463

Se10 moved by 0.00178 -0.00100 0.01486; energy -142148.785733
Si1 -0.00345 0.00376 0.00383
Si2 -0.00043 -0.00065 -0.00179
Si3 -0.00021 -0.00009 -0.00087
Si4 -0.00182 -0.00101 -0.00208
Si5 -0.00998 -0.04152 0.02919
Si6 -0.00493 -0.00127 -0.00248
Se1 -0.00028 0.00022 0.00063
Se2 0.00005 -0.00025 0.00054
Se3 0.00017 0.00039 0.00077
Se4 0.00023 -0.00116 0.00065
Se5 0.00042 0.00033 0.00399
Se6 -0.00003 -0.01292 0.00845
Se7 -0.00001 0.00036 0.00023
Se8 -0.00001 0.00007 -0.00013
Se9 -0.00056 -0.00020 0.00056
Se10 0.00305 0.04581 -0.07909
Se11 0.00216 -0.00211 -0.00589
Se12 0.00089 -0.00435 -0.00132
Se13 0.00056 0.00070 0.00083
Se14 0.00129 0.00009 0.00089
Se15 0.00038 -0.00004 0.00097
Se16 0.00129 0.01006 0.00804
Se17 -0.00113 -0.00230 0.00573
Se18 0.00012 0.00193 0.00501
Sn1 0.00020 0.00074 -0.00118
Sn2 0.00018 0.00001 -0.00177
Hg1 0.01049 0.00327 0.01944
Hg2 0.00135 0.00011 0.00682

Se10 moved by -0.00178 0.00100 -0.01486; energy -142148.785706
Si1 0.00432 -0.00540 -0.00465
Si2 -0.00044 -0.00028 0.00234
Si3 0.00032 -0.00011 0.00313
Si4 0.00097 0.00067 0.00115
Si5 0.01031 0.04085 -0.03212
Si6 0.00420 -0.00073 0.00211
Se1 0.00007 0.00016 -0.00082
Se2 0.00035 0.00004 -0.00117
Se3 -0.00052 0.00025 -0.00110
Se4 0.00050 0.00246 -0.00197
Se5 -0.00075 -0.00066 -0.00361
Se6 -0.00040 0.01318 -0.00724
Se7 0.00031 -0.00031 -0.00136
Se8 -0.00071 0.00000 -0.00102
Se9 0.00032 0.00049 -0.00114
Se10 -0.00014 -0.04415 0.08193
Se11 -0.00354 0.00315 0.00584
Se12 -0.00078 0.00507 0.00208
Se13 -0.00010 -0.00053 -0.00048
Se14 -0.00030 -0.00021 -0.00075
Se15 -0.00040 0.00096 -0.00152
Se16 -0.00075 -0.00857 -0.00669
Se17 0.00118 0.00233 -0.00590
Se18 0.00038 -0.00192 -0.00481
Sn1 -0.00015 -0.00079 0.00333
Sn2 0.00031 0.00004 0.00298
Hg1 -0.01157 -0.00449 -0.02297
Hg2 -0.00299 -0.00148 -0.00558

Se11 moved by 0.01500 0.00000 -0.00001; energy -142148.784857
Si1 -0.00065 0.00206 -0.00253
Si2 -0.00047 -0.00050 -0.00025
Si3 -0.00061 -0.00065 -0.00033
Si4 -0.00146 0.00041 -0.00042
Si5 0.13579 0.03511 0.05281
Si6 -0.00026 0.00246 0.00129
Se1 -0.00005 0.00020 0.00018
Se2 0.00018 -0.00017 -0.00009
Se3 -0.00008 0.00037 0.00004
Se4 -0.00009 0.00042 0.00012
Se5 -0.00014 -0.00145 -0.00078
Se6 0.00509 -0.00051 0.00544
Se7 0.00040 -0.00010 0.00014
Se8 0.00035 0.00075 -0.00120
Se9 -0.00018 0.00000 -0.00010
Se10 0.02029 0.00330 0.00126
Se11 -0.19835 -0.00623 -0.07048
Se12 0.01862 -0.00216 0.00686
Se13 0.00033 0.00016 0.00076
Se14 0.00089 -0.00095 0.00104
Se15 0.00012 0.00022 0.00005
Se16 0.00033 -0.00006 -0.00098
Se17 0.00064 0.00004 0.00016
Se18 0.00121 -0.00538 0.00340
Sn1 0.00080 0.00115 -0.00003
Sn2 0.00031 0.00018 -0.00019
Hg1 0.00155 -0.00053 0.00053
Hg2 0.01543 -0.02814 0.00333

Se11 moved by -0.01500 0.00000 0.00001; energy -142148.784919
Si1 0.00153 -0.00376 0.00161
Si2 -0.00040 -0.00043 0.00079
Si3 0.00072 0.00045 0.00259
Si4 0.00060 -0.00074 -0.00051
Si5 -0.12654 -0.03216 -0.05137
Si6 -0.00053 -0.00442 -0.00168
Se1 -0.00016 0.00018 -0.00036
Se2 0.00022 -0.00004 -0.00052
Se3 -0.00026 0.00027 -0.00036
Se4 0.00081 0.00090 -0.00144
Se5 -0.00017 0.00108 0.00105
Se6 -0.00540 0.00101 -0.00441
Se7 -0.00010 0.00014 -0.00126
Se8 -0.00108 -0.00068 0.00005
Se9 -0.00005 0.00030 -0.00048
Se10 -0.01906 -0.00295 -0.00020
Se11 0.18860 0.00314 0.06644
Se12 -0.01814 0.00249 -0.00594
Se13 0.00013 0.00001 -0.00041
Se14 0.00011 0.00082 -0.00091
Se15 -0.00013 0.00069 -0.00059
Se16 0.00015 0.00175 0.00247
Se17 -0.00063 -0.00013 -0.00022
Se18 -0.00061 0.00540 -0.00313
Sn1 -0.00074 -0.00120 0.00217
Sn2 0.00018 -0.00012 0.00139
Hg1 -0.00185 -0.00019 -0.00251
Hg2 -0.01723 0.02820 -0.00227

Se11 moved by 0.00744 0.01303 -0.00001; energy -142148.785280
Si1 -0.00127 0.00182 -0.00009
Si2 -0.00047 -0.00055 0.00042
Si3 -0.00051 -0.00009 -0.00062
Si4 -0.00021 0.00072 -0.00048
Si5 0.10528 0.04174 0.04228
Si6 0.00041 -0.00212 0.00033
Se1 -0.00003 0.00031 -0.00005
Se2 0.00021 -0.00013 -0.00029
Se3 -0.00017 0.00026 -0.00024
Se4 0.00035 0.00035 0.00091
Se5 -0.00012 -0.00204 -0.00194
Se6 0.00289 -0.00244 0.00320
Se7 0.00027 -0.00030 -0.00026
Se8 0.00042 0.00091 -0.00142
Se9 -0.00051 0.00006 -0.00004
Se10 0.02572 0.01372 -0.00244
Se11 -0.10255 -0.10470 -0.03827
Se12 0.00102 0.00993 0.00113
Se13 0.00014 0.00003 0.00067
Se14 0.00001 0.00005 -0.00004
Se15 -0.00006 0.00053 -0.00028
Se16 0.00010 0.00063 -0.00001
Se17 0.00059 -0.00010 0.00090
Se18 -0.00016 0.00165 -0.00402
Sn1 0.00108 0.00100 0.00074
Sn2 0.00033 0.00017 0.00054
Hg1 0.00074 0.00038 -0.00048
Hg2 -0.03350 0.03821 -0.00016

Se11 moved by -0.00744 -0.01303 0.00001; energy -142148.785287
Si1 0.00218 -0.00351 -0.00082
Si2 -0.00040 -0.00038 0.00012
Si3 0.00062 -0.00011 0.00291
Si4 -0.00066 -0.00108 -0.00045
Si5 -0.10016 -0.04146 -0.04285
Si6 -0.00125 0.00018 -0.00071
Se1 -0.00018 0.00006 -0.00014
Se2 0.00019 -0.00008 -0.00033
Se3 -0.00017 0.00038 -0.00008
Se4 0.00037 0.00097 -0.00224
Se5 -0.00016 0.00171 0.00219
Se6 -0.00328 0.00289 -0.00227
Se7 0.00004 0.00036 -0.00087
Se8 -0.00116 -0.00087 0.00028
Se9 0.00029 0.00024 -0.00055
Se10 -0.02399 -0.01369 0.00343
Se11 0.09738 0.10526 0.03633
Se12 -0.00091 -0.00923 -0.00025
Se13 0.00033 0.00015 -0.00033
Se14 0.00101 -0.00018 0.00019
Se15 0.00005 0.00038 -0.00026
Se16 0.00038 0.00107 0.00153
Se17 -0.00058 0.00004 -0.00096
Se18 0.00073 -0.00169 0.00431
Sn1 -0.00105 -0.00106 0.00141
Sn2 0.00016 -0.00012 0.00066
Hg1 -0.00102 -0.00112 -0.00157
Hg2 0.03125 -0.03912 0.00133

Se11 moved by 0.00178 -0.00100 0.01486; energy -142148.785801
Si1 -0.00090 0.00320 0.00470
Si2 -0.00058 -0.00053 -0.00141
Si3 0.00008 0.00000 0.00088
Si4 -0.00193 0.00059 -0.00116
Si5 0.06394 0.01947 0.03619
Si6 -0.00092 0.00300 0.00038
Se1 -0.00013 0.00018 0.00057
Se2 0.00012 -0.00027 0.00028
Se3 0.00006 0.00043 0.00045
Se4 0.00030 0.00000 -0.00017
Se5 -0.00032 -0.00139 0.00670
Se6 0.00996 -0.00218 0.00559
Se7 0.00051 0.00031 -0.00028
Se8 -0.00107 -0.00081 0.00057
Se9 -0.00016 0.00050 -0.00008
Se10 0.00117 -0.00277 -0.00505
Se11 -0.09208 0.00394 -0.06100
Se12 0.00591 -0.00146 -0.00128
Se13 0.00048 0.00052 0.00157
Se14 0.00138 -0.00128 0.00143
Se15 0.00035 -0.00011 0.00079
Se16 -0.00130 0.00029 0.00068
Se17 0.00078 0.00056 0.00403
Se18 0.00155 -0.00829 0.00688
Sn1 -0.00097 -0.00080 -0.00003
Sn2 0.00040 0.00021 -0.00156
Hg1 0.00128 0.00053 0.00067
Hg2 0.01208 -0.01383 -0.00032

Se11 moved by -0.00178 0.00100 -0.01486; energy -142148.785807
Si1 0.00176 -0.00489 -0.00559
Si2 -0.00029 -0.00039 0.00195
Si3 0.00003 -0.00019 0.00139
Si4 0.00107 -0.00095 0.00021
Si5 -0.06125 -0.01879 -0.03908
Si6 0.00010 -0.00501 -0.00080
Se1 -0.00008 0.00019 -0.00076
Se2 0.00028 0.00006 -0.00090
Se3 -0.00040 0.00021 -0.00077
Se4 0.00042 0.00132 -0.00112
Se5 -0.00007 0.00092 -0.00619
Se6 -0.01014 0.00265 -0.00450
Se7 -0.00021 -0.00027 -0.00085
Se8 0.00033 0.00087 -0.00171
Se9 -0.00008 -0.00020 -0.00051
Se10 -0.00006 0.00288 0.00617
Se11 0.08893 -0.00307 0.06072
Se12 -0.00563 0.00203 0.00215
Se13 -0.00002 -0.00035 -0.00124
Se14 -0.00038 0.00117 -0.00131
Se15 -0.00037 0.00103 -0.00133
Se16 0.00181 0.00142 0.00083
Se17 -0.00079 -0.00069 -0.00422
Se18 -0.00101 0.00848 -0.00668
Sn1 0.00101 0.00074 0.00221
Sn2 0.00009 -0.00016 0.00277
Hg1 -0.00163 -0.00131 -0.00267
Hg2 -0.01342 0.01230 0.00182

Se12 moved by 0.01500 0.00000 -0.00001; energy -142148.785622
Si1 0.01486 -0.00233 -0.00399
Si2 -0.00039 -0.00051 -0.00029
Si3 -0.00107 0.00150 0.00251
Si4 -0.00098 -0.00024 -0.00082
Si5 0.04598 -0.04809 -0.01754
Si6 -0.00083 -0.00085 -0.00006
Se1 -0.00009 0.00023 0.00014
Se2 0.00015 -0.00013 -0.00012
Se3 -0.00010 0.00034 0.00006
Se4 0.00022 0.00080 -0.00402
Se5 0.00096 0.00053 0.01472
Se6 -0.00263 -0.00481 -0.00455
Se7 0.00002 0.00014 -0.00089
Se8 -0.00060 -0.00036 -0.00096
Se9 0.00087 -0.00005 0.00094
Se10 0.01038 0.00013 0.00020
Se11 0.01767 -0.00866 0.00297
Se12 -0.09549 0.04497 0.00937
Se13 0.00032 0.00026 0.00047
Se14 0.00083 -0.00007 0.00052
Se15 0.00010 0.00031 0.00008
Se16 0.00101 0.00107 0.00110
Se17 0.00016 -0.00008 0.00025
Se18 0.00084 -0.00055 0.00077
Sn1 0.00273 -0.00036 -0.00209
Sn2 0.00023 -0.00002 -0.00002
Hg1 -0.00025 -0.00091 -0.00180
Hg2 0.00510 0.01774 0.00305

Se12 moved by -0.01500 0.00000 0.00001; energy -142148.785618
Si1 -0.01383 0.00065 0.00223
Si2 -0.00047 -0.00042 0.00085
Si3 0.00119 -0.00167 -0.00020
Si4 0.00013 -0.00011 -0.00011
Si5 -0.04580 0.05046 0.01524
Si6 0.00005 -0.00111 -0.00031
Se1 -0.00012 0.00015 -0.00033
Se2 0.00025 -0.00008 -0.00050
Se3 -0.00024 0.00030 -0.00038
Se4 0.00050 0.00049 0.00262
Se5 -0.00125 -0.00089 -0.01425
Se6 0.00229 0.00529 0.00547
Se7 0.00028 -0.00009 -0.00025
Se8 -0.00013 0.00043 -0.00019
Se9 -0.00108 0.00034 -0.00151
Se10 -0.00909 -0.00013 0.00084
Se11 -0.01908 0.01011 -0.00301
Se12 0.09609 -0.04624 -0.00792
Se13 0.00014 -0.00008 -0.00014
Se14 0.00016 -0.00005 -0.00038
Se15 -0.00012 0.00061 -0.00063
Se16 -0.00051 0.00066 0.00034
Se17 -0.00015 -0.00001 -0.00033
Se18 -0.00027 0.00062 -0.00049
Sn1 -0.00265 0.00030 0.00423
Sn2 0.00027 0.00007 0.00124
Hg1 -0.00010 0.00011 -0.00021
Hg2 -0.00646 -0.01970 -0.00191

Se12 moved by 0.00744 0.01303 -0.00001; energy -142148.785726
Si1 0.00798 0.01644 0.00007
Si2 -0.00044 -0.00046 -0.00017
Si3 0.00052 0.00272 0.00409
Si4 -0.00079 -0.00012 -0.00045
Si5 -0.00940 0.03244 0.01334
Si6 -0.00087 -0.00155 -0.00046
Se1 -0.00008 0.00022 0.00003
Se2 0.00017 -0.00011 -0.00020
Se3 -0.00012 0.00032 0.00002
Se4 -0.00012 -0.00113 -0.01176
Se5 0.00089 -0.00095 0.00721
Se6 -0.00845 0.00439 0.00944
Se7 0.00060 0.00097 -0.00204
Se8 -0.00104 -0.00009 -0.00073
Se9 0.00040 -0.00037 0.00033
Se10 0.00044 0.01525 -0.00217
Se11 0.00650 0.00656 0.00089
Se12 -0.00702 -0.09010 -0.01990
Se13 0.00030 0.00023 0.00035
Se14 0.00085 0.00001 0.00040
Se15 0.00006 0.00035 -0.00003
Se16 0.00089 0.00130 -0.00027
Se17 0.00025 -0.00006 -0.00015
Se18 0.00100 0.00142 0.00153
Sn1 0.00155 -0.00121 -0.00154
Sn2 0.00023 0.00000 0.00023
Hg1 0.00000 0.00041 0.00010
Hg2 0.00570 0.01312 0.00183

Se12 moved by -0.00744 -0.01303 0.00001; energy -142148.785708
Si1 -0.00709 -0.01824 -0.00171
Si2 -0.00043 -0.00046 0.00072
Si3 -0.00041 -0.00292 -0.00183
Si4 -0.00007 -0.00023 -0.00047
Si5 0.00952 -0.03158 -0.01603
Si6 0.00007 -0.00039 0.00010
Se1 -0.00013 0.00015 -0.00022
Se2 0.00023 -0.00010 -0.00042
Se3 -0.00022 0.00033 -0.00035
Se4 0.00082 0.00242 0.01056
Se5 -0.00121 0.00055 -0.00696
Se6 0.00796 -0.00399 -0.00848
Se7 -0.00030 -0.00094 0.00092
Se8 0.00032 0.00015 -0.00041
Se9 -0.00063 0.00067 -0.00092
Se10 0.00059 -0.01508 0.00319
Se11 -0.00769 -0.00560 -0.00094
Se12 0.00884 0.09167 0.02178
Se13 0.00016 -0.00006 -0.00002
Se14 0.00015 -0.00014 -0.00026
Se15 -0.00008 0.00057 -0.00053
Se16 -0.00040 0.00046 0.00169
Se17 -0.00024 -0.00002 0.00006
Se18 -0.00044 -0.00139 -0.00122
Sn1 -0.00151 0.00115 0.00371
Sn2 0.00026 0.00006 0.00099
Hg1 -0.00033 -0.00119 -0.00207
Hg2 -0.00775 -0.01584 -0.00088

Se12 moved by 0.00178 -0.00100 0.01486; energy -142148.784995
Si1 -0.00063 0.00420 0.13102
Si2 -0.00029 -0.00048 -0.00097
Si3 -0.00063 -0.00193 -0.00073
Si4 -0.00133 -0.00032 -0.00128
Si5 -0.00383 0.00833 0.02336
Si6 -0.00061 0.00240 -0.00072
Se1 -0.00020 0.00020 0.00037
Se2 0.00014 -0.00020 0.00016
Se3 0.00002 0.00043 0.00032
Se4 0.00039 0.00115 0.00725
Se5 0.00207 -0.00011 0.01137
Se6 -0.00584 0.01053 0.01169
Se7 -0.00008 -0.00088 0.00020
Se8 -0.00018 0.00047 -0.00056
Se9 0.00018 -0.00001 -0.00009
Se10 0.00562 -0.00265 -0.00154
Se11 0.00802 -0.00426 -0.00229
Se12 -0.00613 -0.01412 -0.18314
Se13 0.00045 0.00039 0.00083
Se14 0.00092 -0.00046 0.00086
Se15 0.00010 0.00007 0.00058
Se16 0.00005 -0.00049 0.00507
Se17 -0.00005 -0.00025 0.00035
Se18 0.00010 0.00052 0.00552
Sn1 0.00190 -0.00022 -0.00071
Sn2 0.00021 0.00000 -0.00088
Hg1 0.00094 -0.00102 -0.00330
Hg2 -0.00132 -0.00127 -0.00275

Se12 moved by -0.00178 0.00100 -0.01486; energy -142148.785031
Si1 0.00159 -0.00571 -0.12280
Si2 -0.00058 -0.00045 0.00148
Si3 0.00072 0.00169 0.00295
Si4 0.00044 -0.00002 0.00034
Si5 0.00507 -0.00848 -0.02624
Si6 -0.00027 -0.00450 0.00026
Se1 -0.00002 0.00017 -0.00054
Se2 0.00026 -0.00001 -0.00077
Se3 -0.00035 0.00022 -0.00063
Se4 0.00034 0.00017 -0.00831
Se5 -0.00233 -0.00026 -0.01083
Se6 0.00534 -0.00983 -0.01051
Se7 0.00036 0.00089 -0.00129
Se8 -0.00054 -0.00040 -0.00059
Se9 -0.00039 0.00031 -0.00047
Se10 -0.00432 0.00270 0.00257
Se11 -0.00935 0.00529 0.00225
Se12 0.00582 0.01499 0.17438
Se13 0.00002 -0.00020 -0.00047
Se14 0.00011 0.00035 -0.00070
Se15 -0.00010 0.00084 -0.00110
Se16 0.00049 0.00226 -0.00366
Se17 0.00008 0.00017 -0.00041
Se18 0.00048 -0.00048 -0.00533
Sn1 -0.00182 0.00015 0.00282
Sn2 0.00029 0.00006 0.00204
Hg1 -0.00131 0.00030 0.00138
Hg2 0.00000 -0.00019 0.00419

Se13 moved by 0.01500 0.00000 -0.00001; energy -142148.785893
Si1 0.00032 -0.00067 -0.00077
Si2 -0.00255 0.00267 0.00261
Si3 -0.00005 -0.00021 0.00065
Si4 0.03835 0.05643 0.00255
Si5 0.00038 0.00026 -0.00177
Si6 0.00068 -0.00081 -0.00505
Se1 0.00159 0.00134 0.00247
Se2 0.00235 -0.00213 -0.00490
Se3 -0.00042 -0.00233 0.00195
Se4 0.00035 0.00057 -0.00037
Se5 0.00002 -0.00015 0.00030
Se6 -0.00013 0.00017 0.00066
Se7 0.00014 0.00006 -0.00055
Se8 -0.00033 0.00003 -0.00024
Se9 -0.00007 0.00008 0.00011
Se10 0.00064 0.00000 0.00086
Se11 -0.00058 0.00040 0.00020
Se12 0.00015 0.00039 0.00065
Se13 -0.05965 -0.06672 0.00324
Se14 0.01352 0.00984 0.00447
Se15 0.00238 -0.00312 -0.00028
Se16 0.00027 0.00204 0.00193
Se17 -0.00102 0.00027 0.00119
Se18 0.00044 -0.00001 0.00032
Sn1 -0.00010 0.00006 0.00063
Sn2 0.00528 0.00270 -0.01032
Hg1 -0.00131 -0.00044 -0.00071
Hg2 -0.00066 -0.00072 0.00015

Se13 moved by -0.01500 0.00000 0.00001; energy -142148.785888
Si1 0.00059 -0.00103 -0.00013
Si2 0.00171 -0.00358 -0.00212
Si3 0.00016 0.00001 0.00159
Si4 -0.03903 -0.05498 -0.00309
Si5 0.00052 0.00000 -0.00101
Si6 -0.00151 -0.00114 0.00462
Se1 -0.00183 -0.00101 -0.00269
Se2 -0.00192 0.00190 0.00424
Se3 0.00009 0.00298 -0.00224
Se4 0.00037 0.00074 -0.00093
Se5 -0.00035 -0.00022 0.00001
Se6 -0.00025 0.00030 0.00027
Se7 0.00017 -0.00002 -0.00058
Se8 -0.00039 0.00004 -0.00091
Se9 -0.00017 0.00021 -0.00069
Se10 0.00060 0.00006 0.00020
Se11 -0.00077 0.00073 -0.00025
Se12 -0.00002 0.00031 0.00023
Se13 0.05986 0.06500 -0.00385
Se14 -0.01234 -0.00977 -0.00430
Se15 -0.00240 0.00394 -0.00027
Se16 0.00026 -0.00032 -0.00042
Se17 0.00108 -0.00035 -0.00125
Se18 0.00012 0.00007 -0.00004
Sn1 0.00015 -0.00012 0.00149
Sn2 -0.00499 -0.00265 0.01225
Hg1 0.00097 -0.00034 -0.00134
Hg2 -0.00067 -0.00079 0.00121

Se13 moved by 0.00744 0.01303 -0.00001; energy -142148.784978
Si1 0.00007 -0.00042 -0.00112
Si2 -0.00466 0.00005 0.01029
Si3 -0.00010 -0.00027 0.00018
Si4 0.07041 0.12396 0.00971
Si5 0.00036 0.00047 -0.00221
Si6 0.00055 0.00032 -0.00526
Se1 0.00384 0.00306 0.00458
Se2 -0.00042 -0.00103 -0.00219
Se3 -0.00052 -0.00065 -0.00359
Se4 0.00028 0.00049 0.00003
Se5 0.00026 -0.00016 0.00052
Se6 -0.00003 0.00003 0.00092
Se7 0.00008 0.00003 -0.00036
Se8 -0.00046 -0.00004 0.00013
Se9 0.00010 0.00023 -0.00007
Se10 0.00074 -0.00008 0.00122
Se11 -0.00056 0.00038 0.00046
Se12 0.00026 0.00043 0.00079
Se13 -0.08905 -0.16025 -0.00565
Se14 0.00901 0.00955 0.00454
Se15 0.00469 0.01472 -0.00543
Se16 -0.00002 0.00198 0.00164
Se17 -0.00001 0.00141 0.00284
Se18 0.00076 -0.00062 0.00038
Sn1 -0.00005 0.00019 0.00022
Sn2 0.00590 0.00816 -0.01112
Hg1 -0.00065 -0.00111 -0.00152
Hg2 -0.00075 -0.00081 0.00007

Se13 moved by -0.00744 -0.01303 0.00001; energy -142148.785023
Si1 0.00083 -0.00127 0.00021
Si2 0.00383 -0.00094 -0.00962
Si3 0.00021 0.00007 0.00206
Si4 -0.06658 -0.11584 -0.00911
Si5 0.00054 -0.00021 -0.00057
Si6 -0.00137 -0.00232 0.00480
Se1 -0.00410 -0.00277 -0.00487
Se2 0.00081 0.00083 0.00158
Se3 0.00015 0.00126 0.00328
Se4 0.00044 0.00082 -0.00133
Se5 -0.00058 -0.00021 -0.00021
Se6 -0.00035 0.00044 0.00000
Se7 0.00022 0.00001 -0.00076
Se8 -0.00026 0.00010 -0.00127
Se9 -0.00034 0.00007 -0.00051
Se10 0.00050 0.00015 -0.00015
Se11 -0.00079 0.00074 -0.00050
Se12 -0.00012 0.00027 0.00009
Se13 0.08469 0.15163 0.00382
Se14 -0.00772 -0.00960 -0.00432
Se15 -0.00480 -0.01352 0.00478
Se16 0.00052 -0.00023 -0.00013
Se17 0.00008 -0.00139 -0.00277
Se18 -0.00017 0.00068 -0.00008
Sn1 0.00010 -0.00025 0.00190
Sn2 -0.00546 -0.00815 0.01290
Hg1 0.00029 0.00032 -0.00048
Hg2 -0.00058 -0.00069 0.00127

Se13 moved by 0.00178 -0.00100 0.01486; energy -142148.785201
Si1 -0.00014 0.00017 -0.00179
Si2 0.00210 0.00089 0.00788
Si3 -0.00005 -0.00064 -0.00060
Si4 -0.00003 -0.00271 0.01877
Si5 -0.00050 0.00056 -0.00295
Si6 -0.00378 -0.00085 0.00288
Se1 -0.00079 -0.00026 -0.00198
Se2 -0.00231 0.00095 0.00117
Se3 0.00000 -0.00308 0.00403
Se4 0.00020 0.00036 0.00079
Se5 0.00056 -0.00006 0.00084
Se6 0.00026 -0.00015 0.00148
Se7 0.00006 0.00006 -0.00010
Se8 -0.00020 -0.00015 0.00014
Se9 -0.00033 0.00043 0.00071
Se10 0.00026 -0.00027 0.00117
Se11 -0.00009 0.00079 0.00132
Se12 0.00036 0.00039 0.00105
Se13 0.00083 -0.00522 -0.15259
Se14 0.00325 0.00223 -0.00306
Se15 -0.00079 0.00052 -0.00665
Se16 0.00244 -0.00102 0.00249
Se17 0.00906 0.01050 0.00949
Se18 -0.00217 -0.00072 0.00294
Sn1 -0.00011 0.00006 -0.00102
Sn2 -0.00763 -0.00190 0.11384
Hg1 0.00014 0.00009 0.00079
Hg2 -0.00060 -0.00095 -0.00105

Se13 moved by -0.00178 0.00100 -0.01486; energy -142148.785159
Si1 0.00107 -0.00189 0.00093
Si2 -0.00301 -0.00184 -0.00770
Si3 0.00016 0.00045 0.00289
Si4 -0.00104 0.00206 -0.01987
Si5 0.00140 -0.00033 0.00022
Si6 0.00298 -0.00118 -0.00322
Se1 0.00052 0.00053 0.00175
Se2 0.00288 -0.00118 -0.00189
Se3 -0.00041 0.00395 -0.00455
Se4 0.00052 0.00096 -0.00213
Se5 -0.00090 -0.00032 -0.00055
Se6 -0.00065 0.00064 -0.00059
Se7 0.00025 -0.00002 -0.00104
Se8 -0.00053 0.00023 -0.00130
Se9 0.00010 -0.00013 -0.00131
Se10 0.00095 0.00034 -0.00018
Se11 -0.00127 0.00034 -0.00138
Se12 -0.00024 0.00031 -0.00020
Se13 -0.00063 0.00635 0.16035
Se14 -0.00232 -0.00244 0.00318
Se15 0.00074 0.00023 0.00629
Se16 -0.00190 0.00266 -0.00095
Se17 -0.00894 -0.01038 -0.00935
Se18 0.00263 0.00077 -0.00256
Sn1 0.00016 -0.00012 0.00321
Sn2 0.00867 0.00142 -0.11983
Hg1 -0.00049 -0.00087 -0.00259
Hg2 -0.00071 -0.00055 0.00240

Se14 moved by 0.01500 0.00000 -0.00001; energy -142148.784929
Si1 0.00008 -0.00056 -0.00137
Si2 0.00086 -0.00065 -0.00421
Si3 -0.00004 -0.00022 0.00010
Si4 0.13246 -0.00116 -0.03676
Si5 0.00034 -0.00032 -0.00272
Si6 0.01791 0.00023 -0.01179
Se1 -0.00064 0.00033 0.00121
Se2 -0.00010 -0.00053 0.00082
Se3 0.00001 0.00057 0.00016
Se4 0.00025 0.00049 0.00028
Se5 0.00020 -0.00010 0.00065
Se6 -0.00015 0.00035 0.00081
Se7 0.00005 0.00001 -0.00016
Se8 -0.00028 -0.00006 -0.00017
Se9 -0.00014 0.00024 0.00004
Se10 0.00058 0.00091 0.00139
Se11 -0.00029 -0.00023 0.00075
Se12 0.00040 0.00056 0.00081
Se13 0.01309 0.00224 0.00159
Se14 -0.18680 -0.00152 0.04327
Se15 0.01293 -0.00044 0.00331
Se16 0.00210 0.00599 0.01133
Se17 0.00899 0.00158 -0.01313
Se18 -0.00103 -0.00264 0.00716
Sn1 0.00009 0.00000 -0.00009
Sn2 0.00068 -0.00039 -0.00215
Hg1 -0.00094 -0.00381 0.00017
Hg2 -0.00060 -0.00089 -0.00133

Se14 moved by -0.01500 0.00000 0.00001; energy -142148.784863
Si1 0.00084 -0.00114 0.00049
Si2 -0.00173 -0.00024 0.00473
Si3 0.00015 0.00002 0.00218
Si4 -0.14306 0.00071 0.03847
Si5 0.00057 0.00058 -0.00003
Si6 -0.01865 -0.00227 0.01084
Se1 0.00041 0.00009 -0.00143
Se2 0.00051 0.00029 -0.00145
Se3 -0.00036 0.00008 -0.00047
Se4 0.00047 0.00083 -0.00160
Se5 -0.00053 -0.00027 -0.00035
Se6 -0.00023 0.00012 0.00010
Se7 0.00026 0.00003 -0.00098
Se8 -0.00044 0.00013 -0.00099
Se9 -0.00009 0.00005 -0.00063
Se10 0.00066 -0.00085 -0.00035
Se11 -0.00107 0.00137 -0.00082
Se12 -0.00027 0.00014 0.00004
Se13 -0.01277 -0.00225 -0.00123
Se14 0.19800 0.00143 -0.04536
Se15 -0.01307 0.00151 -0.00389
Se16 -0.00167 -0.00424 -0.00984
Se17 -0.00913 -0.00163 0.01333
Se18 0.00153 0.00270 -0.00693
Sn1 -0.00004 -0.00005 0.00225
Sn2 -0.00018 0.00041 0.00336
Hg1 0.00061 0.00306 -0.00215
Hg2 -0.00073 -0.00062 0.00271

Se14 moved by 0.00744 0.01303 -0.00001; energy -142148.785810
Si1 0.00018 -0.00089 -0.00076
Si2 -0.00099 0.00003 -0.00016
Si3 -0.00002 -0.00019 0.00067
Si4 0.06659 0.00783 -0.01952
Si5 0.00123 0.00026 -0.00190
Si6 0.00944 0.00952 -0.00877
Se1 0.00005 0.00003 0.00021
Se2 -0.00007 -0.00040 0.00043
Se3 0.00010 0.00028 0.00003
Se4 0.00033 0.00061 -0.00016
Se5 -0.00004 -0.00020 0.00045
Se6 -0.00025 0.00025 0.00056
Se7 0.00009 0.00000 -0.00041
Se8 -0.00031 0.00002 -0.00042
Se9 -0.00011 0.00017 -0.00017
Se10 0.00049 0.00042 0.00109
Se11 -0.00125 0.00073 -0.00059
Se12 0.00022 0.00054 0.00027
Se13 0.01503 0.00590 0.00221
Se14 -0.09527 -0.02695 0.02689
Se15 -0.00051 0.00423 -0.00074
Se16 0.00350 0.00403 0.01130
Se17 0.00259 -0.00422 -0.00561
Se18 -0.00225 0.00021 -0.00312
Sn1 0.00006 0.00002 0.00063
Sn2 0.00112 0.00068 -0.00193
Hg1 0.00126 -0.00189 -0.00163
Hg2 -0.00121 -0.00103 0.00112

Se14 moved by -0.00744 -0.01303 0.00001; energy -142148.785804
Si1 0.00073 -0.00081 -0.00013
Si2 0.00014 -0.00097 0.00065
Si3 0.00013 -0.00001 0.00159
Si4 -0.06923 -0.00752 0.01892
Si5 -0.00032 0.00000 -0.00087
Si6 -0.01015 -0.01133 0.00760
Se1 -0.00026 0.00036 -0.00039
Se2 0.00048 0.00019 -0.00105
Se3 -0.00043 0.00037 -0.00035
Se4 0.00040 0.00071 -0.00116
Se5 -0.00030 -0.00018 -0.00014
Se6 -0.00013 0.00022 0.00036
Se7 0.00021 0.00004 -0.00072
Se8 -0.00042 0.00005 -0.00073
Se9 -0.00013 0.00012 -0.00042
Se10 0.00075 -0.00035 -0.00005
Se11 -0.00011 0.00041 0.00052
Se12 -0.00010 0.00017 0.00059
Se13 -0.01481 -0.00576 -0.00189
Se14 0.09805 0.02578 -0.02636
Se15 0.00055 -0.00329 0.00024
Se16 -0.00295 -0.00227 -0.00967
Se17 -0.00254 0.00424 0.00554
Se18 0.00282 -0.00013 0.00334
Sn1 -0.00001 -0.00008 0.00152
Sn2 -0.00067 -0.00060 0.00316
Hg1 -0.00160 0.00110 -0.00036
Hg2 -0.00012 -0.00048 0.00027

Se14 moved by 0.00178 -0.00100 0.01486; energy -142148.785005
Si1 -0.00034 0.00013 -0.00195
Si2 -0.00077 -0.00126 -0.00453
Si3 -0.00003 -0.00028 -0.00069
Si4 -0.02371 -0.00137 0.03270
Si5 -0.00024 0.00028 -0.00319
Si6 -0.00450 -0.00261 0.13202
Se1 0.00046 -0.00124 0.00335
Se2 0.00044 0.00120 0.00192
Se3 -0.00006 0.00076 0.00079
Se4 0.00015 0.00027 0.00089
Se5 0.00060 -0.00003 0.00091
Se6 0.00019 -0.00015 0.00151
Se7 0.00003 -0.00003 0.00014
Se8 -0.00026 -0.00012 0.00013
Se9 -0.00016 0.00036 0.00023
Se10 0.00069 -0.00018 0.00141
Se11 0.00040 -0.00026 0.00136
Se12 0.00055 0.00049 0.00124
Se13 0.00553 0.00256 -0.00320
Se14 0.02112 0.00713 -0.18328
Se15 0.00867 -0.00340 -0.00083
Se16 0.00409 0.00293 0.00678
Se17 -0.01323 -0.00112 0.01064
Se18 0.00182 -0.00321 0.00782
Sn1 0.00006 -0.00003 -0.00106
Sn2 -0.00080 0.00061 -0.00311
Hg1 -0.00005 -0.00033 -0.00068
Hg2 -0.00065 -0.00110 -0.00129

Se14 moved by -0.00178 0.00100 -0.01486; energy -142148.785048
Si1 0.00125 -0.00182 0.00105
Si2 -0.00010 0.00036 0.00505
Si3 0.00014 0.00008 0.00294
Si4 0.02340 0.00100 -0.03409
Si5 0.00113 -0.00003 0.00041
Si6 0.00382 0.00046 -0.12316
Se1 -0.00072 0.00166 -0.00366
Se2 -0.00005 -0.00147 -0.00259
Se3 -0.00028 -0.00011 -0.00112
Se4 0.00057 0.00105 -0.00220
Se5 -0.00092 -0.00034 -0.00060
Se6 -0.00057 0.00062 -0.00058
Se7 0.00027 0.00007 -0.00126
Se8 -0.00047 0.00019 -0.00127
Se9 -0.00008 -0.00006 -0.00082
Se10 0.00056 0.00025 -0.00036
Se11 -0.00174 0.00137 -0.00139
Se12 -0.00042 0.00021 -0.00038
Se13 -0.00493 -0.00239 0.00361
Se14 -0.02085 -0.00702 0.17411
Se15 -0.00860 0.00435 0.00035
Se16 -0.00350 -0.00120 -0.00515
Se17 0.01294 0.00104 -0.01042
Se18 -0.00120 0.00317 -0.00730
Sn1 -0.00001 -0.00003 0.00319
Sn2 0.00132 -0.00056 0.00432
Hg1 -0.00032 -0.00043 -0.00130
Hg2 -0.00067 -0.00042 0.00261

Se15 moved by 0.01500 0.00000 -0.00001; energy -142148.785786
Si1 0.00021 -0.00062 -0.00088
Si2 0.01241 -0.00653 -0.01716
Si3 0.00020 -0.00013 0.00056
Si4 0.04123 -0.05514 0.01152
Si5 0.00035 0.00025 -0.00194
Si6 0.00186 -0.00089 -0.00532
Se1 0.00387 0.00174 -0.00964
Se2 0.00264 -0.00365 0.00638
Se3 -0.00098 0.00504 0.00529
Se4 0.00032 0.00058 -0.00023
Se5 -0.00001 -0.00010 0.00045
Se6 -0.00009 0.00014 0.00074
Se7 0.00013 0.00020 -0.00008
Se8 -0.00043 -0.00022 -0.00084
Se9 -0.00014 0.00017 0.00002
Se10 0.00058 0.00009 0.00093
Se11 -0.00055 0.00043 0.00032
Se12 0.00018 0.00036 0.00053
Se13 0.00261 0.00422 -0.00061
Se14 0.01359 -0.00819 0.00673
Se15 -0.07363 0.06727 -0.00258
Se16 -0.00049 0.00116 0.00128
Se17 -0.00157 0.00018 0.00001
Se18 0.00009 -0.00039 0.00126
Sn1 0.00012 -0.00026 0.00054
Sn2 -0.00179 -0.00368 0.00367
Hg1 0.00000 -0.00114 -0.00130
Hg2 -0.00071 -0.00089 0.00035

Se15 moved by -0.01500 0.00000 0.00001; energy -142148.785787
Si1 0.00070 -0.00107 -0.00003
Si2 -0.01370 0.00573 0.01856
Si3 -0.00010 -0.00007 0.00169
Si4 -0.04196 0.05309 -0.01174
Si5 0.00054 0.00000 -0.00084
Si6 -0.00267 -0.00114 0.00488
Se1 -0.00405 -0.00134 0.00935
Se2 -0.00223 0.00350 -0.00711
Se3 0.00068 -0.00440 -0.00559
Se4 0.00041 0.00073 -0.00107
Se5 -0.00031 -0.00027 -0.00014
Se6 -0.00029 0.00034 0.00019
Se7 0.00017 -0.00016 -0.00104
Se8 -0.00029 0.00029 -0.00031
Se9 -0.00009 0.00013 -0.00061
Se10 0.00066 -0.00003 0.00012
Se11 -0.00080 0.00069 -0.00036
Se12 -0.00005 0.00034 0.00035
Se13 -0.00218 -0.00398 0.00095
Se14 -0.01241 0.00787 -0.00650
Se15 0.07357 -0.06470 0.00064
Se16 0.00102 0.00058 0.00021
Se17 0.00162 -0.00026 -0.00007
Se18 0.00048 0.00044 -0.00095
Sn1 -0.00007 0.00021 0.00158
Sn2 0.00233 0.00373 -0.00250
Hg1 -0.00036 0.00037 -0.00067
Hg2 -0.00062 -0.00061 0.00099

Se15 moved by 0.00744 0.01303 -0.00001; energy -142148.785840
Si1 0.00057 -0.00107 -0.00014
Si2 0.00123 0.01361 0.01428
Si3 0.00012 -0.00027 0.00150
Si4 -0.02749 0.05652 -0.01130
Si5 0.00056 0.00002 -0.00107
Si6 -0.00032 -0.00025 0.00006
Se1 0.00281 -0.00089 -0.00582
Se2 -0.00375 0.00368 -0.00693
Se3 0.00015 0.00314 0.00912
Se4 0.00041 0.00076 -0.00090
Se5 -0.00029 -0.00013 0.00004
Se6 -0.00023 0.00031 0.00027
Se7 0.00006 0.00024 -0.00099
Se8 -0.00029 0.00008 -0.00099
Se9 -0.00013 0.00012 -0.00016
Se10 0.00058 0.00013 0.00030
Se11 -0.00081 0.00069 -0.00032
Se12 -0.00001 0.00032 0.00015
Se13 -0.00161 0.01787 0.00137
Se14 0.00607 0.00020 0.00031
Se15 0.02015 -0.08855 0.00261
Se16 -0.00011 0.00043 0.00043
Se17 0.00017 -0.00076 0.00021
Se18 0.00039 -0.00007 0.00047
Sn1 -0.00018 -0.00017 0.00152
Sn2 0.00247 -0.00451 -0.00480
Hg1 0.00025 -0.00058 -0.00056
Hg2 -0.00076 -0.00086 0.00133

Se15 moved by -0.00744 -0.01303 0.00001; energy -142148.785829
Si1 0.00034 -0.00062 -0.00076
Si2 -0.00203 -0.01418 -0.01285
Si3 -0.00002 0.00008 0.00075
Si4 0.02792 -0.05755 0.01097
Si5 0.00034 0.00024 -0.00171
Si6 -0.00054 -0.00173 -0.00036
Se1 -0.00305 0.00121 0.00564
Se2 0.00409 -0.00386 0.00621
Se3 -0.00053 -0.00247 -0.00952
Se4 0.00031 0.00055 -0.00041
Se5 -0.00004 -0.00024 0.00027
Se6 -0.00015 0.00016 0.00066
Se7 0.00024 -0.00020 -0.00014
Se8 -0.00043 -0.00001 -0.00015
Se9 -0.00011 0.00018 -0.00043
Se10 0.00066 -0.00007 0.00076
Se11 -0.00054 0.00044 0.00027
Se12 0.00014 0.00038 0.00072
Se13 0.00215 -0.01794 -0.00099
Se14 -0.00513 -0.00031 -0.00023
Se15 -0.02146 0.09012 -0.00462
Se16 0.00061 0.00126 0.00105
Se17 -0.00011 0.00061 -0.00022
Se18 0.00018 0.00011 -0.00020
Sn1 0.00024 0.00011 0.00060
Sn2 -0.00194 0.00456 0.00609
Hg1 -0.00059 -0.00019 -0.00144
Hg2 -0.00057 -0.00064 0.00003

Se15 moved by 0.00178 -0.00100 0.01486; energy -142148.784897
Si1 -0.00034 0.00041 -0.00206
Si2 -0.01099 0.01331 0.13174
Si3 -0.00031 0.00011 -0.00098
Si4 0.01580 -0.02107 0.02094
Si5 0.00006 0.00115 -0.00321
Si6 -0.00403 -0.00063 0.00049
Se1 -0.00629 -0.00041 0.00554
Se2 0.00284 -0.00362 0.00298
Se3 0.00069 0.00712 0.00667
Se4 0.00018 0.00005 0.00101
Se5 0.00063 -0.00001 0.00109
Se6 0.00023 -0.00039 0.00167
Se7 -0.00017 0.00011 0.00026
Se8 -0.00016 -0.00008 0.00048
Se9 -0.00016 0.00016 0.00029
Se10 0.00036 -0.00081 0.00182
Se11 -0.00033 0.00035 0.00106
Se12 0.00044 0.00044 0.00127
Se13 0.00075 -0.00644 -0.00690
Se14 0.00569 -0.00393 -0.00015
Se15 -0.01555 0.02357 -0.18866
Se16 -0.00037 0.00119 0.00334
Se17 0.00747 -0.01005 0.00966
Se18 0.00138 0.00049 0.00341
Sn1 0.00039 -0.00012 -0.00133
Sn2 0.00213 -0.00049 0.01272
Hg1 0.00054 0.00027 -0.00217
Hg2 -0.00086 -0.00068 -0.00095

Se15 moved by -0.00178 0.00100 -0.01486; energy -142148.784858
Si1 0.00127 -0.00212 0.00118
Si2 0.01096 -0.01505 -0.14093
Si3 0.00043 -0.00030 0.00325
Si4 -0.01621 0.01980 -0.02185
Si5 0.00084 -0.00090 0.00046
Si6 0.00319 -0.00132 -0.00080
Se1 0.00624 0.00076 -0.00588
Se2 -0.00252 0.00358 -0.00382
Se3 -0.00107 -0.00667 -0.00722
Se4 0.00054 0.00127 -0.00233
Se5 -0.00096 -0.00036 -0.00079
Se6 -0.00062 0.00087 -0.00076
Se7 0.00047 -0.00007 -0.00138
Se8 -0.00057 0.00015 -0.00162
Se9 -0.00007 0.00013 -0.00087
Se10 0.00088 0.00088 -0.00078
Se11 -0.00102 0.00079 -0.00112
Se12 -0.00031 0.00026 -0.00041
Se13 -0.00029 0.00668 0.00726
Se14 -0.00467 0.00382 0.00020
Se15 0.01415 -0.02084 0.19816
Se16 0.00083 0.00053 -0.00177
Se17 -0.00732 0.00977 -0.00945
Se18 -0.00082 -0.00039 -0.00305
Sn1 -0.00034 0.00006 0.00349
Sn2 -0.00166 0.00055 -0.01172
Hg1 -0.00087 -0.00104 0.00022
Hg2 -0.00047 -0.00082 0.00233

Se16 moved by 0.01500 0.00000 -0.00001; energy -142148.785274
Si1 -0.00066 -0.00109 -0.00080
Si2 0.00029 -0.00076 0.00073
Si3 -0.00001 -0.00034 0.00050
Si4 -0.00127 0.00093 -0.00284
Si5 0.00230 0.00047 -0.00184
Si6 0.07719 0.06489 0.04131
Se1 0.00042 0.00033 -0.00042
Se2 0.00015 0.00010 0.00004
Se3 -0.00018 0.00032 -0.00012
Se4 0.00034 0.00068 0.00017
Se5 -0.00003 -0.00030 0.00032
Se6 -0.00023 0.00040 0.00073
Se7 0.00006 -0.00006 -0.00026
Se8 -0.00027 0.00005 -0.00047
Se9 -0.00013 0.00021 -0.00015
Se10 0.00074 0.00002 0.00150
Se11 -0.00059 0.00036 -0.00161
Se12 0.00083 0.00067 0.00014
Se13 0.00024 -0.00023 0.00234
Se14 0.00241 0.00256 0.00381
Se15 -0.00077 0.00047 -0.00079
Se16 -0.14178 -0.02680 -0.04560
Se17 0.01774 0.00583 0.00385
Se18 0.00690 -0.00447 0.00085
Sn1 0.00003 0.00007 0.00062
Sn2 0.00020 0.00010 -0.00038
Hg1 0.03746 -0.04376 -0.00381
Hg2 -0.00137 -0.00065 0.00219

Se16 moved by -0.01500 0.00000 0.00001; energy -142148.785255
Si1 0.00156 -0.00060 -0.00011
Si2 -0.00114 -0.00016 -0.00017
Si3 0.00012 0.00014 0.00176
Si4 0.00038 -0.00126 0.00196
Si5 -0.00142 -0.00024 -0.00090
Si6 -0.07931 -0.06997 -0.04362
Se1 -0.00063 0.00004 0.00022
Se2 0.00025 -0.00031 -0.00066
Se3 -0.00016 0.00032 -0.00020
Se4 0.00039 0.00064 -0.00149
Se5 -0.00030 -0.00008 -0.00003
Se6 -0.00015 0.00009 0.00019
Se7 0.00025 0.00010 -0.00087
Se8 -0.00046 0.00002 -0.00069
Se9 -0.00011 0.00009 -0.00044
Se10 0.00048 0.00003 -0.00052
Se11 -0.00077 0.00078 0.00158
Se12 -0.00068 0.00004 0.00072
Se13 0.00023 0.00041 -0.00199
Se14 -0.00135 -0.00271 -0.00374
Se15 0.00074 0.00044 0.00024
Se16 0.14471 0.02970 0.04881
Se17 -0.01801 -0.00622 -0.00396
Se18 -0.00641 0.00466 -0.00055
Sn1 0.00002 -0.00013 0.00153
Sn2 0.00030 -0.00006 0.00158
Hg1 -0.03859 0.04510 0.00220
Hg2 0.00005 -0.00088 -0.00085

Se16 moved by 0.00744 0.01303 -0.00001; energy -142148.785025
Si1 -0.00021 -0.00078 -0.00078
Si2 -0.00023 -0.00085 -0.00034
Si3 0.00001 -0.00026 0.00030
Si4 -0.00265 0.00041 -0.00029
Si5 0.00264 0.00267 -0.00258
Si6 0.08580 0.09887 0.05819
Se1 0.00021 0.00011 -0.00001
Se2 0.00015 0.00010 0.00010
Se3 -0.00017 0.00062 -0.00023
Se4 0.00025 0.00045 0.00011
Se5 0.00002 -0.00044 0.00060
Se6 0.00000 -0.00033 0.00048
Se7 0.00005 0.00008 -0.00017
Se8 -0.00027 0.00000 -0.00032
Se9 -0.00015 0.00022 -0.00010
Se10 0.00056 0.00448 0.00957
Se11 -0.00140 0.00069 -0.00121
Se12 0.00062 0.00082 -0.00091
Se13 0.00125 0.00044 -0.00045
Se14 0.00584 0.00184 0.00321
Se15 -0.00013 -0.00009 -0.00030
Se16 -0.09223 -0.14848 -0.07219
Se17 0.00834 0.00968 0.00173
Se18 0.01236 0.02228 0.00167
Sn1 -0.00003 0.00014 0.00010
Sn2 -0.00004 0.00072 -0.00007
Hg1 -0.01785 0.00803 -0.00128
Hg2 -0.00275 -0.00142 0.00517

Se16 moved by -0.00744 -0.01303 0.00001; energy -142148.784955
Si1 0.00113 -0.00089 -0.00011
Si2 -0.00064 -0.00008 0.00088
Si3 0.00010 0.00006 0.00197
Si4 0.00183 -0.00074 -0.00058
Si5 -0.00175 -0.00237 -0.00018
Si6 -0.09240 -0.10706 -0.06345
Se1 -0.00042 0.00027 -0.00018
Se2 0.00025 -0.00031 -0.00073
Se3 -0.00017 0.00003 -0.00010
Se4 0.00047 0.00086 -0.00144
Se5 -0.00035 0.00006 -0.00030
Se6 -0.00038 0.00079 0.00045
Se7 0.00025 -0.00004 -0.00096
Se8 -0.00045 0.00007 -0.00083
Se9 -0.00009 0.00008 -0.00049
Se10 0.00067 -0.00440 -0.00838
Se11 0.00008 0.00044 0.00115
Se12 -0.00049 -0.00012 0.00179
Se13 -0.00080 -0.00029 0.00080
Se14 -0.00490 -0.00200 -0.00317
Se15 0.00011 0.00101 -0.00023
Se16 0.09904 0.15664 0.07851
Se17 -0.00855 -0.00983 -0.00191
Se18 -0.01168 -0.02271 -0.00135
Sn1 0.00008 -0.00020 0.00204
Sn2 0.00053 -0.00067 0.00129
Hg1 0.01712 -0.00852 -0.00066
Hg2 0.00141 -0.00011 -0.00380

Se16 moved by 0.00178 -0.00100 0.01486; energy -142148.785867
Si1 -0.00050 -0.00163 -0.00020
Si2 -0.00110 -0.00068 -0.00106
Si3 -0.00026 -0.00051 -0.00072
Si4 -0.00548 0.00123 0.00506
Si5 0.00191 0.00130 -0.00216
Si6 0.04618 0.04326 0.04297
Se1 -0.00058 -0.00002 0.00054
Se2 0.00031 0.00017 0.00012
Se3 0.00001 0.00018 0.00030
Se4 0.00021 0.00050 0.00161
Se5 0.00042 -0.00020 0.00156
Se6 -0.00014 0.00005 0.00050
Se7 -0.00011 -0.00015 0.00026
Se8 -0.00016 -0.00006 -0.00003
Se9 -0.00009 0.00032 0.00026
Se10 0.00151 0.00369 0.00755
Se11 -0.00232 0.00062 -0.00005
Se12 0.00051 -0.00099 0.00479
Se13 0.00130 0.00036 0.00216
Se14 0.01080 0.00610 0.00541
Se15 0.00043 -0.00014 0.00207
Se16 -0.06138 -0.05008 -0.06034
Se17 0.00476 0.00341 -0.00383
Se18 0.00377 -0.00046 -0.00510
Sn1 0.00014 0.00013 -0.00093
Sn2 0.00031 -0.00015 -0.00128
Hg1 0.00066 -0.00635 -0.00307
Hg2 -0.00111 0.00010 0.00361

Se16 moved by -0.00178 0.00100 -0.01486; energy -142148.785847
Si1 0.00141 -0.00010 -0.00062
Si2 0.00023 -0.00024 0.00158
Si3 0.00037 0.00031 0.00296
Si4 0.00471 -0.00159 -0.00607
Si5 -0.00101 -0.00105 -0.00058
Si6 -0.04787 -0.04669 -0.04320
Se1 0.00037 0.00039 -0.00072
Se2 0.00009 -0.00039 -0.00073
Se3 -0.00035 0.00047 -0.00062
Se4 0.00052 0.00082 -0.00289
Se5 -0.00074 -0.00017 -0.00123
Se6 -0.00024 0.00042 0.00041
Se7 0.00041 0.00018 -0.00137
Se8 -0.00056 0.00013 -0.00112
Se9 -0.00014 -0.00003 -0.00084
Se10 -0.00027 -0.00357 -0.00643
Se11 0.00095 0.00052 0.00000
Se12 -0.00039 0.00164 -0.00378
Se13 -0.00087 -0.00018 -0.00183
Se14 -0.00994 -0.00637 -0.00550
Se15 -0.00041 0.00107 -0.00267
Se16 0.06250 0.05375 0.06147
Se17 -0.00472 -0.00347 0.00386
Se18 -0.00324 0.00043 0.00539
Sn1 -0.00009 -0.00018 0.00305
Sn2 0.00018 0.00022 0.00248
Hg1 -0.00068 0.00527 0.00124
Hg2 -0.00020 -0.00159 -0.00224

Se17 moved by 0.01500 0.00000 -0.00001; energy -142148.785136
Si1 0.00025 -0.00068 -0.00083
Si2 -0.00007 -0.00259 -0.00075
Si3 -0.00002 -0.00013 0.00069
Si4 0.01825 0.00079 -0.00460
Si5 -0.00014 -0.00038 -0.00163
Si6 0.10466 -0.00785 -0.03308
Se1 0.00013 0.00096 0.00049
Se2 0.00042 -0.00097 0.00103
Se3 0.00039 0.00046 -0.00040
Se4 0.00033 0.00062 -0.00025
Se5 0.00001 -0.00018 0.00037
Se6 -0.00002 0.00036 0.00069
Se7 0.00013 0.00000 -0.00035
Se8 -0.00036 -0.00003 -0.00037
Se9 -0.00010 0.00019 -0.00020
Se10 0.00081 0.00130 -0.00058
Se11 -0.00004 0.00090 0.00072
Se12 0.00022 0.00055 0.00037
Se13 -0.00081 0.00064 0.00946
Se14 0.00966 -0.00230 -0.01452
Se15 -0.00160 0.00155 0.00750
Se16 0.01814 0.00044 0.00339
Se17 -0.16179 0.01250 0.02970
Se18 0.01701 -0.00186 0.00212
Sn1 0.00007 0.00000 0.00061
Sn2 0.00016 0.00173 -0.00105
Hg1 -0.00529 -0.00512 0.00118
Hg2 -0.00042 -0.00091 0.00029

Se17 moved by -0.01500 0.00000 0.00001; energy -142148.785178
Si1 0.00066 -0.00100 -0.00008
Si2 -0.00077 0.00166 0.00122
Si3 0.00013 -0.00006 0.00155
Si4 -0.01906 -0.00113 0.00439
Si5 0.00099 0.00064 -0.00116
Si6 -0.09746 0.00492 0.03056
Se1 -0.00035 -0.00059 -0.00068
Se2 -0.00001 0.00075 -0.00164
Se3 -0.00073 0.00019 0.00009
Se4 0.00039 0.00069 -0.00105
Se5 -0.00033 -0.00019 -0.00005
Se6 -0.00034 0.00011 0.00025
Se7 0.00017 0.00004 -0.00077
Se8 -0.00036 0.00009 -0.00077
Se9 -0.00014 0.00011 -0.00038
Se10 0.00045 -0.00122 0.00162
Se11 -0.00130 0.00027 -0.00075
Se12 -0.00009 0.00015 0.00051
Se13 0.00128 -0.00046 -0.00903
Se14 -0.00846 0.00215 0.01438
Se15 0.00159 -0.00060 -0.00794
Se16 -0.01761 0.00141 -0.00182
Se17 0.15340 -0.01164 -0.02831
Se18 -0.01643 0.00182 -0.00184
Sn1 -0.00002 -0.00006 0.00151
Sn2 0.00036 -0.00168 0.00222
Hg1 0.00494 0.00426 -0.00311
Hg2 -0.00090 -0.00061 0.00107

Se17 moved by 0.00744 0.01303 -0.00001; energy -142148.785807
Si1 0.00045 -0.00101 -0.00055
Si2 -0.00218 0.00016 0.00286
Si3 0.00001 -0.00015 0.00121
Si4 0.00925 0.01330 0.00986
Si5 0.00070 -0.00030 -0.00137
Si6 0.03216 0.00674 -0.01425
Se1 0.00054 0.00088 0.00069
Se2 -0.00024 -0.00001 -0.00097
Se3 0.00012 -0.00034 -0.00040
Se4 0.00038 0.00076 -0.00069
Se5 -0.00021 -0.00024 0.00009
Se6 -0.00026 0.00048 0.00043
Se7 0.00016 0.00001 -0.00065
Se8 -0.00036 0.00007 -0.00057
Se9 -0.00008 0.00014 -0.00031
Se10 0.00100 0.00153 -0.00201
Se11 -0.00028 0.00062 0.00088
Se12 0.00011 0.00045 0.00022
Se13 -0.00002 0.00157 0.01388
Se14 0.00637 -0.00624 -0.00855
Se15 -0.00062 0.00021 -0.00518
Se16 0.01444 0.00733 0.00490
Se17 -0.06784 -0.04272 0.00251
Se18 0.00095 0.00930 -0.00093
Sn1 0.00000 0.00004 0.00124
Sn2 0.00194 0.00149 -0.00211
Hg1 0.00446 0.00621 -0.00046
Hg2 -0.00097 -0.00028 0.00023

Se17 moved by -0.00744 -0.01303 0.00001; energy -142148.785804
Si1 0.00046 -0.00069 -0.00036
Si2 0.00133 -0.00110 -0.00236
Si3 0.00010 -0.00004 0.00104
Si4 -0.01016 -0.01356 -0.01007
Si5 0.00017 0.00054 -0.00141
Si6 -0.03208 -0.00910 0.01379
Se1 -0.00077 -0.00052 -0.00089
Se2 0.00064 -0.00020 0.00036
Se3 -0.00047 0.00099 0.00007
Se4 0.00034 0.00056 -0.00061
Se5 -0.00012 -0.00014 0.00022
Se6 -0.00012 0.00000 0.00049
Se7 0.00015 0.00003 -0.00048
Se8 -0.00036 0.00000 -0.00058
Se9 -0.00015 0.00015 -0.00027
Se10 0.00026 -0.00142 0.00309
Se11 -0.00106 0.00053 -0.00091
Se12 0.00002 0.00026 0.00065
Se13 0.00047 -0.00147 -0.01369
Se14 -0.00541 0.00602 0.00869
Se15 0.00059 0.00073 0.00470
Se16 -0.01376 -0.00572 -0.00337
Se17 0.06748 0.04382 -0.00338
Se18 -0.00064 -0.00915 0.00123
Sn1 0.00005 -0.00009 0.00089
Sn2 -0.00147 -0.00145 0.00331
Hg1 -0.00514 -0.00774 -0.00130
Hg2 -0.00035 -0.00123 0.00114

Se17 moved by 0.00178 -0.00100 0.01486; energy -142148.784956
Si1 -0.00035 0.00038 -0.00129
Si2 0.00115 -0.00237 -0.00218
Si3 -0.00005 -0.00018 -0.00060
Si4 -0.00301 0.00925 0.12889
Si5 0.00147 0.00301 -0.00174
Si6 -0.01242 -0.00170 0.02862
Se1 0.00020 0.00046 0.00006
Se2 0.00092 -0.00097 0.00082
Se3 -0.00041 0.00065 0.00002
Se4 0.00016 0.00013 0.00063
Se5 0.00056 -0.00016 0.00088
Se6 0.00023 -0.00102 0.00174
Se7 0.00002 0.00003 0.00013
Se8 -0.00029 -0.00015 0.00010
Se9 -0.00015 0.00027 0.00027
Se10 -0.00002 -0.00463 0.00618
Se11 -0.00041 0.00159 0.00425
Se12 0.00037 0.00008 0.00076
Se13 0.00128 0.00255 0.00994
Se14 -0.01152 0.00118 0.01049
Se15 -0.00019 0.00088 0.01078
Se16 0.00580 0.00017 -0.00349
Se17 0.00931 -0.00746 -0.18603
Se18 0.00745 -0.00359 -0.00192
Sn1 0.00013 0.00001 -0.00089
Sn2 0.00127 0.00153 -0.00149
Hg1 0.00007 0.00075 -0.00424
Hg2 -0.00159 -0.00069 -0.00069

Se17 moved by -0.00178 0.00100 -0.01486; energy -142148.784909
Si1 0.00126 -0.00208 0.00041
Si2 -0.00205 0.00146 0.00272
Si3 0.00016 -0.00001 0.00286
Si4 0.00223 -0.01056 -0.13934
Si5 -0.00054 -0.00272 -0.00098
Si6 0.01110 -0.00022 -0.02876
Se1 -0.00043 -0.00011 -0.00025
Se2 -0.00052 0.00078 -0.00146
Se3 0.00007 -0.00001 -0.00034
Se4 0.00057 0.00119 -0.00195
Se5 -0.00089 -0.00022 -0.00058
Se6 -0.00060 0.00148 -0.00082
Se7 0.00028 0.00001 -0.00126
Se8 -0.00044 0.00022 -0.00126
Se9 -0.00008 0.00003 -0.00086
Se10 0.00123 0.00461 -0.00501
Se11 -0.00094 -0.00041 -0.00418
Se12 -0.00025 0.00061 0.00010
Se13 -0.00085 -0.00241 -0.00974
Se14 0.01274 -0.00133 -0.01065
Se15 0.00014 0.00005 -0.01154
Se16 -0.00537 0.00159 0.00496
Se17 -0.00881 0.00830 0.19576
Se18 -0.00701 0.00360 0.00219
Sn1 -0.00007 -0.00007 0.00303
Sn2 -0.00079 -0.00148 0.00270
Hg1 -0.00038 -0.00151 0.00220
Hg2 0.00026 -0.00080 0.00203

Se18 moved by 0.01500 0.00000 -0.00001; energy -142148.785353
Si1 0.00019 -0.00065 -0.00051
Si2 -0.00041 -0.00064 -0.00013
Si3 0.00003 -0.00015 0.00107
Si4 0.00019 -0.00126 -0.00342
Si5 0.00110 -0.00111 -0.00124
Si6 0.01946 -0.01847 0.00552
Se1 -0.00004 0.00011 0.00012
Se2 0.00043 -0.00040 -0.00026
Se3 -0.00015 0.00037 -0.00016
Se4 0.00034 0.00062 -0.00050
Se5 -0.00022 -0.00021 0.00023
Se6 -0.00033 0.00007 0.00065
Se7 0.00014 0.00004 -0.00052
Se8 -0.00039 0.00002 -0.00055
Se9 -0.00007 0.00010 -0.00028
Se10 0.00866 0.00086 -0.00045
Se11 0.00023 -0.00046 0.00109
Se12 0.00062 0.00085 0.00020
Se13 0.00039 0.00053 -0.00227
Se14 -0.00074 -0.00227 0.00161
Se15 -0.00019 0.00069 0.00088
Se16 0.00692 0.01077 0.00421
Se17 0.01664 -0.00853 0.00463
Se18 -0.13274 0.03133 -0.01960
Sn1 0.00005 0.00001 0.00097
Sn2 0.00061 0.00039 0.00096
Hg1 0.08052 -0.01026 0.01061
Hg2 -0.00124 -0.00238 -0.00285

Se18 moved by -0.01500 0.00000 0.00001; energy -142148.785372
Si1 0.00072 -0.00105 -0.00038
Si2 -0.00047 -0.00028 0.00066
Si3 0.00008 -0.00005 0.00119
Si4 -0.00110 0.00091 0.00257
Si5 -0.00022 0.00140 -0.00153
Si6 -0.01991 0.01635 -0.00587
Se1 -0.00017 0.00026 -0.00030
Se2 -0.00003 0.00018 -0.00036
Se3 -0.00019 0.00027 -0.00016
Se4 0.00038 0.00070 -0.00081
Se5 -0.00011 -0.00017 0.00007
Se6 -0.00005 0.00040 0.00028
Se7 0.00016 0.00000 -0.00061
Se8 -0.00033 0.00005 -0.00059
Se9 -0.00016 0.00019 -0.00031
Se10 -0.00741 -0.00080 0.00163
Se11 -0.00159 0.00159 -0.00113
Se12 -0.00049 -0.00016 0.00065
Se13 0.00007 -0.00036 0.00256
Se14 0.00182 0.00211 -0.00144
Se15 0.00020 0.00022 -0.00141
Se16 -0.00640 -0.00931 -0.00264
Se17 -0.01680 0.00873 -0.00479
Se18 0.12769 -0.03052 0.01854
Sn1 0.00000 -0.00006 0.00116
Sn2 -0.00010 -0.00033 0.00025
Hg1 -0.07566 0.00888 -0.01150
Hg2 0.00006 0.00084 0.00425

Se18 moved by 0.00744 0.01303 -0.00001; energy -142148.785355
Si1 0.00058 -0.00107 -0.00046
Si2 -0.00021 -0.00021 0.00078
Si3 0.00000 -0.00012 0.00172
Si4 0.00132 -0.00012 -0.00191
Si5 0.00475 0.00117 -0.00014
Si6 -0.01356 0.09638 -0.03230
Se1 -0.00011 0.00032 -0.00038
Se2 0.00026 -0.00016 -0.00048
Se3 -0.00016 0.00044 -0.00021
Se4 0.00047 0.00082 -0.00094
Se5 -0.00060 -0.00049 0.00041
Se6 -0.00087 0.00013 0.00022
Se7 0.00016 0.00000 -0.00077
Se8 -0.00037 0.00015 -0.00092
Se9 -0.00006 0.00001 -0.00049
Se10 0.00434 0.00079 0.00177
Se11 -0.00489 0.00441 -0.00595
Se12 -0.00017 0.00229 0.00092
Se13 0.00028 -0.00033 -0.00172
Se14 -0.00247 0.00036 -0.00160
Se15 -0.00046 0.00070 0.00073
Se16 -0.00055 0.03078 0.00424
Se17 0.00671 0.00579 0.00000
Se18 -0.03670 -0.13062 0.03282
Sn1 0.00013 0.00005 0.00175
Sn2 0.00031 -0.00002 0.00161
Hg1 0.04366 -0.00896 -0.00213
Hg2 -0.00179 -0.00248 0.00343

Se18 moved by -0.00744 -0.01303 0.00001; energy -142148.785360
Si1 0.00033 -0.00063 -0.00042
Si2 -0.00066 -0.00072 -0.00024
Si3 0.00011 -0.00007 0.00054
Si4 -0.00216 -0.00024 0.00100
Si5 -0.00387 -0.00092 -0.00262
Si6 0.01097 -0.09525 0.03012
Se1 -0.00010 0.00005 0.00019
Se2 0.00014 -0.00005 -0.00014
Se3 -0.00018 0.00021 -0.00012
Se4 0.00025 0.00050 -0.00038
Se5 0.00028 0.00012 -0.00011
Se6 0.00050 0.00034 0.00071
Se7 0.00015 0.00004 -0.00036
Se8 -0.00036 -0.00009 -0.00023
Se9 -0.00018 0.00029 -0.00010
Se10 -0.00315 -0.00070 -0.00066
Se11 0.00359 -0.00326 0.00593
Se12 0.00029 -0.00160 -0.00008
Se13 0.00019 0.00049 0.00206
Se14 0.00344 -0.00046 0.00172
Se15 0.00045 0.00023 -0.00128
Se16 0.00077 -0.02869 -0.00266
Se17 -0.00667 -0.00592 -0.00011
Se18 0.03861 0.12764 -0.03082
Sn1 -0.00008 -0.00010 0.00040
Sn2 0.00019 0.00008 -0.00039
Hg1 -0.04334 0.00779 0.00018
Hg2 0.00051 0.00092 -0.00214

Se18 moved by 0.00178 -0.00100 0.01486; energy -142148.785704
Si1 0.00021 0.00112 -0.00319
Si2 -0.00049 -0.00009 -0.00152
Si3 0.00003 -0.00014 -0.00086
Si4 -0.00496 -0.00101 0.00354
Si5 -0.00063 -0.00004 -0.00287
Si6 0.00804 -0.04495 0.02645
Se1 -0.00002 -0.00040 0.00068
Se2 -0.00012 -0.00012 0.00034
Se3 0.00018 0.00087 0.00065
Se4 0.00007 0.00019 0.00067
Se5 0.00065 0.00005 0.00080
Se6 -0.00030 0.00008 0.00168
Se7 0.00001 0.00000 0.00014
Se8 -0.00021 -0.00012 0.00027
Se9 -0.00018 0.00038 0.00042
Se10 0.00214 -0.00269 0.00498
Se11 0.00306 -0.00658 0.00661
Se12 0.00081 0.00153 0.00585
Se13 0.00044 0.00035 0.00266
Se14 0.00745 -0.00801 0.00652
Se15 0.00109 0.00021 0.00287
Se16 0.00207 0.00144 -0.00423
Se17 0.00400 -0.00415 -0.00174
Se18 -0.03575 0.06126 -0.07739
Sn1 0.00016 -0.00007 -0.00128
Sn2 -0.00016 0.00029 -0.00159
Hg1 0.02224 -0.00534 0.00689
Hg2 -0.00981 0.00595 0.02264

Se18 moved by -0.00178 0.00100 -0.01486; energy -142148.785705
Si1 0.00072 -0.00280 0.00227
Si2 -0.00038 -0.00085 0.00204
Si3 0.00008 -0.00006 0.00312
Si4 0.00413 0.00064 -0.00449
Si5 0.00156 0.00028 0.00014
Si6 -0.00924 0.04413 -0.02674
Se1 -0.00019 0.00077 -0.00087
Se2 0.00053 -0.00009 -0.00096
Se3 -0.00053 -0.00023 -0.00097
Se4 0.00065 0.00113 -0.00199
Se5 -0.00098 -0.00043 -0.00050
Se6 -0.00010 0.00040 -0.00076
Se7 0.00029 0.00004 -0.00126
Se8 -0.00051 0.00019 -0.00142
Se9 -0.00005 -0.00008 -0.00100
Se10 -0.00087 0.00276 -0.00382
Se11 -0.00435 0.00753 -0.00655
Se12 -0.00066 -0.00075 -0.00486
Se13 0.00004 -0.00017 -0.00235
Se14 -0.00657 0.00807 -0.00662
Se15 -0.00112 0.00066 -0.00349
Se16 -0.00151 0.00021 0.00571
Se17 -0.00414 0.00416 0.00168
Se18 0.03720 -0.06245 0.07625
Sn1 -0.00010 0.00002 0.00342
Sn2 0.00066 -0.00023 0.00280
Hg1 -0.02245 0.00450 -0.00901
Hg2 0.00789 -0.00735 -0.01974

Sn1 moved by 0.01500 0.00000 -0.00001; energy -142148.785070
Si1 0.00020 -0.00086 0.00767
Si2 -0.00059 -0.00009 0.00112
Si3 0.02109 -0.02419 0.00295
Si4 -0.00058 0.00009 -0.00055
Si5 -0.00124 0.00059 -0.00184
Si6 -0.00049 -0.00100 -0.00034
Se1 -0.00050 -0.00031 -0.00053
Se2 0.00051 -0.00043 -0.00050
Se3 -0.00061 0.00098 -0.00034
Se4 -0.00210 0.00406 0.00043
Se5 0.00996 -0.00090 -0.00714
Se6 0.00081 0.00073 0.00067
Se7 0.03068 -0.02858 -0.02151
Se8 0.01772 0.03533 -0.01979
Se9 0.09056 0.01666 0.03924
Se10 0.00086 -0.00020 0.00066
Se11 0.00009 0.00135 -0.00105
Se12 0.00275 0.00058 0.00199
Se13 0.00011 0.00007 0.00005
Se14 0.00057 -0.00006 0.00010
Se15 0.00009 0.00016 0.00007
Se16 0.00025 0.00079 0.00087
Se17 0.00005 -0.00009 0.00005
Se18 0.00030 0.00014 0.00029
Sn1 -0.17017 -0.00301 -0.00180
Sn2 0.00068 -0.00007 -0.00017
Hg1 -0.00021 -0.00044 -0.00099
Hg2 -0.00080 -0.00133 0.00041

Sn1 moved by -0.01500 0.00000 0.00001; energy -142148.785097
Si1 0.00079 -0.00085 -0.00859
Si2 -0.00028 -0.00083 -0.00057
Si3 -0.02079 0.02376 -0.00061
Si4 -0.00028 -0.00044 -0.00038
Si5 0.00213 -0.00034 -0.00094
Si6 -0.00033 -0.00099 -0.00005
Se1 0.00029 0.00068 0.00034
Se2 -0.00010 0.00022 -0.00012
Se3 0.00027 -0.00032 0.00001
Se4 0.00278 -0.00274 -0.00173
Se5 -0.01032 0.00057 0.00816
Se6 -0.00121 -0.00023 0.00027
Se7 -0.03042 0.02947 0.02077
Se8 -0.01867 -0.03649 0.01920
Se9 -0.08510 -0.01644 -0.03744
Se10 0.00038 0.00027 0.00040
Se11 -0.00145 -0.00023 0.00103
Se12 -0.00263 0.00013 -0.00114
Se13 0.00035 0.00010 0.00029
Se14 0.00044 -0.00006 0.00005
Se15 -0.00010 0.00075 -0.00061
Se16 0.00025 0.00092 0.00064
Se17 -0.00004 0.00001 -0.00013
Se18 0.00026 -0.00009 0.00001
Sn1 0.16464 0.00358 -0.00017
Sn2 -0.00018 0.00012 0.00137
Hg1 -0.00014 -0.00034 -0.00100
Hg2 -0.00053 -0.00017 0.00095

Sn1 moved by 0.00744 0.01303 -0.00001; energy -142148.785193
Si1 0.00241 0.00092 0.00486
Si2 0.00004 -0.00023 0.00074
Si3 0.03147 0.00608 0.00230
Si4 -0.00055 -0.00021 -0.00048
Si5 -0.00093 0.00004 -0.00226
Si6 -0.00053 -0.00109 -0.00026
Se1 0.00001 0.00001 -0.00057
Se2 0.00028 0.00017 -0.00086
Se3 -0.00071 0.00006 -0.00093
Se4 -0.00434 0.00025 -0.00213
Se5 0.00341 0.00171 0.00256
Se6 -0.00046 0.00071 0.00140
Se7 -0.02196 0.03336 0.01432
Se8 0.02648 0.07126 -0.04265
Se9 0.04645 0.01315 0.02326
Se10 0.00073 0.00012 0.00128
Se11 0.00072 0.00140 -0.00130
Se12 0.00110 -0.00055 0.00101
Se13 0.00025 0.00026 0.00020
Se14 0.00056 -0.00002 0.00008
Se15 -0.00016 0.00028 -0.00016
Se16 0.00034 0.00094 0.00094
Se17 0.00006 -0.00002 0.00004
Se18 0.00032 0.00014 0.00018
Sn1 -0.08436 -0.12687 -0.00261
Sn2 0.00017 -0.00032 0.00143
Hg1 -0.00033 -0.00052 -0.00114
Hg2 -0.00048 -0.00104 0.00075

Sn1 moved by -0.00744 -0.01303 0.00001; energy -142148.785171
Si1 -0.00140 -0.00257 -0.00577
Si2 -0.00092 -0.00069 -0.00020
Si3 -0.03166 -0.00632 0.00007
Si4 -0.00031 -0.00014 -0.00044
Si5 0.00183 0.00022 -0.00053
Si6 -0.00028 -0.00090 -0.00012
Se1 -0.00022 0.00036 0.00038
Se2 0.00012 -0.00038 0.00024
Se3 0.00037 0.00059 0.00060
Se4 0.00507 0.00105 0.00083
Se5 -0.00378 -0.00205 -0.00144
Se6 0.00008 -0.00023 -0.00048
Se7 0.02134 -0.03244 -0.01503
Se8 -0.02994 -0.07522 0.04417
Se9 -0.04574 -0.01325 -0.02339
Se10 0.00051 -0.00005 -0.00022
Se11 -0.00208 -0.00028 0.00127
Se12 -0.00100 0.00126 -0.00015
Se13 0.00021 -0.00008 0.00015
Se14 0.00045 -0.00010 0.00006
Se15 0.00015 0.00063 -0.00038
Se16 0.00016 0.00077 0.00056
Se17 -0.00004 -0.00006 -0.00012
Se18 0.00024 -0.00009 0.00012
Sn1 0.08739 0.13032 0.00031
Sn2 0.00033 0.00038 -0.00023
Hg1 -0.00002 -0.00026 -0.00084
Hg2 -0.00084 -0.00046 0.00060

Sn1 moved by 0.00178 -0.00100 0.01486; energy -142148.784807
Si1 0.02812 0.00510 0.00811
Si2 -0.00060 -0.00058 0.00366
Si3 -0.00082 -0.00470 -0.02800
Si4 0.00189 0.00002 0.00214
Si5 0.00054 -0.00082 0.00210
Si6 0.00147 -0.00171 0.00296
Se1 0.00055 0.00030 -0.00051
Se2 0.00029 -0.00002 -0.00207
Se3 -0.00075 0.00081 -0.00050
Se4 -0.00515 -0.00503 0.01142
Se5 -0.01417 0.00558 0.12284
Se6 -0.00282 0.00201 -0.00368
Se7 -0.01207 0.01964 0.02191
Se8 -0.01545 -0.03755 0.03573
Se9 0.04633 0.00710 0.03236
Se10 0.00059 0.00046 -0.00172
Se11 -0.00175 0.00088 -0.00106
Se12 -0.00275 -0.00075 -0.00085
Se13 -0.00021 -0.00065 -0.00196
Se14 -0.00065 0.00009 -0.00191
Se15 -0.00049 0.00124 -0.00252
Se16 -0.00020 -0.00002 -0.00124
Se17 -0.00044 0.00041 -0.00191
Se18 0.00018 0.00086 -0.00212
Sn1 -0.02087 0.00869 -0.20273
Sn2 -0.00011 -0.00045 0.00435
Hg1 -0.00015 -0.00033 0.00219
Hg2 -0.00050 -0.00059 0.00300

Sn1 moved by -0.00178 0.00100 -0.01486; energy -142148.784733
Si1 -0.02731 -0.00680 -0.00925
Si2 -0.00027 -0.00035 -0.00310
Si3 0.00092 0.00448 0.03050
Si4 -0.00274 -0.00037 -0.00305
Si5 0.00036 0.00106 -0.00495
Si6 -0.00228 -0.00028 -0.00333
Se1 -0.00076 0.00007 0.00031
Se2 0.00011 -0.00019 0.00142
Se3 0.00040 -0.00016 0.00017
Se4 0.00590 0.00636 -0.01272
Se5 0.01396 -0.00658 -0.13037
Se6 0.00246 -0.00154 0.00467
Se7 0.01235 -0.01967 -0.02347
Se8 0.01431 0.03692 -0.03704
Se9 -0.04554 -0.00669 -0.03322
Se10 0.00065 -0.00039 0.00277
Se11 0.00041 0.00027 0.00101
Se12 0.00283 0.00146 0.00168
Se13 0.00067 0.00083 0.00230
Se14 0.00165 -0.00021 0.00204
Se15 0.00048 -0.00032 0.00198
Se16 0.00071 0.00173 0.00274
Se17 0.00045 -0.00049 0.00182
Se18 0.00038 -0.00081 0.00241
Sn1 0.02031 -0.00746 0.21360
Sn2 0.00059 0.00049 -0.00313
Hg1 -0.00019 -0.00045 -0.00416
Hg2 -0.00082 -0.00091 -0.00165

Sn2 moved by 0.01500 0.00000 -0.00001; energy -142148.785199
Si1 0.00047 -0.00074 -0.00053
Si2 0.02076 -0.02434 0.00078
Si3 0.00045 0.00009 0.00139
Si4 -0.00011 -0.00245 0.00258
Si5 0.00038 0.00009 -0.00141
Si6 -0.00122 -0.00118 0.00019
Se1 0.01744 0.03688 0.01632
Se2 0.08291 0.01254 -0.03950
Se3 0.02766 -0.02814 0.02440
Se4 0.00025 0.00074 -0.00049
Se5 -0.00033 -0.00025 0.00019
Se6 -0.00018 0.00019 0.00050
Se7 0.00015 -0.00021 0.00040
Se8 -0.00034 0.00001 -0.00137
Se9 -0.00026 0.00072 -0.00115
Se10 0.00065 0.00005 0.00045
Se11 -0.00061 0.00063 0.00013
Se12 0.00005 0.00035 0.00040
Se13 0.00543 0.00369 -0.00886
Se14 0.00093 0.00074 -0.00101
Se15 -0.00208 0.00421 0.00213
Se16 0.00020 0.00056 0.00080
Se17 -0.00008 0.00200 0.00115
Se18 0.00063 -0.00010 -0.00032
Sn1 0.00045 -0.00037 0.00064
Sn2 -0.15314 -0.00462 0.00251
Hg1 0.00015 -0.00027 -0.00119
Hg2 -0.00063 -0.00079 0.00083

Sn2 moved by -0.01500 0.00000 0.00001; energy -142148.785218
Si1 0.00044 -0.00096 -0.00037
Si2 -0.02145 0.02321 -0.00036
Si3 -0.00034 -0.00029 0.00086
Si4 -0.00082 0.00203 -0.00351
Si5 0.00051 0.00016 -0.00136
Si6 0.00041 -0.00082 -0.00054
Se1 -0.01778 -0.03770 -0.01694
Se2 -0.07732 -0.01311 0.03647
Se3 -0.02794 0.02949 -0.02513
Se4 0.00047 0.00058 -0.00082
Se5 0.00000 -0.00012 0.00012
Se6 -0.00020 0.00029 0.00042
Se7 0.00016 0.00025 -0.00152
Se8 -0.00039 0.00006 0.00023
Se9 0.00002 -0.00042 0.00057
Se10 0.00059 0.00001 0.00059
Se11 -0.00074 0.00051 -0.00018
Se12 0.00008 0.00035 0.00047
Se13 -0.00483 -0.00354 0.00845
Se14 0.00007 -0.00084 0.00113
Se15 0.00204 -0.00323 -0.00267
Se16 0.00030 0.00115 0.00070
Se17 0.00012 -0.00205 -0.00122
Se18 -0.00007 0.00016 0.00061
Sn1 -0.00040 0.00031 0.00150
Sn2 0.14828 0.00573 0.00276
Hg1 -0.00050 -0.00050 -0.00080
Hg2 -0.00069 -0.00072 0.00053

Sn2 moved by 0.00744 0.01303 -0.00001; energy -142148.785097
Si1 0.00057 -0.00076 -0.00061
Si2 0.03082 0.00704 0.00172
Si3 0.00020 -0.00037 0.00109
Si4 -0.00033 0.00036 0.00768
Si5 0.00023 0.00005 -0.00149
Si6 -0.00177 -0.00153 -0.00059
Se1 0.02835 0.08095 0.03976
Se2 0.03994 0.01046 -0.02207
Se3 -0.02333 0.03624 -0.02023
Se4 0.00042 0.00077 -0.00046
Se5 -0.00044 -0.00008 0.00019
Se6 -0.00013 0.00022 0.00054
Se7 0.00014 0.00029 -0.00028
Se8 -0.00009 -0.00009 -0.00146
Se9 -0.00083 0.00041 0.00048
Se10 0.00061 0.00009 0.00048
Se11 -0.00051 0.00067 0.00020
Se12 0.00002 0.00034 0.00040
Se13 0.00511 0.00869 -0.00576
Se14 0.00039 0.00116 0.00014
Se15 -0.00423 -0.00038 0.00066
Se16 0.00029 0.00136 0.00065
Se17 0.00145 0.00159 0.00174
Se18 0.00076 -0.00027 0.00009
Sn1 0.00015 -0.00050 0.00043
Sn2 -0.07727 -0.14569 -0.00340
Hg1 0.00009 -0.00021 -0.00070
Hg2 -0.00061 -0.00083 0.00079

Sn2 moved by -0.00744 -0.01303 0.00001; energy -142148.785065
Si1 0.00035 -0.00094 -0.00028
Si2 -0.03197 -0.00801 -0.00127
Si3 -0.00009 0.00017 0.00117
Si4 -0.00058 -0.00076 -0.00856
Si5 0.00067 0.00020 -0.00128
Si6 0.00095 -0.00046 0.00023
Se1 -0.03143 -0.08532 -0.04252
Se2 -0.03892 -0.01105 0.02109
Se3 0.02200 -0.03474 0.01933
Se4 0.00030 0.00055 -0.00086
Se5 0.00012 -0.00029 0.00012
Se6 -0.00025 0.00026 0.00038
Se7 0.00017 -0.00025 -0.00085
Se8 -0.00062 0.00016 0.00031
Se9 0.00060 -0.00012 -0.00107
Se10 0.00063 -0.00002 0.00056
Se11 -0.00084 0.00046 -0.00025
Se12 0.00011 0.00036 0.00047
Se13 -0.00463 -0.00855 0.00544
Se14 0.00065 -0.00128 -0.00003
Se15 0.00425 0.00133 -0.00122
Se16 0.00021 0.00035 0.00085
Se17 -0.00141 -0.00166 -0.00181
Se18 -0.00021 0.00033 0.00020
Sn1 -0.00010 0.00044 0.00171
Sn2 0.08121 0.15009 0.00884
Hg1 -0.00043 -0.00056 -0.00129
Hg2 -0.00072 -0.00068 0.00057

Sn2 moved by 0.00178 -0.00100 0.01486; energy -142148.784818
Si1 0.00171 -0.00287 0.00214
Si2 0.00003 -0.00662 -0.03029
Si3 -0.00059 -0.00159 0.00440
Si4 0.00842 0.02703 0.00547
Si5 0.00124 -0.00124 0.00186
Si6 0.00092 -0.00172 0.00346
Se1 0.01536 0.03493 0.03086
Se2 -0.02571 -0.00111 0.02510
Se3 0.03031 -0.03935 0.04035
Se4 0.00096 0.00192 -0.00320
Se5 -0.00135 -0.00067 -0.00139
Se6 -0.00084 0.00114 -0.00150
Se7 0.00149 0.00035 -0.00152
Se8 -0.00060 0.00039 -0.00139
Se9 -0.00004 0.00006 -0.00126
Se10 0.00066 0.00081 -0.00180
Se11 -0.00146 0.00095 -0.00206
Se12 -0.00056 0.00027 -0.00096
Se13 -0.01071 -0.00700 0.12057
Se14 -0.00216 -0.00138 -0.00362
Se15 0.00305 -0.00687 0.01134
Se16 -0.00073 0.00055 -0.00101
Se17 -0.00171 -0.00199 -0.00202
Se18 0.00065 0.00097 -0.00209
Sn1 -0.00067 0.00132 0.00497
Sn2 -0.01692 0.00290 -0.20440
Hg1 -0.00029 -0.00057 0.00425
Hg2 -0.00045 -0.00060 0.00374

Sn2 moved by -0.00178 0.00100 -0.01486; energy -142148.784838
Si1 -0.00081 0.00119 -0.00304
Si2 -0.00092 0.00574 0.03061
Si3 0.00073 0.00144 -0.00216
Si4 -0.00923 -0.02730 -0.00619
Si5 -0.00034 0.00150 -0.00464
Si6 -0.00176 -0.00026 -0.00376
Se1 -0.01574 -0.03510 -0.03070
Se2 0.02616 0.00093 -0.02528
Se3 -0.03139 0.04135 -0.04074
Se4 -0.00025 -0.00062 0.00189
Se5 0.00103 0.00030 0.00170
Se6 0.00046 -0.00067 0.00243
Se7 -0.00123 -0.00032 0.00042
Se8 -0.00013 -0.00032 0.00026
Se9 -0.00019 0.00023 0.00069
Se10 0.00058 -0.00074 0.00287
Se11 0.00011 0.00018 0.00202
Se12 0.00069 0.00042 0.00183
Se13 0.01067 0.00775 -0.11294
Se14 0.00315 0.00125 0.00368
Se15 -0.00308 0.00773 -0.01190
Se16 0.00124 0.00116 0.00251
Se17 0.00179 0.00196 0.00198
Se18 -0.00009 -0.00091 0.00240
Sn1 0.00073 -0.00141 -0.00285
Sn2 0.01874 -0.00438 0.19758
Hg1 -0.00006 -0.00021 -0.00625
Hg2 -0.00088 -0.00090 -0.00240

Hg1 moved by 0.01500 0.00000 -0.00001; energy -142148.785480
Si1 0.00090 -0.00062 -0.00133
Si2 -0.00042 -0.00070 0.00003
Si3 0.00012 -0.00005 0.00120
Si4 -0.00076 -0.00083 -0.00441
Si5 -0.00329 -0.00382 -0.00140
Si6 -0.00046 -0.02391 0.00205
Se1 -0.00015 0.00029 -0.00007
Se2 0.00042 -0.00016 -0.00033
Se3 -0.00025 0.00027 -0.00025
Se4 0.00035 0.00071 -0.00080
Se5 -0.00010 0.00011 -0.00002
Se6 -0.00021 0.00132 0.00040
Se7 0.00018 0.00001 -0.00060
Se8 -0.00043 -0.00003 -0.00047
Se9 -0.00009 0.00020 -0.00030
Se10 0.00249 0.00580 0.01185
Se11 0.00102 0.00059 0.00124
Se12 -0.00001 0.00059 0.00160
Se13 -0.00091 0.00020 0.00063
Se14 -0.00028 0.00203 0.00044
Se15 0.00017 0.00084 0.00045
Se16 0.03860 -0.04198 -0.00615
Se17 -0.00518 0.00845 0.00138
Se18 0.07563 0.00592 0.01312
Sn1 -0.00001 -0.00019 0.00108
Sn2 0.00057 0.00014 0.00046
Hg1 -0.11353 0.04496 -0.01363
Hg2 0.00563 -0.00017 -0.00617

Hg1 moved by -0.01500 0.00000 0.00001; energy -142148.785460
Si1 0.00002 -0.00108 0.00043
Si2 -0.00045 -0.00023 0.00051
Si3 -0.00001 -0.00015 0.00105
Si4 -0.00011 0.00046 0.00345
Si5 0.00421 0.00408 -0.00138
Si6 -0.00031 0.02187 -0.00239
Se1 -0.00006 0.00008 -0.00012
Se2 -0.00002 -0.00005 -0.00029
Se3 -0.00008 0.00038 -0.00007
Se4 0.00037 0.00061 -0.00051
Se5 -0.00022 -0.00049 0.00033
Se6 -0.00017 -0.00084 0.00052
Se7 0.00012 0.00003 -0.00052
Se8 -0.00029 0.00010 -0.00068
Se9 -0.00014 0.00009 -0.00029
Se10 -0.00136 -0.00569 -0.01069
Se11 -0.00238 0.00050 -0.00129
Se12 0.00014 0.00012 -0.00073
Se13 0.00138 -0.00003 -0.00029
Se14 0.00127 -0.00215 -0.00030
Se15 -0.00019 0.00008 -0.00099
Se16 -0.03744 0.04175 0.00728
Se17 0.00504 -0.00843 -0.00145
Se18 -0.08055 -0.00514 -0.01402
Sn1 0.00006 0.00013 0.00106
Sn2 -0.00008 -0.00008 0.00076
Hg1 0.11826 -0.04464 0.01300
Hg2 -0.00698 -0.00130 0.00758

Hg1 moved by 0.00744 0.01303 -0.00001; energy -142148.786115
Si1 0.00111 -0.00154 -0.00115
Si2 0.00003 -0.00069 0.00022
Si3 0.00007 -0.00014 0.00127
Si4 -0.00120 -0.00164 -0.00890
Si5 -0.00423 -0.00570 -0.00457
Si6 0.01461 -0.00245 0.00744
Se1 0.00005 0.00035 -0.00024
Se2 0.00039 -0.00024 -0.00022
Se3 -0.00027 0.00041 -0.00024
Se4 0.00041 0.00090 -0.00055
Se5 -0.00017 0.00024 0.00021
Se6 -0.00010 0.00199 -0.00003
Se7 0.00015 -0.00004 -0.00056
Se8 -0.00046 -0.00006 -0.00050
Se9 -0.00002 0.00024 -0.00033
Se10 0.00352 0.00540 0.00960
Se11 0.00001 0.00140 0.00147
Se12 -0.00041 0.00151 0.00057
Se13 -0.00038 -0.00055 0.00080
Se14 -0.00290 0.00120 0.00068
Se15 -0.00058 0.00083 0.00077
Se16 -0.01943 0.01037 -0.00101
Se17 -0.00651 0.01379 0.00271
Se18 0.03042 -0.00075 0.00332
Sn1 -0.00003 -0.00021 0.00111
Sn2 0.00051 0.00021 0.00036
Hg1 -0.01882 -0.02320 -0.00889
Hg2 0.00422 -0.00164 -0.00332

Hg1 moved by -0.00744 -0.01303 0.00001; energy -142148.786131
Si1 -0.00021 -0.00014 0.00024
Si2 -0.00089 -0.00025 0.00029
Si3 0.00004 -0.00006 0.00096
Si4 0.00032 0.00125 0.00775
Si5 0.00522 0.00605 0.00176
Si6 -0.01496 0.00027 -0.00777
Se1 -0.00026 0.00002 0.00006
Se2 0.00002 0.00003 -0.00039
Se3 -0.00007 0.00024 -0.00008
Se4 0.00031 0.00041 -0.00074
Se5 -0.00015 -0.00062 0.00011
Se6 -0.00028 -0.00153 0.00096
Se7 0.00015 0.00008 -0.00056
Se8 -0.00026 0.00013 -0.00064
Se9 -0.00021 0.00006 -0.00025
Se10 -0.00224 -0.00544 -0.00825
Se11 -0.00139 -0.00031 -0.00154
Se12 0.00055 -0.00082 0.00031
Se13 0.00084 0.00072 -0.00041
Se14 0.00384 -0.00130 -0.00052
Se15 0.00055 0.00009 -0.00127
Se16 0.02000 -0.00873 0.00247
Se17 0.00669 -0.01319 -0.00290
Se18 -0.03037 0.00103 -0.00301
Sn1 0.00008 0.00016 0.00100
Sn2 -0.00001 -0.00014 0.00084
Hg1 0.01831 0.02183 0.00689
Hg2 -0.00560 0.00017 0.00468

Hg1 moved by 0.00178 -0.00100 0.01486; energy -142148.786043
Si1 0.00134 -0.00253 0.00036
Si2 -0.00064 -0.00025 0.00228
Si3 0.00015 0.00004 0.00367
Si4 -0.00105 -0.00267 0.00338
Si5 -0.00412 -0.01020 0.00723
Si6 -0.00440 0.00211 0.00398
Se1 0.00002 0.00002 -0.00078
Se2 0.00034 0.00001 -0.00127
Se3 -0.00047 0.00027 -0.00122
Se4 0.00077 0.00145 -0.00242
Se5 -0.00104 0.00012 -0.00115
Se6 -0.00058 0.00292 -0.00130
Se7 0.00034 -0.00013 -0.00147
Se8 -0.00056 0.00023 -0.00156
Se9 0.00004 -0.00004 -0.00115
Se10 0.00465 0.01145 0.02387
Se11 0.00104 0.00024 0.00155
Se12 -0.00070 0.00200 -0.00154
Se13 0.00041 -0.00061 0.00172
Se14 0.00178 -0.00121 0.00013
Se15 -0.00025 0.00117 -0.00136
Se16 0.00454 -0.00497 -0.00197
Se17 0.00182 -0.00049 -0.00358
Se18 0.02108 -0.00662 0.00824
Sn1 0.00003 -0.00021 0.00423
Sn2 0.00008 0.00047 0.00587
Hg1 -0.03022 0.00654 -0.03506
Hg2 0.00560 0.00091 -0.01069

Hg1 moved by -0.00178 0.00100 -0.01486; energy -142148.786079
Si1 -0.00043 0.00085 -0.00125
Si2 -0.00022 -0.00067 -0.00172
Si3 -0.00004 -0.00024 -0.00142
Si4 0.00027 0.00243 -0.00422
Si5 0.00503 0.01037 -0.00982
Si6 0.00364 -0.00409 -0.00426
Se1 -0.00024 0.00035 0.00058
Se2 0.00006 -0.00021 0.00065
Se3 0.00013 0.00038 0.00089
Se4 -0.00005 -0.00013 0.00111
Se5 0.00072 -0.00050 0.00146
Se6 0.00020 -0.00246 0.00223
Se7 -0.00004 0.00017 0.00035
Se8 -0.00016 -0.00016 0.00042
Se9 -0.00028 0.00033 0.00057
Se10 -0.00287 -0.01091 -0.02127
Se11 -0.00240 0.00084 -0.00157
Se12 0.00083 -0.00128 0.00238
Se13 0.00005 0.00080 -0.00153
Se14 -0.00079 0.00108 -0.00004
Se15 0.00024 -0.00026 0.00080
Se16 -0.00449 0.00697 0.00328
Se17 -0.00183 0.00040 0.00345
Se18 -0.02064 0.00662 -0.00779
Sn1 0.00002 0.00015 -0.00209
Sn2 0.00041 -0.00044 -0.00473
Hg1 0.02974 -0.00803 0.03156
Hg2 -0.00686 -0.00240 0.01199

Hg2 moved by 0.01500 0.00000 -0.00001; energy -142148.785588
Si1 0.00012 -0.00187 0.00426
Si2 -0.00047 -0.00033 0.00039
Si3 0.00022 -0.00004 0.00122
Si4 -0.00034 0.00027 0.00028
Si5 0.00979 0.02137 -0.00606
Si6 -0.00011 0.00219 -0.00005
Se1 -0.00009 0.00015 -0.00014
Se2 0.00021 -0.00009 -0.00044
Se3 -0.00019 0.00037 -0.00021
Se4 0.00001 0.00051 -0.00089
Se5 -0.00021 -0.00098 -0.00021
Se6 0.00045 -0.00200 -0.00031
Se7 0.00015 0.00018 -0.00056
Se8 -0.00019 0.00015 -0.00067
Se9 -0.00029 0.00008 -0.00039
Se10 0.06154 -0.02317 -0.00610
Se11 0.01577 -0.04674 0.00786
Se12 0.00586 0.00487 -0.00060
Se13 0.00024 -0.00002 0.00022
Se14 0.00057 -0.00072 0.00003
Se15 -0.00005 0.00037 -0.00047
Se16 -0.00046 -0.00114 0.00024
Se17 0.00025 -0.00053 -0.00103
Se18 -0.00044 -0.00092 -0.00877
Sn1 -0.00011 0.00025 0.00126
Sn2 0.00028 0.00007 0.00082
Hg1 0.00614 0.00167 0.00466
Hg2 -0.09864 0.04605 0.00568

Hg2 moved by -0.01500 0.00000 0.00001; energy -142148.785582
Si1 0.00079 0.00016 -0.00514
Si2 -0.00040 -0.00060 0.00016
Si3 -0.00011 -0.00016 0.00103
Si4 -0.00051 -0.00062 -0.00120
Si5 -0.00908 -0.02110 0.00330
Si6 -0.00070 -0.00421 -0.00033
Se1 -0.00012 0.00023 -0.00004
Se2 0.00019 -0.00012 -0.00018
Se3 -0.00015 0.00028 -0.00012
Se4 0.00071 0.00080 -0.00042
Se5 -0.00011 0.00061 0.00052
Se6 -0.00081 0.00247 0.00123
Se7 0.00015 -0.00013 -0.00057
Se8 -0.00053 -0.00008 -0.00048
Se9 0.00005 0.00022 -0.00020
Se10 -0.06544 0.02398 0.00795
Se11 -0.01689 0.04647 -0.00767
Se12 -0.00570 -0.00401 0.00152
Se13 0.00022 0.00019 0.00012
Se14 0.00044 0.00060 0.00011
Se15 0.00004 0.00054 -0.00008
Se16 0.00096 0.00285 0.00126
Se17 -0.00023 0.00046 0.00095
Se18 0.00086 0.00100 0.00908
Sn1 0.00016 -0.00031 0.00087
Sn2 0.00021 -0.00002 0.00039
Hg1 -0.00649 -0.00244 -0.00669
Hg2 0.10247 -0.04707 -0.00538

Hg2 moved by 0.00744 0.01303 -0.00001; energy -142148.786075
Si1 0.00000 -0.00236 0.00961
Si2 -0.00040 -0.00028 0.00025
Si3 0.00019 0.00022 0.00167
Si4 -0.00005 -0.00029 0.00021
Si5 -0.01313 0.01129 -0.00949
Si6 -0.00024 0.00278 -0.00187
Se1 -0.00013 0.00014 -0.00019
Se2 0.00019 -0.00011 -0.00040
Se3 -0.00017 0.00041 -0.00014
Se4 0.00020 -0.00008 -0.00153
Se5 0.00041 -0.00011 -0.00199
Se6 0.00309 -0.00251 -0.00036
Se7 0.00031 0.00040 -0.00067
Se8 -0.00049 -0.00016 -0.00051
Se9 -0.00030 0.00023 -0.00043
Se10 0.01608 -0.01151 -0.00033
Se11 -0.01677 0.02986 -0.00114
Se12 0.01956 0.00830 -0.00200
Se13 0.00026 -0.00004 0.00001
Se14 0.00041 -0.00058 -0.00025
Se15 -0.00015 0.00038 -0.00030
Se16 0.00001 -0.00084 0.00117
Se17 0.00000 0.00027 -0.00043
Se18 -0.00147 -0.00136 0.00167
Sn1 -0.00054 0.00011 0.00138
Sn2 0.00023 -0.00001 0.00085
Hg1 0.00342 -0.00055 0.00314
Hg2 -0.01051 -0.03360 0.00208

Hg2 moved by -0.00744 -0.01303 0.00001; energy -142148.786110
Si1 0.00092 0.00065 -0.01032
Si2 -0.00047 -0.00065 0.00031
Si3 -0.00007 -0.00041 0.00060
Si4 -0.00079 -0.00005 -0.00113
Si5 0.01372 -0.01077 0.00668
Si6 -0.00056 -0.00490 0.00149
Se1 -0.00008 0.00024 -0.00001
Se2 0.00021 -0.00010 -0.00023
Se3 -0.00017 0.00023 -0.00019
Se4 0.00052 0.00139 0.00019
Se5 -0.00074 -0.00026 0.00225
Se6 -0.00344 0.00294 0.00127
Se7 0.00000 -0.00035 -0.00046
Se8 -0.00023 0.00023 -0.00064
Se9 0.00006 0.00007 -0.00016
Se10 -0.01492 0.01160 0.00138
Se11 0.01596 -0.02918 0.00109
Se12 -0.01870 -0.00650 0.00318
Se13 0.00020 0.00021 0.00032
Se14 0.00058 0.00048 0.00039
Se15 0.00014 0.00054 -0.00025
Se16 0.00051 0.00258 0.00032
Se17 0.00002 -0.00034 0.00034
Se18 0.00197 0.00140 -0.00133
Sn1 0.00059 -0.00017 0.00078
Sn2 0.00026 0.00006 0.00038
Hg1 -0.00383 -0.00021 -0.00512
Hg2 0.00836 0.03125 -0.00113

Hg2 moved by 0.00178 -0.00100 0.01486; energy -142148.786145
Si1 0.00200 0.00020 0.00384
Si2 -0.00056 -0.00051 0.00292
Si3 -0.00015 -0.00016 0.00537
Si4 0.00145 0.00021 -0.00012
Si5 0.00317 0.00794 0.00265
Si6 0.00344 -0.01295 0.00372
Se1 0.00009 0.00032 -0.00090
Se2 0.00041 0.00002 -0.00127
Se3 -0.00055 0.00002 -0.00124
Se4 0.00077 0.00093 -0.00199
Se5 -0.00095 -0.00068 -0.00020
Se6 0.00025 -0.00051 0.00012
Se7 0.00037 0.00033 -0.00138
Se8 -0.00069 0.00017 -0.00178
Se9 0.00016 -0.00033 -0.00129
Se10 0.00347 -0.00378 0.00643
Se11 0.00591 -0.01145 -0.00032
Se12 0.00196 0.00059 -0.00326
Se13 -0.00030 -0.00030 -0.00149
Se14 -0.00148 0.00151 -0.00152
Se15 -0.00032 0.00137 -0.00184
Se16 0.00166 0.00490 0.00366
Se17 -0.00034 -0.00043 -0.00149
Se18 -0.00297 0.00516 0.01988
Sn1 -0.00022 0.00024 0.00344
Sn2 0.00041 0.00008 0.00367
Hg1 -0.00626 -0.00073 -0.01095
Hg2 -0.01074 0.00784 -0.02467

Hg2 moved by -0.00178 0.00100 -0.01486; energy -142148.786120
Si1 -0.00105 -0.00182 -0.00482
Si2 -0.00031 -0.00042 -0.00239
Si3 0.00024 -0.00005 -0.00307
Si4 -0.00231 -0.00055 -0.00081
Si5 -0.00234 -0.00772 -0.00550
Si6 -0.00429 0.01104 -0.00417
Se1 -0.00030 0.00005 0.00071
Se2 -0.00001 -0.00023 0.00065
Se3 0.00021 0.00062 0.00092
Se4 -0.00004 0.00038 0.00073
Se5 0.00063 0.00031 0.00052
Se6 -0.00063 0.00099 0.00084
Se7 -0.00007 -0.00028 0.00027
Se8 -0.00004 -0.00011 0.00063
Se9 -0.00039 0.00063 0.00070
Se10 -0.00171 0.00369 -0.00527
Se11 -0.00728 0.01261 0.00020
Se12 -0.00183 0.00006 0.00419
Se13 0.00075 0.00048 0.00184
Se14 0.00248 -0.00163 0.00165
Se15 0.00031 -0.00046 0.00130
Se16 -0.00117 -0.00325 -0.00217
Se17 0.00036 0.00036 0.00143
Se18 0.00400 -0.00514 -0.02100
Sn1 0.00027 -0.00030 -0.00133
Sn2 0.00009 -0.00002 -0.00247
Hg1 0.00595 -0.00005 0.00903
Hg2 0.00847 -0.00920 0.02740
```

The force constants are Φ(iα, jβ) = −ΔF(jβ)/Δu(iα), with the forces at rest taken off. In the first cell the force on Si1 changes by -0.23981 eV/Å along its shift, so its spring that way is 0.23981/0.015 = 15.987 eV/Å² from this one sense. The two senses are averaged, and symmetry supplies the other atoms.

An exact Φ is symmetric, and each row sums to zero over the atoms, since moving the whole crystal costs nothing. The raw one is asymmetric by 0.00052 eV/Å² in root mean square and 0.0054 at most, and its sums miss zero by up to 0.00016. Both faults were taken out. That repair, weighted by the masses and applied to a mode's eigenvector, measures the mode's noise, which is taken as no less than the root-mean-square asymmetry divided by the mode's mean mass, weighted by the squared displacements. For the lowest mode its size is 6.56e-06 eV/Å²/amu, which is worth 521.47 × √6.56e-06 = 1.3 cm⁻¹. A mode whose frequency is under its own noise can't be told from zero.

Each site's own block of Φ gives the springs that hold it when all other atoms stand still, and the frequencies at which it would rattle alone:

| Site | Atoms | Principal springs (eV/Å²) | Lone frequencies (cm⁻¹) |
| --- | --- | --- | --- |
| Si1 | 1 | 14.13 15.01 16.30 | 370 381 397 |
| Si2 | 1 | 13.34 14.44 17.65 | 359 374 413 |
| Si3 | 1 | 13.25 14.43 16.67 | 358 374 402 |
| Si4 | 1 | 14.58 14.96 16.27 | 376 381 397 |
| Si5 | 1 | 11.91 15.38 17.66 | 340 386 413 |
| Si6 | 1 | 12.18 14.92 18.41 | 343 380 422 |
| Se1 | 1 | 1.63 9.61 11.77 | 75 182 201 |
| Se2 | 1 | 1.53 9.09 12.25 | 73 177 205 |
| Se3 | 1 | 1.56 9.63 11.88 | 73 182 202 |
| Se4 | 1 | 2.16 11.44 12.32 | 86 198 206 |
| Se5 | 1 | 1.54 11.13 12.47 | 73 196 207 |
| Se6 | 1 | 1.89 9.92 15.35 | 81 185 230 |
| Se7 | 1 | 1.66 8.97 11.87 | 76 176 202 |
| Se8 | 1 | 1.73 9.43 11.68 | 77 180 201 |
| Se9 | 1 | 1.82 9.53 11.69 | 79 181 201 |
| Se10 | 1 | 4.24 7.69 11.94 | 121 163 203 |
| Se11 | 1 | 1.70 7.86 14.78 | 77 165 226 |
| Se12 | 1 | 4.24 9.50 13.59 | 121 181 216 |
| Se13 | 1 | 1.52 10.54 11.98 | 72 190 203 |
| Se14 | 1 | 1.96 9.64 15.55 | 82 182 231 |
| Se15 | 1 | 2.20 11.96 13.10 | 87 203 212 |
| Se16 | 1 | 1.54 8.13 14.51 | 73 167 224 |
| Se17 | 1 | 3.64 9.50 14.28 | 112 181 222 |
| Se18 | 1 | 3.45 7.54 13.58 | 109 161 216 |
| Sn1 | 1 | 9.71 11.19 14.01 | 149 160 179 |
| Sn2 | 1 | 9.94 11.17 13.65 | 151 160 177 |
| Hg1 | 1 | 1.49 2.48 9.34 | 45 58 113 |
| Hg2 | 1 | 1.74 2.19 8.84 | 49 55 109 |

### The modes

Dividing Φ by the square roots of the two masses gives the dynamical matrix, whose eigenvalues are the squared frequencies. Three are the crystal's rigid translations, which leaves 81 optical modes. The matrix was first split by the point group's representations, so that each mode has a label however close two frequencies lie. By symmetry the optical modes are 81A, allowed in both Raman and infrared spectra.

For the highest mode the eigenvalue is 0.8191 eV/Å²/amu, and 521.47 × √0.8191 = 472.0 cm⁻¹. These are transverse frequencies, without the field of a long polar wave. The number of atoms that take part is the inverse of the sum of the squares of their shares of the kinetic energy.

| Mode | cm⁻¹ | THz | Symmetry | Allowed in | Atoms taking part | Kinetic energy and motion |
| --- | --- | --- | --- | --- | --- | --- |
| 1 | 18.6 | 0.56 | A | Raman and infrared | 21.2 | Se 64%, Hg 15%; shifts Si₃Se₉ groups |
| 2 | 19.8 | 0.59 | A | Raman and infrared | 20.3 | Se 63%, Hg 16%; shifts Si₃Se₉ groups |
| 3 | 22.2 | 0.67 | A | Raman and infrared | 6.6 | Hg 52%, Se 37% |
| 4 | 24.3 | 0.73 | A | Raman and infrared | 13.3 | Se 54%, Hg 29% |
| 5 | 28.8 | 0.86 | A | Raman and infrared | 7.7 | Hg 45%, Se 41% |
| 6 | 29.8 | 0.89 | A | Raman and infrared | 3.9 | Hg 69%, Se 25% |
| 7 | 35.8 | 1.07 | A | Raman and infrared | 16.9 | Se 62%, Hg 22% |
| 8 | 39.1 | 1.17 | A | Raman and infrared | 6.7 | Se 47%, Hg 43% |
| 9 | 39.7 | 1.19 | A | Raman and infrared | 10.0 | Se 70%, Hg 24%; bends Si₃Se₉ groups |
| 10 | 40.3 | 1.21 | A | Raman and infrared | 15.4 | Se 69%, Sn 18% |
| 11 | 44.8 | 1.34 | A | Raman and infrared | 7.4 | Se 68%, Hg 26% |
| 12 | 48.0 | 1.44 | A | Raman and infrared | 12.4 | Se 79%; bends Si₃Se₉ groups |
| 13 | 50.1 | 1.50 | A | Raman and infrared | 5.6 | Se 86% |
| 14 | 54.6 | 1.64 | A | Raman and infrared | 10.7 | Se 70%, Hg 23%; bends Si₃Se₉ groups |
| 15 | 57.4 | 1.72 | A | Raman and infrared | 3.6 | Se 91%; bends Si₃Se₉ groups |
| 16 | 58.1 | 1.74 | A | Raman and infrared | 4.6 | Se 91%; bends Si₃Se₉ groups |
| 17 | 66.5 | 1.99 | A | Raman and infrared | 14.6 | Se 81%; bends Si₃Se₉ groups |
| 18 | 68.5 | 2.05 | A | Raman and infrared | 5.8 | Se 88%; bends Si₃Se₉ groups |
| 19 | 70.2 | 2.10 | A | Raman and infrared | 10.9 | Se 84%; bends Si₃Se₉ groups |
| 20 | 75.3 | 2.26 | A | Raman and infrared | 7.8 | Se 79%; bends Si₃Se₉ groups |
| 21 | 76.0 | 2.28 | A | Raman and infrared | 10.9 | Se 71%, Sn 16%; bends Si₃Se₉ groups |
| 22 | 76.9 | 2.31 | A | Raman and infrared | 10.9 | Se 76%; bends Si₃Se₉ groups |
| 23 | 79.6 | 2.39 | A | Raman and infrared | 12.6 | Se 77%; bends Si₃Se₉ groups |
| 24 | 82.0 | 2.46 | A | Raman and infrared | 8.8 | Se 82%; bends Si₃Se₉ groups |
| 25 | 85.3 | 2.56 | A | Raman and infrared | 10.3 | Se 75% |
| 26 | 93.2 | 2.79 | A | Raman and infrared | 11.9 | Se 85%; bends Si₃Se₉ groups |
| 27 | 94.1 | 2.82 | A | Raman and infrared | 8.5 | Se 86%; bends Si₃Se₉ groups |
| 28 | 96.1 | 2.88 | A | Raman and infrared | 12.7 | Se 88%; bends Si₃Se₉ groups |
| 29 | 103.4 | 3.10 | A | Raman and infrared | 14.3 | Se 83%; bends Si₃Se₉ groups |
| 30 | 104.7 | 3.14 | A | Raman and infrared | 16.6 | Se 79%; bends Si₃Se₉ groups |
| 31 | 105.3 | 3.16 | A | Raman and infrared | 14.8 | Se 81%; bends Si₃Se₉ groups |
| 32 | 109.6 | 3.29 | A | Raman and infrared | 9.0 | Se 81%; bends Si₃Se₉ groups |
| 33 | 112.3 | 3.37 | A | Raman and infrared | 11.4 | Se 83%; bends Si₃Se₉ groups |
| 34 | 115.9 | 3.47 | A | Raman and infrared | 8.2 | Se 85%; bends Si₃Se₉ groups |
| 35 | 120.5 | 3.61 | A | Raman and infrared | 8.3 | Se 79%; bends Si₃Se₉ groups |
| 36 | 125.2 | 3.75 | A | Raman and infrared | 6.8 | Se 87%; bends Si₃Se₉ groups |
| 37 | 131.6 | 3.95 | A | Raman and infrared | 9.2 | Se 82%; bends Si₃Se₉ groups |
| 38 | 132.4 | 3.97 | A | Raman and infrared | 10.3 | Se 82%; bends Si₃Se₉ groups |
| 39 | 134.8 | 4.04 | A | Raman and infrared | 16.0 | Se 80%; bends Si₃Se₉ groups |
| 40 | 136.2 | 4.08 | A | Raman and infrared | 8.8 | Se 84%; bends Si₃Se₉ groups |
| 41 | 137.9 | 4.13 | A | Raman and infrared | 11.9 | Se 84%; bends Si₃Se₉ groups |
| 42 | 139.2 | 4.17 | A | Raman and infrared | 10.0 | Se 83%; bends Si₃Se₉ groups |
| 43 | 141.5 | 4.24 | A | Raman and infrared | 11.6 | Se 85%; bends Si₃Se₉ groups |
| 44 | 159.3 | 4.78 | A | Raman and infrared | 5.7 | Se 90%; bends Si₃Se₉ groups |
| 45 | 163.6 | 4.91 | A | Raman and infrared | 7.4 | Se 88%; bends Si₃Se₉ groups |
| 46 | 180.1 | 5.40 | A | Raman and infrared | 8.7 | Se 91%; bends Si₃Se₉ groups |
| 47 | 180.7 | 5.42 | A | Raman and infrared | 9.3 | Se 92%; bends Si₃Se₉ groups |
| 48 | 188.8 | 5.66 | A | Raman and infrared | 6.4 | Se 96%; bends Si₃Se₉ groups |
| 49 | 190.5 | 5.71 | A | Raman and infrared | 5.9 | Se 97%; bends Si₃Se₉ groups |
| 50 | 200.4 | 6.01 | A | Raman and infrared | 5.6 | Se 80%, Hg 19%; bends Si₃Se₉ groups |
| 51 | 204.5 | 6.13 | A | Raman and infrared | 5.3 | Se 78%, Hg 21%; bends Si₃Se₉ groups |
| 52 | 213.0 | 6.38 | A | Raman and infrared | 7.3 | Se 98%; stretches Si–Se |
| 53 | 214.1 | 6.42 | A | Raman and infrared | 8.2 | Se 98%; stretches Si–Se |
| 54 | 215.6 | 6.46 | A | Raman and infrared | 7.9 | Se 97%; stretches Si–Se |
| 55 | 218.4 | 6.55 | A | Raman and infrared | 7.9 | Se 95%; stretches Si–Se |
| 56 | 219.8 | 6.59 | A | Raman and infrared | 3.7 | Se 68%, Sn 32%; stretches Sn–Se |
| 57 | 222.4 | 6.67 | A | Raman and infrared | 3.3 | Se 65%, Sn 35%; stretches Sn–Se |
| 58 | 228.2 | 6.84 | A | Raman and infrared | 5.4 | Se 64%, Sn 36%; stretches Sn–Se |
| 59 | 229.2 | 6.87 | A | Raman and infrared | 5.4 | Se 63%, Sn 36%; stretches Sn–Se |
| 60 | 231.0 | 6.92 | A | Raman and infrared | 5.5 | Se 97%; stretches Si–Se symmetrically |
| 61 | 233.0 | 6.98 | A | Raman and infrared | 5.5 | Se 97%; stretches Si–Se symmetrically |
| 62 | 244.8 | 7.34 | A | Raman and infrared | 3.4 | Se 59%, Sn 41%; stretches Sn–Se |
| 63 | 250.4 | 7.51 | A | Raman and infrared | 2.9 | Se 58%, Sn 41%; stretches Sn–Se |
| 64 | 339.5 | 10.18 | A | Raman and infrared | 2.7 | Si 82%, Se 18%; stretches Si–Se out of phase |
| 65 | 342.7 | 10.28 | A | Raman and infrared | 2.7 | Si 83%, Se 17%; stretches Si–Se out of phase |
| 66 | 389.0 | 11.66 | A | Raman and infrared | 7.1 | Si 81%, Se 19%; stretches Si–Se out of phase |
| 67 | 391.7 | 11.74 | A | Raman and infrared | 2.1 | Si 82%, Se 17%; stretches Si–Se out of phase |
| 68 | 393.3 | 11.79 | A | Raman and infrared | 1.8 | Si 82%, Se 17%; stretches Si–Se out of phase |
| 69 | 401.4 | 12.03 | A | Raman and infrared | 6.5 | Si 80%, Se 20%; stretches Si–Se out of phase |
| 70 | 404.6 | 12.13 | A | Raman and infrared | 4.1 | Si 82%, Se 17%; stretches Si–Se out of phase |
| 71 | 405.9 | 12.17 | A | Raman and infrared | 3.3 | Si 83%, Se 17%; stretches Si–Se out of phase |
| 72 | 406.5 | 12.19 | A | Raman and infrared | 5.9 | Si 81%, Se 18%; stretches Si–Se |
| 73 | 408.5 | 12.25 | A | Raman and infrared | 5.5 | Si 83%, Se 17%; stretches Si–Se |
| 74 | 423.8 | 12.71 | A | Raman and infrared | 3.4 | Si 83%, Se 16%; stretches Si–Se |
| 75 | 427.1 | 12.81 | A | Raman and infrared | 3.4 | Si 84%, Se 16%; stretches Si–Se |
| 76 | 432.3 | 12.96 | A | Raman and infrared | 2.9 | Si 83%, Se 17%; stretches Si–Se |
| 77 | 450.5 | 13.51 | A | Raman and infrared | 2.9 | Si 82%, Se 18%; stretches Si–Se |
| 78 | 456.6 | 13.69 | A | Raman and infrared | 2.6 | Si 85%, Se 15%; stretches Si–Se |
| 79 | 464.3 | 13.92 | A | Raman and infrared | 2.7 | Si 84%, Se 16%; stretches Si–Se |
| 80 | 470.0 | 14.09 | A | Raman and infrared | 2.7 | Si 83%, Se 17%; stretches Si–Se |
| 81 | 472.0 | 14.15 | A | Raman and infrared | 3.2 | Si 84%, Se 16%; stretches Si–Se |

The eigenvectors of the lowest and highest modes follow, weighted by mass and of unit length, with one partner of any degenerate set:

| Atom | 19 cm⁻¹ (A) | 20 cm⁻¹ (A) | 22 cm⁻¹ (A) | 470 cm⁻¹ (A) | 472 cm⁻¹ (A) |
| --- | --- | --- | --- | --- | --- |
| Si1 | 0.098 0.089 -0.003 | -0.089 0.082 0.022 | 0.024 -0.009 0.005 | -0.308 0.437 0.149 | -0.013 -0.053 -0.029 |
| Si2 | -0.089 -0.081 0.000 | 0.109 -0.062 -0.020 | 0.032 0.117 0.010 | 0.002 -0.006 -0.053 | -0.028 0.059 0.274 |
| Si3 | 0.100 0.081 0.004 | -0.083 0.078 0.018 | 0.040 0.041 0.030 | 0.017 0.024 0.021 | -0.007 -0.021 -0.077 |
| Si4 | -0.075 -0.073 -0.003 | 0.098 -0.064 -0.020 | -0.013 0.050 0.002 | -0.045 -0.014 0.009 | -0.512 0.120 0.054 |
| Si5 | 0.048 0.070 0.006 | -0.069 0.068 0.008 | 0.007 -0.048 -0.012 | 0.386 0.092 0.592 | 0.010 0.010 -0.058 |
| Si6 | -0.060 -0.066 -0.018 | 0.061 -0.052 -0.008 | -0.021 -0.057 0.001 | 0.031 0.054 0.044 | 0.347 0.246 0.536 |
| Se1 | -0.143 -0.144 0.017 | 0.186 -0.110 -0.027 | 0.035 0.205 -0.036 | -0.006 0.001 0.005 | 0.038 -0.008 -0.027 |
| Se2 | -0.155 -0.147 -0.014 | 0.185 -0.105 -0.042 | 0.079 0.230 0.055 | 0.001 -0.004 0.005 | -0.009 0.020 -0.022 |
| Se3 | -0.144 -0.136 -0.006 | 0.189 -0.109 -0.029 | 0.050 0.225 -0.030 | 0.005 0.005 0.007 | -0.026 -0.030 -0.032 |
| Se4 | 0.168 0.154 0.006 | -0.170 0.148 0.031 | 0.065 -0.004 0.061 | -0.027 -0.064 -0.006 | 0.007 0.016 0.027 |
| Se5 | 0.168 0.146 -0.013 | -0.148 0.148 0.024 | 0.040 0.031 0.007 | 0.095 -0.009 -0.004 | 0.008 0.002 0.007 |
| Se6 | 0.176 0.158 -0.003 | -0.139 0.149 0.015 | 0.029 -0.014 -0.027 | 0.073 -0.182 -0.238 | -0.006 0.015 0.023 |
| Se7 | 0.155 0.130 -0.026 | -0.125 0.126 0.047 | 0.075 0.071 0.060 | 0.000 0.000 -0.002 | -0.003 -0.004 0.006 |
| Se8 | 0.168 0.133 -0.001 | -0.120 0.104 -0.012 | 0.069 0.097 0.050 | -0.004 0.004 -0.006 | 0.010 -0.002 0.010 |
| Se9 | 0.153 0.119 0.030 | -0.135 0.131 0.035 | 0.074 0.103 -0.019 | -0.004 -0.008 -0.004 | -0.003 0.012 0.009 |
| Se10 | 0.034 0.076 -0.088 | -0.109 0.079 -0.052 | -0.053 -0.108 -0.095 | 0.003 0.007 -0.028 | -0.003 -0.005 0.014 |
| Se11 | 0.059 0.115 0.058 | -0.112 0.088 0.028 | 0.021 -0.140 -0.024 | -0.196 -0.066 -0.097 | -0.002 0.002 0.001 |
| Se12 | 0.090 0.119 -0.006 | -0.117 0.104 0.038 | -0.021 -0.112 0.014 | 0.007 -0.031 -0.073 | -0.001 0.007 0.010 |
| Se13 | -0.140 -0.122 0.003 | 0.197 -0.123 -0.034 | -0.095 0.139 -0.063 | 0.006 0.011 0.004 | 0.027 0.032 -0.011 |
| Se14 | -0.131 -0.143 -0.030 | 0.169 -0.098 -0.014 | -0.022 0.017 0.007 | 0.016 -0.001 -0.016 | 0.170 -0.003 -0.199 |
| Se15 | -0.149 -0.135 0.000 | 0.174 -0.105 -0.036 | 0.050 0.139 0.022 | 0.001 -0.001 0.018 | 0.071 -0.105 -0.076 |
| Se16 | -0.083 -0.107 -0.049 | 0.099 -0.083 0.004 | -0.006 -0.109 0.002 | -0.019 -0.019 -0.013 | -0.147 -0.149 -0.111 |
| Se17 | -0.093 -0.106 -0.011 | 0.105 -0.108 -0.041 | -0.031 -0.079 0.010 | 0.000 0.000 -0.006 | -0.012 0.000 -0.035 |
| Se18 | -0.095 -0.088 0.023 | 0.022 -0.072 0.048 | -0.095 -0.077 0.056 | 0.001 -0.015 0.004 | -0.006 0.007 -0.016 |
| Sn1 | 0.207 0.162 -0.010 | -0.166 0.165 0.031 | 0.075 0.099 0.011 | 0.000 -0.001 0.007 | -0.001 0.001 -0.008 |
| Sn2 | -0.183 -0.168 0.003 | 0.234 -0.136 -0.040 | 0.044 0.252 -0.067 | 0.000 0.001 -0.005 | 0.004 -0.001 0.015 |
| Hg1 | -0.155 -0.233 -0.047 | -0.001 -0.310 -0.083 | -0.160 -0.339 -0.345 | 0.004 0.003 -0.002 | 0.005 -0.014 -0.004 |
| Hg2 | 0.104 0.217 0.128 | -0.157 0.164 0.102 | -0.123 -0.352 0.342 | -0.004 0.010 -0.003 | -0.002 0.001 0.002 |

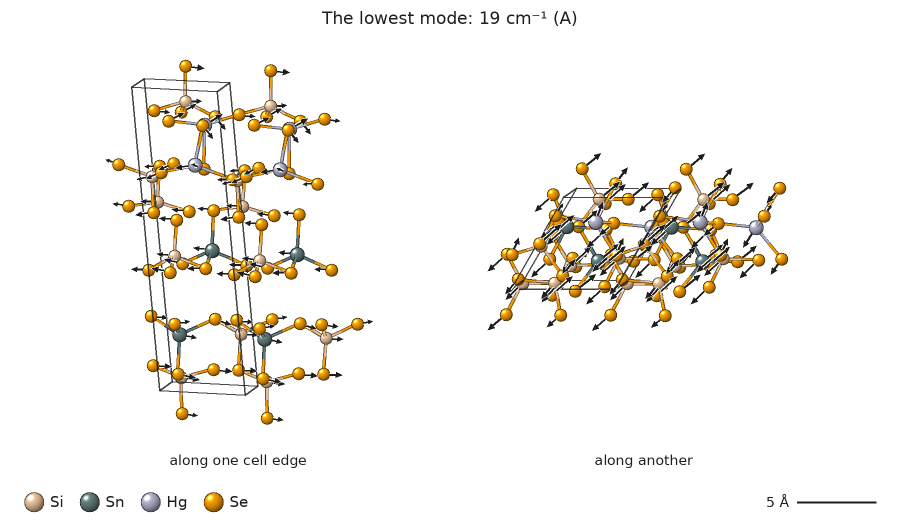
The lowest mode of polymorph S58 of Si3SnHgSe9, at 19 cm⁻¹ (A). Its kinetic energy and motion: Se 64%, Hg 15%; shifts Si₃Se₉ groups. The arrows give the atoms' displacements, much enlarged and seen along two edges of the cell. Those under 15% of the largest are left out.

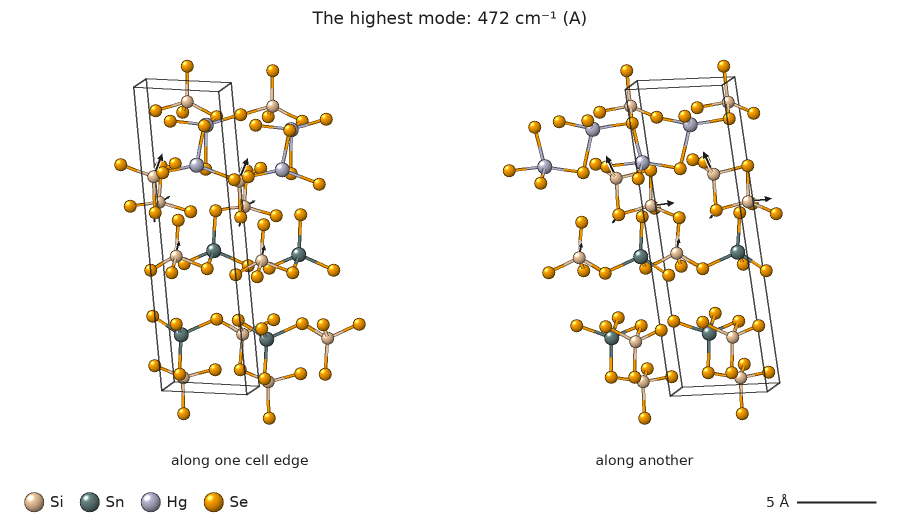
The highest mode of polymorph S58 of Si3SnHgSe9, at 472 cm⁻¹ (A). Its kinetic energy and motion: Si 84%, Se 16%; stretches Si–Se. The arrows give the atoms' displacements, much enlarged and seen along two edges of the cell. Those under 15% of the largest are left out.

### Convergence and error bars

To test the settings, a mode was frozen in, by 0.03 Å for the atom that moves most, in both senses. The table has its normal coordinate Q in Å √amu, and the returned forces projected on it, in eV/(Å √amu). The frequency is 521.47 times the root of (F₋ − F₊)/2Q.

| Mode | k-mesh | Cutoff (eV) | Q | F₊ | F₋ | cm⁻¹ |
| --- | --- | --- | --- | --- | --- | --- |
| 39 cm⁻¹ (A) | 5×5×2 | 500 | 0.71598 | -0.003991 | 0.004089 | 39.17 |
| 39 cm⁻¹ (A) | 8×8×3 | 500 | 0.71598 | -0.004001 | 0.004079 | 39.17 |
| 39 cm⁻¹ (A) | 5×5×2 | 650 | 0.71598 | -0.004000 | 0.004080 | 39.17 |
| 472 cm⁻¹ (A) | 5×5×2 | 500 | 0.23228 | -0.190626 | 0.190353 | 472.24 |
| 472 cm⁻¹ (A) | 8×8×3 | 500 | 0.23228 | -0.190606 | 0.190366 | 472.23 |
| 472 cm⁻¹ (A) | 5×5×2 | 650 | 0.23228 | -0.190602 | 0.190287 | 472.18 |

So the mode at 39 cm⁻¹ (A) moves by 0.00 for the finer mesh, 0.00 for the higher cutoff, 0.03 for freezing the mode in place of single atoms and 0.06 for the noise in the force constants, which add in quadrature to ±0.1 cm⁻¹.

So the mode at 472 cm⁻¹ (A) moves by 0.00 for the finer mesh, 0.06 for the higher cutoff, 0.28 for freezing the mode in place of single atoms and 0.02 for the noise in the force constants, which add in quadrature to ±0.3 cm⁻¹.

The error bars are numerical, and rounded up. They leave out the functional's own error, which is usually the larger, and all effects of temperature.

### Against the learned potential

The search for structures calculated the same modes in its learned interatomic potential, which is neither PET-MAD nor PET-OMat, and returned the frequencies in the last column.

| Place | DFT (cm⁻¹) | Potential (cm⁻¹) |
| --- | --- | --- |
| 1 | 19 | 19 |
| 2 | 20 | 20 |
| 3 | 22 | 23 |
| 4 | 24 | 25 |
| 5 | 29 | 28 |
| 6 | 30 | 30 |
| 7 | 36 | 37 |
| 8 | 39 | 38 |
| 9 | 40 | 40 |
| 10 | 40 | 42 |
| 11 | 45 | 45 |
| 12 | 48 | 49 |
| 13 | 50 | 50 |
| 14 | 55 | 56 |
| 15 | 57 | 57 |
| 16 | 58 | 59 |
| 17 | 67 | 68 |
| 18 | 68 | 69 |
| 19 | 70 | 71 |
| 20 | 75 | 75 |
| 21 | 76 | 77 |
| 22 | 77 | 78 |
| 23 | 80 | 81 |
| 24 | 82 | 82 |
| 25 | 85 | 88 |
| 26 | 93 | 93 |
| 27 | 94 | 95 |
| 28 | 96 | 95 |
| 29 | 103 | 104 |
| 30 | 105 | 104 |
| 31 | 105 | 105 |
| 32 | 110 | 110 |
| 33 | 112 | 113 |
| 34 | 116 | 118 |
| 35 | 120 | 122 |
| 36 | 125 | 127 |
| 37 | 132 | 134 |
| 38 | 132 | 136 |
| 39 | 135 | 137 |
| 40 | 136 | 138 |
| 41 | 138 | 139 |
| 42 | 139 | 141 |
| 43 | 141 | 144 |
| 44 | 159 | 163 |
| 45 | 164 | 168 |
| 46 | 180 | 185 |
| 47 | 181 | 187 |
| 48 | 189 | 193 |
| 49 | 191 | 196 |
| 50 | 200 | 205 |
| 51 | 205 | 212 |
| 52 | 213 | 218 |
| 53 | 214 | 219 |
| 54 | 216 | 221 |
| 55 | 218 | 223 |
| 56 | 220 | 227 |
| 57 | 222 | 230 |
| 58 | 228 | 234 |
| 59 | 229 | 236 |
| 60 | 231 | 236 |
| 61 | 233 | 238 |
| 62 | 245 | 254 |
| 63 | 250 | 261 |
| 64 | 340 | 351 |
| 65 | 343 | 355 |
| 66 | 389 | 400 |
| 67 | 392 | 403 |
| 68 | 393 | 403 |
| 69 | 401 | 413 |
| 70 | 405 | 415 |
| 71 | 406 | 416 |
| 72 | 407 | 417 |
| 73 | 408 | 431 |
| 74 | 424 | 439 |
| 75 | 427 | 445 |
| 76 | 432 | 449 |
| 77 | 451 | 465 |
| 78 | 457 | 467 |
| 79 | 464 | 475 |
| 80 | 470 | 478 |
| 81 | 472 | 486 |

Paired in order of frequency, the learned potential's 81 optical modes differ from DFT's by 7 cm⁻¹ in root mean square, and by 22 at most. Above 100 cm⁻¹ the potential is 2.5% higher at the median. Its lowest is 19 cm⁻¹ and its highest 486. Each method is on its own relaxed cell.

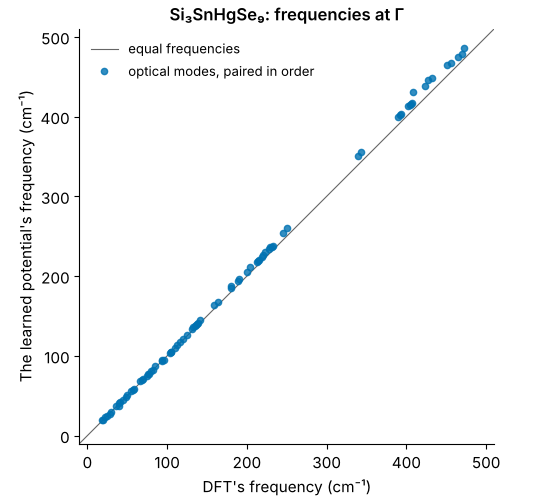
The optical frequencies at Γ of polymorph S58 of Si3SnHgSe9, in the learned potential against DFT, paired in order of frequency and not by symmetry. An imaginary frequency is drawn as negative.

```
Our DFT code, r²SCAN+rVV10, a relaxation of the cell and the atoms: 28 atoms (P1 at rest), 5×5×2 k-points, 500 eV, 13 s on one NVIDIA H100 GPU
Our DFT code, r²SCAN+rVV10, the forces and stress at rest: 28 atoms (P1 at rest), 5×5×2 k-points, 500 eV, 5 s on one NVIDIA H100 GPU
Our DFT code, r²SCAN+rVV10, the forces of a displaced cell: 28 atoms (P1 at rest), 5×5×2 k-points, 500 eV, 5 s (median of 168 runs) on one NVIDIA H100 GPU
Our DFT code, r²SCAN+rVV10, the forces of a frozen mode: 28 atoms (P1 at rest), 5×5×2 k-points, 500 eV, 5 s (median of 4 runs) on one NVIDIA H100 GPU
Our DFT code, r²SCAN+rVV10, the forces of a frozen mode: 28 atoms (P1 at rest), 8×8×3 k-points, 500 eV, 10 s (median of 4 runs) on one NVIDIA H100 GPU
Our DFT code, r²SCAN+rVV10, the forces of a frozen mode: 28 atoms (P1 at rest), 5×5×2 k-points, 650 eV, 6 s (median of 4 runs) on one NVIDIA H100 GPU
```

### Limits

Only Γ was calculated, so these modes say nothing of distortions that enlarge the cell. They are harmonic, at 0 K.

## Raman spectrum: polymorph S58 of Si3SnHgSe9

The state of this polymorph that was run is S64.

### The Raman tensors

A vibration scatters light if it changes the polarisability. The modes are from r²SCAN+rVV10. Third-order perturbation theory in r²SCAN, in our DFT code, gives how a shift of each atom changes the cell's polarisability. It also gives an estimate of its own error.

It returned these slopes of the polarisability in Å², for a shift of each atom along each axis, and 0.57 Å² as its estimate of any one's error. They were then made to sum to zero over the atoms, and averaged over the symmetry.

| Atom | Shift | xx | yy | zz | yz | xz | xy |
| --- | --- | --- | --- | --- | --- | --- | --- |
| Si1 | x | 10.0086 | 3.7588 | 9.1415 | 0.1714 | 3.2790 | -0.6629 |
| Si1 | y | -1.3639 | -2.8422 | -9.8630 | 0.1321 | 0.1856 | 0.2132 |
| Si1 | z | 10.2209 | 9.7038 | 16.0699 | -2.5868 | 4.8097 | 2.7140 |
| Si2 | x | -3.1398 | 5.7955 | -0.4710 | 2.1134 | -1.4068 | 4.0856 |
| Si2 | y | 4.0057 | -4.7275 | 0.6547 | 1.4280 | 1.8955 | 3.9756 |
| Si2 | z | 2.8796 | 3.4200 | -14.5023 | -1.4049 | 0.2055 | -1.4352 |
| Si3 | x | -3.8752 | 2.6244 | -1.0165 | 0.2086 | -2.6458 | 4.6921 |
| Si3 | y | 5.5180 | -1.9125 | -3.1640 | 2.0553 | 1.5368 | 4.1348 |
| Si3 | z | -5.2786 | -1.8087 | 14.6650 | 0.7513 | -0.5217 | 1.4878 |
| Si4 | x | -6.2807 | -5.8429 | -11.4862 | -1.3582 | -0.6930 | -1.5020 |
| Si4 | y | -4.2323 | -3.9099 | -5.3924 | -3.6042 | -3.1964 | -2.2346 |
| Si4 | z | -8.5059 | -13.1375 | -12.6452 | -4.0785 | -3.9516 | -3.5313 |
| Si5 | x | -10.2056 | 1.7722 | 11.0914 | -8.7728 | -6.1879 | 7.9751 |
| Si5 | y | 9.8749 | 3.9644 | -1.6006 | -1.2984 | -0.9403 | -2.5664 |
| Si5 | z | 11.2163 | 13.7489 | 12.4032 | -2.3824 | -4.0990 | 2.0290 |
| Si6 | x | 11.4898 | 7.9041 | -2.9103 | -0.6591 | -0.2912 | -5.0811 |
| Si6 | y | -13.0721 | -6.3461 | -3.2613 | 2.5991 | -2.8558 | 7.3212 |
| Si6 | z | -15.2353 | -7.1551 | -10.1163 | -4.3521 | 2.8403 | -1.5344 |
| Se1 | x | -11.3479 | -12.3497 | 4.0658 | -6.2507 | -8.9180 | -17.2288 |
| Se1 | y | -18.4292 | -38.8620 | -20.5805 | -5.3048 | -5.4961 | -6.1506 |
| Se1 | z | -13.9534 | -9.6209 | -36.7126 | -9.2627 | -2.8986 | -1.3778 |
| Se2 | x | 39.1039 | 17.7197 | 11.7053 | 2.9155 | -4.5414 | 2.9417 |
| Se2 | y | -1.3835 | 14.7724 | 12.5492 | -5.3631 | 1.4227 | 10.1335 |
| Se2 | z | -9.3208 | -16.2477 | -28.6764 | 5.7981 | 1.2853 | -0.9774 |
| Se3 | x | -28.2261 | -9.2866 | -13.6635 | 0.5562 | -4.8460 | 5.3204 |
| Se3 | y | 12.1252 | 29.6665 | 2.0799 | -7.9985 | 1.6421 | -9.4011 |
| Se3 | z | -15.4906 | -10.7948 | -35.8596 | 0.2983 | -7.9383 | -0.7908 |
| Se4 | x | -11.5258 | -3.6825 | -0.6038 | -0.6762 | -4.3126 | -6.5651 |
| Se4 | y | -10.0591 | -21.7021 | -1.8102 | -4.2847 | 1.3547 | -2.5817 |
| Se4 | z | -5.2276 | -6.0842 | -17.7688 | -5.7195 | -0.6292 | -0.1573 |
| Se5 | x | 11.6605 | 13.6438 | 4.0314 | -4.9061 | -15.4054 | 3.9543 |
| Se5 | y | 1.8757 | -6.1136 | 1.5286 | -12.9233 | -6.3026 | 11.9366 |
| Se5 | z | -20.5502 | -20.9418 | -55.2434 | 1.6334 | 6.3306 | -5.2331 |
| Se6 | x | -11.1365 | -5.8755 | -5.1050 | 2.4358 | 7.5149 | 5.1907 |
| Se6 | y | 6.2269 | 19.7673 | 8.1519 | 3.0515 | 1.8741 | -4.0905 |
| Se6 | z | 5.6539 | 7.6429 | 9.1353 | 1.2490 | 1.1339 | -0.8383 |
| Se7 | x | -29.2557 | -12.4024 | -17.9485 | -2.2008 | 0.7064 | 3.4705 |
| Se7 | y | 10.8759 | 28.0308 | 8.4970 | 8.6790 | -0.8796 | -9.8466 |
| Se7 | z | 11.4175 | 9.9034 | 31.3311 | 2.2645 | -3.5458 | 0.5720 |
| Se8 | x | -7.1694 | -9.6119 | 3.0524 | 4.4982 | 8.8252 | -14.6015 |
| Se8 | y | -16.4884 | -36.7873 | -20.7729 | 9.1508 | 5.2602 | -4.2571 |
| Se8 | z | 14.7238 | 13.6622 | 41.0917 | -9.3384 | 1.8633 | -0.7559 |
| Se9 | x | 50.0241 | 15.3964 | 15.2720 | -2.6099 | 10.4944 | 2.5787 |
| Se9 | y | -2.0546 | 14.4845 | 15.8378 | 1.8798 | -4.9406 | 9.9812 |
| Se9 | z | 12.1822 | 9.2441 | 33.3119 | 3.4010 | 7.1388 | -0.5758 |
| Se10 | x | -30.7349 | -14.3674 | -11.1399 | -1.1376 | 2.0187 | 16.3251 |
| Se10 | y | 13.3253 | 50.2283 | 5.1479 | 6.2512 | -1.8950 | -9.6765 |
| Se10 | z | 5.4591 | 7.4606 | -0.6196 | 3.6531 | -1.8252 | -5.0700 |
| Se11 | x | 8.0274 | -7.4889 | -13.3348 | 4.2275 | 8.8296 | -16.9888 |
| Se11 | y | -22.7362 | -52.9323 | -18.3295 | 0.8033 | 1.9894 | -7.7191 |
| Se11 | z | 5.5462 | -4.8957 | -1.2012 | -6.5130 | -6.3883 | -2.5441 |
| Se12 | x | 33.1163 | 8.1215 | 1.1028 | 2.4178 | -2.3800 | -7.9436 |
| Se12 | y | -11.0004 | -21.7549 | 2.5768 | -7.0635 | 1.5200 | 11.3638 |
| Se12 | z | -11.9188 | -20.5780 | -33.4528 | 5.8627 | -3.9030 | 3.1664 |
| Se13 | x | -16.8805 | -0.2461 | 0.4313 | 1.3635 | 7.8191 | -2.8985 |
| Se13 | y | -2.8102 | -18.1374 | 4.3868 | 13.7834 | 5.0971 | 2.9847 |
| Se13 | z | 19.5358 | 19.8497 | 52.6762 | 0.4668 | -0.0197 | 3.9004 |
| Se14 | x | 24.2650 | 6.9845 | 7.3088 | -0.4381 | -4.1672 | 1.4105 |
| Se14 | y | 1.5356 | 3.5168 | 1.1539 | -6.6193 | 0.8781 | 5.8599 |
| Se14 | z | -7.9741 | -8.2309 | -12.9980 | 4.5314 | -0.0611 | 2.3834 |
| Se15 | x | -14.1199 | -4.5557 | -1.8733 | 1.1439 | 5.6367 | 5.0000 |
| Se15 | y | 7.7906 | 20.8567 | 3.7536 | 4.6925 | 1.1066 | -2.9503 |
| Se15 | z | 5.8118 | 4.0433 | 20.5006 | 4.5568 | -4.4181 | 1.6636 |
| Se16 | x | 66.3763 | 19.8029 | 11.8032 | 2.8919 | -4.3056 | -4.4503 |
| Se16 | y | -9.2900 | -7.6934 | -3.8602 | 3.7206 | 1.7840 | 18.7110 |
| Se16 | z | -0.5093 | 5.0939 | 12.1848 | 1.3659 | 2.6908 | 3.4916 |
| Se17 | x | -37.6480 | -13.5271 | -1.7596 | 0.2513 | 7.7605 | 10.3876 |
| Se17 | y | 8.0818 | 14.6069 | 5.1639 | 7.9033 | -0.0508 | -11.6569 |
| Se17 | z | 23.6956 | 19.5342 | 25.8136 | 5.1007 | 0.2897 | 2.0877 |
| Se18 | x | -33.2185 | -19.9431 | -7.9832 | 2.7502 | -4.0308 | -5.9547 |
| Se18 | y | -3.3361 | -17.5078 | -6.9852 | -7.9964 | 4.5206 | -20.5651 |
| Se18 | z | -15.4804 | -8.2939 | 0.5339 | -4.3035 | 0.9691 | 5.3621 |
| Sn1 | x | -0.7702 | -1.2413 | -0.8989 | 0.6802 | -0.2699 | 0.7465 |
| Sn1 | y | 3.4893 | -2.0777 | 2.7089 | -3.1277 | 0.4169 | -3.6610 |
| Sn1 | z | -10.2368 | -7.4071 | 14.6176 | 2.0708 | 1.8372 | 1.3017 |
| Sn2 | x | 3.4952 | -1.3897 | -0.3880 | 0.7604 | 3.7611 | 3.3615 |
| Sn2 | y | 1.9007 | -1.5536 | -1.0750 | 0.2780 | -1.4403 | -3.1278 |
| Sn2 | z | 12.0367 | 12.3826 | -17.8493 | -0.0939 | 2.7287 | -0.3930 |
| Hg1 | x | 2.3569 | 9.0464 | 6.5483 | -5.8682 | -2.4605 | 6.8277 |
| Hg1 | y | 18.9625 | 18.9346 | 11.7510 | -6.1955 | -3.8050 | 7.4119 |
| Hg1 | z | -0.9763 | -9.1540 | -0.7427 | 2.5210 | 4.8715 | -5.3162 |
| Hg2 | x | -4.3894 | 9.2407 | 5.0282 | 5.4921 | 0.2164 | -0.3908 |
| Hg2 | y | 10.6679 | 26.0310 | 10.7529 | 5.3715 | -0.6822 | 6.4578 |
| Hg2 | z | 0.2786 | 8.6606 | -5.9468 | 4.5109 | 1.2049 | 0.3711 |

Summing over the atoms with a mode's eigenvector, over the roots of the masses, gives its Raman tensor, in Å²/√amu. A degenerate mode has one for each partner.

| cm⁻¹ | Symmetry | xx | yy | zz | yz | xz | xy |
| --- | --- | --- | --- | --- | --- | --- | --- |
| 18.6 | A | 0.293 | -0.282 | 0.098 | 0.114 | 0.248 | -0.119 |
| 19.8 | A | -0.502 | -0.393 | 0.081 | 0.217 | -0.178 | 0.125 |
| 22.2 | A | 0.205 | -0.229 | -0.199 | -0.094 | 0.015 | -0.179 |
| 24.3 | A | -0.141 | 0.218 | -0.090 | -0.240 | 0.012 | 0.014 |
| 28.8 | A | 0.280 | 0.028 | -0.595 | 0.150 | 0.004 | -0.094 |
| 29.8 | A | 0.063 | -0.838 | 0.124 | -0.038 | -0.138 | -0.232 |
| 35.8 | A | 0.604 | -0.222 | -0.312 | -0.353 | 0.215 | -0.020 |
| 39.1 | A | -0.429 | -0.747 | -1.657 | 0.669 | 0.522 | -0.671 |
| 39.7 | A | 0.373 | -0.038 | -0.073 | 0.189 | -0.475 | 0.180 |
| 40.3 | A | -0.152 | -0.176 | 2.208 | -0.145 | 0.923 | -0.022 |
| 44.8 | A | 0.004 | -0.611 | -0.103 | -0.414 | -0.007 | -0.412 |
| 48.0 | A | -0.122 | -0.763 | -0.959 | -0.041 | 0.238 | -0.051 |
| 50.1 | A | 1.009 | -0.889 | 0.766 | 0.485 | -0.073 | -0.557 |
| 54.6 | A | -0.461 | -0.495 | -0.713 | 0.308 | 0.249 | 0.529 |
| 57.4 | A | 0.351 | 0.154 | 0.505 | -1.085 | -1.217 | 0.569 |
| 58.1 | A | -0.046 | 0.257 | 0.371 | 1.419 | 0.262 | 0.104 |
| 66.5 | A | 0.548 | 0.513 | -0.106 | -0.503 | -0.084 | 0.093 |
| 68.5 | A | 0.223 | -0.272 | 0.165 | 0.450 | 0.618 | -1.135 |
| 70.2 | A | 0.243 | 0.724 | -2.650 | -0.439 | -0.755 | -0.633 |
| 75.3 | A | 0.916 | 0.249 | 0.858 | 0.157 | -0.264 | -0.474 |
| 76.0 | A | -0.274 | 1.443 | -0.468 | 0.155 | 0.667 | -0.107 |
| 76.9 | A | 1.398 | 0.682 | -0.530 | 0.726 | 0.027 | 0.078 |
| 79.6 | A | -0.779 | 0.349 | 0.752 | -0.011 | -0.211 | 1.193 |
| 82.0 | A | 2.287 | 0.678 | -1.823 | 0.171 | 0.403 | 0.602 |
| 85.3 | A | 0.021 | 0.836 | -0.269 | -0.100 | -0.019 | 0.336 |
| 93.2 | A | -0.291 | 0.488 | 0.242 | -0.488 | 0.305 | 0.068 |
| 94.1 | A | 0.537 | 1.844 | 0.006 | -0.018 | 0.121 | -1.202 |
| 96.1 | A | -0.278 | 1.043 | -0.835 | -0.056 | -0.062 | 0.733 |
| 103.4 | A | -0.489 | -1.346 | -1.480 | -0.076 | 0.009 | 0.757 |
| 104.7 | A | 3.058 | -1.160 | 0.796 | -0.968 | -0.613 | 1.076 |
| 105.3 | A | 0.380 | 0.372 | 1.239 | -0.543 | -0.407 | 0.100 |
| 109.6 | A | 0.489 | -0.503 | -0.498 | 0.385 | 1.070 | -0.077 |
| 112.3 | A | -2.337 | -0.451 | -0.497 | -1.615 | -0.244 | -0.404 |
| 115.9 | A | -0.739 | -2.910 | -2.470 | -0.540 | -0.068 | 0.335 |
| 120.5 | A | -0.242 | 0.629 | 1.023 | -0.217 | -0.054 | 1.107 |
| 125.2 | A | -1.755 | 0.642 | 1.768 | -0.214 | 0.637 | 0.539 |
| 131.6 | A | 0.337 | -0.499 | 0.766 | -0.591 | -0.367 | 1.552 |
| 132.4 | A | -1.729 | -1.435 | 1.085 | -0.050 | 0.375 | -0.412 |
| 134.8 | A | 1.040 | -0.405 | -0.973 | 0.547 | -0.257 | -0.191 |
| 136.2 | A | -4.103 | -3.858 | -3.945 | 0.196 | 0.218 | -0.054 |
| 137.9 | A | -0.835 | 2.181 | -1.586 | 0.948 | -0.856 | -0.101 |
| 139.2 | A | 0.320 | 1.341 | 0.552 | 0.389 | 0.681 | 1.190 |
| 141.5 | A | 1.638 | 2.767 | 1.778 | -0.592 | 0.446 | 1.182 |
| 159.3 | A | -2.452 | -4.106 | 2.133 | -0.509 | 0.557 | 0.529 |
| 163.6 | A | 2.696 | -0.070 | -1.469 | -0.064 | -0.241 | -0.487 |
| 180.1 | A | -8.509 | -5.044 | -5.414 | 0.090 | -0.053 | 1.647 |
| 180.7 | A | -0.465 | 2.970 | 1.556 | 0.291 | 0.084 | -1.102 |
| 188.8 | A | -5.095 | -5.256 | -6.592 | 0.000 | 0.490 | -0.719 |
| 190.5 | A | -6.294 | -6.350 | -7.955 | -0.364 | -0.097 | -0.679 |
| 200.4 | A | 1.292 | 2.907 | 0.612 | -0.015 | -0.177 | 0.063 |
| 204.5 | A | -1.315 | 1.282 | -0.078 | -0.185 | 0.443 | 2.801 |
| 213.0 | A | -0.379 | -0.438 | 1.247 | 0.143 | -0.086 | -0.381 |
| 214.1 | A | 0.429 | 0.433 | 1.233 | -0.344 | -0.484 | -1.011 |
| 215.6 | A | 1.678 | 0.894 | -0.313 | -0.862 | -0.626 | -0.027 |
| 218.4 | A | -0.522 | -1.157 | 2.183 | 0.141 | -0.266 | 0.624 |
| 219.8 | A | -0.410 | -0.962 | -0.413 | 1.527 | 0.221 | -1.193 |
| 222.4 | A | 0.435 | -1.497 | -0.963 | 0.156 | -0.875 | 0.227 |
| 228.2 | A | -2.262 | 0.280 | 0.073 | 0.285 | -0.893 | 0.746 |
| 229.2 | A | 1.758 | 0.874 | 0.764 | 0.923 | 0.672 | 1.290 |
| 231.0 | A | -0.230 | -4.200 | -1.460 | -0.354 | 0.533 | 0.261 |
| 233.0 | A | 4.812 | 3.728 | 1.936 | -0.112 | -1.307 | -0.232 |
| 244.8 | A | -2.054 | -2.358 | 1.903 | -0.085 | -0.297 | 0.041 |
| 250.4 | A | 1.640 | 1.475 | -3.388 | -0.216 | 0.332 | -0.293 |
| 339.5 | A | -1.867 | -0.799 | 1.474 | -0.861 | 0.495 | 1.111 |
| 342.7 | A | -3.416 | -0.735 | 0.812 | -0.061 | 0.983 | 1.276 |
| 389.0 | A | -0.145 | 1.016 | 1.362 | -0.858 | 0.334 | -1.019 |
| 391.7 | A | -1.183 | 1.214 | 0.571 | -0.370 | -0.683 | 0.099 |
| 393.3 | A | 0.168 | -0.457 | 0.102 | -0.368 | 0.044 | -1.538 |
| 401.4 | A | 1.904 | 0.154 | -3.373 | -0.080 | 1.112 | -1.194 |
| 404.6 | A | 2.068 | -1.323 | 0.290 | -0.106 | -0.068 | -0.153 |
| 405.9 | A | 1.518 | 0.276 | 0.807 | -0.097 | 0.742 | -2.067 |
| 406.5 | A | 0.076 | -1.121 | 0.060 | 1.343 | 0.104 | 0.884 |
| 408.5 | A | 0.922 | 1.098 | 3.047 | 0.756 | 0.622 | 1.252 |
| 423.8 | A | -3.785 | -3.900 | -4.714 | -0.520 | -0.544 | -0.388 |
| 427.1 | A | -4.858 | -2.368 | -2.450 | -0.671 | -1.473 | 0.825 |
| 432.3 | A | 0.756 | 0.606 | 2.665 | -1.184 | -0.231 | 0.857 |
| 450.5 | A | -0.222 | -1.881 | -0.732 | -0.645 | 0.229 | -0.308 |
| 456.6 | A | -0.210 | 0.471 | -0.841 | -0.576 | -0.486 | -0.294 |
| 464.3 | A | -1.220 | -0.539 | 1.381 | 0.537 | 0.177 | -0.085 |
| 470.0 | A | -0.105 | 1.978 | 1.701 | -1.095 | -1.273 | 1.623 |
| 472.0 | A | -1.447 | -0.605 | -1.428 | -0.729 | 0.173 | -0.553 |

### The lines of a powder

A powder sees only a tensor's mean a and its anisotropy γ, summed in squares over any partners. The activity, here for each primitive cell, is 45a² + 7γ², and the depolarisation ratio is 3γ²/(45a² + 4γ²), which is 0.75 unless the mode keeps the whole symmetry. For the strongest line, at 191 cm⁻¹ (A), a² = 47.1517 and γ² = 4.4774 Å⁴/amu, so 45a² + 7γ² = 2153.17. A line's area is the activity times (ν₀ − ν)⁴ (n + 1)/ν, where ν₀ is the laser's 18,797 cm⁻¹ and n is the mode's occupation, here 0.669 at 300 K. These modes include polar ones. Light that is sent straight back makes a wave along its own path, whose field mixes those modes and moves some of their scattering to other frequencies. So the waves were found for 300 directions, and each one's scattering was shared among the modes that it is made of, with a weight of 1/(1 + (Δ/15 cm⁻¹)⁴) for its distance Δ from each. That usually lowers a polar line's activity, and mixing can raise it. The depolarisation ratios are those of the plain tensors. For this line the activity that is seen becomes 2141.07. As the share of the light that is sent straight back, this line's is 1723 × 10⁻⁹ per cm and steradian.

| cm⁻¹ | Symmetry | a² | γ² | Activity (Å⁴/amu) | Activity seen | Depolarisation | Area (strongest = 100) | Kinetic energy and motion |
| --- | --- | --- | --- | --- | --- | --- | --- | --- |
| 18.6 | A | 0.0013 | 0.523 | 3.72 | 3.73 | 0.73 | 13.0 | Se 64%, Hg 15%; shifts Si₃Se₉ groups |
| 19.8 | A | 0.0735 | 0.570 | 7.30 | 7.40 | 0.31 | 22.8 | Se 63%, Hg 16%; shifts Si₃Se₉ groups |
| 22.2 | A | 0.0055 | 0.300 | 2.35 | 1.97 | 0.62 | 4.8 | Hg 52%, Se 37% |
| 24.3 | A | 0 | 0.288 | 2.01 | 2.03 | 0.75 | 4.2 | Se 54%, Hg 29% |
| 28.8 | A | 0.0092 | 0.702 | 5.33 | 5.28 | 0.65 | 7.8 | Hg 45%, Se 41% |
| 29.8 | A | 0.0470 | 1.09 | 9.77 | 9.94 | 0.51 | 13.9 | Hg 69%, Se 25% |
| 35.8 | A | 0.0005 | 1.28 | 8.98 | 8.63 | 0.75 | 8.4 | Se 62%, Hg 22% |
| 39.1 | A | 0.892 | 4.73 | 73.3 | 69.9 | 0.24 | 57.5 | Se 47%, Hg 43% |
| 39.7 | A | 0.0077 | 1.06 | 7.79 | 23.0 | 0.69 | 18.4 | Se 70%, Hg 24%; bends Si₃Se₉ groups |
| 40.3 | A | 0.393 | 8.25 | 75.4 | 61.7 | 0.49 | 47.9 | Se 69%, Sn 18% |
| 44.8 | A | 0.0559 | 1.35 | 11.9 | 12.2 | 0.51 | 7.7 | Se 68%, Hg 26% |
| 48.0 | A | 0.378 | 0.757 | 22.3 | 27.7 | 0.11 | 15.4 | Se 79%; bends Si₃Se₉ groups |
| 50.1 | A | 0.0871 | 4.85 | 37.9 | 35.7 | 0.62 | 18.3 | Se 86% |
| 54.6 | A | 0.310 | 1.37 | 23.5 | 23.8 | 0.21 | 10.4 | Se 70%, Hg 23%; bends Si₃Se₉ groups |
| 57.4 | A | 0.113 | 9.04 | 68.4 | 67.3 | 0.66 | 26.7 | Se 91%; bends Si₃Se₉ groups |
| 58.1 | A | 0.0377 | 6.42 | 46.6 | 48.4 | 0.70 | 18.8 | Se 91%; bends Si₃Se₉ groups |
| 66.5 | A | 0.101 | 1.21 | 13.0 | 13.8 | 0.39 | 4.2 | Se 81%; bends Si₃Se₉ groups |
| 68.5 | A | 0.0015 | 5.84 | 40.9 | 40.6 | 0.75 | 11.6 | Se 88%; bends Si₃Se₉ groups |
| 70.2 | A | 0.315 | 13.5 | 109 | 108 | 0.59 | 29.4 | Se 84%; bends Si₃Se₉ groups |
| 75.3 | A | 0.455 | 1.37 | 30.0 | 32.9 | 0.16 | 7.9 | Se 79%; bends Si₃Se₉ groups |
| 76.0 | A | 0.0547 | 4.76 | 35.8 | 34.6 | 0.66 | 8.1 | Se 71%, Sn 16%; bends Si₃Se₉ groups |
| 76.9 | A | 0.267 | 4.45 | 43.2 | 45.4 | 0.45 | 10.5 | Se 76%; bends Si₃Se₉ groups |
| 79.6 | A | 0.0115 | 6.29 | 44.6 | 46.1 | 0.73 | 10.0 | Se 77%; bends Si₃Se₉ groups |
| 82.0 | A | 0.145 | 14.5 | 108 | 98.8 | 0.67 | 20.2 | Se 82%; bends Si₃Se₉ groups |
| 85.3 | A | 0.0384 | 1.35 | 11.2 | 13.4 | 0.57 | 2.6 | Se 75% |
| 93.2 | A | 0.0214 | 1.48 | 11.3 | 10.4 | 0.65 | 1.7 | Se 85%; bends Si₃Se₉ groups |
| 94.1 | A | 0.633 | 7.06 | 77.9 | 78.3 | 0.37 | 12.5 | Se 86%; bends Si₃Se₉ groups |
| 96.1 | A | 0.0005 | 4.43 | 31.0 | 31.9 | 0.75 | 4.9 | Se 88%; bends Si₃Se₉ groups |
| 103.4 | A | 1.22 | 2.60 | 73.2 | 82.7 | 0.12 | 11.1 | Se 83%; bends Si₃Se₉ groups |
| 104.7 | A | 0.806 | 20.8 | 182 | 175 | 0.52 | 23.0 | Se 79%; bends Si₃Se₉ groups |
| 105.3 | A | 0.440 | 2.16 | 34.9 | 30.9 | 0.23 | 4.0 | Se 81%; bends Si₃Se₉ groups |
| 109.6 | A | 0.0291 | 4.87 | 35.4 | 35.6 | 0.70 | 4.3 | Se 81%; bends Si₃Se₉ groups |
| 112.3 | A | 1.20 | 12.0 | 138 | 136 | 0.35 | 15.8 | Se 83%; bends Si₃Se₉ groups |
| 115.9 | A | 4.16 | 5.18 | 223 | 236 | 0.07 | 25.8 | Se 85%; bends Si₃Se₉ groups |
| 120.5 | A | 0.221 | 5.08 | 45.5 | 42.8 | 0.50 | 4.4 | Se 79%; bends Si₃Se₉ groups |
| 125.2 | A | 0.0477 | 11.9 | 85.7 | 89.5 | 0.72 | 8.6 | Se 87%; bends Si₃Se₉ groups |
| 131.6 | A | 0.0407 | 9.92 | 71.3 | 69.6 | 0.72 | 6.1 | Se 82%; bends Si₃Se₉ groups |
| 132.4 | A | 0.480 | 8.11 | 78.4 | 91.6 | 0.45 | 7.9 | Se 82%; bends Si₃Se₉ groups |
| 134.8 | A | 0.0127 | 4.44 | 31.6 | 69.5 | 0.73 | 5.8 | Se 80%; bends Si₃Se₉ groups |
| 136.2 | A | 15.8 | 0.314 | 711 | 633 | 0.00 | 52.3 | Se 84%; bends Si₃Se₉ groups |
| 137.9 | A | 0.0064 | 16.9 | 118 | 126 | 0.75 | 10.2 | Se 84%; bends Si₃Se₉ groups |
| 139.2 | A | 0.544 | 6.95 | 73.1 | 75.5 | 0.40 | 6.0 | Se 83%; bends Si₃Se₉ groups |
| 141.5 | A | 4.25 | 6.98 | 240 | 256 | 0.10 | 19.8 | Se 85%; bends Si₃Se₉ groups |
| 159.3 | A | 2.18 | 33.9 | 335 | 323 | 0.44 | 20.4 | Se 90%; bends Si₃Se₉ groups |
| 163.6 | A | 0.149 | 14.4 | 107 | 104 | 0.67 | 6.3 | Se 88%; bends Si₃Se₉ groups |
| 180.1 | A | 40.0 | 19.0 | 1932 | 1601 | 0.03 | 82.1 | Se 91%; bends Si₃Se₉ groups |
| 180.7 | A | 1.83 | 12.9 | 172 | 545 | 0.29 | 27.8 | Se 92%; bends Si₃Se₉ groups |
| 188.8 | A | 31.9 | 4.30 | 1465 | 1431 | 0.01 | 67.9 | Se 96%; bends Si₃Se₉ groups |
| 190.5 | A | 47.2 | 4.48 | 2153 | 2141 | 0.01 | 100.0 | Se 97%; bends Si₃Se₉ groups |
| 200.4 | A | 2.57 | 4.28 | 146 | 160 | 0.10 | 6.9 | Se 80%, Hg 19%; bends Si₃Se₉ groups |
| 204.5 | A | 0.0014 | 29.3 | 205 | 195 | 0.75 | 8.1 | Se 78%, Hg 21%; bends Si₃Se₉ groups |
| 213.0 | A | 0.0205 | 3.26 | 23.7 | 23.1 | 0.70 | 0.9 | Se 98%; stretches Si–Se |
| 214.1 | A | 0.487 | 4.77 | 55.3 | 57.8 | 0.35 | 2.2 | Se 98%; stretches Si–Se |
| 215.6 | A | 0.567 | 6.42 | 70.5 | 71.0 | 0.38 | 2.7 | Se 97%; stretches Si–Se |
| 218.4 | A | 0.0282 | 10.9 | 77.4 | 74.2 | 0.73 | 2.8 | Se 95%; stretches Si–Se |
| 219.8 | A | 0.354 | 11.7 | 98.0 | 98.1 | 0.56 | 3.6 | Se 68%, Sn 32%; stretches Sn–Se |
| 222.4 | A | 0.455 | 5.51 | 59.1 | 66.2 | 0.39 | 2.4 | Se 65%, Sn 35%; stretches Sn–Se |
| 228.2 | A | 0.405 | 10.3 | 90.2 | 127 | 0.52 | 4.4 | Se 64%, Sn 36%; stretches Sn–Se |
| 229.2 | A | 1.28 | 9.80 | 126 | 133 | 0.30 | 4.6 | Se 63%, Sn 36%; stretches Sn–Se |
| 231.0 | A | 3.85 | 13.8 | 270 | 217 | 0.18 | 7.4 | Se 97%; stretches Si–Se symmetrically |
| 233.0 | A | 12.2 | 11.7 | 630 | 632 | 0.06 | 21.3 | Se 97%; stretches Si–Se symmetrically |
| 244.8 | A | 0.700 | 17.2 | 152 | 165 | 0.51 | 5.1 | Se 59%, Sn 41%; stretches Sn–Se |
| 250.4 | A | 0.0083 | 25.2 | 177 | 163 | 0.75 | 4.9 | Se 58%, Sn 41%; stretches Sn–Se |
| 339.5 | A | 0.158 | 15.4 | 115 | 115 | 0.67 | 2.2 | Si 82%, Se 18%; stretches Si–Se out of phase |
| 342.7 | A | 1.24 | 21.5 | 206 | 205 | 0.46 | 3.8 | Si 83%, Se 17%; stretches Si–Se out of phase |
| 389.0 | A | 0.554 | 7.53 | 77.6 | 73.1 | 0.41 | 1.1 | Si 81%, Se 19%; stretches Si–Se out of phase |
| 391.7 | A | 0.0403 | 6.46 | 47.0 | 48.7 | 0.70 | 0.7 | Si 82%, Se 17%; stretches Si–Se out of phase |
| 393.3 | A | 0.0039 | 7.87 | 55.2 | 78.4 | 0.75 | 1.2 | Si 82%, Se 17%; stretches Si–Se out of phase |
| 401.4 | A | 0.192 | 29.7 | 216 | 150 | 0.70 | 2.2 | Si 80%, Se 20%; stretches Si–Se out of phase |
| 404.6 | A | 0.119 | 8.75 | 66.6 | 101 | 0.65 | 1.5 | Si 82%, Se 17%; stretches Si–Se out of phase |
| 405.9 | A | 0.751 | 15.7 | 143 | 140 | 0.49 | 2.0 | Si 83%, Se 17%; stretches Si–Se out of phase |
| 406.5 | A | 0.108 | 9.20 | 69.3 | 105 | 0.66 | 1.5 | Si 81%, Se 18%; stretches Si–Se |
| 408.5 | A | 2.85 | 11.7 | 211 | 180 | 0.20 | 2.6 | Si 83%, Se 17%; stretches Si–Se |
| 423.8 | A | 17.1 | 2.92 | 789 | 786 | 0.01 | 10.8 | Si 83%, Se 16%; stretches Si–Se |
| 427.1 | A | 10.4 | 15.9 | 580 | 556 | 0.09 | 7.6 | Si 84%, Se 16%; stretches Si–Se |
| 432.3 | A | 1.80 | 10.5 | 155 | 114 | 0.26 | 1.5 | Si 83%, Se 17%; stretches Si–Se |
| 450.5 | A | 0.893 | 3.85 | 67.2 | 59.8 | 0.21 | 0.8 | Si 82%, Se 18%; stretches Si–Se |
| 456.6 | A | 0.0373 | 3.26 | 24.5 | 27.1 | 0.66 | 0.3 | Si 85%, Se 15%; stretches Si–Se |
| 464.3 | A | 0.0159 | 6.44 | 45.8 | 47.0 | 0.73 | 0.6 | Si 84%, Se 16%; stretches Si–Se |
| 470.0 | A | 1.42 | 20.2 | 205 | 203 | 0.42 | 2.4 | Si 83%, Se 17%; stretches Si–Se |
| 472.0 | A | 1.35 | 3.30 | 83.6 | 89.8 | 0.13 | 1.1 | Si 84%, Se 16%; stretches Si–Se |

The Raman tensors are static ones, which hold for a laser well below the crystal's electronic transitions. On its k-mesh, r²SCAN+rVV10 gives 1.59 eV for both the gap and the smallest direct gap. The r²SCAN run for the field gives a gap of 1.61 eV on its own mesh. The laser's 2.33 eV is above every gap calculated here, so the crystal is likely to absorb the light and scatter it resonantly.

These gaps are only a guide to where absorption starts, since semilocal functionals tend to make gaps too small, a k-mesh can miss the band edges, and excitons are left out. The modes' frequencies and symmetries don't depend on the laser, but the strengths are those of scattering far from resonance, and a spectrum measured with this laser may have different ones.

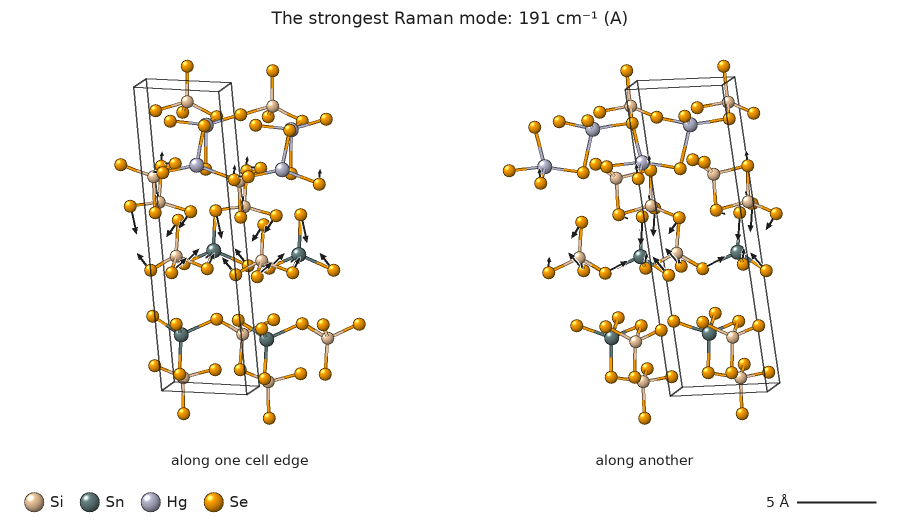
The strongest Raman mode of polymorph S58 of Si3SnHgSe9, at 191 cm⁻¹ (A). Its kinetic energy and motion: Se 97%; bends Si₃Se₉ groups. The arrows give the atoms' displacements, much enlarged and seen along two edges of the cell. Those under 15% of the largest are left out.

With each line a Lorentzian of 6 cm⁻¹, an assumed width, the spectrum's peaks are as follows, in % of the tallest.

| cm⁻¹ | Height |
| --- | --- |
| 20 | 26.7 |
| 30 | 24.0 |
| 40 | 80.1 |
| 48 | 33.2 |
| 58 | 38.1 |
| 70 | 32.5 |
| 76 | 27.8 |
| 94 | 16.2 |
| 104 | 27.9 |
| 116 | 25.6 |
| 126 | 14.3 |
| 136 | 49.1 |
| 160 | 17.5 |
| 180 | 75.8 |
| 190 | 100.0 |
| 219 | 8.9 |
| 232 | 19.8 |
| 245 | 5.7 |
| 250 | 4.9 |
| 342 | 3.1 |
| 392 | 1.9 |
| 406 | 4.6 |
| 424 | 9.1 |
| 450 | 0.8 |
| 456 | 0.6 |
| 470 | 2.1 |

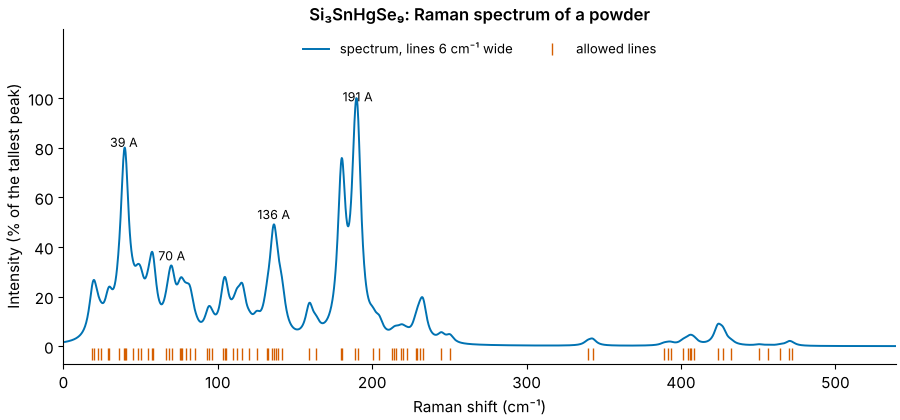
The Stokes Raman spectrum of a powder of polymorph S58 of Si3SnHgSe9, for a laser at 532 nm and 300 K, with resonance left out, with an assumed width of 6 cm⁻¹. The ticks mark every real line that symmetry allows.

### Error bars

The program's estimate of 0.57 Å² is 1% of the largest slope, 66.4 Å². An area goes as a slope's square, so the strongest lines' areas are within about 2%, and weak lines' less well.

The error bars are numerical, and rounded up. They leave out the functional's own error, which is usually the larger, and all effects of temperature.

```
Our DFT code, r²SCAN, the Raman tensors by third-order perturbation theory: 28 atoms (P1 at rest), 4×4×2 k-points, 500 eV, 122 s on one NVIDIA H100 GPU
```

### Limits

The polarisability is the static one. Widths are assumed, and overtones and longitudinal lines are left out.

## The vibrations under pressure: polymorph S58 of Si3SnHgSe9

The state of this polymorph that was run is S64.

The modes are from r²SCAN+rVV10, in our DFT code.

Pressure shortens bonds and usually raises their frequencies, and a mode that falls instead may point to a coming distortion. The elastic constants and the atoms' shifts under strain, from strained cells, gave the cell and the atoms for a small pressure of each sign. Each of those cells then had its force constants calculated as the relaxed one had, by displacements of 0.015 Å in r²SCAN+rVV10, in our DFT code.

### The squeezed cell

Its vectors, as rows in Å, are:

```
 6.6788   0.0004   0.0076
 3.3243   5.8208  -0.0039
 2.3654  -1.3311  19.3643
```

It returned this stress in GPa, positive in tension:

```
-0.2372  -0.0018   0.0003
-0.0018  -0.2379   0.0000
 0.0003   0.0000  -0.2414
```

So its pressure is +0.2385 GPa from the relaxed cell's 0.0004, at a volume -1.20% from it. The largest force left on an atom is 2.7 meV/Å. Its displaced cells returned these forces in eV/Å, with the shifts in Å:

```
at rest
Si1 0.00018 -0.00070 -0.00061
Si2 -0.00066 -0.00067 0.00048
Si3 0.00014 0.00009 0.00115
Si4 -0.00019 -0.00023 -0.00038
Si5 0.00079 0.00006 -0.00112
Si6 -0.00073 -0.00140 -0.00066
Se1 -0.00027 0.00068 0.00114
Se2 0.00001 -0.00101 0.00106
Se3 0.00067 0.00063 0.00137
Se4 0.00056 0.00114 -0.00054
Se5 -0.00045 -0.00004 0.00128
Se6 0.00013 -0.00030 -0.00066
Se7 0.00068 0.00005 -0.00149
Se8 -0.00067 0.00094 -0.00243
Se9 -0.00033 -0.00069 -0.00166
Se10 0.00141 -0.00138 0.00066
Se11 -0.00055 0.00138 -0.00006
Se12 -0.00031 0.00174 0.00156
Se13 0.00060 0.00045 -0.00042
Se14 -0.00011 -0.00002 0.00106
Se15 0.00017 0.00011 -0.00123
Se16 -0.00089 0.00114 0.00085
Se17 0.00112 0.00019 -0.00094
Se18 0.00140 0.00053 0.00064
Sn1 -0.00014 -0.00016 0.00086
Sn2 0.00018 0.00020 0.00080
Hg1 -0.00145 -0.00107 -0.00120
Hg2 -0.00130 -0.00165 0.00050

Si1 moved by 0.01500 0.00000 0.00002
Si1 -0.24031 0.00844 -0.00505
Si2 -0.00056 -0.00055 0.00153
Si3 0.00174 -0.00356 -0.02143
Si4 0.00068 -0.00016 0.00050
Si5 0.00556 -0.00628 0.01956
Si6 -0.00021 -0.00094 0.00022
Se1 -0.00040 0.00056 0.00069
Se2 0.00001 -0.00084 0.00082
Se3 0.00057 0.00035 0.00086
Se4 0.03500 0.05038 -0.00194
Se5 0.14836 0.00186 0.00332
Se6 0.04024 -0.05440 -0.01755
Se7 0.00022 -0.00426 -0.00089
Se8 0.00316 0.00410 -0.00261
Se9 -0.00530 0.00095 -0.00153
Se10 0.00173 -0.00041 -0.00324
Se11 -0.00162 0.00001 -0.00138
Se12 0.01398 0.00226 -0.00085
Se13 0.00046 0.00009 -0.00104
Se14 -0.00049 -0.00013 0.00029
Se15 -0.00008 0.00039 -0.00199
Se16 -0.00203 0.00102 -0.00001
Se17 0.00091 0.00030 -0.00172
Se18 0.00115 0.00082 0.00043
Sn1 -0.00039 0.00212 0.02909
Sn2 0.00019 0.00034 0.00209
Hg1 -0.00103 -0.00057 -0.00035
Hg2 -0.00155 -0.00190 0.00217

Si1 moved by -0.01500 0.00000 -0.00002
Si1 0.23113 -0.01058 0.00015
Si2 -0.00076 -0.00080 -0.00056
Si3 -0.00153 0.00373 0.02361
Si4 -0.00103 -0.00030 -0.00125
Si5 -0.00386 0.00639 -0.02185
Si6 -0.00124 -0.00186 -0.00151
Se1 -0.00015 0.00079 0.00158
Se2 0.00000 -0.00117 0.00129
Se3 0.00076 0.00090 0.00187
Se4 -0.03405 -0.04958 0.00146
Se5 -0.13921 -0.00171 0.00110
Se6 -0.04045 0.05579 0.01672
Se7 0.00113 0.00431 -0.00205
Se8 -0.00449 -0.00222 -0.00233
Se9 0.00468 -0.00234 -0.00175
Se10 0.00109 -0.00232 0.00457
Se11 0.00051 0.00273 0.00128
Se12 -0.01459 0.00117 0.00469
Se13 0.00073 0.00082 0.00019
Se14 0.00026 0.00008 0.00182
Se15 0.00043 -0.00016 -0.00048
Se16 0.00025 0.00125 0.00169
Se17 0.00133 0.00008 -0.00018
Se18 0.00166 0.00024 0.00083
Sn1 0.00015 -0.00240 -0.02719
Sn2 0.00016 0.00007 -0.00047
Hg1 -0.00188 -0.00157 -0.00205
Hg2 -0.00102 -0.00134 -0.00117

Si1 moved by 0.00744 0.01303 -0.00001
Si1 -0.10670 -0.19393 0.00251
Si2 -0.00047 -0.00072 -0.00041
Si3 -0.00053 -0.00481 -0.03389
Si4 -0.00076 -0.00029 -0.00131
Si5 -0.00154 -0.00301 -0.01924
Si6 -0.00069 0.00021 -0.00161
Se1 -0.00052 0.00057 0.00148
Se2 -0.00012 -0.00098 0.00157
Se3 0.00086 0.00059 0.00158
Se4 0.06027 0.11001 -0.00820
Se5 0.07252 0.00645 0.00248
Se6 -0.02772 0.06485 0.01999
Se7 -0.00121 -0.00653 0.00218
Se8 0.00417 0.00320 -0.00054
Se9 -0.00426 0.00265 0.00018
Se10 0.00126 -0.00037 0.00281
Se11 0.00146 0.00185 0.00255
Se12 0.00557 0.01988 0.00546
Se13 0.00069 0.00061 0.00017
Se14 -0.00005 -0.00026 0.00148
Se15 0.00023 -0.00008 -0.00055
Se16 -0.00168 0.00124 -0.00027
Se17 0.00114 -0.00001 -0.00029
Se18 0.00145 0.00036 0.00225
Sn1 -0.00031 0.00268 0.02001
Sn2 0.00028 0.00030 -0.00036
Hg1 -0.00102 -0.00163 -0.00233
Hg2 -0.00234 -0.00282 0.00228

Si1 moved by -0.00744 -0.01303 0.00001
Si1 0.11055 0.19929 -0.00823
Si2 -0.00085 -0.00063 0.00138
Si3 0.00074 0.00495 0.03642
Si4 0.00039 -0.00017 0.00055
Si5 0.00316 0.00297 0.01697
Si6 -0.00077 -0.00301 0.00031
Se1 -0.00003 0.00079 0.00079
Se2 0.00013 -0.00104 0.00054
Se3 0.00047 0.00066 0.00116
Se4 -0.06318 -0.11501 0.00987
Se5 -0.07142 -0.00716 0.00053
Se6 0.02655 -0.06413 -0.02083
Se7 0.00255 0.00663 -0.00509
Se8 -0.00555 -0.00134 -0.00442
Se9 0.00366 -0.00408 -0.00353
Se10 0.00156 -0.00237 -0.00148
Se11 -0.00257 0.00091 -0.00264
Se12 -0.00618 -0.01641 -0.00164
Se13 0.00051 0.00030 -0.00102
Se14 -0.00017 0.00022 0.00064
Se15 0.00011 0.00031 -0.00192
Se16 -0.00009 0.00104 0.00195
Se17 0.00109 0.00038 -0.00160
Se18 0.00136 0.00070 -0.00097
Sn1 0.00005 -0.00295 -0.01835
Sn2 0.00007 0.00010 0.00197
Hg1 -0.00188 -0.00051 -0.00007
Hg2 -0.00025 -0.00046 -0.00131

Si1 moved by 0.00181 -0.00102 0.01485
Si1 -0.03136 0.02390 -0.20907
Si2 -0.00053 -0.00050 0.00295
Si3 -0.00450 -0.00706 0.01105
Si4 0.00150 -0.00008 0.00136
Si5 0.01707 -0.02580 -0.01830
Si6 0.00072 -0.00272 0.00215
Se1 -0.00015 0.00070 0.00040
Se2 0.00019 -0.00084 0.00012
Se3 0.00027 0.00048 0.00035
Se4 -0.00991 -0.01849 0.02142
Se5 0.02977 0.00230 0.01720
Se6 -0.00686 0.01626 0.03025
Se7 0.00024 -0.00194 0.00014
Se8 -0.00106 0.00156 -0.00440
Se9 0.00228 -0.00236 -0.00118
Se10 -0.00176 -0.00037 0.00457
Se11 -0.00298 0.00261 0.00505
Se12 -0.00164 0.00226 0.12382
Se13 0.00025 -0.00019 -0.00191
Se14 -0.00108 0.00014 -0.00044
Se15 -0.00029 0.00077 -0.00291
Se16 -0.00134 0.00095 0.00105
Se17 0.00072 0.00033 -0.00187
Se18 0.00129 0.00056 -0.00226
Sn1 0.00789 0.00143 0.01181
Sn2 0.00009 0.00007 0.00367
Hg1 -0.00229 -0.00123 -0.00010
Hg2 0.00347 0.00724 0.00507

Si1 moved by -0.00181 0.00102 -0.01485
Si1 0.03156 -0.02449 0.21821
Si2 -0.00080 -0.00084 -0.00202
Si3 0.00472 0.00716 -0.00882
Si4 -0.00189 -0.00038 -0.00215
Si5 -0.01564 0.02623 0.01648
Si6 -0.00219 -0.00003 -0.00349
Se1 -0.00040 0.00065 0.00187
Se2 -0.00018 -0.00118 0.00200
Se3 0.00106 0.00078 0.00240
Se4 0.01093 0.02059 -0.02286
Se5 -0.03056 -0.00238 -0.01519
Se6 0.00745 -0.01748 -0.03214
Se7 0.00108 0.00202 -0.00305
Se8 -0.00028 0.00030 -0.00042
Se9 -0.00286 0.00099 -0.00209
Se10 0.00461 -0.00239 -0.00328
Se11 0.00189 0.00004 -0.00515
Se12 0.00093 0.00104 -0.12993
Se13 0.00095 0.00110 0.00109
Se14 0.00086 -0.00019 0.00258
Se15 0.00064 -0.00055 0.00047
Se16 -0.00044 0.00135 0.00058
Se17 0.00152 0.00004 -0.00001
Se18 0.00152 0.00048 0.00358
Sn1 -0.00807 -0.00172 -0.01008
Sn2 0.00027 0.00033 -0.00210
Hg1 -0.00059 -0.00090 -0.00233
Hg2 -0.00611 -0.01059 -0.00416

Si2 moved by 0.01500 0.00000 0.00002
Si1 0.00028 -0.00054 -0.00047
Si2 -0.20926 0.00649 0.00758
Si3 -0.00032 0.00044 0.00143
Si4 0.00032 0.00379 0.00343
Si5 0.00083 0.00024 -0.00102
Si6 -0.00165 -0.00136 -0.00021
Se1 0.10676 -0.02002 -0.04665
Se2 0.02352 -0.04012 0.01726
Se3 0.04450 0.03710 0.03321
Se4 0.00046 0.00085 -0.00047
Se5 -0.00017 -0.00019 0.00104
Se6 0.00013 -0.00036 -0.00067
Se7 0.00076 -0.00078 -0.00216
Se8 -0.00022 0.00139 -0.00118
Se9 -0.00013 -0.00082 -0.00267
Se10 0.00135 -0.00160 0.00065
Se11 -0.00058 0.00136 -0.00021
Se12 -0.00026 0.00171 0.00171
Se13 -0.00150 -0.00321 0.00218
Se14 0.00121 -0.00141 0.00045
Se15 0.01315 -0.00549 -0.01440
Se16 -0.00012 0.00098 0.00000
Se17 0.00148 -0.00202 0.00048
Se18 0.00143 0.00079 0.00062
Sn1 -0.00030 0.00048 0.00075
Sn2 0.02110 0.02439 0.00032
Hg1 -0.00144 -0.00053 -0.00136
Hg2 -0.00133 -0.00158 0.00037

Si2 moved by -0.01500 0.00000 -0.00002
Si1 0.00008 -0.00086 -0.00075
Si2 0.20040 -0.00757 -0.00081
Si3 0.00061 -0.00026 0.00087
Si4 -0.00082 -0.00417 -0.00420
Si5 0.00075 -0.00011 -0.00122
Si6 0.00018 -0.00143 -0.00106
Se1 -0.09977 0.02118 0.04537
Se2 -0.02361 0.03924 -0.01562
Se3 -0.04343 -0.03718 -0.03132
Se4 0.00066 0.00142 -0.00061
Se5 -0.00074 0.00011 0.00152
Se6 0.00013 -0.00025 -0.00064
Se7 0.00060 0.00089 -0.00081
Se8 -0.00114 0.00048 -0.00368
Se9 -0.00051 -0.00057 -0.00063
Se10 0.00147 -0.00116 0.00067
Se11 -0.00051 0.00140 0.00010
Se12 -0.00035 0.00177 0.00140
Se13 0.00266 0.00406 -0.00300
Se14 -0.00143 0.00136 0.00166
Se15 -0.01250 0.00562 0.01097
Se16 -0.00165 0.00130 0.00168
Se17 0.00078 0.00237 -0.00234
Se18 0.00138 0.00027 0.00066
Sn1 0.00002 -0.00081 0.00098
Sn2 -0.02055 -0.02376 0.00124
Hg1 -0.00146 -0.00160 -0.00103
Hg2 -0.00126 -0.00172 0.00062

Si2 moved by 0.00744 0.01303 -0.00001
Si1 0.00034 -0.00073 -0.00042
Si2 -0.09431 -0.18201 -0.00093
Si3 0.00031 0.00070 0.00146
Si4 0.00257 -0.00070 -0.00530
Si5 0.00091 0.00003 -0.00091
Si6 -0.00035 -0.00189 -0.00041
Se1 0.04616 0.00131 -0.01596
Se2 -0.01195 0.06332 -0.03141
Se3 0.06452 0.07494 0.05076
Se4 0.00037 0.00108 -0.00068
Se5 -0.00043 -0.00034 0.00102
Se6 0.00003 -0.00028 -0.00078
Se7 0.00123 -0.00106 -0.00025
Se8 -0.00067 0.00124 -0.00164
Se9 -0.00022 -0.00051 -0.00316
Se10 0.00139 -0.00141 0.00050
Se11 -0.00059 0.00130 -0.00019
Se12 -0.00032 0.00175 0.00163
Se13 0.00227 -0.00235 0.00165
Se14 0.00037 -0.00009 0.00007
Se15 0.00117 0.01415 0.00641
Se16 -0.00076 0.00082 0.00023
Se17 -0.00054 0.00080 -0.00156
Se18 0.00128 0.00102 0.00104
Sn1 0.00011 0.00020 0.00065
Sn2 -0.01004 0.03109 -0.00110
Hg1 -0.00166 -0.00091 -0.00108
Hg2 -0.00119 -0.00150 0.00038

Si2 moved by -0.00744 -0.01303 0.00001
Si1 0.00002 -0.00068 -0.00080
Si2 0.09661 0.18628 0.00815
Si3 -0.00003 -0.00052 0.00083
Si4 -0.00294 0.00039 0.00453
Si5 0.00067 0.00009 -0.00134
Si6 -0.00113 -0.00091 -0.00088
Se1 -0.04558 -0.00040 0.01770
Se2 0.01074 -0.06409 0.03259
Se3 -0.06682 -0.07970 -0.05189
Se4 0.00075 0.00119 -0.00039
Se5 -0.00048 0.00026 0.00154
Se6 0.00023 -0.00033 -0.00053
Se7 0.00014 0.00118 -0.00272
Se8 -0.00067 0.00064 -0.00320
Se9 -0.00044 -0.00089 -0.00012
Se10 0.00144 -0.00135 0.00082
Se11 -0.00050 0.00146 0.00008
Se12 -0.00029 0.00172 0.00148
Se13 -0.00110 0.00327 -0.00250
Se14 -0.00058 0.00003 0.00205
Se15 -0.00085 -0.01417 -0.00983
Se16 -0.00102 0.00146 0.00146
Se17 0.00280 -0.00045 -0.00029
Se18 0.00153 0.00003 0.00024
Sn1 -0.00039 -0.00053 0.00105
Sn2 0.01051 -0.03097 0.00268
Hg1 -0.00124 -0.00123 -0.00132
Hg2 -0.00140 -0.00180 0.00062

Si2 moved by 0.00181 -0.00102 0.01485
Si1 0.00122 -0.00228 0.00165
Si2 -0.02043 0.00641 -0.26486
Si3 -0.00060 0.00133 0.00396
Si4 0.01252 -0.03131 0.01400
Si5 0.00130 -0.00105 0.00152
Si6 -0.00007 -0.00170 0.00280
Se1 -0.03491 0.00313 0.03582
Se2 0.02087 -0.05911 0.04902
Se3 0.03563 0.03889 0.04945
Se4 0.00105 0.00148 -0.00290
Se5 -0.00177 -0.00027 0.00011
Se6 -0.00039 0.00039 -0.00227
Se7 0.00097 0.00001 -0.00222
Se8 -0.00069 0.00135 -0.00260
Se9 -0.00037 -0.00168 -0.00184
Se10 0.00151 -0.00059 -0.00138
Se11 -0.00106 0.00184 -0.00169
Se12 -0.00086 0.00153 0.00042
Se13 0.00251 0.01007 0.00793
Se14 -0.00440 0.00178 -0.00314
Se15 -0.01576 0.02463 0.14216
Se16 -0.00031 0.00018 -0.00074
Se17 0.00030 0.00332 -0.00273
Se18 0.00101 0.00137 -0.00104
Sn1 0.00071 -0.00001 0.00420
Sn2 0.00493 0.00294 -0.02966
Hg1 -0.00171 -0.00091 0.00087
Hg2 -0.00120 -0.00174 0.00315

Si2 moved by -0.00181 0.00102 -0.01485
Si1 -0.00086 0.00088 -0.00286
Si2 0.02123 -0.00903 0.25497
Si3 0.00090 -0.00117 -0.00166
Si4 -0.01284 0.03077 -0.01448
Si5 0.00028 0.00117 -0.00376
Si6 -0.00141 -0.00110 -0.00403
Se1 0.03446 -0.00185 -0.03296
Se2 -0.02159 0.05883 -0.04684
Se3 -0.03500 -0.03875 -0.04657
Se4 0.00007 0.00079 0.00182
Se5 0.00087 0.00019 0.00244
Se6 0.00065 -0.00100 0.00095
Se7 0.00039 0.00009 -0.00075
Se8 -0.00066 0.00054 -0.00226
Se9 -0.00028 0.00031 -0.00149
Se10 0.00131 -0.00217 0.00269
Se11 -0.00003 0.00091 0.00157
Se12 0.00025 0.00195 0.00268
Se13 -0.00132 -0.00911 -0.00872
Se14 0.00416 -0.00180 0.00516
Se15 0.01530 -0.02360 -0.13462
Se16 -0.00146 0.00209 0.00243
Se17 0.00198 -0.00298 0.00090
Se18 0.00180 -0.00031 0.00231
Sn1 -0.00101 -0.00032 -0.00248
Sn2 -0.00462 -0.00257 0.03094
Hg1 -0.00119 -0.00122 -0.00326
Hg2 -0.00139 -0.00155 -0.00215

Si3 moved by 0.01500 0.00000 0.00002
Si1 0.00172 -0.00244 -0.00557
Si2 -0.00113 -0.00022 -0.00019
Si3 -0.20822 -0.00840 -0.00622
Si4 0.00005 -0.00027 -0.00021
Si5 0.00130 -0.00004 -0.00060
Si6 -0.00059 -0.00126 -0.00050
Se1 -0.00042 0.00086 0.00175
Se2 -0.00005 -0.00164 0.00192
Se3 0.00115 0.00060 0.00186
Se4 0.01306 0.00618 0.00430
Se5 -0.00206 -0.00305 0.00264
Se6 0.00045 -0.00064 -0.00159
Se7 0.05182 0.03934 -0.03166
Se8 0.09968 -0.01780 0.05190
Se9 0.02367 -0.03802 -0.01655
Se10 0.00152 -0.00112 0.00038
Se11 -0.00123 0.00108 0.00002
Se12 -0.00143 0.00294 0.00109
Se13 0.00049 0.00033 -0.00054
Se14 -0.00021 -0.00005 0.00099
Se15 0.00032 0.00011 -0.00164
Se16 -0.00096 0.00112 0.00052
Se17 0.00104 0.00018 -0.00105
Se18 0.00138 0.00047 0.00062
Sn1 0.02058 0.02428 -0.00084
Sn2 0.00059 0.00013 -0.00001
Hg1 -0.00138 -0.00109 -0.00111
Hg2 -0.00113 -0.00159 0.00030

Si3 moved by -0.01500 0.00000 -0.00002
Si1 -0.00150 0.00096 0.00434
Si2 -0.00020 -0.00115 0.00114
Si3 0.20228 0.00905 0.00230
Si4 -0.00042 -0.00019 -0.00056
Si5 0.00029 0.00016 -0.00167
Si6 -0.00088 -0.00153 -0.00080
Se1 -0.00013 0.00048 0.00051
Se2 0.00006 -0.00037 0.00019
Se3 0.00020 0.00066 0.00088
Se4 -0.01179 -0.00382 -0.00449
Se5 0.00117 0.00294 -0.00007
Se6 -0.00018 0.00004 0.00028
Se7 -0.05100 -0.04097 0.02963
Se8 -0.09434 0.01954 -0.05281
Se9 -0.02447 0.03778 0.01370
Se10 0.00130 -0.00164 0.00094
Se11 0.00014 0.00167 -0.00013
Se12 0.00083 0.00057 0.00199
Se13 0.00070 0.00057 -0.00030
Se14 -0.00001 0.00001 0.00113
Se15 0.00003 0.00012 -0.00082
Se16 -0.00082 0.00115 0.00117
Se17 0.00119 0.00019 -0.00084
Se18 0.00143 0.00059 0.00067
Sn1 -0.02065 -0.02437 0.00258
Sn2 -0.00023 0.00029 0.00161
Hg1 -0.00152 -0.00105 -0.00129
Hg2 -0.00146 -0.00170 0.00071

Si3 moved by 0.00744 0.01303 -0.00001
Si1 -0.00219 -0.00464 -0.00913
Si2 -0.00058 -0.00001 0.00124
Si3 -0.10702 -0.18782 -0.01023
Si4 0.00004 0.00014 -0.00021
Si5 0.00140 -0.00112 -0.00110
Si6 -0.00046 -0.00116 -0.00039
Se1 -0.00107 0.00045 0.00170
Se2 0.00082 -0.00198 0.00151
Se3 0.00063 0.00154 0.00140
Se4 0.01086 0.02054 0.01819
Se5 0.00238 -0.00307 0.00046
Se6 0.00111 0.00115 -0.00069
Se7 0.07094 0.07602 -0.04469
Se8 0.04367 0.00272 0.01697
Se9 -0.01007 0.06373 0.02798
Se10 0.00141 -0.00118 0.00054
Se11 -0.00138 0.00153 0.00016
Se12 0.00051 0.00437 -0.00027
Se13 0.00045 0.00028 -0.00097
Se14 -0.00026 -0.00007 0.00088
Se15 0.00022 -0.00006 -0.00123
Se16 -0.00114 0.00109 0.00034
Se17 0.00105 0.00015 -0.00106
Se18 0.00135 0.00050 0.00060
Sn1 -0.01068 0.02958 -0.00024
Sn2 0.00054 -0.00021 -0.00109
Hg1 -0.00137 -0.00114 -0.00104
Hg2 -0.00116 -0.00132 0.00037

Si3 moved by -0.00744 -0.01303 0.00001
Si1 0.00248 0.00315 0.00792
Si2 -0.00073 -0.00134 -0.00028
Si3 0.11168 0.19362 0.00681
Si4 -0.00040 -0.00060 -0.00056
Si5 0.00019 0.00124 -0.00116
Si6 -0.00101 -0.00163 -0.00092
Se1 0.00052 0.00090 0.00057
Se2 -0.00082 -0.00001 0.00059
Se3 0.00070 -0.00029 0.00132
Se4 -0.00970 -0.01812 -0.01853
Se5 -0.00324 0.00303 0.00211
Se6 -0.00085 -0.00173 -0.00063
Se7 -0.07381 -0.08227 0.04523
Se8 -0.04403 -0.00129 -0.02125
Se9 0.00818 -0.06379 -0.03039
Se10 0.00141 -0.00157 0.00078
Se11 0.00029 0.00122 -0.00028
Se12 -0.00112 -0.00088 0.00335
Se13 0.00075 0.00063 0.00013
Se14 0.00004 0.00002 0.00124
Se15 0.00012 0.00029 -0.00123
Se16 -0.00064 0.00119 0.00135
Se17 0.00119 0.00023 -0.00082
Se18 0.00146 0.00056 0.00068
Sn1 0.01049 -0.03020 0.00197
Sn2 -0.00018 0.00061 0.00270
Hg1 -0.00153 -0.00099 -0.00135
Hg2 -0.00143 -0.00197 0.00064

Si3 moved by 0.00181 -0.00102 0.01485
Si1 -0.02167 -0.02796 0.00992
Si2 -0.00047 -0.00045 0.00310
Si3 -0.02918 0.00667 -0.23878
Si4 0.00186 -0.00015 0.00176
Si5 0.00207 -0.00081 0.00353
Si6 0.00095 -0.00179 0.00204
Se1 -0.00020 0.00058 0.00122
Se2 -0.00030 -0.00062 0.00076
Se3 0.00044 0.00044 0.00050
Se4 0.01203 0.02691 0.12038
Se5 0.01050 0.00325 0.00883
Se6 -0.00054 0.00426 -0.00457
Se7 -0.02933 -0.03489 0.03786
Se8 0.06333 -0.01292 0.05366
Se9 -0.01205 0.03101 0.03061
Se10 0.00090 -0.00055 -0.00121
Se11 -0.00205 0.00006 -0.00021
Se12 0.00076 0.00439 -0.00018
Se13 0.00011 -0.00037 -0.00214
Se14 -0.00114 0.00004 -0.00062
Se15 -0.00038 0.00089 -0.00330
Se16 -0.00150 0.00056 -0.00101
Se17 0.00069 0.00055 -0.00260
Se18 0.00135 0.00123 -0.00132
Sn1 0.00584 0.00167 -0.02854
Sn2 0.00050 0.00003 0.00410
Hg1 -0.00138 -0.00095 0.00137
Hg2 -0.00117 -0.00108 0.00485

Si3 moved by -0.00181 0.00102 -0.01485
Si1 0.02206 0.02665 -0.01140
Si2 -0.00086 -0.00090 -0.00215
Si3 0.02710 -0.00502 0.25113
Si4 -0.00224 -0.00032 -0.00254
Si5 -0.00046 0.00091 -0.00585
Si6 -0.00243 -0.00100 -0.00337
Se1 -0.00035 0.00077 0.00105
Se2 0.00031 -0.00139 0.00136
Se3 0.00089 0.00081 0.00223
Se4 -0.01068 -0.02558 -0.13092
Se5 -0.01145 -0.00338 -0.00634
Se6 0.00079 -0.00489 0.00334
Se7 0.03021 0.03449 -0.04128
Se8 -0.06215 0.01466 -0.05805
Se9 0.01142 -0.03239 -0.03454
Se10 0.00191 -0.00221 0.00255
Se11 0.00096 0.00267 0.00013
Se12 -0.00137 -0.00083 0.00323
Se13 0.00108 0.00128 0.00132
Se14 0.00093 -0.00009 0.00274
Se15 0.00072 -0.00067 0.00085
Se16 -0.00027 0.00172 0.00271
Se17 0.00154 -0.00018 0.00072
Se18 0.00146 -0.00017 0.00261
Sn1 -0.00607 -0.00195 0.03059
Sn2 -0.00014 0.00038 -0.00252
Hg1 -0.00151 -0.00118 -0.00378
Hg2 -0.00142 -0.00220 -0.00384

Si4 moved by 0.01500 0.00000 0.00002
Si1 0.00104 -0.00185 0.00093
Si2 -0.00013 0.00218 0.01343
Si3 0.00037 0.00022 0.00320
Si4 -0.24760 -0.00329 -0.00383
Si5 0.00130 -0.00062 0.00058
Si6 0.00774 -0.00216 0.03855
Se1 0.00082 -0.00087 -0.00065
Se2 -0.00131 0.00138 -0.00199
Se3 -0.00095 -0.00012 -0.00081
Se4 0.00075 0.00160 -0.00221
Se5 -0.00126 -0.00017 0.00044
Se6 -0.00031 0.00025 -0.00184
Se7 0.00083 0.00005 -0.00232
Se8 -0.00078 0.00116 -0.00331
Se9 -0.00027 -0.00085 -0.00233
Se10 0.00160 -0.00066 -0.00073
Se11 -0.00158 0.00223 -0.00139
Se12 -0.00085 0.00162 0.00075
Se13 0.03937 0.05667 -0.00106
Se14 0.14248 -0.00059 -0.04119
Se15 0.04178 -0.05507 0.00585
Se16 -0.00174 -0.00096 -0.00436
Se17 0.01950 0.00078 -0.00536
Se18 0.00197 0.00214 -0.00391
Sn1 -0.00030 -0.00023 0.00322
Sn2 0.00054 0.00020 0.00982
Hg1 -0.00179 -0.00180 -0.00186
Hg2 -0.00120 -0.00125 0.00238

Si4 moved by -0.01500 0.00000 -0.00002
Si1 -0.00067 0.00045 -0.00213
Si2 -0.00125 -0.00352 -0.01246
Si3 -0.00009 -0.00003 -0.00089
Si4 0.23803 0.00293 0.00702
Si5 0.00028 0.00075 -0.00281
Si6 -0.00924 -0.00068 -0.03934
Se1 -0.00139 0.00219 0.00293
Se2 0.00131 -0.00336 0.00408
Se3 0.00227 0.00137 0.00356
Se4 0.00037 0.00067 0.00112
Se5 0.00035 0.00009 0.00211
Se6 0.00058 -0.00086 0.00053
Se7 0.00054 0.00006 -0.00066
Se8 -0.00056 0.00073 -0.00155
Se9 -0.00039 -0.00053 -0.00099
Se10 0.00122 -0.00211 0.00204
Se11 0.00048 0.00054 0.00127
Se12 0.00024 0.00185 0.00236
Se13 -0.03845 -0.05760 -0.00010
Se14 -0.13286 0.00058 0.04061
Se15 -0.04169 0.05702 -0.00894
Se16 -0.00003 0.00319 0.00597
Se17 -0.01726 -0.00047 0.00276
Se18 0.00084 -0.00107 0.00511
Sn1 0.00002 -0.00010 -0.00148
Sn2 -0.00019 0.00021 -0.00818
Hg1 -0.00108 -0.00026 -0.00056
Hg2 -0.00139 -0.00205 -0.00137

Si4 moved by 0.00744 0.01303 -0.00001
Si1 0.00066 -0.00136 0.00026
Si2 0.00311 -0.00177 -0.02089
Si3 0.00022 0.00054 0.00226
Si4 -0.12110 -0.19131 0.00078
Si5 0.00012 -0.00109 -0.00036
Si6 0.00350 -0.00414 0.01704
Se1 -0.00399 -0.00250 0.00147
Se2 0.00319 -0.00351 0.00151
Se3 -0.00012 0.00525 0.00153
Se4 0.00067 0.00132 -0.00146
Se5 -0.00092 -0.00003 0.00085
Se6 0.00005 0.00019 -0.00129
Se7 0.00073 0.00005 -0.00176
Se8 -0.00073 0.00105 -0.00292
Se9 -0.00028 -0.00090 -0.00223
Se10 0.00175 0.00015 -0.00074
Se11 -0.00052 0.00244 0.00001
Se12 -0.00063 0.00176 0.00104
Se13 0.06615 0.11683 -0.00334
Se14 0.06813 0.00743 -0.01984
Se15 -0.02704 0.05703 -0.00447
Se16 -0.00033 0.00013 -0.00061
Se17 0.01112 0.01335 0.00608
Se18 0.00075 0.00196 -0.00213
Sn1 0.00003 -0.00037 0.00214
Sn2 -0.00147 0.00187 0.02925
Hg1 -0.00220 -0.00255 -0.00385
Hg2 -0.00086 -0.00180 0.00167

Si4 moved by -0.00744 -0.01303 0.00001
Si1 -0.00030 -0.00003 -0.00149
Si2 -0.00441 0.00049 0.02194
Si3 0.00006 -0.00036 0.00002
Si4 0.12511 0.19947 0.00185
Si5 0.00145 0.00122 -0.00190
Si6 -0.00510 0.00127 -0.01831
Se1 0.00342 0.00382 0.00076
Se2 -0.00321 0.00153 0.00058
Se3 0.00144 -0.00400 0.00128
Se4 0.00044 0.00095 0.00039
Se5 0.00002 -0.00005 0.00171
Se6 0.00022 -0.00080 -0.00001
Se7 0.00064 0.00005 -0.00121
Se8 -0.00062 0.00083 -0.00194
Se9 -0.00038 -0.00048 -0.00108
Se10 0.00107 -0.00291 0.00207
Se11 -0.00057 0.00032 -0.00011
Se12 0.00002 0.00171 0.00207
Se13 -0.06980 -0.12458 0.00097
Se14 -0.06648 -0.00810 0.02145
Se15 0.02616 -0.05595 0.00143
Se16 -0.00143 0.00217 0.00229
Se17 -0.00893 -0.01312 -0.00870
Se18 0.00207 -0.00090 0.00340
Sn1 -0.00030 0.00004 -0.00044
Sn2 0.00184 -0.00152 -0.02782
Hg1 -0.00070 0.00041 0.00147
Hg2 -0.00174 -0.00150 -0.00068

Si4 moved by 0.00181 -0.00102 0.01485
Si1 0.00115 -0.00239 0.00112
Si2 0.00286 -0.00781 0.01748
Si3 0.00034 0.00018 0.00354
Si4 -0.03414 0.01561 -0.22645
Si5 0.00119 -0.00207 0.00080
Si6 0.03150 -0.00084 -0.02020
Se1 0.00323 0.00249 0.00098
Se2 0.00058 -0.00138 0.00221
Se3 -0.00049 -0.00085 -0.00087
Se4 0.00083 0.00182 -0.00247
Se5 -0.00148 -0.00022 0.00027
Se6 -0.00055 0.00081 -0.00230
Se7 0.00093 0.00005 -0.00231
Se8 -0.00088 0.00114 -0.00340
Se9 -0.00020 -0.00091 -0.00244
Se10 0.00155 0.00051 -0.00103
Se11 -0.00064 0.00142 -0.00095
Se12 -0.00072 0.00193 0.00075
Se13 0.00430 0.00924 0.01934
Se14 -0.02152 -0.00129 0.03443
Se15 0.02023 -0.03205 0.01874
Se16 -0.00339 0.00236 0.00611
Se17 -0.00030 0.01388 0.13843
Se18 -0.00141 0.00080 0.00454
Sn1 -0.00027 -0.00013 0.00377
Sn2 0.00341 0.00753 0.00601
Hg1 -0.00555 -0.00860 0.00292
Hg2 -0.00057 -0.00123 0.00100

Si4 moved by -0.00181 0.00102 -0.01485
Si1 -0.00078 0.00098 -0.00231
Si2 -0.00426 0.00660 -0.01650
Si3 -0.00006 0.00001 -0.00121
Si4 0.03446 -0.01840 0.21521
Si5 0.00037 0.00218 -0.00301
Si6 -0.03260 -0.00195 0.01845
Se1 -0.00379 -0.00121 0.00124
Se2 -0.00058 -0.00059 -0.00018
Se3 0.00180 0.00209 0.00357
Se4 0.00029 0.00045 0.00138
Se5 0.00057 0.00013 0.00227
Se6 0.00081 -0.00141 0.00098
Se7 0.00043 0.00006 -0.00068
Se8 -0.00047 0.00075 -0.00147
Se9 -0.00045 -0.00048 -0.00088
Se10 0.00126 -0.00325 0.00230
Se11 -0.00043 0.00136 0.00084
Se12 0.00010 0.00154 0.00235
Se13 -0.00282 -0.00777 -0.01971
Se14 0.02067 0.00125 -0.03170
Se15 -0.02043 0.03320 -0.02099
Se16 0.00159 -0.00008 -0.00439
Se17 0.00258 -0.01262 -0.13070
Se18 0.00416 0.00023 -0.00324
Sn1 -0.00001 -0.00020 -0.00202
Sn2 -0.00305 -0.00721 -0.00439
Hg1 0.00262 0.00642 -0.00525
Hg2 -0.00201 -0.00207 0.00002

Si5 moved by 0.01500 0.00000 0.00002
Si1 0.00482 -0.00609 0.01495
Si2 -0.00063 -0.00056 0.00099
Si3 0.00064 0.00050 0.00241
Si4 0.00032 -0.00128 -0.00011
Si5 -0.22547 -0.01304 -0.03720
Si6 -0.00191 -0.00423 -0.00190
Se1 -0.00034 0.00062 0.00085
Se2 0.00004 -0.00097 0.00089
Se3 0.00058 0.00063 0.00121
Se4 0.00077 0.00113 -0.00303
Se5 0.00185 0.00182 -0.00279
Se6 0.01285 -0.00229 0.00520
Se7 0.00133 0.00085 -0.00169
Se8 -0.00137 0.00002 -0.00188
Se9 -0.00008 0.00045 -0.00245
Se10 0.02746 0.03335 -0.01049
Se11 0.12738 0.04354 0.04909
Se12 0.04680 -0.03699 -0.01169
Se13 0.00052 0.00039 -0.00140
Se14 -0.00020 0.00094 0.00046
Se15 0.00009 0.00029 -0.00160
Se16 0.00098 0.00259 0.00220
Se17 0.00052 0.00082 0.00027
Se18 0.00202 0.00512 -0.00017
Sn1 -0.00183 -0.00080 0.00115
Sn2 0.00012 -0.00002 0.00159
Hg1 -0.00508 -0.00431 -0.00563
Hg2 0.00783 -0.02246 0.00075

Si5 moved by -0.01500 0.00000 -0.00002
Si1 -0.00462 0.00473 -0.01614
Si2 -0.00070 -0.00079 -0.00005
Si3 -0.00036 -0.00031 -0.00009
Si4 -0.00070 0.00083 -0.00067
Si5 0.23494 0.01753 0.04056
Si6 0.00045 0.00147 0.00058
Se1 -0.00021 0.00073 0.00143
Se2 -0.00003 -0.00104 0.00123
Se3 0.00075 0.00062 0.00154
Se4 0.00034 0.00111 0.00192
Se5 -0.00274 -0.00193 0.00532
Se6 -0.01271 0.00164 -0.00713
Se7 0.00004 -0.00074 -0.00129
Se8 0.00002 0.00186 -0.00299
Se9 -0.00057 -0.00184 -0.00087
Se10 -0.02482 -0.03568 0.01158
Se11 -0.13680 -0.04342 -0.05335
Se12 -0.04638 0.03814 0.01429
Se13 0.00068 0.00052 0.00057
Se14 -0.00001 -0.00099 0.00167
Se15 0.00026 -0.00006 -0.00086
Se16 -0.00276 -0.00033 -0.00051
Se17 0.00171 -0.00044 -0.00213
Se18 0.00082 -0.00411 0.00146
Sn1 0.00156 0.00048 0.00059
Sn2 0.00024 0.00042 0.00000
Hg1 0.00221 0.00220 0.00326
Hg2 -0.01061 0.01937 0.00010

Si5 moved by 0.00744 0.01303 -0.00001
Si1 -0.00301 -0.00313 -0.01502
Si2 -0.00049 -0.00073 -0.00028
Si3 0.00030 -0.00083 0.00094
Si4 -0.00053 -0.00157 -0.00210
Si5 -0.12616 -0.20367 -0.00523
Si6 -0.00151 -0.00290 -0.00224
Se1 -0.00040 0.00069 0.00132
Se2 -0.00002 -0.00111 0.00144
Se3 0.00075 0.00069 0.00168
Se4 0.00076 0.00323 0.00080
Se5 0.00039 0.00269 0.00147
Se6 0.00449 0.01392 0.01184
Se7 0.00107 -0.00017 -0.00087
Se8 -0.00106 0.00060 -0.00174
Se9 0.00040 0.00029 -0.00217
Se10 0.03667 0.11333 -0.03880
Se11 0.09210 0.04762 0.03937
Se12 -0.02010 0.03914 0.01154
Se13 0.00067 0.00070 -0.00052
Se14 -0.00055 0.00081 0.00097
Se15 0.00024 0.00003 -0.00055
Se16 0.00034 0.00421 0.00271
Se17 0.00034 0.00031 0.00231
Se18 0.00059 0.00446 0.00032
Sn1 -0.00058 -0.00082 0.00008
Sn2 0.00012 0.00002 -0.00002
Hg1 -0.00665 -0.00655 -0.01251
Hg2 0.02184 -0.01128 0.00527

Si5 moved by -0.00744 -0.01303 0.00001
Si1 0.00331 0.00192 0.01378
Si2 -0.00084 -0.00061 0.00121
Si3 -0.00003 0.00102 0.00135
Si4 0.00015 0.00111 0.00132
Si5 0.12861 0.19774 0.00961
Si6 0.00000 0.00014 0.00090
Se1 -0.00015 0.00066 0.00095
Se2 0.00003 -0.00091 0.00068
Se3 0.00058 0.00056 0.00108
Se4 0.00035 -0.00098 -0.00187
Se5 -0.00127 -0.00279 0.00109
Se6 -0.00434 -0.01468 -0.01381
Se7 0.00031 0.00027 -0.00210
Se8 -0.00028 0.00129 -0.00312
Se9 -0.00106 -0.00167 -0.00114
Se10 -0.03138 -0.10927 0.03657
Se11 -0.09727 -0.04510 -0.04151
Se12 0.02025 -0.03639 -0.00869
Se13 0.00052 0.00021 -0.00031
Se14 0.00035 -0.00086 0.00116
Se15 0.00011 0.00019 -0.00190
Se16 -0.00210 -0.00190 -0.00097
Se17 0.00188 0.00007 -0.00416
Se18 0.00225 -0.00344 0.00097
Sn1 0.00031 0.00049 0.00164
Sn2 0.00024 0.00038 0.00160
Hg1 0.00373 0.00437 0.00998
Hg2 -0.02427 0.00820 -0.00430

Si5 moved by 0.00181 -0.00102 0.01485
Si1 0.02175 -0.03386 -0.01924
Si2 -0.00058 -0.00045 0.00326
Si3 0.00073 -0.00004 0.00601
Si4 0.00160 -0.00037 0.00149
Si5 -0.06394 0.02594 -0.23430
Si6 0.00146 -0.00232 0.00254
Se1 -0.00008 0.00064 0.00014
Se2 0.00017 -0.00081 -0.00006
Se3 0.00022 0.00053 0.00023
Se4 0.00080 0.00683 0.00005
Se5 -0.00499 0.00358 0.00208
Se6 0.00762 0.01548 0.13505
Se7 0.00012 0.00021 -0.00194
Se8 -0.00130 -0.00006 -0.00236
Se9 0.00064 -0.00048 -0.00221
Se10 -0.01182 -0.04487 0.03118
Se11 0.06445 0.02360 0.03810
Se12 -0.00821 0.01926 0.02731
Se13 0.00020 -0.00030 -0.00215
Se14 -0.00142 0.00024 -0.00064
Se15 -0.00039 0.00083 -0.00306
Se16 -0.00114 0.00004 0.00016
Se17 0.00087 0.00044 -0.00126
Se18 0.00170 0.00231 -0.00094
Sn1 -0.00085 -0.00094 0.00457
Sn2 0.00015 0.00009 0.00426
Hg1 -0.00168 -0.00483 0.00727
Hg2 -0.00606 -0.01072 0.00445

Si5 moved by -0.00181 0.00102 -0.01485
Si1 -0.02131 0.03224 0.01777
Si2 -0.00075 -0.00089 -0.00231
Si3 -0.00046 0.00022 -0.00364
Si4 -0.00197 -0.00009 -0.00226
Si5 0.06609 -0.02698 0.22210
Si6 -0.00293 -0.00053 -0.00386
Se1 -0.00047 0.00071 0.00212
Se2 -0.00016 -0.00120 0.00217
Se3 0.00111 0.00072 0.00251
Se4 0.00029 -0.00453 -0.00113
Se5 0.00410 -0.00361 0.00035
Se6 -0.00622 -0.01570 -0.12688
Se7 0.00127 -0.00010 -0.00103
Se8 -0.00005 0.00193 -0.00252
Se9 -0.00130 -0.00092 -0.00110
Se10 0.01506 0.04307 -0.02961
Se11 -0.06736 -0.02139 -0.03801
Se12 0.00725 -0.01541 -0.02383
Se13 0.00100 0.00121 0.00132
Se14 0.00120 -0.00029 0.00276
Se15 0.00074 -0.00060 0.00060
Se16 -0.00062 0.00223 0.00155
Se17 0.00136 -0.00006 -0.00061
Se18 0.00110 -0.00125 0.00217
Sn1 0.00058 0.00062 -0.00276
Sn2 0.00021 0.00032 -0.00267
Hg1 -0.00124 0.00279 -0.00977
Hg2 0.00346 0.00748 -0.00344

Si6 moved by 0.01500 0.00000 0.00002
Si1 0.00069 -0.00094 0.00078
Si2 -0.00157 0.00029 0.00132
Si3 0.00028 0.00033 0.00285
Si4 0.00836 -0.00010 0.03074
Si5 -0.00040 -0.00014 0.00122
Si6 -0.22366 -0.02954 -0.04140
Se1 -0.00102 0.00008 0.00088
Se2 -0.00041 -0.00044 0.00019
Se3 0.00100 0.00043 0.00111
Se4 0.00075 0.00137 -0.00212
Se5 -0.00100 -0.00001 0.00030
Se6 0.00023 -0.00056 -0.00092
Se7 0.00087 0.00007 -0.00222
Se8 -0.00080 0.00106 -0.00303
Se9 -0.00036 -0.00085 -0.00218
Se10 0.00167 -0.00440 -0.00413
Se11 -0.00037 0.00225 -0.00052
Se12 -0.00073 0.00143 0.00146
Se13 0.00165 0.00086 -0.00383
Se14 0.01789 0.00080 -0.00429
Se15 0.00238 -0.00096 -0.00523
Se16 0.07857 0.06124 0.04424
Se17 0.09835 -0.02069 -0.02575
Se18 0.02082 -0.02528 0.00539
Sn1 -0.00021 -0.00027 0.00275
Sn2 -0.00064 -0.00086 0.00215
Hg1 -0.00136 0.01643 -0.00411
Hg2 -0.00099 -0.00161 0.00434

Si6 moved by -0.01500 0.00000 -0.00002
Si1 -0.00033 -0.00045 -0.00201
Si2 0.00026 -0.00165 -0.00039
Si3 0.00000 -0.00015 -0.00056
Si4 -0.00863 -0.00039 -0.03189
Si5 0.00197 0.00025 -0.00347
Si6 0.22958 0.02297 0.03578
Se1 0.00047 0.00129 0.00139
Se2 0.00043 -0.00160 0.00193
Se3 0.00033 0.00082 0.00164
Se4 0.00036 0.00090 0.00104
Se5 0.00010 -0.00007 0.00226
Se6 0.00003 -0.00005 -0.00038
Se7 0.00050 0.00003 -0.00075
Se8 -0.00054 0.00082 -0.00183
Se9 -0.00030 -0.00054 -0.00113
Se10 0.00117 0.00163 0.00547
Se11 -0.00071 0.00048 0.00041
Se12 0.00012 0.00205 0.00165
Se13 -0.00049 0.00003 0.00311
Se14 -0.01817 -0.00085 0.00711
Se15 -0.00206 0.00123 0.00285
Se16 -0.07908 -0.05603 -0.04076
Se17 -0.10430 0.02175 0.02592
Se18 -0.01847 0.02642 -0.00411
Sn1 -0.00006 -0.00005 -0.00104
Sn2 0.00101 0.00128 -0.00059
Hg1 -0.00160 -0.01845 0.00176
Hg2 -0.00159 -0.00168 -0.00341

Si6 moved by 0.00744 0.01303 -0.00001
Si1 0.00084 0.00056 -0.00103
Si2 -0.00108 -0.00070 0.00059
Si3 0.00033 0.00038 0.00165
Si4 0.00342 -0.00246 0.01559
Si5 -0.00228 -0.00014 -0.00044
Si6 -0.13909 -0.21943 -0.02937
Se1 -0.00127 0.00092 0.00067
Se2 0.00005 -0.00011 0.00107
Se3 0.00084 0.00025 0.00130
Se4 0.00054 0.00104 -0.00160
Se5 -0.00044 0.00015 0.00051
Se6 0.00035 -0.00060 -0.00013
Se7 0.00082 0.00014 -0.00177
Se8 -0.00077 0.00091 -0.00243
Se9 -0.00042 -0.00069 -0.00172
Se10 0.00187 -0.00509 -0.00216
Se11 0.00257 -0.00102 0.00268
Se12 -0.00042 0.00094 0.00455
Se13 0.00122 0.00193 -0.00192
Se14 0.00997 0.01018 -0.00251
Se15 0.00143 0.00030 -0.00289
Se16 0.10020 0.10321 0.06167
Se17 0.04508 0.00095 -0.01279
Se18 -0.00351 0.09145 -0.02622
Sn1 -0.00018 -0.00032 0.00118
Sn2 -0.00038 -0.00078 0.00085
Hg1 -0.02123 0.01750 0.00305
Hg2 0.00156 0.00053 -0.00839

Si6 moved by -0.00744 -0.01303 0.00001
Si1 -0.00047 -0.00196 -0.00015
Si2 -0.00024 -0.00064 0.00036
Si3 -0.00005 -0.00019 0.00067
Si4 -0.00363 0.00207 -0.01633
Si5 0.00384 0.00026 -0.00178
Si6 0.13114 0.21318 0.02069
Se1 0.00072 0.00044 0.00159
Se2 -0.00004 -0.00191 0.00105
Se3 0.00050 0.00101 0.00145
Se4 0.00058 0.00123 0.00051
Se5 -0.00046 -0.00024 0.00204
Se6 -0.00008 -0.00001 -0.00118
Se7 0.00055 -0.00003 -0.00121
Se8 -0.00058 0.00097 -0.00245
Se9 -0.00023 -0.00069 -0.00160
Se10 0.00094 0.00234 0.00349
Se11 -0.00364 0.00378 -0.00280
Se12 -0.00020 0.00254 -0.00149
Se13 -0.00004 -0.00103 0.00108
Se14 -0.01018 -0.01027 0.00534
Se15 -0.00111 -0.00006 0.00043
Se16 -0.09616 -0.09469 -0.05530
Se17 -0.04387 -0.00029 0.01116
Se18 0.00786 -0.09376 0.02912
Sn1 -0.00010 -0.00001 0.00056
Sn2 0.00074 0.00117 0.00075
Hg1 0.01837 -0.01932 -0.00536
Hg2 -0.00416 -0.00387 0.00939

Si6 moved by 0.00181 -0.00102 0.01485
Si1 0.00107 -0.00242 0.00227
Si2 -0.00035 -0.00048 0.00392
Si3 0.00029 0.00033 0.00409
Si4 0.03939 -0.00196 -0.02066
Si5 -0.00039 -0.00103 0.00248
Si6 -0.06497 0.00433 -0.22252
Se1 -0.00034 0.00143 0.00083
Se2 0.00004 -0.00181 0.00075
Se3 0.00102 0.00022 0.00132
Se4 0.00090 0.00173 -0.00297
Se5 -0.00157 -0.00016 -0.00025
Se6 0.00003 0.00022 -0.00228
Se7 0.00096 0.00011 -0.00261
Se8 -0.00086 0.00118 -0.00355
Se9 -0.00030 -0.00098 -0.00262
Se10 0.00082 -0.00120 -0.00207
Se11 0.00074 0.00146 0.00007
Se12 -0.00021 0.00134 0.00085
Se13 -0.00400 -0.00259 0.00260
Se14 -0.00884 -0.00360 0.12470
Se15 -0.00453 0.00305 -0.00024
Se16 0.04701 0.04904 0.04415
Se17 -0.01789 -0.00111 0.02828
Se18 0.01094 -0.05011 0.02649
Sn1 -0.00029 -0.00017 0.00432
Sn2 0.00046 -0.00059 0.00456
Hg1 0.00221 0.00763 0.00237
Hg2 -0.00133 -0.00388 0.00571

Si6 moved by -0.00181 0.00102 -0.01485
Si1 -0.00070 0.00103 -0.00347
Si2 -0.00096 -0.00086 -0.00306
Si3 -0.00001 -0.00014 -0.00179
Si4 -0.03995 0.00144 0.02016
Si5 0.00197 0.00118 -0.00472
Si6 0.06222 -0.00728 0.23107
Se1 -0.00023 -0.00005 0.00142
Se2 -0.00002 -0.00022 0.00137
Se3 0.00031 0.00105 0.00144
Se4 0.00022 0.00054 0.00189
Se5 0.00067 0.00007 0.00281
Se6 0.00024 -0.00084 0.00098
Se7 0.00040 0.00000 -0.00036
Se8 -0.00048 0.00070 -0.00131
Se9 -0.00036 -0.00040 -0.00069
Se10 0.00199 -0.00158 0.00342
Se11 -0.00183 0.00128 -0.00018
Se12 -0.00039 0.00214 0.00226
Se13 0.00522 0.00349 -0.00338
Se14 0.00824 0.00373 -0.13199
Se15 0.00491 -0.00280 -0.00218
Se16 -0.04779 -0.04545 -0.04265
Se17 0.02061 0.00141 -0.03052
Se18 -0.00782 0.04993 -0.02538
Sn1 0.00002 -0.00016 -0.00260
Sn2 -0.00010 0.00097 -0.00304
Hg1 -0.00511 -0.00970 -0.00479
Hg2 -0.00127 0.00054 -0.00471

Se1 moved by 0.01500 0.00000 0.00002
Si1 0.00006 -0.00091 -0.00048
Si2 0.09885 -0.00671 -0.04574
Si3 0.00000 -0.00074 0.00118
Si4 0.00090 -0.00513 0.00269
Si5 0.00072 -0.00004 -0.00093
Si6 -0.00148 -0.00212 -0.00066
Se1 -0.15984 -0.02404 0.03572
Se2 0.02247 0.00026 -0.00300
Se3 0.01273 0.00481 0.00399
Se4 0.00075 0.00157 -0.00072
Se5 -0.00028 -0.00008 0.00128
Se6 0.00013 -0.00025 -0.00073
Se7 0.00132 0.00073 -0.00150
Se8 -0.00068 -0.00016 -0.00370
Se9 0.00086 -0.00038 -0.00027
Se10 0.00144 -0.00134 0.00049
Se11 -0.00049 0.00143 -0.00008
Se12 -0.00028 0.00176 0.00147
Se13 0.00232 0.00410 -0.00097
Se14 -0.00062 0.00043 0.00183
Se15 0.00411 0.00120 -0.00794
Se16 -0.00033 0.00122 0.00026
Se17 0.00138 0.00081 -0.00060
Se18 0.00148 0.00048 0.00073
Sn1 -0.00057 0.00024 0.00164
Sn2 0.01785 0.02541 0.01641
Hg1 -0.00151 -0.00085 -0.00105
Hg2 -0.00128 -0.00169 0.00069

Se1 moved by -0.01500 0.00000 -0.00002
Si1 0.00030 -0.00049 -0.00074
Si2 -0.10769 0.00563 0.05039
Si3 0.00028 0.00092 0.00111
Si4 -0.00131 0.00465 -0.00346
Si5 0.00086 0.00017 -0.00132
Si6 0.00001 -0.00067 -0.00064
Se1 0.16687 0.02395 -0.03765
Se2 -0.02253 -0.00214 0.00516
Se3 -0.01162 -0.00362 -0.00132
Se4 0.00037 0.00070 -0.00036
Se5 -0.00062 -0.00001 0.00128
Se6 0.00013 -0.00036 -0.00058
Se7 0.00005 -0.00061 -0.00148
Se8 -0.00068 0.00205 -0.00115
Se9 -0.00152 -0.00102 -0.00308
Se10 0.00138 -0.00142 0.00083
Se11 -0.00060 0.00132 -0.00004
Se12 -0.00033 0.00172 0.00164
Se13 -0.00113 -0.00317 0.00019
Se14 0.00041 -0.00048 0.00028
Se15 -0.00378 -0.00096 0.00554
Se16 -0.00144 0.00106 0.00143
Se17 0.00087 -0.00043 -0.00128
Se18 0.00133 0.00058 0.00055
Sn1 0.00029 -0.00056 0.00009
Sn2 -0.01718 -0.02394 -0.01436
Hg1 -0.00140 -0.00128 -0.00135
Hg2 -0.00131 -0.00161 0.00031

Se1 moved by 0.00744 0.01303 -0.00001
Si1 0.00002 -0.00086 -0.00051
Si2 0.03202 0.00753 -0.01796
Si3 0.00023 -0.00064 0.00104
Si4 -0.00098 -0.00510 0.00277
Si5 0.00071 0.00005 -0.00104
Si6 -0.00163 -0.00121 0.00010
Se1 -0.10301 -0.10760 -0.02677
Se2 0.00322 0.00373 0.00134
Se3 0.01959 0.01580 0.00765
Se4 0.00067 0.00149 -0.00063
Se5 -0.00015 -0.00004 0.00130
Se6 0.00016 -0.00029 -0.00067
Se7 0.00124 0.00066 -0.00185
Se8 -0.00138 0.00134 -0.00149
Se9 0.00075 -0.00050 -0.00114
Se10 0.00145 -0.00137 0.00059
Se11 -0.00050 0.00153 -0.00007
Se12 -0.00026 0.00176 0.00152
Se13 0.00251 0.00465 -0.00098
Se14 -0.00028 -0.00003 0.00007
Se15 0.00347 -0.00117 -0.00536
Se16 -0.00048 0.00102 0.00033
Se17 0.00193 0.00082 -0.00058
Se18 0.00137 0.00069 0.00018
Sn1 -0.00082 0.00010 0.00143
Sn2 0.04286 0.08018 0.04129
Hg1 -0.00139 -0.00084 -0.00127
Hg2 -0.00132 -0.00170 0.00072

Se1 moved by -0.00744 -0.01303 0.00001
Si1 0.00034 -0.00054 -0.00071
Si2 -0.03466 -0.00849 0.01951
Si3 0.00005 0.00082 0.00126
Si4 0.00058 0.00455 -0.00353
Si5 0.00088 0.00007 -0.00120
Si6 0.00016 -0.00157 -0.00140
Se1 0.10065 0.10364 0.02580
Se2 -0.00288 -0.00567 0.00071
Se3 -0.01837 -0.01442 -0.00492
Se4 0.00044 0.00079 -0.00044
Se5 -0.00075 -0.00004 0.00126
Se6 0.00011 -0.00032 -0.00064
Se7 0.00014 -0.00054 -0.00114
Se8 0.00004 0.00056 -0.00337
Se9 -0.00140 -0.00088 -0.00218
Se10 0.00137 -0.00139 0.00073
Se11 -0.00059 0.00122 -0.00005
Se12 -0.00035 0.00171 0.00159
Se13 -0.00125 -0.00361 0.00022
Se14 0.00005 -0.00002 0.00203
Se15 -0.00307 0.00147 0.00285
Se16 -0.00129 0.00126 0.00135
Se17 0.00033 -0.00042 -0.00128
Se18 0.00144 0.00037 0.00111
Sn1 0.00054 -0.00042 0.00030
Sn2 -0.03971 -0.07523 -0.03698
Hg1 -0.00151 -0.00129 -0.00113
Hg2 -0.00127 -0.00160 0.00028

Se1 moved by 0.00181 -0.00102 0.01485
Si1 -0.00026 -0.00008 -0.00124
Si2 -0.03242 0.00460 0.03438
Si3 0.00072 0.00030 0.00117
Si4 -0.00174 0.00076 0.00007
Si5 0.00050 0.00042 -0.00203
Si6 -0.00104 -0.00192 -0.00100
Se1 0.01799 -0.04591 -0.06681
Se2 -0.00109 -0.00220 -0.00394
Se3 0.00463 0.00223 -0.00323
Se4 0.00021 0.00081 0.00029
Se5 0.00028 0.00011 0.00174
Se6 0.00034 -0.00057 -0.00015
Se7 0.00040 -0.00044 -0.00126
Se8 -0.00152 0.00242 -0.00100
Se9 0.00123 -0.00062 -0.00011
Se10 0.00148 -0.00154 0.00136
Se11 -0.00027 0.00128 0.00059
Se12 -0.00007 0.00174 0.00197
Se13 0.00326 0.00464 -0.00232
Se14 0.00121 -0.00042 0.00484
Se15 -0.00892 -0.00071 0.00486
Se16 -0.00118 0.00143 0.00153
Se17 0.00167 0.00079 -0.00081
Se18 0.00163 0.00005 0.00143
Sn1 -0.00063 -0.00043 0.00064
Sn2 0.01638 0.03620 0.03121
Hg1 -0.00144 -0.00124 -0.00188
Hg2 -0.00134 -0.00173 -0.00030

Se1 moved by -0.00181 0.00102 -0.01485
Si1 0.00063 -0.00132 0.00001
Si2 0.03092 -0.00588 -0.03404
Si3 -0.00045 -0.00014 0.00109
Si4 0.00133 -0.00126 -0.00079
Si5 0.00108 -0.00029 -0.00022
Si6 -0.00043 -0.00089 -0.00030
Se1 -0.01850 0.04672 0.06982
Se2 0.00124 0.00019 0.00606
Se3 -0.00338 -0.00104 0.00603
Se4 0.00091 0.00147 -0.00136
Se5 -0.00120 -0.00020 0.00082
Se6 -0.00007 -0.00004 -0.00116
Se7 0.00097 0.00056 -0.00171
Se8 0.00019 -0.00056 -0.00388
Se9 -0.00192 -0.00076 -0.00324
Se10 0.00135 -0.00122 -0.00004
Se11 -0.00082 0.00148 -0.00070
Se12 -0.00055 0.00173 0.00114
Se13 -0.00201 -0.00365 0.00155
Se14 -0.00138 0.00033 -0.00262
Se15 0.00914 0.00092 -0.00719
Se16 -0.00059 0.00085 0.00016
Se17 0.00058 -0.00040 -0.00106
Se18 0.00118 0.00101 -0.00014
Sn1 0.00036 0.00010 0.00104
Sn2 -0.01585 -0.03524 -0.03003
Hg1 -0.00146 -0.00090 -0.00052
Hg2 -0.00125 -0.00157 0.00129

Se2 moved by 0.01500 0.00000 0.00002
Si1 0.00019 -0.00085 -0.00043
Si2 0.02303 -0.02786 0.01752
Si3 0.00009 0.00107 0.00092
Si4 -0.00151 0.00417 0.00066
Si5 0.00082 0.00002 -0.00097
Si6 -0.00115 -0.00111 -0.00055
Se1 0.02220 -0.00875 -0.00343
Se2 -0.13523 0.04052 0.02124
Se3 0.00663 0.00042 0.00163
Se4 0.00072 0.00087 -0.00091
Se5 -0.00055 -0.00002 0.00122
Se6 0.00007 -0.00027 -0.00073
Se7 0.00125 -0.00052 0.00018
Se8 -0.00046 0.00093 -0.00276
Se9 0.00013 -0.00156 -0.00170
Se10 0.00137 -0.00137 0.00050
Se11 -0.00057 0.00141 -0.00014
Se12 -0.00036 0.00172 0.00149
Se13 0.00268 -0.00148 -0.00336
Se14 -0.00043 -0.00014 0.00136
Se15 0.00257 -0.00579 0.00084
Se16 -0.00095 0.00111 0.00098
Se17 0.00133 -0.00044 -0.00029
Se18 0.00164 0.00046 0.00023
Sn1 0.00017 -0.00025 0.00090
Sn2 0.07881 0.00034 -0.03405
Hg1 -0.00122 -0.00098 -0.00109
Hg2 -0.00129 -0.00166 0.00073

Se2 moved by -0.01500 0.00000 -0.00002
Si1 0.00018 -0.00055 -0.00078
Si2 -0.02410 0.02523 -0.01605
Si3 0.00019 -0.00089 0.00138
Si4 0.00112 -0.00470 -0.00144
Si5 0.00076 0.00011 -0.00128
Si6 -0.00031 -0.00169 -0.00075
Se1 -0.02280 0.00993 0.00572
Se2 0.14040 -0.04171 -0.02219
Se3 -0.00550 0.00107 0.00105
Se4 0.00040 0.00140 -0.00017
Se5 -0.00036 -0.00007 0.00135
Se6 0.00019 -0.00034 -0.00058
Se7 0.00011 0.00063 -0.00319
Se8 -0.00089 0.00095 -0.00211
Se9 -0.00079 0.00018 -0.00162
Se10 0.00145 -0.00139 0.00082
Se11 -0.00052 0.00135 0.00003
Se12 -0.00026 0.00175 0.00162
Se13 -0.00156 0.00242 0.00262
Se14 0.00021 0.00010 0.00073
Se15 -0.00229 0.00608 -0.00329
Se16 -0.00083 0.00116 0.00071
Se17 0.00091 0.00083 -0.00160
Se18 0.00116 0.00060 0.00105
Sn1 -0.00045 -0.00008 0.00081
Sn2 -0.08343 0.00042 0.03822
Hg1 -0.00168 -0.00116 -0.00132
Hg2 -0.00130 -0.00164 0.00026

Se2 moved by 0.00744 0.01303 -0.00001
Si1 0.00033 -0.00083 -0.00039
Si2 -0.02263 0.06899 -0.03253
Si3 -0.00043 -0.00009 0.00140
Si4 0.00124 -0.00173 -0.00071
Si5 0.00084 -0.00008 -0.00088
Si6 -0.00044 -0.00064 -0.00132
Se1 0.01189 0.00011 -0.00203
Se2 -0.03318 -0.09514 0.06329
Se3 -0.00551 0.01928 -0.00310
Se4 0.00069 0.00112 -0.00071
Se5 -0.00049 -0.00003 0.00105
Se6 0.00009 -0.00021 -0.00083
Se7 0.00053 -0.00016 -0.00194
Se8 -0.00005 0.00149 -0.00313
Se9 -0.00040 -0.00050 -0.00103
Se10 0.00140 -0.00128 0.00046
Se11 -0.00062 0.00141 -0.00024
Se12 -0.00036 0.00174 0.00145
Se13 -0.00007 -0.00046 -0.00078
Se14 -0.00062 -0.00017 0.00251
Se15 -0.00173 0.00272 -0.00264
Se16 -0.00073 0.00123 0.00115
Se17 0.00047 0.00040 -0.00125
Se18 0.00127 0.00059 0.00047
Sn1 -0.00029 0.00024 0.00099
Sn2 0.05146 0.00480 -0.01892
Hg1 -0.00139 -0.00113 -0.00104
Hg2 -0.00128 -0.00167 0.00072

Se2 moved by -0.00744 -0.01303 0.00001
Si1 0.00004 -0.00057 -0.00082
Si2 0.02287 -0.07145 0.03447
Si3 0.00072 0.00028 0.00091
Si4 -0.00158 0.00127 -0.00005
Si5 0.00075 0.00020 -0.00136
Si6 -0.00103 -0.00214 0.00001
Se1 -0.01252 0.00117 0.00429
Se2 0.03221 0.09381 -0.06263
Se3 0.00692 -0.01817 0.00586
Se4 0.00042 0.00115 -0.00037
Se5 -0.00041 -0.00005 0.00150
Se6 0.00017 -0.00040 -0.00049
Se7 0.00084 0.00025 -0.00103
Se8 -0.00129 0.00041 -0.00174
Se9 -0.00025 -0.00087 -0.00228
Se10 0.00143 -0.00148 0.00086
Se11 -0.00048 0.00135 0.00013
Se12 -0.00026 0.00174 0.00166
Se13 0.00128 0.00136 -0.00006
Se14 0.00039 0.00012 -0.00038
Se15 0.00207 -0.00246 0.00019
Se16 -0.00104 0.00104 0.00055
Se17 0.00175 -0.00002 -0.00064
Se18 0.00154 0.00047 0.00081
Sn1 0.00000 -0.00058 0.00072
Sn2 -0.05173 -0.00381 0.02096
Hg1 -0.00151 -0.00100 -0.00135
Hg2 -0.00131 -0.00163 0.00028

Se2 moved by 0.00181 -0.00102 0.01485
Si1 -0.00007 0.00001 -0.00146
Si2 0.02152 -0.05704 0.04851
Si3 0.00102 0.00030 0.00067
Si4 -0.00353 0.00286 0.00156
Si5 0.00062 0.00060 -0.00218
Si6 -0.00169 -0.00091 -0.00075
Se1 -0.00161 0.00186 -0.00365
Se2 0.00167 0.07333 -0.07589
Se3 0.00460 -0.00376 -0.00273
Se4 0.00023 0.00091 0.00049
Se5 -0.00017 0.00004 0.00170
Se6 0.00032 -0.00063 -0.00004
Se7 0.00188 -0.00108 0.00114
Se8 -0.00125 -0.00004 -0.00101
Se9 -0.00106 0.00034 -0.00086
Se10 0.00142 -0.00172 0.00150
Se11 -0.00033 0.00128 0.00051
Se12 -0.00012 0.00176 0.00199
Se13 -0.00355 0.00068 0.00127
Se14 0.00104 0.00024 0.00330
Se15 0.00745 -0.01248 0.00119
Se16 -0.00056 0.00141 0.00126
Se17 0.00253 -0.00147 0.00006
Se18 0.00149 0.00029 0.00125
Sn1 -0.00026 -0.00078 -0.00091
Sn2 -0.02874 -0.00341 0.02566
Hg1 -0.00143 -0.00094 -0.00216
Hg2 -0.00142 -0.00167 -0.00045

Se2 moved by -0.00181 0.00102 -0.01485
Si1 0.00043 -0.00141 0.00024
Si2 -0.02204 0.05391 -0.04769
Si3 -0.00076 -0.00011 0.00160
Si4 0.00313 -0.00328 -0.00226
Si5 0.00096 -0.00047 -0.00007
Si6 0.00021 -0.00188 -0.00055
Se1 0.00118 -0.00056 0.00596
Se2 -0.00251 -0.07349 0.07836
Se3 -0.00334 0.00513 0.00547
Se4 0.00089 0.00136 -0.00157
Se5 -0.00073 -0.00013 0.00086
Se6 -0.00005 0.00002 -0.00127
Se7 -0.00056 0.00122 -0.00417
Se8 -0.00008 0.00195 -0.00387
Se9 0.00043 -0.00174 -0.00246
Se10 0.00140 -0.00104 -0.00018
Se11 -0.00076 0.00147 -0.00062
Se12 -0.00049 0.00171 0.00112
Se13 0.00471 0.00024 -0.00207
Se14 -0.00124 -0.00026 -0.00114
Se15 -0.00697 0.01247 -0.00348
Se16 -0.00121 0.00087 0.00043
Se17 -0.00027 0.00183 -0.00191
Se18 0.00132 0.00077 0.00003
Sn1 -0.00001 0.00045 0.00262
Sn2 0.02900 0.00378 -0.02456
Hg1 -0.00147 -0.00119 -0.00025
Hg2 -0.00117 -0.00162 0.00144

Se3 moved by 0.01500 0.00000 0.00002
Si1 0.00008 -0.00043 -0.00098
Si2 0.04330 0.05069 0.03476
Si3 0.00062 -0.00021 0.00084
Si4 -0.00179 -0.00021 -0.00133
Si5 0.00071 0.00020 -0.00155
Si6 -0.00041 -0.00139 -0.00034
Se1 0.01193 0.01566 0.00473
Se2 0.00611 -0.01164 0.00359
Se3 -0.08859 -0.01315 -0.06455
Se4 0.00052 0.00106 -0.00007
Se5 -0.00033 0.00014 0.00146
Se6 0.00023 -0.00040 -0.00041
Se7 0.00063 -0.00008 -0.00231
Se8 -0.00019 0.00118 -0.00173
Se9 -0.00077 -0.00010 -0.00180
Se10 0.00145 -0.00147 0.00101
Se11 -0.00045 0.00133 0.00017
Se12 -0.00024 0.00175 0.00173
Se13 0.00035 0.00017 -0.00015
Se14 0.00013 0.00019 0.00109
Se15 -0.00062 0.00102 -0.00012
Se16 -0.00090 0.00115 0.00104
Se17 0.00170 0.00021 -0.00129
Se18 0.00142 0.00054 0.00102
Sn1 -0.00059 -0.00054 0.00029
Sn2 0.02853 -0.04289 0.02630
Hg1 -0.00154 -0.00114 -0.00150
Hg2 -0.00131 -0.00164 0.00010

Se3 moved by -0.01500 0.00000 -0.00002
Si1 0.00027 -0.00098 -0.00023
Si2 -0.04463 -0.05046 -0.03289
Si3 -0.00033 0.00040 0.00145
Si4 0.00144 -0.00026 0.00059
Si5 0.00088 -0.00008 -0.00069
Si6 -0.00107 -0.00140 -0.00097
Se1 -0.01241 -0.01417 -0.00243
Se2 -0.00602 0.00960 -0.00147
Se3 0.09010 0.01354 0.06586
Se4 0.00059 0.00122 -0.00102
Se5 -0.00058 -0.00023 0.00110
Se6 0.00003 -0.00020 -0.00090
Se7 0.00072 0.00019 -0.00066
Se8 -0.00117 0.00070 -0.00315
Se9 0.00011 -0.00130 -0.00151
Se10 0.00138 -0.00129 0.00031
Se11 -0.00064 0.00143 -0.00028
Se12 -0.00037 0.00172 0.00137
Se13 0.00083 0.00076 -0.00069
Se14 -0.00036 -0.00024 0.00103
Se15 0.00093 -0.00081 -0.00237
Se16 -0.00087 0.00113 0.00065
Se17 0.00053 0.00017 -0.00059
Se18 0.00138 0.00052 0.00026
Sn1 0.00032 0.00020 0.00146
Sn2 -0.02841 0.04249 -0.02423
Hg1 -0.00136 -0.00099 -0.00089
Hg2 -0.00128 -0.00166 0.00090

Se3 moved by 0.00744 0.01303 -0.00001
Si1 -0.00010 -0.00047 -0.00089
Si2 0.05517 0.08632 0.05339
Si3 0.00035 0.00087 0.00089
Si4 -0.00163 0.00477 -0.00172
Si5 0.00075 0.00019 -0.00141
Si6 -0.00074 -0.00168 -0.00086
Se1 0.00950 0.02109 0.00483
Se2 0.00276 0.01275 -0.00025
Se3 -0.05755 -0.15693 -0.03942
Se4 0.00054 0.00089 -0.00035
Se5 -0.00041 0.00032 0.00168
Se6 0.00018 -0.00044 -0.00048
Se7 -0.00014 0.00116 -0.00089
Se8 -0.00054 0.00119 -0.00201
Se9 0.00035 0.00007 -0.00395
Se10 0.00136 -0.00148 0.00090
Se11 -0.00046 0.00127 0.00014
Se12 -0.00026 0.00173 0.00173
Se13 -0.00186 0.00067 -0.00307
Se14 0.00023 -0.00008 0.00142
Se15 0.00397 0.00101 0.00497
Se16 -0.00090 0.00145 0.00084
Se17 0.00153 -0.00053 -0.00089
Se18 0.00146 0.00063 0.00134
Sn1 0.00023 -0.00098 0.00092
Sn2 -0.01101 0.02879 -0.01550
Hg1 -0.00154 -0.00099 -0.00139
Hg2 -0.00126 -0.00158 0.00002

Se3 moved by -0.00744 -0.01303 0.00001
Si1 0.00046 -0.00094 -0.00033
Si2 -0.05285 -0.08165 -0.04845
Si3 -0.00007 -0.00069 0.00139
Si4 0.00126 -0.00523 0.00096
Si5 0.00083 -0.00007 -0.00083
Si6 -0.00073 -0.00112 -0.00045
Se1 -0.00989 -0.01974 -0.00249
Se2 -0.00269 -0.01450 0.00235
Se3 0.05413 0.15282 0.03753
Se4 0.00058 0.00138 -0.00073
Se5 -0.00050 -0.00040 0.00088
Se6 0.00009 -0.00017 -0.00084
Se7 0.00152 -0.00104 -0.00209
Se8 -0.00080 0.00069 -0.00286
Se9 -0.00100 -0.00146 0.00061
Se10 0.00146 -0.00128 0.00042
Se11 -0.00063 0.00149 -0.00025
Se12 -0.00035 0.00174 0.00137
Se13 0.00307 0.00029 0.00225
Se14 -0.00045 0.00003 0.00070
Se15 -0.00361 -0.00079 -0.00736
Se16 -0.00087 0.00083 0.00085
Se17 0.00072 0.00091 -0.00099
Se18 0.00135 0.00043 -0.00006
Sn1 -0.00051 0.00065 0.00080
Sn2 0.01221 -0.02935 0.01766
Hg1 -0.00136 -0.00114 -0.00101
Hg2 -0.00133 -0.00172 0.00097

Se3 moved by 0.00181 -0.00102 0.01485
Si1 -0.00031 -0.00015 -0.00157
Si2 0.03439 0.04174 0.04868
Si3 0.00069 -0.00026 0.00017
Si4 -0.00249 0.00075 -0.00229
Si5 0.00062 0.00050 -0.00226
Si6 -0.00094 -0.00131 -0.00060
Se1 0.00351 0.00707 -0.00315
Se2 0.00105 -0.00902 -0.00292
Se3 -0.07445 0.00361 -0.09449
Se4 0.00046 0.00100 0.00036
Se5 -0.00001 0.00028 0.00188
Se6 0.00037 -0.00056 0.00006
Se7 -0.00007 0.00175 -0.00018
Se8 0.00026 0.00095 -0.00142
Se9 -0.00138 -0.00257 0.00202
Se10 0.00146 -0.00171 0.00164
Se11 -0.00033 0.00117 0.00055
Se12 -0.00008 0.00184 0.00203
Se13 0.00287 -0.00474 0.00364
Se14 0.00012 0.00006 0.00209
Se15 0.00522 0.00782 0.00533
Se16 -0.00084 0.00102 0.00133
Se17 0.00092 0.00013 -0.00078
Se18 0.00141 0.00048 0.00149
Sn1 -0.00042 -0.00100 0.00046
Sn2 0.03087 -0.04615 0.04088
Hg1 -0.00156 -0.00112 -0.00230
Hg2 -0.00134 -0.00159 -0.00063

Se3 moved by -0.00181 0.00102 -0.01485
Si1 0.00067 -0.00125 0.00035
Si2 -0.03498 -0.04184 -0.04790
Si3 -0.00041 0.00044 0.00211
Si4 0.00212 -0.00122 0.00153
Si5 0.00096 -0.00038 0.00002
Si6 -0.00052 -0.00148 -0.00070
Se1 -0.00412 -0.00582 0.00540
Se2 -0.00105 0.00707 0.00507
Se3 0.07427 -0.00227 0.09725
Se4 0.00065 0.00127 -0.00143
Se5 -0.00089 -0.00037 0.00067
Se6 -0.00010 -0.00005 -0.00137
Se7 0.00145 -0.00169 -0.00280
Se8 -0.00164 0.00092 -0.00346
Se9 0.00075 0.00125 -0.00542
Se10 0.00136 -0.00105 -0.00032
Se11 -0.00076 0.00159 -0.00066
Se12 -0.00053 0.00163 0.00108
Se13 -0.00166 0.00555 -0.00432
Se14 -0.00036 -0.00010 0.00005
Se15 -0.00483 -0.00741 -0.00763
Se16 -0.00093 0.00125 0.00036
Se17 0.00131 0.00025 -0.00111
Se18 0.00140 0.00058 -0.00021
Sn1 0.00015 0.00070 0.00122
Sn2 -0.02972 0.04514 -0.03930
Hg1 -0.00134 -0.00101 -0.00010
Hg2 -0.00125 -0.00170 0.00163

Se4 moved by 0.01500 0.00000 0.00002
Si1 0.03470 0.05131 -0.01210
Si2 -0.00076 -0.00084 0.00097
Si3 0.01243 0.00481 0.01115
Si4 0.00000 -0.00020 -0.00013
Si5 0.00101 0.00015 -0.00093
Si6 -0.00054 -0.00153 -0.00034
Se1 -0.00008 0.00070 0.00076
Se2 0.00017 -0.00095 0.00070
Se3 0.00063 0.00062 0.00128
Se4 -0.06532 -0.06051 0.00651
Se5 0.01472 0.01091 0.00346
Se6 0.00339 -0.00511 -0.00041
Se7 0.00193 0.00539 -0.00791
Se8 0.00137 0.00188 0.00649
Se9 0.00013 -0.00404 -0.00731
Se10 0.00121 -0.00163 0.00057
Se11 -0.00102 0.00162 -0.00002
Se12 -0.00045 0.00132 0.00152
Se13 0.00059 0.00036 -0.00059
Se14 -0.00022 0.00000 0.00086
Se15 0.00013 0.00020 -0.00140
Se16 -0.00091 0.00103 0.00068
Se17 0.00109 0.00023 -0.00115
Se18 0.00138 0.00067 0.00035
Sn1 -0.00252 -0.00414 -0.00470
Sn2 0.00006 0.00035 0.00146
Hg1 -0.00147 -0.00100 -0.00078
Hg2 -0.00166 -0.00161 0.00100

Se4 moved by -0.01500 0.00000 -0.00002
Si1 -0.03438 -0.05129 0.01029
Si2 -0.00056 -0.00051 -0.00001
Si3 -0.01240 -0.00475 -0.00970
Si4 -0.00037 -0.00026 -0.00063
Si5 0.00058 -0.00008 -0.00141
Si6 -0.00092 -0.00126 -0.00096
Se1 -0.00046 0.00065 0.00151
Se2 -0.00015 -0.00107 0.00141
Se3 0.00070 0.00063 0.00146
Se4 0.06643 0.06137 -0.00616
Se5 -0.01545 -0.01080 -0.00093
Se6 -0.00311 0.00444 -0.00084
Se7 -0.00057 -0.00535 0.00504
Se8 -0.00273 -0.00004 -0.01130
Se9 -0.00072 0.00265 0.00399
Se10 0.00162 -0.00112 0.00078
Se11 -0.00005 0.00113 -0.00008
Se12 -0.00013 0.00224 0.00151
Se13 0.00060 0.00054 -0.00026
Se14 0.00000 -0.00004 0.00126
Se15 0.00021 0.00003 -0.00107
Se16 -0.00087 0.00125 0.00101
Se17 0.00114 0.00015 -0.00074
Se18 0.00143 0.00039 0.00093
Sn1 0.00224 0.00385 0.00635
Sn2 0.00029 0.00006 0.00014
Hg1 -0.00144 -0.00114 -0.00163
Hg2 -0.00092 -0.00167 0.00003

Se4 moved by 0.00744 0.01303 -0.00001
Si1 0.06271 0.11598 -0.02401
Si2 -0.00097 -0.00066 0.00107
Si3 0.01054 0.01919 0.02951
Si4 0.00032 -0.00026 0.00030
Si5 0.00090 0.00222 0.00416
Si6 -0.00043 -0.00169 -0.00001
Se1 0.00020 0.00082 0.00062
Se2 -0.00015 -0.00086 0.00072
Se3 0.00058 0.00042 0.00120
Se4 -0.08703 -0.15887 0.00753
Se5 0.01002 0.01105 0.00369
Se6 0.00320 0.01048 -0.00642
Se7 0.00396 0.00889 -0.01441
Se8 -0.00193 -0.00128 0.00126
Se9 -0.00318 -0.00091 0.00193
Se10 0.00177 -0.00128 -0.00100
Se11 -0.00102 0.00131 -0.00059
Se12 -0.00022 -0.00024 0.00171
Se13 0.00052 0.00029 -0.00077
Se14 -0.00031 0.00002 0.00063
Se15 0.00009 0.00030 -0.00185
Se16 -0.00088 0.00087 0.00060
Se17 0.00108 0.00034 -0.00150
Se18 0.00136 0.00079 0.00009
Sn1 0.00166 -0.00415 -0.00745
Sn2 0.00021 0.00035 0.00229
Hg1 -0.00142 -0.00081 -0.00027
Hg2 -0.00159 -0.00230 0.00099

Se4 moved by -0.00744 -0.01303 0.00001
Si1 -0.05846 -0.11032 0.02004
Si2 -0.00036 -0.00068 -0.00010
Si3 -0.01038 -0.01927 -0.02780
Si4 -0.00068 -0.00020 -0.00105
Si5 0.00069 -0.00211 -0.00632
Si6 -0.00103 -0.00112 -0.00128
Se1 -0.00074 0.00053 0.00164
Se2 0.00016 -0.00116 0.00139
Se3 0.00075 0.00084 0.00154
Se4 0.08423 0.15405 -0.00507
Se5 -0.01059 -0.01108 -0.00116
Se6 -0.00303 -0.01080 0.00496
Se7 -0.00265 -0.00883 0.01159
Se8 0.00051 0.00309 -0.00618
Se9 0.00251 -0.00052 -0.00528
Se10 0.00106 -0.00147 0.00231
Se11 -0.00010 0.00144 0.00048
Se12 -0.00037 0.00379 0.00130
Se13 0.00067 0.00062 -0.00008
Se14 0.00009 -0.00006 0.00147
Se15 0.00026 -0.00007 -0.00063
Se16 -0.00089 0.00140 0.00109
Se17 0.00116 0.00005 -0.00039
Se18 0.00145 0.00028 0.00118
Sn1 -0.00192 0.00385 0.00906
Sn2 0.00015 0.00005 -0.00067
Hg1 -0.00148 -0.00132 -0.00210
Hg2 -0.00101 -0.00099 0.00004

Se4 moved by 0.00181 -0.00102 0.01485
Si1 -0.00066 -0.01056 0.02105
Si2 -0.00059 -0.00091 -0.00188
Si3 0.00538 0.01846 0.13157
Si4 -0.00185 -0.00034 -0.00213
Si5 -0.00164 0.00282 -0.00046
Si6 -0.00230 -0.00170 -0.00293
Se1 -0.00046 0.00066 0.00196
Se2 -0.00033 -0.00099 0.00211
Se3 0.00113 0.00059 0.00220
Se4 0.00324 0.00637 -0.18186
Se5 -0.00445 -0.00239 -0.00524
Se6 -0.00023 -0.00557 -0.00197
Se7 -0.00058 -0.00329 0.00007
Se8 0.00605 0.00409 0.00602
Se9 -0.00474 0.00486 0.00409
Se10 0.00249 -0.00245 0.00191
Se11 0.00018 0.00289 0.00056
Se12 -0.00357 -0.00898 0.00875
Se13 0.00089 0.00108 0.00107
Se14 0.00082 0.00002 0.00250
Se15 0.00060 -0.00041 0.00039
Se16 -0.00005 0.00155 0.00309
Se17 0.00151 -0.00010 0.00029
Se18 0.00155 0.00014 0.00196
Sn1 0.00040 -0.00281 0.01243
Sn2 0.00034 0.00035 -0.00180
Hg1 -0.00159 -0.00088 -0.00296
Hg2 -0.00157 -0.00249 -0.00079

Se4 moved by -0.00181 0.00102 -0.01485
Si1 0.00120 0.00931 -0.02223
Si2 -0.00074 -0.00044 0.00281
Si3 -0.00535 -0.01731 -0.12005
Si4 0.00146 -0.00012 0.00135
Si5 0.00321 -0.00272 -0.00190
Si6 0.00082 -0.00108 0.00160
Se1 -0.00009 0.00069 0.00031
Se2 0.00034 -0.00102 0.00001
Se3 0.00020 0.00066 0.00054
Se4 -0.00207 -0.00529 0.17114
Se5 0.00343 0.00222 0.00774
Se6 0.00049 0.00494 0.00077
Se7 0.00187 0.00327 -0.00288
Se8 -0.00719 -0.00214 -0.01061
Se9 0.00401 -0.00610 -0.00726
Se10 0.00030 -0.00031 -0.00059
Se11 -0.00124 -0.00018 -0.00071
Se12 0.00305 0.01267 -0.00590
Se13 0.00031 -0.00016 -0.00190
Se14 -0.00103 -0.00007 -0.00037
Se15 -0.00025 0.00063 -0.00284
Se16 -0.00172 0.00072 -0.00138
Se17 0.00073 0.00048 -0.00216
Se18 0.00125 0.00092 -0.00065
Sn1 -0.00068 0.00247 -0.01049
Sn2 0.00002 0.00006 0.00337
Hg1 -0.00130 -0.00126 0.00055
Hg2 -0.00103 -0.00082 0.00173

Se5 moved by 0.01500 0.00000 0.00002
Si1 0.13903 0.00002 0.01147
Si2 -0.00038 -0.00081 -0.00089
Si3 -0.00151 0.00428 0.01265
Si4 -0.00099 -0.00032 -0.00132
Si5 0.00309 -0.00027 -0.00597
Si6 -0.00128 -0.00107 -0.00169
Se1 -0.00010 0.00093 0.00187
Se2 -0.00009 -0.00100 0.00135
Se3 0.00079 0.00061 0.00179
Se4 0.01555 0.00425 -0.00609
Se5 -0.18072 -0.00206 -0.00407
Se6 0.01265 -0.00186 0.00473
Se7 -0.00065 0.00000 -0.00386
Se8 -0.00204 0.00014 -0.00519
Se9 0.00555 -0.00271 0.00396
Se10 0.00037 -0.00186 0.00131
Se11 -0.00055 0.00136 -0.00025
Se12 0.00087 0.00228 0.00368
Se13 0.00079 0.00084 0.00032
Se14 0.00025 -0.00008 0.00178
Se15 0.00032 -0.00012 -0.00046
Se16 -0.00076 0.00126 0.00143
Se17 0.00128 0.00004 -0.00024
Se18 0.00134 0.00005 0.00145
Sn1 0.00991 -0.00177 -0.01502
Sn2 0.00000 -0.00006 -0.00040
Hg1 -0.00138 -0.00110 -0.00209
Hg2 -0.00135 -0.00097 -0.00028

Se5 moved by -0.01500 0.00000 -0.00002
Si1 -0.14851 -0.00166 -0.01456
Si2 -0.00095 -0.00053 0.00186
Si3 0.00175 -0.00406 -0.01051
Si4 0.00063 -0.00015 0.00057
Si5 -0.00149 0.00045 0.00381
Si6 -0.00018 -0.00172 0.00040
Se1 -0.00044 0.00043 0.00039
Se2 0.00010 -0.00102 0.00076
Se3 0.00054 0.00064 0.00094
Se4 -0.01464 -0.00223 0.00513
Se5 0.18980 0.00231 0.00922
Se6 -0.01260 0.00146 -0.00616
Se7 0.00203 0.00007 0.00086
Se8 0.00074 0.00175 0.00030
Se9 -0.00610 0.00132 -0.00716
Se10 0.00246 -0.00089 0.00000
Se11 -0.00055 0.00135 0.00014
Se12 -0.00153 0.00118 -0.00071
Se13 0.00040 0.00006 -0.00118
Se14 -0.00047 0.00003 0.00033
Se15 0.00002 0.00035 -0.00201
Se16 -0.00102 0.00101 0.00026
Se17 0.00095 0.00035 -0.00165
Se18 0.00147 0.00102 -0.00018
Sn1 -0.01000 0.00141 0.01613
Sn2 0.00035 0.00047 0.00202
Hg1 -0.00151 -0.00103 -0.00028
Hg2 -0.00125 -0.00233 0.00129

Se5 moved by 0.00744 0.01303 -0.00001
Si1 0.07200 0.00599 0.00787
Si2 -0.00065 -0.00097 -0.00041
Si3 -0.00329 0.00061 0.00996
Si4 -0.00070 -0.00020 -0.00099
Si5 0.00359 0.00169 -0.00050
Si6 -0.00098 -0.00106 -0.00126
Se1 -0.00022 0.00082 0.00165
Se2 -0.00002 -0.00101 0.00128
Se3 0.00089 0.00088 0.00187
Se4 0.01733 0.00840 -0.00607
Se5 -0.09308 -0.02193 -0.00849
Se6 -0.00216 0.00379 -0.00127
Se7 -0.00005 0.00339 0.00121
Se8 0.00064 0.00122 -0.00758
Se9 0.00319 -0.00188 0.00094
Se10 0.00053 -0.00196 0.00160
Se11 -0.00168 0.00008 -0.00114
Se12 0.00079 0.00086 0.00246
Se13 0.00072 0.00065 0.00007
Se14 0.00014 -0.00011 0.00155
Se15 0.00032 0.00001 -0.00070
Se16 -0.00092 0.00099 0.00111
Se17 0.00120 0.00005 -0.00057
Se18 0.00136 -0.00003 0.00124
Sn1 0.00421 0.00106 -0.00203
Sn2 0.00003 0.00022 -0.00023
Hg1 -0.00115 -0.00080 -0.00136
Hg2 -0.00204 -0.00079 -0.00021

Se5 moved by -0.00744 -0.01303 0.00001
Si1 -0.07359 -0.00669 -0.00953
Si2 -0.00067 -0.00038 0.00136
Si3 0.00354 -0.00041 -0.00773
Si4 0.00033 -0.00027 0.00021
Si5 -0.00194 -0.00159 -0.00180
Si6 -0.00049 -0.00174 -0.00005
Se1 -0.00033 0.00054 0.00063
Se2 0.00003 -0.00101 0.00084
Se3 0.00044 0.00037 0.00088
Se4 -0.01649 -0.00617 0.00505
Se5 0.09433 0.02114 0.01212
Se6 0.00248 -0.00439 0.00000
Se7 0.00138 -0.00329 -0.00416
Se8 -0.00196 0.00064 0.00275
Se9 -0.00379 0.00047 -0.00420
Se10 0.00229 -0.00078 -0.00025
Se11 0.00053 0.00267 0.00109
Se12 -0.00148 0.00262 0.00056
Se13 0.00047 0.00026 -0.00090
Se14 -0.00036 0.00006 0.00057
Se15 0.00003 0.00021 -0.00176
Se16 -0.00085 0.00129 0.00058
Se17 0.00103 0.00032 -0.00130
Se18 0.00145 0.00108 0.00003
Sn1 -0.00441 -0.00135 0.00303
Sn2 0.00033 0.00019 0.00182
Hg1 -0.00175 -0.00134 -0.00105
Hg2 -0.00054 -0.00248 0.00121

Se5 moved by 0.00181 -0.00102 0.01485
Si1 0.01837 -0.00061 0.01705
Si2 -0.00086 -0.00083 -0.00085
Si3 0.00149 -0.00099 0.00981
Si4 -0.00112 -0.00027 -0.00141
Si5 -0.00300 0.00240 -0.00041
Si6 -0.00179 -0.00167 -0.00223
Se1 -0.00025 0.00073 0.00168
Se2 -0.00007 -0.00123 0.00151
Se3 0.00085 0.00097 0.00202
Se4 0.00389 0.00262 -0.00773
Se5 -0.02882 -0.00716 -0.17283
Se6 0.00607 -0.00223 -0.00142
Se7 -0.00016 0.00302 0.00012
Se8 -0.00323 -0.00021 0.00022
Se9 -0.00007 -0.00064 -0.00218
Se10 0.00187 0.00029 0.00495
Se11 -0.00142 -0.00052 0.00672
Se12 0.01417 0.00172 0.01110
Se13 0.00076 0.00085 0.00037
Se14 0.00043 0.00003 0.00184
Se15 0.00050 -0.00023 -0.00025
Se16 -0.00070 0.00161 0.00238
Se17 0.00134 -0.00004 -0.00016
Se18 0.00149 0.00075 0.00140
Sn1 -0.00668 0.00620 0.13184
Sn2 0.00020 0.00018 -0.00091
Hg1 -0.00164 -0.00092 -0.00264
Hg2 -0.00163 -0.00383 -0.00002

Se5 moved by -0.00181 0.00102 -0.01485
Si1 -0.01824 -0.00092 -0.01793
Si2 -0.00047 -0.00052 0.00175
Si3 -0.00119 0.00115 -0.00711
Si4 0.00071 -0.00019 0.00060
Si5 0.00473 -0.00224 -0.00180
Si6 0.00029 -0.00109 0.00087
Se1 -0.00029 0.00062 0.00060
Se2 0.00008 -0.00079 0.00062
Se3 0.00049 0.00029 0.00075
Se4 -0.00264 -0.00030 0.00650
Se5 0.02838 0.00664 0.16715
Se6 -0.00575 0.00163 0.00012
Se7 0.00146 -0.00272 -0.00300
Se8 0.00172 0.00193 -0.00491
Se9 -0.00043 -0.00075 -0.00107
Se10 0.00095 -0.00314 -0.00375
Se11 0.00037 0.00326 -0.00698
Se12 -0.01502 0.00173 -0.00828
Se13 0.00044 0.00008 -0.00118
Se14 -0.00063 -0.00008 0.00031
Se15 -0.00014 0.00044 -0.00217
Se16 -0.00107 0.00067 -0.00067
Se17 0.00091 0.00041 -0.00169
Se18 0.00133 0.00028 -0.00007
Sn1 0.00610 -0.00597 -0.12227
Sn2 0.00016 0.00023 0.00243
Hg1 -0.00125 -0.00121 0.00021
Hg2 -0.00099 0.00059 0.00095

Se6 moved by 0.01500 0.00000 0.00002
Si1 0.04073 -0.05592 -0.01661
Si2 -0.00066 -0.00079 -0.00006
Si3 0.00046 0.00105 0.00054
Si4 -0.00063 -0.00008 -0.00101
Si5 0.01356 -0.00208 0.00461
Si6 -0.00063 -0.00120 -0.00077
Se1 -0.00028 0.00070 0.00134
Se2 -0.00005 -0.00102 0.00125
Se3 0.00076 0.00063 0.00160
Se4 0.00379 0.00289 -0.00120
Se5 0.01224 -0.01001 0.00504
Se6 -0.07024 0.06981 0.00418
Se7 0.00022 0.00019 -0.00086
Se8 -0.00061 0.00086 -0.00213
Se9 -0.00069 -0.00080 -0.00141
Se10 -0.00128 -0.00149 0.00125
Se11 0.00465 0.00188 0.00937
Se12 -0.00277 -0.00633 -0.00432
Se13 0.00066 0.00060 0.00005
Se14 -0.00008 -0.00012 0.00143
Se15 0.00028 0.00001 -0.00082
Se16 -0.00093 0.00139 0.00092
Se17 0.00128 0.00002 -0.00054
Se18 0.00127 -0.00019 0.00050
Sn1 0.00091 -0.00105 -0.00197
Sn2 0.00019 0.00027 0.00014
Hg1 -0.00149 -0.00096 -0.00159
Hg2 -0.00063 0.00175 0.00108

Se6 moved by -0.01500 0.00000 -0.00002
Si1 -0.03997 0.05262 0.01509
Si2 -0.00066 -0.00056 0.00101
Si3 -0.00017 -0.00084 0.00184
Si4 0.00025 -0.00038 0.00024
Si5 -0.01200 0.00230 -0.00622
Si6 -0.00084 -0.00159 -0.00056
Se1 -0.00027 0.00065 0.00093
Se2 0.00006 -0.00100 0.00087
Se3 0.00057 0.00063 0.00115
Se4 -0.00272 -0.00055 0.00009
Se5 -0.01301 0.00975 -0.00246
Se6 0.07014 -0.06842 -0.00576
Se7 0.00116 -0.00007 -0.00212
Se8 -0.00075 0.00102 -0.00275
Se9 0.00002 -0.00059 -0.00192
Se10 0.00415 -0.00129 0.00016
Se11 -0.00582 0.00085 -0.00961
Se12 0.00209 0.00977 0.00743
Se13 0.00053 0.00031 -0.00089
Se14 -0.00014 0.00007 0.00069
Se15 0.00007 0.00022 -0.00163
Se16 -0.00084 0.00089 0.00078
Se17 0.00096 0.00036 -0.00133
Se18 0.00154 0.00125 0.00078
Sn1 -0.00118 0.00067 0.00366
Sn2 0.00017 0.00014 0.00145
Hg1 -0.00142 -0.00118 -0.00083
Hg2 -0.00194 -0.00503 -0.00009

Se6 moved by 0.00744 0.01303 -0.00001
Si1 -0.02693 0.06361 0.01831
Si2 -0.00071 -0.00067 0.00083
Si3 0.00001 0.00216 0.00497
Si4 0.00007 0.00007 0.00024
Si5 0.00548 0.01441 0.01670
Si6 -0.00091 -0.00147 -0.00023
Se1 -0.00023 0.00068 0.00100
Se2 0.00001 -0.00094 0.00087
Se3 0.00063 0.00054 0.00126
Se4 -0.00193 0.01490 -0.00402
Se5 0.00434 -0.00002 0.00193
Se6 0.02448 -0.09740 -0.03656
Se7 0.00059 0.00017 -0.00203
Se8 -0.00085 0.00076 -0.00250
Se9 -0.00053 -0.00150 -0.00269
Se10 0.00098 0.00082 -0.01055
Se11 0.00137 -0.00060 0.00246
Se12 -0.00586 0.00440 0.00843
Se13 0.00058 0.00035 -0.00054
Se14 0.00001 -0.00011 0.00090
Se15 0.00014 0.00019 -0.00155
Se16 -0.00076 0.00063 0.00068
Se17 0.00132 0.00030 -0.00187
Se18 0.00120 0.00016 0.00044
Sn1 0.00080 -0.00033 0.00106
Sn2 0.00014 0.00024 0.00127
Hg1 -0.00054 0.00021 0.00095
Hg2 -0.00291 -0.00157 0.00025

Se6 moved by -0.00744 -0.01303 0.00001
Si1 0.02877 -0.06618 -0.01981
Si2 -0.00061 -0.00067 0.00012
Si3 0.00030 -0.00201 -0.00272
Si4 -0.00045 -0.00053 -0.00101
Si5 -0.00373 -0.01398 -0.01822
Si6 -0.00056 -0.00132 -0.00109
Se1 -0.00032 0.00067 0.00127
Se2 0.00001 -0.00108 0.00125
Se3 0.00070 0.00072 0.00148
Se4 0.00313 -0.01283 0.00303
Se5 -0.00529 -0.00005 0.00057
Se6 -0.02602 0.09771 0.03488
Se7 0.00078 -0.00007 -0.00096
Se8 -0.00049 0.00114 -0.00236
Se9 -0.00014 0.00012 -0.00062
Se10 0.00186 -0.00355 0.01177
Se11 -0.00245 0.00337 -0.00253
Se12 0.00535 -0.00087 -0.00536
Se13 0.00062 0.00056 -0.00030
Se14 -0.00023 0.00006 0.00123
Se15 0.00021 0.00004 -0.00090
Se16 -0.00101 0.00164 0.00101
Se17 0.00092 0.00008 -0.00002
Se18 0.00160 0.00090 0.00085
Sn1 -0.00112 0.00000 0.00072
Sn2 0.00022 0.00016 0.00032
Hg1 -0.00235 -0.00233 -0.00335
Hg2 0.00030 -0.00172 0.00074

Se6 moved by 0.00181 -0.00102 0.01485
Si1 -0.00835 0.01879 0.03112
Si2 -0.00067 -0.00083 -0.00125
Si3 -0.00073 0.00057 -0.00305
Si4 -0.00144 -0.00030 -0.00203
Si5 0.00796 0.00967 0.12470
Si6 -0.00097 -0.00061 -0.00225
Se1 -0.00036 0.00071 0.00169
Se2 -0.00008 -0.00117 0.00172
Se3 0.00093 0.00070 0.00210
Se4 0.00145 -0.00624 -0.00225
Se5 0.00657 -0.00538 0.00009
Se6 -0.00725 -0.02540 -0.17738
Se7 0.00171 0.00036 0.00091
Se8 -0.00028 0.00104 -0.00161
Se9 -0.00138 -0.00235 0.00224
Se10 0.00236 -0.00381 0.00900
Se11 0.00494 0.00190 0.00559
Se12 -0.00515 0.01307 0.01274
Se13 0.00080 0.00090 0.00070
Se14 0.00023 -0.00012 0.00211
Se15 0.00046 -0.00028 0.00000
Se16 -0.00064 0.00107 0.00085
Se17 0.00134 -0.00001 0.00043
Se18 0.00157 0.00005 0.00182
Sn1 0.00017 0.00069 -0.00380
Sn2 0.00022 0.00028 -0.00131
Hg1 -0.00156 -0.00167 -0.00320
Hg2 -0.00185 -0.00164 0.00029

Se6 moved by -0.00181 0.00102 -0.01485
Si1 0.00839 -0.01969 -0.03190
Si2 -0.00066 -0.00051 0.00221
Si3 0.00099 -0.00038 0.00537
Si4 0.00108 -0.00016 0.00127
Si5 -0.00735 -0.01003 -0.13627
Si6 -0.00050 -0.00218 0.00094
Se1 -0.00019 0.00064 0.00057
Se2 0.00009 -0.00085 0.00039
Se3 0.00040 0.00055 0.00064
Se4 -0.00041 0.00860 0.00111
Se5 -0.00750 0.00540 0.00238
Se6 0.00892 0.02479 0.18550
Se7 -0.00029 -0.00024 -0.00382
Se8 -0.00107 0.00084 -0.00325
Se9 0.00070 0.00089 -0.00544
Se10 0.00043 0.00115 -0.00789
Se11 -0.00614 0.00085 -0.00583
Se12 0.00465 -0.00988 -0.00994
Se13 0.00039 0.00001 -0.00154
Se14 -0.00045 0.00007 0.00000
Se15 -0.00012 0.00051 -0.00246
Se16 -0.00113 0.00121 0.00084
Se17 0.00090 0.00039 -0.00231
Se18 0.00124 0.00100 -0.00055
Sn1 -0.00045 -0.00100 0.00553
Sn2 0.00014 0.00013 0.00291
Hg1 -0.00133 -0.00045 0.00080
Hg2 -0.00072 -0.00165 0.00071

Se7 moved by 0.01500 0.00000 0.00002
Si1 -0.00028 -0.00259 -0.00110
Si2 -0.00058 -0.00010 0.00080
Si3 0.05169 0.05493 -0.03195
Si4 -0.00004 -0.00026 -0.00016
Si5 0.00144 0.00013 -0.00178
Si6 -0.00056 -0.00134 -0.00040
Se1 0.00035 0.00094 0.00080
Se2 0.00057 -0.00151 0.00220
Se3 0.00063 -0.00029 0.00055
Se4 0.00180 0.00421 -0.00172
Se5 -0.00180 -0.00009 0.00063
Se6 -0.00034 -0.00014 0.00042
Se7 -0.10145 -0.01710 0.05809
Se8 0.01253 0.01565 -0.00634
Se9 0.00506 -0.01091 -0.00469
Se10 0.00134 -0.00137 0.00050
Se11 -0.00029 0.00136 0.00030
Se12 -0.00043 0.00232 0.00140
Se13 0.00058 0.00038 -0.00052
Se14 -0.00021 -0.00004 0.00096
Se15 0.00016 0.00000 -0.00157
Se16 -0.00098 0.00108 0.00058
Se17 0.00110 0.00020 -0.00107
Se18 0.00139 0.00054 0.00050
Sn1 0.03087 -0.04362 -0.01839
Sn2 0.00017 0.00019 0.00226
Hg1 -0.00141 -0.00109 -0.00101
Hg2 -0.00130 -0.00147 0.00072

Se7 moved by -0.01500 0.00000 -0.00002
Si1 0.00062 0.00121 -0.00011
Si2 -0.00074 -0.00127 0.00015
Si3 -0.05114 -0.05279 0.03324
Si4 -0.00033 -0.00020 -0.00062
Si5 0.00014 -0.00001 -0.00047
Si6 -0.00092 -0.00145 -0.00092
Se1 -0.00092 0.00040 0.00149
Se2 -0.00056 -0.00050 -0.00006
Se3 0.00072 0.00156 0.00220
Se4 -0.00070 -0.00195 0.00063
Se5 0.00089 0.00002 0.00194
Se6 0.00061 -0.00046 -0.00174
Se7 0.10253 0.01607 -0.05963
Se8 -0.01376 -0.01361 0.00148
Se9 -0.00561 0.00946 0.00139
Se10 0.00149 -0.00139 0.00083
Se11 -0.00081 0.00139 -0.00041
Se12 -0.00017 0.00115 0.00170
Se13 0.00061 0.00053 -0.00031
Se14 0.00000 -0.00001 0.00117
Se15 0.00019 0.00023 -0.00088
Se16 -0.00079 0.00120 0.00112
Se17 0.00113 0.00017 -0.00081
Se18 0.00142 0.00052 0.00079
Sn1 -0.03128 0.04235 0.01966
Sn2 0.00017 0.00021 -0.00068
Hg1 -0.00149 -0.00104 -0.00139
Hg2 -0.00129 -0.00183 0.00027

Se7 moved by 0.00744 0.01303 -0.00001
Si1 -0.00377 -0.00613 -0.00244
Si2 -0.00134 -0.00110 0.00064
Si3 0.06275 0.08920 -0.04755
Si4 -0.00011 -0.00025 -0.00027
Si5 0.00180 -0.00052 -0.00144
Si6 -0.00062 -0.00129 -0.00047
Se1 0.00061 0.00107 0.00048
Se2 -0.00022 -0.00117 0.00066
Se3 0.00052 0.00133 0.00257
Se4 0.00588 0.00891 -0.00419
Se5 -0.00113 0.00330 0.00370
Se6 0.00001 -0.00017 0.00014
Se7 -0.06705 -0.15629 0.03776
Se8 0.00988 0.02111 -0.00654
Se9 0.00280 0.01260 -0.00063
Se10 0.00121 -0.00105 0.00096
Se11 -0.00052 0.00110 0.00036
Se12 -0.00028 0.00293 0.00076
Se13 0.00062 0.00041 -0.00044
Se14 -0.00017 -0.00004 0.00097
Se15 0.00034 0.00019 -0.00132
Se16 -0.00101 0.00122 0.00058
Se17 0.00110 0.00020 -0.00099
Se18 0.00141 0.00051 0.00054
Sn1 -0.01007 0.02576 0.01460
Sn2 -0.00003 0.00059 0.00190
Hg1 -0.00145 -0.00113 -0.00125
Hg2 -0.00115 -0.00126 0.00090

Se7 moved by -0.00744 -0.01303 0.00001
Si1 0.00412 0.00468 0.00123
Si2 0.00003 -0.00027 0.00031
Si3 -0.05820 -0.08270 0.04620
Si4 -0.00026 -0.00022 -0.00049
Si5 -0.00022 0.00064 -0.00081
Si6 -0.00084 -0.00150 -0.00084
Se1 -0.00118 0.00027 0.00181
Se2 0.00021 -0.00083 0.00143
Se3 0.00080 -0.00008 0.00018
Se4 -0.00470 -0.00656 0.00302
Se5 0.00026 -0.00336 -0.00115
Se6 0.00026 -0.00044 -0.00144
Se7 0.06313 0.15075 -0.03653
Se8 -0.01109 -0.01921 0.00162
Se9 -0.00342 -0.01372 -0.00265
Se10 0.00161 -0.00170 0.00036
Se11 -0.00057 0.00166 -0.00048
Se12 -0.00033 0.00056 0.00233
Se13 0.00057 0.00050 -0.00040
Se14 -0.00005 0.00000 0.00115
Se15 0.00000 0.00004 -0.00114
Se16 -0.00077 0.00106 0.00111
Se17 0.00114 0.00018 -0.00090
Se18 0.00140 0.00055 0.00074
Sn1 0.01061 -0.02710 -0.01334
Sn2 0.00037 -0.00018 -0.00028
Hg1 -0.00145 -0.00100 -0.00114
Hg2 -0.00144 -0.00204 0.00010

Se7 moved by 0.00181 -0.00102 0.01485
Si1 0.00099 0.00322 0.00122
Si2 -0.00126 0.00127 0.00000
Si3 -0.02651 -0.03155 0.04081
Si4 -0.00099 -0.00008 -0.00106
Si5 0.00062 0.00093 -0.00158
Si6 -0.00144 -0.00130 -0.00165
Se1 -0.00025 0.00029 0.00133
Se2 0.00181 -0.00257 0.00365
Se3 -0.00016 0.00158 0.00264
Se4 -0.00602 -0.01006 0.00099
Se5 -0.00294 0.00406 0.00310
Se6 0.00067 -0.00125 0.00165
Se7 0.04754 0.01800 -0.06564
Se8 -0.00050 -0.00150 -0.00764
Se9 0.00075 0.00062 -0.00683
Se10 0.00143 -0.00150 0.00143
Se11 0.00020 0.00137 0.00016
Se12 -0.00065 0.00025 0.00223
Se13 0.00060 0.00066 0.00003
Se14 0.00028 -0.00008 0.00169
Se15 0.00065 -0.00072 -0.00056
Se16 -0.00059 0.00141 0.00164
Se17 0.00132 -0.00004 -0.00029
Se18 0.00145 0.00028 0.00131
Sn1 -0.01544 0.01959 0.02385
Sn2 0.00122 -0.00008 -0.00005
Hg1 -0.00148 -0.00104 -0.00209
Hg2 -0.00130 -0.00178 -0.00034

Se7 moved by -0.00181 0.00102 -0.01485
Si1 -0.00063 -0.00466 -0.00248
Si2 -0.00006 -0.00256 0.00098
Si3 0.02729 0.03236 -0.03801
Si4 0.00062 -0.00038 0.00030
Si5 0.00097 -0.00082 -0.00067
Si6 -0.00002 -0.00150 0.00034
Se1 -0.00029 0.00105 0.00094
Se2 -0.00174 0.00051 -0.00147
Se3 0.00147 -0.00031 0.00011
Se4 0.00723 0.01249 -0.00219
Se5 0.00205 -0.00419 -0.00060
Se6 -0.00044 0.00065 -0.00302
Se7 -0.04674 -0.01864 0.06191
Se8 -0.00092 0.00323 0.00277
Se9 -0.00140 -0.00189 0.00347
Se10 0.00139 -0.00126 -0.00011
Se11 -0.00131 0.00139 -0.00027
Se12 0.00003 0.00325 0.00086
Se13 0.00059 0.00024 -0.00088
Se14 -0.00051 0.00003 0.00043
Se15 -0.00030 0.00093 -0.00191
Se16 -0.00119 0.00086 0.00005
Se17 0.00091 0.00041 -0.00159
Se18 0.00136 0.00078 -0.00003
Sn1 0.01518 -0.01985 -0.02162
Sn2 -0.00085 0.00047 0.00169
Hg1 -0.00142 -0.00110 -0.00031
Hg2 -0.00130 -0.00152 0.00134

Se8 moved by 0.01500 0.00000 0.00002
Si1 0.00400 0.00271 -0.00124
Si2 -0.00021 -0.00094 0.00038
Si3 0.09381 -0.00464 0.05040
Si4 -0.00030 -0.00024 -0.00058
Si5 0.00010 0.00001 -0.00167
Si6 -0.00087 -0.00143 -0.00084
Se1 -0.00026 -0.00014 0.00022
Se2 0.00023 -0.00042 0.00048
Se3 0.00117 0.00050 0.00228
Se4 0.00262 -0.00143 0.00570
Se5 -0.00187 0.00224 -0.00091
Se6 0.00020 -0.00054 -0.00028
Se7 0.01369 0.00457 -0.00257
Se8 -0.15461 -0.02489 -0.04018
Se9 0.02291 0.00022 0.00167
Se10 0.00156 -0.00131 0.00101
Se11 0.00018 0.00191 -0.00084
Se12 -0.00054 0.00109 0.00170
Se13 0.00062 0.00030 -0.00026
Se14 -0.00003 0.00000 0.00115
Se15 0.00010 0.00026 -0.00100
Se16 -0.00079 0.00119 0.00105
Se17 0.00111 0.00019 -0.00087
Se18 0.00137 0.00054 0.00080
Sn1 0.01819 0.02277 -0.01490
Sn2 0.00023 0.00053 0.00058
Hg1 -0.00152 -0.00114 -0.00140
Hg2 -0.00112 -0.00190 0.00013

Se8 moved by -0.01500 0.00000 -0.00002
Si1 -0.00365 -0.00412 0.00001
Si2 -0.00113 -0.00041 0.00056
Si3 -0.10022 0.00499 -0.05215
Si4 -0.00008 -0.00023 -0.00019
Si5 0.00150 0.00011 -0.00058
Si6 -0.00060 -0.00136 -0.00048
Se1 -0.00026 0.00149 0.00206
Se2 -0.00021 -0.00160 0.00163
Se3 0.00019 0.00076 0.00049
Se4 -0.00149 0.00371 -0.00683
Se5 0.00092 -0.00233 0.00343
Se6 0.00006 -0.00006 -0.00103
Se7 -0.01259 -0.00455 -0.00040
Se8 0.15988 0.02540 0.04002
Se9 -0.02367 -0.00145 -0.00507
Se10 0.00126 -0.00145 0.00031
Se11 -0.00128 0.00084 0.00075
Se12 -0.00008 0.00239 0.00140
Se13 0.00057 0.00060 -0.00057
Se14 -0.00019 -0.00004 0.00097
Se15 0.00025 -0.00003 -0.00146
Se16 -0.00098 0.00109 0.00064
Se17 0.00112 0.00019 -0.00101
Se18 0.00144 0.00051 0.00049
Sn1 -0.01806 -0.02195 0.01611
Sn2 0.00014 -0.00011 0.00102
Hg1 -0.00138 -0.00099 -0.00100
Hg2 -0.00147 -0.00140 0.00086

Se8 moved by 0.00744 0.01303 -0.00001
Si1 0.00484 0.00171 -0.00065
Si2 -0.00005 -0.00074 0.00075
Si3 0.03138 0.00915 0.01688
Si4 -0.00006 -0.00023 -0.00033
Si5 -0.00035 0.00015 -0.00216
Si6 -0.00070 -0.00150 -0.00056
Se1 -0.00124 0.00120 0.00217
Se2 0.00011 -0.00018 -0.00005
Se3 0.00113 0.00069 0.00182
Se4 0.00243 -0.00278 0.00502
Se5 -0.00183 0.00180 -0.00066
Se6 0.00009 -0.00057 -0.00038
Se7 0.01984 0.01528 -0.00479
Se8 -0.10137 -0.09900 0.02352
Se9 0.00331 0.00335 -0.00126
Se10 0.00159 -0.00124 0.00086
Se11 0.00046 0.00221 -0.00126
Se12 -0.00076 0.00151 0.00208
Se13 0.00061 0.00031 -0.00052
Se14 -0.00015 0.00002 0.00098
Se15 -0.00011 0.00037 -0.00117
Se16 -0.00083 0.00112 0.00086
Se17 0.00106 0.00026 -0.00106
Se18 0.00138 0.00067 0.00060
Sn1 0.04168 0.06941 -0.04096
Sn2 0.00017 0.00025 0.00100
Hg1 -0.00154 -0.00117 -0.00112
Hg2 -0.00111 -0.00204 0.00041

Se8 moved by -0.00744 -0.01303 0.00001
Si1 -0.00444 -0.00308 -0.00057
Si2 -0.00129 -0.00062 0.00021
Si3 -0.03227 -0.00859 -0.01515
Si4 -0.00032 -0.00023 -0.00044
Si5 0.00194 -0.00002 -0.00008
Si6 -0.00077 -0.00129 -0.00076
Se1 0.00068 0.00013 0.00010
Se2 -0.00010 -0.00186 0.00220
Se3 0.00022 0.00056 0.00094
Se4 -0.00125 0.00508 -0.00606
Se5 0.00094 -0.00185 0.00310
Se6 0.00017 -0.00003 -0.00093
Se7 -0.01861 -0.01505 0.00176
Se8 0.09825 0.09635 -0.02497
Se9 -0.00365 -0.00465 -0.00206
Se10 0.00123 -0.00152 0.00045
Se11 -0.00156 0.00055 0.00115
Se12 0.00014 0.00197 0.00102
Se13 0.00058 0.00059 -0.00031
Se14 -0.00007 -0.00006 0.00114
Se15 0.00046 -0.00014 -0.00128
Se16 -0.00095 0.00115 0.00083
Se17 0.00118 0.00011 -0.00082
Se18 0.00143 0.00039 0.00069
Sn1 -0.03930 -0.06584 0.03992
Sn2 0.00019 0.00017 0.00059
Hg1 -0.00136 -0.00096 -0.00128
Hg2 -0.00149 -0.00126 0.00058

Se8 moved by 0.00181 -0.00102 0.01485
Si1 0.00028 0.00193 -0.00252
Si2 0.00061 -0.00053 0.00014
Si3 0.06356 -0.00905 0.05686
Si4 -0.00109 -0.00030 -0.00128
Si5 0.00132 0.00052 -0.00109
Si6 -0.00135 -0.00104 -0.00172
Se1 -0.00147 0.00232 0.00263
Se2 -0.00030 -0.00160 0.00249
Se3 0.00142 0.00068 0.00243
Se4 0.00944 0.00024 0.00709
Se5 -0.00325 -0.00413 0.00363
Se6 0.00045 -0.00058 0.00014
Se7 -0.00262 -0.00288 -0.00632
Se8 -0.05637 0.05429 -0.09980
Se9 0.00936 -0.00014 -0.00549
Se10 0.00144 -0.00163 0.00112
Se11 -0.00115 0.00076 0.00113
Se12 -0.00069 0.00170 0.00162
Se13 0.00096 0.00108 0.00036
Se14 0.00031 -0.00007 0.00173
Se15 -0.00011 -0.00022 -0.00010
Se16 -0.00077 0.00138 0.00144
Se17 0.00133 0.00007 -0.00027
Se18 0.00142 0.00011 0.00151
Sn1 -0.01930 -0.04001 0.03725
Sn2 -0.00070 -0.00034 0.00004
Hg1 -0.00135 -0.00104 -0.00225
Hg2 -0.00138 -0.00153 -0.00075

Se8 moved by -0.00181 0.00102 -0.01485
Si1 0.00005 -0.00335 0.00131
Si2 -0.00192 -0.00081 0.00083
Si3 -0.06594 0.00934 -0.05498
Si4 0.00071 -0.00017 0.00052
Si5 0.00026 -0.00039 -0.00117
Si6 -0.00012 -0.00175 0.00041
Se1 0.00091 -0.00093 -0.00035
Se2 0.00029 -0.00043 -0.00036
Se3 -0.00006 0.00057 0.00033
Se4 -0.00852 0.00201 -0.00841
Se5 0.00243 0.00409 -0.00117
Se6 -0.00018 -0.00004 -0.00147
Se7 0.00392 0.00293 0.00331
Se8 0.05738 -0.05326 0.09535
Se9 -0.00994 -0.00125 0.00221
Se10 0.00138 -0.00113 0.00020
Se11 0.00005 0.00200 -0.00123
Se12 0.00009 0.00177 0.00149
Se13 0.00024 -0.00017 -0.00119
Se14 -0.00053 0.00003 0.00039
Se15 0.00045 0.00045 -0.00235
Se16 -0.00100 0.00090 0.00026
Se17 0.00091 0.00031 -0.00161
Se18 0.00139 0.00095 -0.00022
Sn1 0.01948 0.04046 -0.03530
Sn2 0.00104 0.00074 0.00158
Hg1 -0.00155 -0.00109 -0.00015
Hg2 -0.00122 -0.00177 0.00175

Se9 moved by 0.01500 0.00000 0.00002
Si1 -0.00476 -0.00239 0.00248
Si2 -0.00048 -0.00064 0.00042
Si3 0.02436 -0.02479 -0.01554
Si4 -0.00012 -0.00021 -0.00026
Si5 0.00103 0.00076 -0.00013
Si6 -0.00076 -0.00149 -0.00063
Se1 0.00092 0.00124 0.00264
Se2 0.00047 -0.00136 0.00023
Se3 0.00024 0.00166 0.00041
Se4 0.00094 -0.00238 -0.00520
Se5 0.00528 0.00065 0.00075
Se6 -0.00022 -0.00034 -0.00165
Se7 0.00591 0.00073 -0.00100
Se8 0.02259 -0.00843 0.00383
Se9 -0.14242 0.03294 -0.02417
Se10 0.00145 -0.00127 0.00022
Se11 -0.00061 0.00095 -0.00013
Se12 0.00066 0.00178 0.00171
Se13 0.00065 0.00071 -0.00065
Se14 -0.00013 0.00001 0.00103
Se15 0.00015 0.00011 -0.00128
Se16 -0.00089 0.00111 0.00088
Se17 0.00115 0.00022 -0.00098
Se18 0.00145 0.00057 0.00057
Sn1 0.08596 0.00322 0.03583
Sn2 0.00007 -0.00063 0.00086
Hg1 -0.00142 -0.00097 -0.00103
Hg2 -0.00147 -0.00176 0.00080

Se9 moved by -0.01500 0.00000 -0.00002
Si1 0.00523 0.00102 -0.00370
Si2 -0.00085 -0.00068 0.00055
Si3 -0.02378 0.02366 0.01731
Si4 -0.00025 -0.00025 -0.00050
Si5 0.00055 -0.00065 -0.00213
Si6 -0.00070 -0.00130 -0.00068
Se1 -0.00146 0.00012 -0.00033
Se2 -0.00046 -0.00065 0.00190
Se3 0.00111 -0.00039 0.00231
Se4 0.00009 0.00466 0.00420
Se5 -0.00637 -0.00074 0.00171
Se6 0.00049 -0.00028 0.00036
Se7 -0.00474 -0.00036 -0.00193
Se8 -0.02398 0.01014 -0.00869
Se9 0.14732 -0.03326 0.02385
Se10 0.00137 -0.00150 0.00111
Se11 -0.00048 0.00181 0.00002
Se12 -0.00130 0.00169 0.00138
Se13 0.00054 0.00020 -0.00020
Se14 -0.00009 -0.00005 0.00109
Se15 0.00019 0.00011 -0.00119
Se16 -0.00088 0.00117 0.00081
Se17 0.00109 0.00016 -0.00091
Se18 0.00135 0.00049 0.00071
Sn1 -0.09170 -0.00345 -0.03663
Sn2 0.00031 0.00103 0.00075
Hg1 -0.00148 -0.00116 -0.00136
Hg2 -0.00112 -0.00153 0.00020

Se9 moved by 0.00744 0.01303 -0.00001
Si1 -0.00087 0.00101 -0.00054
Si2 -0.00067 -0.00040 -0.00040
Si3 -0.02008 0.07005 0.02998
Si4 -0.00029 -0.00035 -0.00050
Si5 0.00191 0.00083 -0.00053
Si6 -0.00089 -0.00137 -0.00088
Se1 0.00060 0.00099 0.00191
Se2 -0.00053 -0.00057 0.00169
Se3 0.00097 0.00161 -0.00079
Se4 -0.00214 0.00086 0.00239
Se5 0.00069 0.00013 0.00127
Se6 -0.00014 -0.00108 -0.00262
Se7 -0.00546 0.01845 0.00218
Se8 0.01153 -0.00013 0.00134
Se9 -0.04363 -0.09772 -0.05993
Se10 0.00141 -0.00129 0.00011
Se11 -0.00072 0.00115 0.00025
Se12 0.00001 0.00134 0.00148
Se13 0.00055 0.00070 -0.00026
Se14 -0.00004 -0.00003 0.00122
Se15 0.00018 0.00008 -0.00126
Se16 -0.00084 0.00116 0.00101
Se17 0.00117 0.00017 -0.00087
Se18 0.00139 0.00043 0.00081
Sn1 0.05805 0.00678 0.02329
Sn2 0.00067 -0.00025 0.00071
Hg1 -0.00139 -0.00095 -0.00127
Hg2 -0.00144 -0.00159 0.00023

Se9 moved by -0.00744 -0.01303 0.00001
Si1 0.00123 -0.00239 -0.00067
Si2 -0.00065 -0.00092 0.00135
Si3 0.02193 -0.07104 -0.02866
Si4 -0.00008 -0.00011 -0.00027
Si5 -0.00032 -0.00069 -0.00173
Si6 -0.00059 -0.00142 -0.00044
Se1 -0.00114 0.00037 0.00038
Se2 0.00052 -0.00145 0.00043
Se3 0.00035 -0.00035 0.00357
Se4 0.00325 0.00143 -0.00345
Se5 -0.00158 -0.00021 0.00125
Se6 0.00039 0.00046 0.00130
Se7 0.00695 -0.01852 -0.00516
Se8 -0.01300 0.00191 -0.00617
Se9 0.04233 0.09713 0.05807
Se10 0.00142 -0.00147 0.00121
Se11 -0.00037 0.00161 -0.00036
Se12 -0.00061 0.00213 0.00163
Se13 0.00064 0.00022 -0.00057
Se14 -0.00018 -0.00002 0.00091
Se15 0.00017 0.00014 -0.00120
Se16 -0.00093 0.00111 0.00068
Se17 0.00107 0.00020 -0.00101
Se18 0.00142 0.00063 0.00048
Sn1 -0.05927 -0.00650 -0.02209
Sn2 -0.00030 0.00063 0.00089
Hg1 -0.00151 -0.00118 -0.00113
Hg2 -0.00115 -0.00171 0.00076

Se9 moved by 0.00181 -0.00102 0.01485
Si1 -0.00040 0.00094 0.00044
Si2 -0.00166 -0.00185 0.00043
Si3 -0.00935 0.03252 0.03384
Si4 -0.00083 -0.00050 -0.00107
Si5 -0.00003 -0.00002 -0.00148
Si6 -0.00124 -0.00118 -0.00151
Se1 0.00126 0.00053 0.00271
Se2 0.00008 -0.00035 0.00173
Se3 0.00041 -0.00183 0.00500
Se4 -0.00472 0.00787 0.00528
Se5 0.00583 -0.00016 -0.00008
Se6 0.00035 -0.00154 0.00301
Se7 -0.00103 0.00162 -0.00629
Se8 0.00547 -0.00194 -0.00611
Se9 -0.04327 -0.04146 -0.07368
Se10 0.00151 -0.00177 0.00145
Se11 -0.00037 0.00154 0.00012
Se12 0.00103 0.00180 0.00160
Se13 0.00103 0.00050 0.00054
Se14 0.00021 -0.00007 0.00150
Se15 0.00049 0.00010 -0.00074
Se16 -0.00076 0.00127 0.00138
Se17 0.00120 0.00012 -0.00041
Se18 0.00142 0.00032 0.00131
Sn1 0.04703 0.00486 0.03340
Sn2 -0.00081 0.00157 0.00008
Hg1 -0.00146 -0.00110 -0.00203
Hg2 -0.00140 -0.00177 -0.00042

Se9 moved by -0.00181 0.00102 -0.01485
Si1 0.00082 -0.00236 -0.00171
Si2 0.00030 0.00049 0.00058
Si3 0.00969 -0.03242 -0.03087
Si4 0.00046 0.00003 0.00031
Si5 0.00163 0.00015 -0.00078
Si6 -0.00022 -0.00161 0.00021
Se1 -0.00176 0.00080 -0.00042
Se2 -0.00007 -0.00165 0.00039
Se3 0.00089 0.00301 -0.00217
Se4 0.00593 -0.00568 -0.00648
Se5 -0.00687 0.00008 0.00256
Se6 -0.00007 0.00099 -0.00441
Se7 0.00230 -0.00139 0.00330
Se8 -0.00673 0.00378 0.00119
Se9 0.04361 0.04028 0.06957
Se10 0.00131 -0.00099 -0.00014
Se11 -0.00072 0.00122 -0.00023
Se12 -0.00166 0.00168 0.00150
Se13 0.00017 0.00040 -0.00137
Se14 -0.00043 0.00002 0.00061
Se15 -0.00014 0.00013 -0.00174
Se16 -0.00102 0.00100 0.00030
Se17 0.00104 0.00026 -0.00148
Se18 0.00139 0.00074 -0.00003
Sn1 -0.04836 -0.00529 -0.03130
Sn2 0.00115 -0.00113 0.00154
Hg1 -0.00144 -0.00104 -0.00036
Hg2 -0.00119 -0.00152 0.00143

Se10 moved by 0.01500 0.00000 0.00002
Si1 0.00051 -0.00106 -0.00389
Si2 -0.00072 -0.00067 0.00058
Si3 0.00025 0.00003 0.00061
Si4 0.00000 0.00005 -0.00024
Si5 0.02706 0.02404 -0.01609
Si6 -0.00050 -0.00104 -0.00126
Se1 -0.00025 0.00071 0.00120
Se2 -0.00004 -0.00100 0.00107
Se3 0.00070 0.00055 0.00142
Se4 0.00035 0.00166 0.00064
Se5 -0.00149 -0.00046 0.00183
Se6 -0.00259 0.00075 0.00073
Se7 0.00061 -0.00014 -0.00147
Se8 -0.00052 0.00106 -0.00241
Se9 -0.00029 -0.00072 -0.00156
Se10 -0.12860 -0.02156 0.01643
Se11 0.01919 0.01853 -0.00047
Se12 0.00995 -0.00415 0.00496
Se13 0.00062 0.00059 -0.00080
Se14 -0.00014 -0.00015 0.00114
Se15 0.00013 0.00008 -0.00150
Se16 -0.00074 0.00099 0.00171
Se17 0.00127 0.00055 -0.00158
Se18 0.00944 0.00026 0.00111
Sn1 0.00009 -0.00018 0.00079
Sn2 0.00022 0.00018 0.00085
Hg1 0.00063 0.00123 0.00294
Hg2 0.06485 -0.02011 -0.00673

Se10 moved by -0.01500 0.00000 -0.00002
Si1 -0.00013 -0.00034 0.00266
Si2 -0.00061 -0.00068 0.00037
Si3 0.00004 0.00016 0.00168
Si4 -0.00037 -0.00051 -0.00052
Si5 -0.02523 -0.02430 0.01405
Si6 -0.00099 -0.00182 -0.00007
Se1 -0.00030 0.00064 0.00107
Se2 0.00005 -0.00102 0.00104
Se3 0.00063 0.00070 0.00133
Se4 0.00076 0.00061 -0.00170
Se5 0.00060 0.00037 0.00069
Se6 0.00284 -0.00131 -0.00205
Se7 0.00076 0.00024 -0.00151
Se8 -0.00082 0.00082 -0.00245
Se9 -0.00037 -0.00066 -0.00175
Se10 0.12625 0.02032 -0.01429
Se11 -0.02034 -0.01613 0.00036
Se12 -0.01056 0.00789 -0.00183
Se13 0.00057 0.00032 -0.00004
Se14 -0.00008 0.00011 0.00098
Se15 0.00022 0.00014 -0.00097
Se16 -0.00104 0.00137 0.00004
Se17 0.00094 -0.00018 -0.00028
Se18 -0.00663 0.00085 0.00000
Sn1 -0.00037 -0.00015 0.00092
Sn2 0.00014 0.00023 0.00074
Hg1 -0.00342 -0.00344 -0.00551
Hg2 -0.06254 0.01577 0.00701

Se10 moved by 0.00744 0.01303 -0.00001
Si1 0.00117 -0.00035 -0.00145
Si2 -0.00088 -0.00059 0.00124
Si3 0.00042 0.00013 0.00158
Si4 0.00053 0.00108 0.00133
Si5 0.04264 0.10284 -0.04256
Si6 -0.00324 -0.00344 -0.00063
Se1 -0.00023 0.00068 0.00102
Se2 -0.00001 -0.00091 0.00078
Se3 0.00061 0.00053 0.00111
Se4 0.00023 0.00161 -0.00085
Se5 -0.00139 -0.00061 0.00309
Se6 -0.00130 0.00243 -0.00195
Se7 0.00065 0.00028 -0.00156
Se8 -0.00054 0.00111 -0.00264
Se9 -0.00021 -0.00067 -0.00196
Se10 -0.07883 -0.14081 0.03883
Se11 0.01185 0.02264 -0.00237
Se12 0.00480 0.01401 0.00203
Se13 0.00058 0.00042 -0.00088
Se14 0.00065 -0.00015 0.00082
Se15 0.00021 0.00016 -0.00210
Se16 -0.00081 0.00556 0.00480
Se17 0.00234 0.00128 -0.00556
Se18 0.00612 0.00073 -0.00159
Sn1 -0.00024 0.00006 0.00125
Sn2 0.00022 0.00024 0.00150
Hg1 0.00456 0.00252 0.01029
Hg2 0.01010 -0.01078 -0.00359

Se10 moved by -0.00744 -0.01303 0.00001
Si1 -0.00081 -0.00104 0.00017
Si2 -0.00045 -0.00075 -0.00030
Si3 -0.00014 0.00006 0.00069
Si4 -0.00091 -0.00153 -0.00212
Si5 -0.04337 -0.10950 0.04405
Si6 0.00174 0.00061 -0.00071
Se1 -0.00032 0.00067 0.00125
Se2 0.00002 -0.00111 0.00135
Se3 0.00073 0.00072 0.00164
Se4 0.00087 0.00065 -0.00022
Se5 0.00049 0.00050 -0.00053
Se6 0.00157 -0.00309 0.00071
Se7 0.00071 -0.00017 -0.00141
Se8 -0.00080 0.00077 -0.00221
Se9 -0.00045 -0.00071 -0.00135
Se10 0.08402 0.14531 -0.04097
Se11 -0.01341 -0.02001 0.00222
Se12 -0.00532 -0.01073 0.00121
Se13 0.00061 0.00050 0.00004
Se14 -0.00086 0.00010 0.00131
Se15 0.00015 0.00006 -0.00036
Se16 -0.00091 -0.00322 -0.00307
Se17 -0.00014 -0.00094 0.00369
Se18 -0.00328 0.00036 0.00278
Sn1 -0.00004 -0.00039 0.00045
Sn2 0.00014 0.00017 0.00007
Hg1 -0.00751 -0.00463 -0.01307
Hg2 -0.01235 0.00734 0.00467

Se10 moved by 0.00181 -0.00102 0.01485
Si1 -0.00374 0.00390 0.00369
Si2 -0.00066 -0.00086 -0.00162
Si3 -0.00014 0.00010 -0.00081
Si4 -0.00158 -0.00111 -0.00206
Si5 -0.00963 -0.04149 0.02898
Si6 -0.00521 -0.00169 -0.00295
Se1 -0.00045 0.00070 0.00187
Se2 -0.00016 -0.00115 0.00193
Se3 0.00102 0.00070 0.00234
Se4 0.00044 -0.00065 0.00081
Se5 0.00009 0.00065 0.00559
Se6 0.00031 -0.01348 0.00730
Se7 0.00051 0.00045 -0.00066
Se8 -0.00031 0.00099 -0.00199
Se9 -0.00077 -0.00108 -0.00080
Se10 0.00356 0.04391 -0.08038
Se11 0.00235 -0.00145 -0.00594
Se12 0.00060 -0.00298 -0.00023
Se13 0.00092 0.00108 0.00023
Se14 0.00065 0.00013 0.00189
Se15 0.00056 -0.00039 0.00002
Se16 0.00010 0.01036 0.00820
Se17 -0.00013 -0.00219 0.00512
Se18 0.00110 0.00243 0.00558
Sn1 0.00003 0.00067 -0.00141
Sn2 0.00011 0.00018 -0.00161
Hg1 0.00994 0.00293 0.02058
Hg2 0.00047 -0.00067 0.00632

Se10 moved by -0.00181 0.00102 -0.01485
Si1 0.00406 -0.00525 -0.00483
Si2 -0.00067 -0.00048 0.00257
Si3 0.00042 0.00009 0.00312
Si4 0.00121 0.00065 0.00129
Si5 0.01066 0.04072 -0.03140
Si6 0.00382 -0.00111 0.00165
Se1 -0.00010 0.00065 0.00039
Se2 0.00017 -0.00087 0.00019
Se3 0.00031 0.00056 0.00040
Se4 0.00068 0.00291 -0.00189
Se5 -0.00101 -0.00068 -0.00294
Se6 -0.00010 0.01266 -0.00832
Se7 0.00086 -0.00033 -0.00232
Se8 -0.00103 0.00090 -0.00287
Se9 0.00011 -0.00031 -0.00252
Se10 0.00095 -0.04511 0.08358
Se11 -0.00347 0.00412 0.00583
Se12 -0.00122 0.00646 0.00324
Se13 0.00027 -0.00017 -0.00105
Se14 -0.00088 -0.00018 0.00023
Se15 -0.00022 0.00062 -0.00248
Se16 -0.00183 -0.00831 -0.00667
Se17 0.00241 0.00268 -0.00709
Se18 0.00165 -0.00141 -0.00441
Sn1 -0.00031 -0.00099 0.00314
Sn2 0.00025 0.00022 0.00320
Hg1 -0.01361 -0.00553 -0.02461
Hg2 -0.00338 -0.00250 -0.00543

Se11 moved by 0.01500 0.00000 0.00002
Si1 -0.00090 0.00224 -0.00274
Si2 -0.00070 -0.00071 -0.00005
Si3 -0.00054 -0.00048 -0.00032
Si4 -0.00122 0.00039 -0.00033
Si5 0.13708 0.03515 0.05384
Si6 -0.00055 0.00210 0.00086
Se1 -0.00022 0.00069 0.00141
Se2 -0.00002 -0.00108 0.00128
Se3 0.00076 0.00068 0.00158
Se4 0.00007 0.00088 0.00022
Se5 -0.00044 -0.00132 0.00027
Se6 0.00541 -0.00107 0.00430
Se7 0.00095 -0.00006 -0.00077
Se8 0.00005 0.00168 -0.00308
Se9 -0.00039 -0.00086 -0.00148
Se10 0.02117 0.00202 0.00141
Se11 -0.19899 -0.00585 -0.07153
Se12 0.01869 -0.00062 0.00812
Se13 0.00070 0.00053 0.00019
Se14 0.00026 -0.00092 0.00203
Se15 0.00029 -0.00012 -0.00091
Se16 -0.00081 0.00022 -0.00091
Se17 0.00175 0.00029 -0.00070
Se18 0.00235 -0.00493 0.00395
Sn1 0.00063 0.00103 -0.00027
Sn2 0.00025 0.00035 -0.00002
Hg1 0.00028 -0.00122 0.00033
Hg2 0.01409 -0.02903 0.00330

Se11 moved by -0.01500 0.00000 -0.00002
Si1 0.00123 -0.00363 0.00151
Si2 -0.00063 -0.00064 0.00099
Si3 0.00082 0.00067 0.00263
Si4 0.00085 -0.00084 -0.00045
Si5 -0.12710 -0.03233 -0.05182
Si6 -0.00089 -0.00486 -0.00218
Se1 -0.00033 0.00066 0.00086
Se2 0.00003 -0.00094 0.00084
Se3 0.00058 0.00058 0.00117
Se4 0.00104 0.00139 -0.00130
Se5 -0.00044 0.00123 0.00225
Se6 -0.00506 0.00049 -0.00551
Se7 0.00042 0.00017 -0.00221
Se8 -0.00140 0.00020 -0.00179
Se9 -0.00026 -0.00053 -0.00183
Se10 -0.01836 -0.00449 -0.00008
Se11 0.18942 0.00440 0.06737
Se12 -0.01895 0.00371 -0.00496
Se13 0.00050 0.00038 -0.00102
Se14 -0.00048 0.00087 0.00008
Se15 0.00006 0.00035 -0.00154
Se16 -0.00098 0.00204 0.00259
Se17 0.00048 0.00009 -0.00116
Se18 0.00050 0.00595 -0.00269
Sn1 -0.00089 -0.00136 0.00199
Sn2 0.00011 0.00005 0.00160
Hg1 -0.00313 -0.00086 -0.00272
Hg2 -0.01713 0.02727 -0.00261

Se11 moved by 0.00744 0.01303 -0.00001
Si1 -0.00153 0.00190 -0.00032
Si2 -0.00070 -0.00076 0.00062
Si3 -0.00045 0.00011 -0.00065
Si4 0.00003 0.00071 -0.00037
Si5 0.10605 0.04160 0.04296
Si6 0.00010 -0.00249 -0.00012
Se1 -0.00020 0.00081 0.00119
Se2 0.00002 -0.00103 0.00108
Se3 0.00067 0.00056 0.00130
Se4 0.00053 0.00083 0.00113
Se5 -0.00042 -0.00195 -0.00099
Se6 0.00316 -0.00294 0.00202
Se7 0.00080 -0.00027 -0.00116
Se8 0.00015 0.00186 -0.00331
Se9 -0.00073 -0.00079 -0.00139
Se10 0.02651 0.01294 -0.00240
Se11 -0.10309 -0.10502 -0.03842
Se12 0.00100 0.01156 0.00234
Se13 0.00050 0.00040 0.00011
Se14 -0.00062 0.00008 0.00096
Se15 0.00012 0.00018 -0.00123
Se16 -0.00103 0.00090 0.00005
Se17 0.00174 0.00013 0.00011
Se18 0.00095 0.00216 -0.00350
Sn1 0.00095 0.00091 0.00053
Sn2 0.00027 0.00035 0.00072
Hg1 -0.00052 -0.00031 -0.00068
Hg2 -0.03425 0.03754 -0.00058

Se11 moved by -0.00744 -0.01303 0.00001
Si1 0.00189 -0.00330 -0.00090
Si2 -0.00063 -0.00058 0.00032
Si3 0.00074 0.00007 0.00299
Si4 -0.00041 -0.00118 -0.00040
Si5 -0.10023 -0.04147 -0.04299
Si6 -0.00160 -0.00026 -0.00120
Se1 -0.00035 0.00054 0.00109
Se2 -0.00001 -0.00099 0.00104
Se3 0.00066 0.00069 0.00146
Se4 0.00059 0.00145 -0.00223
Se5 -0.00043 0.00191 0.00349
Se6 -0.00290 0.00231 -0.00334
Se7 0.00057 0.00039 -0.00182
Se8 -0.00151 0.00000 -0.00154
Se9 0.00009 -0.00060 -0.00193
Se10 -0.02320 -0.01574 0.00366
Se11 0.09818 0.10720 0.03640
Se12 -0.00163 -0.00809 0.00078
Se13 0.00070 0.00052 -0.00095
Se14 0.00042 -0.00014 0.00117
Se15 0.00023 0.00004 -0.00122
Se16 -0.00076 0.00136 0.00166
Se17 0.00049 0.00026 -0.00197
Se18 0.00187 -0.00119 0.00477
Sn1 -0.00124 -0.00125 0.00121
Sn2 0.00009 0.00005 0.00087
Hg1 -0.00231 -0.00179 -0.00180
Hg2 0.03072 -0.04023 0.00139

Se11 moved by 0.00181 -0.00102 0.01485
Si1 -0.00121 0.00329 0.00455
Si2 -0.00082 -0.00074 -0.00124
Si3 0.00016 0.00021 0.00090
Si4 -0.00168 0.00060 -0.00107
Si5 0.06536 0.01962 0.03694
Si6 -0.00124 0.00263 -0.00007
Se1 -0.00029 0.00067 0.00182
Se2 -0.00009 -0.00118 0.00166
Se3 0.00090 0.00074 0.00200
Se4 0.00051 0.00050 0.00005
Se5 -0.00069 -0.00130 0.00820
Se6 0.01022 -0.00275 0.00439
Se7 0.00107 0.00034 -0.00121
Se8 -0.00142 0.00006 -0.00125
Se9 -0.00038 -0.00032 -0.00144
Se10 0.00215 -0.00436 -0.00495
Se11 -0.09326 0.00527 -0.06241
Se12 0.00577 -0.00006 -0.00015
Se13 0.00085 0.00090 0.00103
Se14 0.00075 -0.00126 0.00242
Se15 0.00053 -0.00047 -0.00015
Se16 -0.00245 0.00055 0.00076
Se17 0.00194 0.00090 0.00349
Se18 0.00272 -0.00785 0.00749
Sn1 -0.00115 -0.00098 -0.00024
Sn2 0.00035 0.00039 -0.00142
Hg1 -0.00005 -0.00020 0.00052
Hg2 0.01144 -0.01519 -0.00064

Se11 moved by -0.00181 0.00102 -0.01485
Si1 0.00151 -0.00468 -0.00576
Si2 -0.00051 -0.00061 0.00219
Si3 0.00013 -0.00002 0.00141
Si4 0.00131 -0.00108 0.00027
Si5 -0.06194 -0.01906 -0.03929
Si6 -0.00023 -0.00544 -0.00129
Se1 -0.00026 0.00068 0.00045
Se2 0.00010 -0.00084 0.00046
Se3 0.00043 0.00052 0.00075
Se4 0.00061 0.00178 -0.00111
Se5 -0.00029 0.00111 -0.00543
Se6 -0.00976 0.00213 -0.00554
Se7 0.00030 -0.00023 -0.00177
Se8 0.00006 0.00181 -0.00361
Se9 -0.00028 -0.00106 -0.00188
Se10 0.00054 0.00164 0.00634
Se11 0.09033 -0.00280 0.06204
Se12 -0.00622 0.00340 0.00327
Se13 0.00034 0.00001 -0.00188
Se14 -0.00097 0.00122 -0.00031
Se15 -0.00018 0.00070 -0.00230
Se16 0.00069 0.00172 0.00093
Se17 0.00027 -0.00058 -0.00550
Se18 0.00006 0.00904 -0.00631
Sn1 0.00086 0.00065 0.00200
Sn2 0.00001 0.00002 0.00302
Hg1 -0.00285 -0.00194 -0.00294
Hg2 -0.01406 0.01189 0.00178

Se12 moved by 0.01500 0.00000 0.00002
Si1 0.01453 -0.00208 -0.00404
Si2 -0.00062 -0.00072 -0.00009
Si3 -0.00099 0.00169 0.00250
Si4 -0.00073 -0.00030 -0.00074
Si5 0.04702 -0.04872 -0.01777
Si6 -0.00114 -0.00126 -0.00050
Se1 -0.00025 0.00072 0.00138
Se2 -0.00004 -0.00104 0.00125
Se3 0.00073 0.00065 0.00160
Se4 0.00040 0.00130 -0.00389
Se5 0.00075 0.00060 0.01601
Se6 -0.00228 -0.00535 -0.00564
Se7 0.00055 0.00016 -0.00182
Se8 -0.00090 0.00055 -0.00283
Se9 0.00067 -0.00090 -0.00043
Se10 0.01170 -0.00145 0.00032
Se11 0.01825 -0.00769 0.00306
Se12 -0.09800 0.04606 0.01044
Se13 0.00068 0.00062 -0.00012
Se14 0.00021 -0.00003 0.00150
Se15 0.00028 -0.00003 -0.00088
Se16 -0.00013 0.00135 0.00121
Se17 0.00127 0.00015 -0.00066
Se18 0.00199 -0.00001 0.00129
Sn1 0.00258 -0.00049 -0.00233
Sn2 0.00016 0.00015 0.00018
Hg1 -0.00151 -0.00161 -0.00204
Hg2 0.00483 0.01768 0.00305

Se12 moved by -0.01500 0.00000 -0.00002
Si1 -0.01405 0.00070 0.00195
Si2 -0.00071 -0.00063 0.00105
Si3 0.00127 -0.00147 -0.00014
Si4 0.00036 -0.00017 -0.00003
Si5 -0.04617 0.05098 0.01602
Si6 -0.00029 -0.00150 -0.00080
Se1 -0.00030 0.00063 0.00089
Se2 0.00006 -0.00098 0.00087
Se3 0.00060 0.00061 0.00115
Se4 0.00071 0.00095 0.00272
Se5 -0.00162 -0.00068 -0.01328
Se6 0.00259 0.00476 0.00433
Se7 0.00081 -0.00004 -0.00118
Se8 -0.00045 0.00133 -0.00205
Se9 -0.00130 -0.00049 -0.00287
Se10 -0.00882 -0.00139 0.00099
Se11 -0.01940 0.01077 -0.00317
Se12 0.09787 -0.04457 -0.00676
Se13 0.00051 0.00028 -0.00072
Se14 -0.00045 -0.00002 0.00061
Se15 0.00006 0.00026 -0.00158
Se16 -0.00165 0.00094 0.00042
Se17 0.00096 0.00023 -0.00123
Se18 0.00083 0.00108 -0.00002
Sn1 -0.00282 0.00015 0.00406
Sn2 0.00020 0.00025 0.00143
Hg1 -0.00138 -0.00054 -0.00038
Hg2 -0.00745 -0.02146 -0.00227

Se12 moved by 0.00744 0.01303 -0.00001
Si1 0.00773 0.01643 -0.00091
Si2 -0.00067 -0.00067 0.00002
Si3 0.00061 0.00292 0.00412
Si4 -0.00055 -0.00018 -0.00037
Si5 -0.00910 0.03203 0.01358
Si6 -0.00121 -0.00196 -0.00093
Se1 -0.00024 0.00071 0.00126
Se2 -0.00003 -0.00102 0.00117
Se3 0.00071 0.00063 0.00157
Se4 0.00008 -0.00059 -0.01170
Se5 0.00061 -0.00088 0.00836
Se6 -0.00812 0.00378 0.00825
Se7 0.00113 0.00099 -0.00296
Se8 -0.00135 0.00084 -0.00258
Se9 0.00020 -0.00121 -0.00104
Se10 0.00116 0.01401 -0.00197
Se11 0.00699 0.00762 0.00095
Se12 -0.00866 -0.09022 -0.01845
Se13 0.00067 0.00060 -0.00024
Se14 0.00025 0.00005 0.00139
Se15 0.00024 0.00000 -0.00097
Se16 -0.00024 0.00162 -0.00028
Se17 0.00137 0.00017 -0.00107
Se18 0.00215 0.00202 0.00213
Sn1 0.00139 -0.00133 -0.00175
Sn2 0.00017 0.00017 0.00042
Hg1 -0.00128 -0.00026 -0.00005
Hg2 0.00601 0.01372 0.00204

Se12 moved by -0.00744 -0.01303 0.00001
Si1 -0.00739 -0.01793 -0.00105
Si2 -0.00066 -0.00068 0.00094
Si3 -0.00033 -0.00274 -0.00181
Si4 0.00018 -0.00028 -0.00039
Si5 0.00993 -0.03134 -0.01574
Si6 -0.00024 -0.00078 -0.00036
Se1 -0.00030 0.00064 0.00101
Se2 0.00004 -0.00100 0.00094
Se3 0.00062 0.00063 0.00117
Se4 0.00102 0.00283 0.01073
Se5 -0.00151 0.00078 -0.00586
Se6 0.00828 -0.00446 -0.00952
Se7 0.00023 -0.00089 -0.00001
Se8 0.00001 0.00104 -0.00228
Se9 -0.00085 -0.00017 -0.00228
Se10 0.00145 -0.01666 0.00326
Se11 -0.00791 -0.00503 -0.00107
Se12 0.00977 0.09467 0.02261
Se13 0.00052 0.00030 -0.00061
Se14 -0.00047 -0.00010 0.00073
Se15 0.00011 0.00022 -0.00150
Se16 -0.00154 0.00069 0.00189
Se17 0.00086 0.00021 -0.00082
Se18 0.00065 -0.00099 -0.00083
Sn1 -0.00167 0.00099 0.00351
Sn2 0.00019 0.00023 0.00119
Hg1 -0.00160 -0.00188 -0.00235
Hg2 -0.00938 -0.01831 -0.00149

Se12 moved by 0.00181 -0.00102 0.01485
Si1 -0.00100 0.00356 0.13107
Si2 -0.00050 -0.00068 -0.00075
Si3 -0.00053 -0.00171 -0.00067
Si4 -0.00105 -0.00038 -0.00116
Si5 -0.00373 0.00832 0.02340
Si6 -0.00089 0.00211 -0.00110
Se1 -0.00036 0.00069 0.00159
Se2 -0.00006 -0.00110 0.00152
Se3 0.00085 0.00073 0.00186
Se4 0.00057 0.00153 0.00728
Se5 0.00185 -0.00002 0.01260
Se6 -0.00550 0.00988 0.01080
Se7 0.00047 -0.00083 -0.00076
Se8 -0.00050 0.00141 -0.00240
Se9 -0.00004 -0.00086 -0.00148
Se10 0.00646 -0.00406 -0.00145
Se11 0.00837 -0.00346 -0.00233
Se12 -0.00674 -0.01216 -0.18261
Se13 0.00082 0.00075 0.00023
Se14 0.00030 -0.00043 0.00183
Se15 0.00026 -0.00028 -0.00040
Se16 -0.00111 -0.00034 0.00544
Se17 0.00104 -0.00004 -0.00059
Se18 0.00122 0.00109 0.00623
Sn1 0.00174 -0.00036 -0.00092
Sn2 0.00013 0.00016 -0.00067
Hg1 -0.00030 -0.00169 -0.00351
Hg2 -0.00176 -0.00185 -0.00304

Se12 moved by -0.00181 0.00102 -0.01485
Si1 0.00140 -0.00486 -0.12315
Si2 -0.00083 -0.00067 0.00166
Si3 0.00079 0.00185 0.00292
Si4 0.00065 -0.00009 0.00037
Si5 0.00567 -0.00860 -0.02577
Si6 -0.00065 -0.00501 -0.00030
Se1 -0.00019 0.00066 0.00069
Se2 0.00007 -0.00092 0.00061
Se3 0.00048 0.00052 0.00090
Se4 0.00055 0.00073 -0.00810
Se5 -0.00269 -0.00006 -0.00980
Se6 0.00565 -0.01026 -0.01185
Se7 0.00087 0.00090 -0.00218
Se8 -0.00084 0.00048 -0.00246
Se9 -0.00059 -0.00052 -0.00181
Se10 -0.00357 0.00127 0.00275
Se11 -0.00944 0.00611 0.00222
Se12 0.00568 0.01588 0.17609
Se13 0.00038 0.00017 -0.00104
Se14 -0.00049 0.00039 0.00031
Se15 0.00010 0.00050 -0.00203
Se16 -0.00063 0.00267 -0.00385
Se17 0.00122 0.00042 -0.00127
Se18 0.00161 -0.00005 -0.00505
Sn1 -0.00199 0.00002 0.00262
Sn2 0.00023 0.00024 0.00222
Hg1 -0.00262 -0.00039 0.00117
Hg2 -0.00084 -0.00140 0.00413

Se13 moved by 0.01500 0.00000 0.00002
Si1 0.00005 -0.00052 -0.00094
Si2 -0.00273 0.00247 0.00286
Si3 0.00003 -0.00002 0.00066
Si4 0.03882 0.05670 0.00252
Si5 0.00071 0.00020 -0.00151
Si6 0.00032 -0.00126 -0.00546
Se1 0.00144 0.00184 0.00364
Se2 0.00215 -0.00302 -0.00353
Se3 0.00043 -0.00207 0.00353
Se4 0.00055 0.00105 -0.00025
Se5 -0.00026 -0.00001 0.00143
Se6 0.00020 -0.00037 -0.00046
Se7 0.00067 0.00009 -0.00148
Se8 -0.00065 0.00094 -0.00207
Se9 -0.00028 -0.00077 -0.00123
Se10 0.00144 -0.00141 0.00099
Se11 -0.00044 0.00121 0.00018
Se12 -0.00022 0.00178 0.00177
Se13 -0.05978 -0.06664 0.00250
Se14 0.01308 0.00990 0.00537
Se15 0.00281 -0.00351 -0.00122
Se16 -0.00088 0.00231 0.00202
Se17 0.00013 0.00058 0.00037
Se18 0.00163 0.00050 0.00073
Sn1 -0.00027 -0.00007 0.00041
Sn2 0.00499 0.00282 -0.00991
Hg1 -0.00265 -0.00110 -0.00088
Hg2 -0.00128 -0.00162 -0.00005

Se13 moved by -0.01500 0.00000 -0.00002
Si1 0.00031 -0.00088 -0.00029
Si2 0.00143 -0.00380 -0.00197
Si3 0.00025 0.00021 0.00163
Si4 -0.03899 -0.05533 -0.00291
Si5 0.00087 -0.00006 -0.00074
Si6 -0.00181 -0.00149 0.00409
Se1 -0.00201 -0.00053 -0.00142
Se2 -0.00210 0.00097 0.00560
Se3 0.00091 0.00333 -0.00074
Se4 0.00057 0.00122 -0.00082
Se5 -0.00064 -0.00008 0.00114
Se6 0.00007 -0.00024 -0.00085
Se7 0.00070 0.00001 -0.00150
Se8 -0.00070 0.00094 -0.00279
Se9 -0.00038 -0.00061 -0.00208
Se10 0.00139 -0.00135 0.00034
Se11 -0.00065 0.00155 -0.00029
Se12 -0.00039 0.00170 0.00134
Se13 0.06070 0.06562 -0.00428
Se14 -0.01313 -0.00976 -0.00322
Se15 -0.00247 0.00364 -0.00124
Se16 -0.00087 -0.00003 -0.00033
Se17 0.00215 -0.00019 -0.00223
Se18 0.00119 0.00056 0.00054
Sn1 -0.00001 -0.00026 0.00130
Sn2 -0.00483 -0.00242 0.01224
Hg1 -0.00025 -0.00104 -0.00159
Hg2 -0.00131 -0.00169 0.00105

Se13 moved by 0.00744 0.01303 -0.00001
Si1 -0.00020 -0.00028 -0.00128
Si2 -0.00484 -0.00010 0.01046
Si3 -0.00002 -0.00009 0.00019
Si4 0.07112 0.12418 0.00945
Si5 0.00070 0.00041 -0.00195
Si6 0.00016 -0.00008 -0.00569
Se1 0.00371 0.00355 0.00575
Se2 -0.00064 -0.00194 -0.00080
Se3 0.00028 -0.00039 -0.00202
Se4 0.00048 0.00097 0.00015
Se5 -0.00001 -0.00002 0.00165
Se6 0.00029 -0.00051 -0.00019
Se7 0.00061 0.00007 -0.00129
Se8 -0.00079 0.00088 -0.00169
Se9 -0.00008 -0.00062 -0.00142
Se10 0.00154 -0.00150 0.00136
Se11 -0.00044 0.00119 0.00043
Se12 -0.00011 0.00182 0.00190
Se13 -0.08917 -0.16028 -0.00590
Se14 0.00840 0.00974 0.00547
Se15 0.00505 0.01444 -0.00637
Se16 -0.00117 0.00227 0.00169
Se17 0.00116 0.00169 0.00201
Se18 0.00191 -0.00016 0.00080
Sn1 -0.00022 0.00007 0.00001
Sn2 0.00564 0.00817 -0.01083
Hg1 -0.00196 -0.00179 -0.00177
Hg2 -0.00138 -0.00171 -0.00011

Se13 moved by -0.00744 -0.01303 0.00001
Si1 0.00056 -0.00112 0.00005
Si2 0.00355 -0.00121 -0.00938
Si3 0.00029 0.00027 0.00210
Si4 -0.06676 -0.11615 -0.00872
Si5 0.00089 -0.00028 -0.00030
Si6 -0.00163 -0.00273 0.00430
Se1 -0.00431 -0.00228 -0.00358
Se2 0.00063 -0.00007 0.00293
Se3 0.00102 0.00161 0.00478
Se4 0.00064 0.00130 -0.00122
Se5 -0.00089 -0.00007 0.00092
Se6 -0.00002 -0.00010 -0.00111
Se7 0.00076 0.00004 -0.00169
Se8 -0.00055 0.00100 -0.00317
Se9 -0.00058 -0.00077 -0.00188
Se10 0.00129 -0.00126 -0.00002
Se11 -0.00066 0.00156 -0.00054
Se12 -0.00049 0.00165 0.00121
Se13 0.08550 0.15237 0.00292
Se14 -0.00833 -0.00972 -0.00328
Se15 -0.00481 -0.01393 0.00380
Se16 -0.00060 0.00004 0.00000
Se17 0.00114 -0.00121 -0.00374
Se18 0.00091 0.00121 0.00048
Sn1 -0.00005 -0.00039 0.00170
Sn2 -0.00534 -0.00781 0.01301
Hg1 -0.00095 -0.00036 -0.00065
Hg2 -0.00121 -0.00159 0.00110

Se13 moved by 0.00181 -0.00102 0.01485
Si1 -0.00041 0.00031 -0.00195
Si2 0.00187 0.00068 0.00798
Si3 0.00002 -0.00047 -0.00059
Si4 0.00002 -0.00303 0.01868
Si5 -0.00019 0.00047 -0.00268
Si6 -0.00406 -0.00125 0.00242
Se1 -0.00091 0.00023 -0.00074
Se2 -0.00248 0.00001 0.00255
Se3 0.00088 -0.00279 0.00561
Se4 0.00040 0.00084 0.00092
Se5 0.00028 0.00009 0.00196
Se6 0.00059 -0.00069 0.00036
Se7 0.00058 0.00009 -0.00104
Se8 -0.00051 0.00074 -0.00170
Se9 -0.00056 -0.00041 -0.00062
Se10 0.00101 -0.00168 0.00129
Se11 0.00006 0.00163 0.00133
Se12 -0.00001 0.00178 0.00215
Se13 0.00123 -0.00452 -0.15451
Se14 0.00266 0.00221 -0.00204
Se15 -0.00057 0.00009 -0.00753
Se16 0.00137 -0.00084 0.00266
Se17 0.01026 0.01079 0.00861
Se18 -0.00130 -0.00026 0.00371
Sn1 -0.00027 -0.00006 -0.00125
Sn2 -0.00770 -0.00156 0.11479
Hg1 -0.00103 -0.00057 0.00089
Hg2 -0.00123 -0.00186 -0.00128

Se13 moved by -0.00181 0.00102 -0.01485
Si1 0.00078 -0.00173 0.00076
Si2 -0.00323 -0.00206 -0.00739
Si3 0.00026 0.00066 0.00293
Si4 -0.00062 0.00226 -0.01962
Si5 0.00177 -0.00038 0.00048
Si6 0.00261 -0.00159 -0.00369
Se1 0.00031 0.00102 0.00296
Se2 0.00267 -0.00206 -0.00053
Se3 0.00038 0.00427 -0.00307
Se4 0.00072 0.00144 -0.00203
Se5 -0.00120 -0.00018 0.00058
Se6 -0.00034 0.00010 -0.00170
Se7 0.00079 0.00001 -0.00195
Se8 -0.00084 0.00115 -0.00318
Se9 -0.00009 -0.00098 -0.00271
Se10 0.00178 -0.00107 -0.00004
Se11 -0.00116 0.00113 -0.00147
Se12 -0.00061 0.00169 0.00094
Se13 -0.00030 0.00640 0.16111
Se14 -0.00296 -0.00235 0.00414
Se15 0.00088 -0.00003 0.00525
Se16 -0.00310 0.00303 -0.00093
Se17 -0.00791 -0.01020 -0.01027
Se18 0.00400 0.00131 -0.00234
Sn1 0.00000 -0.00027 0.00302
Sn2 0.00862 0.00142 -0.12043
Hg1 -0.00187 -0.00156 -0.00310
Hg2 -0.00135 -0.00143 0.00227

Se14 moved by 0.01500 0.00000 0.00002
Si1 -0.00019 -0.00043 -0.00151
Si2 0.00066 -0.00087 -0.00403
Si3 0.00004 -0.00003 0.00012
Si4 0.13263 -0.00138 -0.03722
Si5 0.00070 -0.00040 -0.00246
Si6 0.01734 -0.00013 -0.01153
Se1 -0.00080 0.00080 0.00250
Se2 -0.00031 -0.00141 0.00222
Se3 0.00090 0.00088 0.00161
Se4 0.00045 0.00097 0.00039
Se5 -0.00010 0.00004 0.00178
Se6 0.00017 -0.00018 -0.00031
Se7 0.00058 0.00004 -0.00108
Se8 -0.00059 0.00085 -0.00203
Se9 -0.00035 -0.00060 -0.00133
Se10 0.00138 -0.00049 0.00150
Se11 -0.00018 0.00058 0.00070
Se12 0.00002 0.00196 0.00192
Se13 0.01363 0.00252 0.00098
Se14 -0.18760 -0.00124 0.04403
Se15 0.01326 -0.00071 0.00235
Se16 0.00109 0.00624 0.01148
Se17 0.01001 0.00181 -0.01391
Se18 0.00018 -0.00212 0.00765
Sn1 -0.00007 -0.00013 -0.00030
Sn2 0.00062 -0.00024 -0.00199
Hg1 -0.00223 -0.00452 -0.00004
Hg2 -0.00124 -0.00180 -0.00149

Se14 moved by -0.01500 0.00000 -0.00002
Si1 0.00056 -0.00099 0.00032
Si2 -0.00199 -0.00044 0.00497
Si3 0.00024 0.00021 0.00220
Si4 -0.14270 0.00084 0.03913
Si5 0.00089 0.00053 0.00024
Si6 -0.01873 -0.00270 0.00966
Se1 0.00023 0.00060 -0.00026
Se2 0.00033 -0.00063 -0.00012
Se3 0.00042 0.00038 0.00115
Se4 0.00067 0.00130 -0.00149
Se5 -0.00082 -0.00013 0.00078
Se6 0.00010 -0.00042 -0.00101
Se7 0.00079 0.00006 -0.00191
Se8 -0.00075 0.00104 -0.00284
Se9 -0.00030 -0.00079 -0.00199
Se10 0.00144 -0.00227 -0.00018
Se11 -0.00092 0.00219 -0.00084
Se12 -0.00064 0.00151 0.00117
Se13 -0.01258 -0.00179 -0.00179
Se14 0.19756 0.00121 -0.04420
Se15 -0.01303 0.00109 -0.00484
Se16 -0.00293 -0.00393 -0.00979
Se17 -0.00793 -0.00141 0.01231
Se18 0.00257 0.00319 -0.00643
Sn1 -0.00021 -0.00019 0.00204
Sn2 -0.00025 0.00061 0.00359
Hg1 -0.00065 0.00242 -0.00236
Hg2 -0.00136 -0.00149 0.00251

Se14 moved by 0.00744 0.01303 -0.00001
Si1 -0.00009 -0.00075 -0.00091
Si2 -0.00120 -0.00016 -0.00002
Si3 0.00007 0.00001 0.00070
Si4 0.06670 0.00760 -0.01968
Si5 0.00159 0.00019 -0.00163
Si6 0.00899 0.00914 -0.00907
Se1 -0.00014 0.00051 0.00143
Se2 -0.00026 -0.00129 0.00186
Se3 0.00098 0.00060 0.00153
Se4 0.00052 0.00108 -0.00004
Se5 -0.00033 -0.00006 0.00158
Se6 0.00007 -0.00028 -0.00056
Se7 0.00062 0.00003 -0.00133
Se8 -0.00062 0.00092 -0.00228
Se9 -0.00031 -0.00067 -0.00154
Se10 0.00128 -0.00100 0.00122
Se11 -0.00115 0.00153 -0.00064
Se12 -0.00015 0.00193 0.00138
Se13 0.01550 0.00636 0.00156
Se14 -0.09581 -0.02709 0.02801
Se15 -0.00029 0.00409 -0.00168
Se16 0.00241 0.00428 0.01138
Se17 0.00365 -0.00400 -0.00645
Se18 -0.00113 0.00069 -0.00263
Sn1 -0.00010 -0.00011 0.00042
Sn2 0.00103 0.00088 -0.00171
Hg1 -0.00001 -0.00255 -0.00183
Hg2 -0.00183 -0.00191 0.00095

Se14 moved by -0.00744 -0.01303 0.00001
Si1 0.00046 -0.00065 -0.00029
Si2 -0.00011 -0.00121 0.00091
Si3 0.00021 0.00018 0.00161
Si4 -0.06883 -0.00740 0.01925
Si5 0.00000 -0.00007 -0.00061
Si6 -0.01035 -0.01175 0.00698
Se1 -0.00041 0.00086 0.00085
Se2 0.00028 -0.00073 0.00025
Se3 0.00037 0.00067 0.00122
Se4 0.00059 0.00119 -0.00104
Se5 -0.00058 -0.00003 0.00098
Se6 0.00020 -0.00032 -0.00076
Se7 0.00075 0.00007 -0.00165
Se8 -0.00073 0.00096 -0.00259
Se9 -0.00034 -0.00072 -0.00178
Se10 0.00154 -0.00175 0.00010
Se11 0.00004 0.00123 0.00051
Se12 -0.00046 0.00155 0.00172
Se13 -0.01455 -0.00549 -0.00241
Se14 0.09734 0.02600 -0.02550
Se15 0.00069 -0.00384 -0.00073
Se16 -0.00413 -0.00196 -0.00956
Se17 -0.00138 0.00447 0.00457
Se18 0.00395 0.00039 0.00384
Sn1 -0.00017 -0.00022 0.00131
Sn2 -0.00072 -0.00045 0.00333
Hg1 -0.00288 0.00040 -0.00058
Hg2 -0.00076 -0.00139 0.00008

Se14 moved by 0.00181 -0.00102 0.01485
Si1 -0.00061 0.00026 -0.00209
Si2 -0.00101 -0.00153 -0.00436
Si3 0.00006 -0.00008 -0.00067
Si4 -0.02374 -0.00139 0.03279
Si5 0.00011 0.00020 -0.00292
Si6 -0.00430 -0.00318 0.13186
Se1 0.00037 -0.00083 0.00480
Se2 0.00028 0.00039 0.00343
Se3 0.00071 0.00107 0.00244
Se4 0.00034 0.00075 0.00101
Se5 0.00032 0.00012 0.00202
Se6 0.00051 -0.00069 0.00038
Se7 0.00056 0.00001 -0.00079
Se8 -0.00057 0.00078 -0.00173
Se9 -0.00037 -0.00049 -0.00115
Se10 0.00150 -0.00159 0.00154
Se11 0.00053 0.00056 0.00132
Se12 0.00017 0.00189 0.00234
Se13 0.00584 0.00289 -0.00375
Se14 0.02015 0.00732 -0.18311
Se15 0.00880 -0.00373 -0.00177
Se16 0.00296 0.00320 0.00683
Se17 -0.01201 -0.00090 0.00991
Se18 0.00298 -0.00266 0.00828
Sn1 -0.00010 -0.00016 -0.00127
Sn2 -0.00089 0.00080 -0.00299
Hg1 -0.00131 -0.00098 -0.00093
Hg2 -0.00129 -0.00201 -0.00143

Se14 moved by -0.00181 0.00102 -0.01485
Si1 0.00097 -0.00166 0.00087
Si2 -0.00032 0.00021 0.00528
Si3 0.00022 0.00027 0.00296
Si4 0.02391 0.00090 -0.03402
Si5 0.00146 -0.00009 0.00066
Si6 0.00302 0.00021 -0.12392
Se1 -0.00097 0.00223 -0.00265
Se2 -0.00028 -0.00247 -0.00138
Se3 0.00063 0.00019 0.00030
Se4 0.00077 0.00152 -0.00208
Se5 -0.00122 -0.00020 0.00053
Se6 -0.00024 0.00008 -0.00169
Se7 0.00080 0.00010 -0.00218
Se8 -0.00077 0.00110 -0.00313
Se9 -0.00029 -0.00090 -0.00216
Se10 0.00133 -0.00117 -0.00023
Se11 -0.00161 0.00218 -0.00142
Se12 -0.00078 0.00159 0.00076
Se13 -0.00450 -0.00199 0.00298
Se14 -0.02115 -0.00712 0.17592
Se15 -0.00836 0.00400 -0.00063
Se16 -0.00464 -0.00090 -0.00502
Se17 0.01394 0.00129 -0.01148
Se18 -0.00012 0.00363 -0.00677
Sn1 -0.00017 -0.00017 0.00298
Sn2 0.00127 -0.00040 0.00459
Hg1 -0.00161 -0.00113 -0.00147
Hg2 -0.00130 -0.00129 0.00239

Se15 moved by 0.01500 0.00000 0.00002
Si1 -0.00008 -0.00048 -0.00104
Si2 0.01196 -0.00677 -0.01659
Si3 0.00028 0.00006 0.00057
Si4 0.04162 -0.05555 0.01168
Si5 0.00071 0.00019 -0.00168
Si6 0.00149 -0.00123 -0.00571
Se1 0.00369 0.00219 -0.00840
Se2 0.00244 -0.00455 0.00774
Se3 -0.00010 0.00545 0.00690
Se4 0.00052 0.00106 -0.00010
Se5 -0.00030 0.00004 0.00159
Se6 0.00024 -0.00041 -0.00038
Se7 0.00067 0.00026 -0.00099
Se8 -0.00075 0.00065 -0.00272
Se9 -0.00035 -0.00068 -0.00133
Se10 0.00137 -0.00132 0.00107
Se11 -0.00042 0.00125 0.00029
Se12 -0.00019 0.00175 0.00163
Se13 0.00322 0.00465 -0.00120
Se14 0.01312 -0.00819 0.00761
Se15 -0.07386 0.06728 -0.00410
Se16 -0.00165 0.00141 0.00132
Se17 -0.00040 0.00032 -0.00080
Se18 0.00121 0.00014 0.00178
Sn1 -0.00004 -0.00040 0.00034
Sn2 -0.00179 -0.00351 0.00391
Hg1 -0.00125 -0.00183 -0.00156
Hg2 -0.00135 -0.00180 0.00019

Se15 moved by -0.01500 0.00000 -0.00002
Si1 0.00044 -0.00091 -0.00018
Si2 -0.01370 0.00555 0.01841
Si3 -0.00001 0.00012 0.00172
Si4 -0.04185 0.05337 -0.01174
Si5 0.00087 -0.00006 -0.00057
Si6 -0.00296 -0.00160 0.00433
Se1 -0.00420 -0.00081 0.01058
Se2 -0.00242 0.00259 -0.00574
Se3 0.00146 -0.00420 -0.00412
Se4 0.00060 0.00121 -0.00097
Se5 -0.00060 -0.00013 0.00097
Se6 0.00003 -0.00020 -0.00093
Se7 0.00070 -0.00015 -0.00199
Se8 -0.00060 0.00123 -0.00214
Se9 -0.00031 -0.00071 -0.00198
Se10 0.00146 -0.00144 0.00026
Se11 -0.00066 0.00150 -0.00039
Se12 -0.00041 0.00172 0.00149
Se13 -0.00205 -0.00368 0.00035
Se14 -0.01316 0.00794 -0.00540
Se15 0.07415 -0.06538 0.00025
Se16 -0.00009 0.00089 0.00036
Se17 0.00267 0.00006 -0.00107
Se18 0.00160 0.00090 -0.00048
Sn1 -0.00024 0.00007 0.00137
Sn2 0.00220 0.00391 -0.00235
Hg1 -0.00166 -0.00030 -0.00083
Hg2 -0.00124 -0.00150 0.00079

Se15 moved by 0.00744 0.01303 -0.00001
Si1 0.00029 -0.00093 -0.00029
Si2 0.00090 0.01337 0.01497
Si3 0.00021 -0.00009 0.00154
Si4 -0.02750 0.05669 -0.01118
Si5 0.00090 -0.00004 -0.00080
Si6 -0.00060 -0.00057 -0.00038
Se1 0.00261 -0.00046 -0.00453
Se2 -0.00397 0.00276 -0.00558
Se3 0.00104 0.00347 0.01067
Se4 0.00061 0.00124 -0.00078
Se5 -0.00058 0.00001 0.00117
Se6 0.00010 -0.00023 -0.00085
Se7 0.00057 0.00028 -0.00194
Se8 -0.00058 0.00098 -0.00288
Se9 -0.00034 -0.00072 -0.00151
Se10 0.00136 -0.00128 0.00043
Se11 -0.00069 0.00151 -0.00037
Se12 -0.00038 0.00170 0.00126
Se13 -0.00116 0.01836 0.00075
Se14 0.00560 0.00039 0.00127
Se15 0.02042 -0.08937 0.00097
Se16 -0.00127 0.00066 0.00049
Se17 0.00126 -0.00057 -0.00067
Se18 0.00150 0.00046 0.00106
Sn1 -0.00036 -0.00032 0.00132
Sn2 0.00242 -0.00429 -0.00455
Hg1 -0.00099 -0.00127 -0.00077
Hg2 -0.00140 -0.00176 0.00118

Se15 moved by -0.00744 -0.01303 0.00001
Si1 0.00007 -0.00047 -0.00092
Si2 -0.00215 -0.01437 -0.01313
Si3 0.00007 0.00028 0.00076
Si4 0.02842 -0.05784 0.01100
Si5 0.00068 0.00017 -0.00145
Si6 -0.00091 -0.00221 -0.00085
Se1 -0.00319 0.00176 0.00682
Se2 0.00392 -0.00475 0.00759
Se3 0.00025 -0.00220 -0.00800
Se4 0.00050 0.00103 -0.00029
Se5 -0.00032 -0.00010 0.00140
Se6 0.00017 -0.00038 -0.00046
Se7 0.00079 -0.00018 -0.00104
Se8 -0.00076 0.00090 -0.00198
Se9 -0.00032 -0.00067 -0.00180
Se10 0.00146 -0.00148 0.00089
Se11 -0.00040 0.00125 0.00025
Se12 -0.00023 0.00177 0.00185
Se13 0.00243 -0.01770 -0.00156
Se14 -0.00588 -0.00042 0.00079
Se15 -0.02138 0.09024 -0.00490
Se16 -0.00050 0.00160 0.00119
Se17 0.00102 0.00088 -0.00114
Se18 0.00131 0.00058 0.00019
Sn1 0.00008 -0.00001 0.00039
Sn2 -0.00203 0.00469 0.00622
Hg1 -0.00190 -0.00085 -0.00164
Hg2 -0.00120 -0.00154 -0.00018

Se15 moved by 0.00181 -0.00102 0.01485
Si1 -0.00061 0.00056 -0.00221
Si2 -0.01105 0.01346 0.13274
Si3 -0.00025 0.00033 -0.00097
Si4 0.01619 -0.02140 0.02082
Si5 0.00040 0.00107 -0.00294
Si6 -0.00441 -0.00102 0.00004
Se1 -0.00647 0.00013 0.00677
Se2 0.00270 -0.00457 0.00444
Se3 0.00159 0.00748 0.00819
Se4 0.00038 0.00052 0.00114
Se5 0.00034 0.00014 0.00221
Se6 0.00055 -0.00092 0.00054
Se7 0.00035 0.00015 -0.00065
Se8 -0.00047 0.00083 -0.00135
Se9 -0.00037 -0.00069 -0.00111
Se10 0.00114 -0.00221 0.00196
Se11 -0.00021 0.00117 0.00104
Se12 0.00006 0.00185 0.00237
Se13 0.00117 -0.00607 -0.00741
Se14 0.00511 -0.00392 0.00085
Se15 -0.01590 0.02299 -0.19093
Se16 -0.00164 0.00144 0.00375
Se17 0.00867 -0.00990 0.00878
Se18 0.00256 0.00111 0.00420
Sn1 0.00025 -0.00025 -0.00156
Sn2 0.00204 -0.00031 0.01283
Hg1 -0.00068 -0.00038 -0.00238
Hg2 -0.00148 -0.00157 -0.00115

Se15 moved by -0.00181 0.00102 -0.01485
Si1 0.00098 -0.00197 0.00101
Si2 0.01056 -0.01567 -0.14157
Si3 0.00053 -0.00015 0.00329
Si4 -0.01612 0.02002 -0.02157
Si5 0.00118 -0.00095 0.00072
Si6 0.00291 -0.00174 -0.00129
Se1 0.00608 0.00120 -0.00465
Se2 -0.00277 0.00271 -0.00254
Se3 -0.00030 -0.00642 -0.00567
Se4 0.00074 0.00175 -0.00223
Se5 -0.00125 -0.00022 0.00034
Se6 -0.00029 0.00032 -0.00186
Se7 0.00102 -0.00005 -0.00233
Se8 -0.00088 0.00105 -0.00351
Se9 -0.00028 -0.00069 -0.00220
Se10 0.00168 -0.00054 -0.00066
Se11 -0.00089 0.00159 -0.00117
Se12 -0.00068 0.00163 0.00073
Se13 0.00002 0.00705 0.00659
Se14 -0.00531 0.00388 0.00118
Se15 0.01487 -0.02090 0.19855
Se16 -0.00019 0.00083 -0.00198
Se17 -0.00629 0.01008 -0.01036
Se18 0.00024 0.00000 -0.00285
Sn1 -0.00053 -0.00007 0.00330
Sn2 -0.00170 0.00072 -0.01144
Hg1 -0.00220 -0.00175 0.00002
Hg2 -0.00111 -0.00172 0.00216

Se16 moved by 0.01500 0.00000 0.00002
Si1 -0.00096 -0.00096 -0.00094
Si2 0.00011 -0.00096 0.00095
Si3 0.00007 -0.00016 0.00052
Si4 -0.00106 0.00090 -0.00269
Si5 0.00266 0.00039 -0.00158
Si6 0.07742 0.06514 0.04134
Se1 0.00029 0.00082 0.00077
Se2 -0.00005 -0.00079 0.00141
Se3 0.00065 0.00062 0.00142
Se4 0.00053 0.00116 0.00030
Se5 -0.00032 -0.00016 0.00144
Se6 0.00008 -0.00013 -0.00039
Se7 0.00059 -0.00003 -0.00118
Se8 -0.00058 0.00096 -0.00233
Se9 -0.00033 -0.00063 -0.00152
Se10 0.00156 -0.00141 0.00159
Se11 -0.00046 0.00117 -0.00166
Se12 0.00046 0.00206 0.00124
Se13 0.00059 0.00013 0.00182
Se14 0.00194 0.00259 0.00480
Se15 -0.00061 0.00012 -0.00187
Se16 -0.14378 -0.02745 -0.04583
Se17 0.01951 0.00600 0.00285
Se18 0.00855 -0.00367 0.00140
Sn1 -0.00014 -0.00006 0.00042
Sn2 0.00014 0.00025 -0.00022
Hg1 0.03513 -0.04441 -0.00411
Hg2 -0.00198 -0.00149 0.00206

Se16 moved by -0.01500 0.00000 -0.00002
Si1 0.00132 -0.00043 -0.00028
Si2 -0.00142 -0.00038 0.00001
Si3 0.00021 0.00034 0.00179
Si4 0.00066 -0.00134 0.00196
Si5 -0.00109 -0.00029 -0.00064
Si6 -0.08023 -0.07107 -0.04461
Se1 -0.00083 0.00053 0.00148
Se2 0.00006 -0.00123 0.00070
Se3 0.00068 0.00063 0.00133
Se4 0.00058 0.00111 -0.00139
Se5 -0.00059 0.00007 0.00111
Se6 0.00018 -0.00047 -0.00092
Se7 0.00078 0.00013 -0.00180
Se8 -0.00077 0.00093 -0.00254
Se9 -0.00032 -0.00075 -0.00180
Se10 0.00126 -0.00137 -0.00034
Se11 -0.00064 0.00159 0.00156
Se12 -0.00106 0.00143 0.00185
Se13 0.00060 0.00078 -0.00266
Se14 -0.00210 -0.00267 -0.00275
Se15 0.00094 0.00011 -0.00060
Se16 0.14442 0.03100 0.04927
Se17 -0.01755 -0.00594 -0.00476
Se18 -0.00580 0.00486 -0.00011
Sn1 -0.00014 -0.00027 0.00131
Sn2 0.00023 0.00014 0.00181
Hg1 -0.03878 0.04436 0.00208
Hg2 -0.00061 -0.00182 -0.00108

Se16 moved by 0.00744 0.01303 -0.00001
Si1 -0.00048 -0.00066 -0.00092
Si2 -0.00042 -0.00106 -0.00013
Si3 0.00010 -0.00007 0.00033
Si4 -0.00239 0.00034 -0.00023
Si5 0.00298 0.00258 -0.00230
Si6 0.08630 0.09915 0.05822
Se1 0.00007 0.00059 0.00120
Se2 -0.00005 -0.00079 0.00148
Se3 0.00066 0.00093 0.00131
Se4 0.00045 0.00093 0.00023
Se5 -0.00028 -0.00032 0.00174
Se6 0.00033 -0.00086 -0.00066
Se7 0.00058 0.00013 -0.00108
Se8 -0.00058 0.00091 -0.00218
Se9 -0.00036 -0.00063 -0.00147
Se10 0.00130 0.00311 0.00971
Se11 -0.00127 0.00149 -0.00126
Se12 0.00025 0.00225 0.00008
Se13 0.00160 0.00082 -0.00109
Se14 0.00526 0.00186 0.00418
Se15 0.00001 -0.00048 -0.00134
Se16 -0.09447 -0.14956 -0.07248
Se17 0.00947 0.01006 0.00087
Se18 0.01383 0.02314 0.00217
Sn1 -0.00020 0.00002 -0.00012
Sn2 -0.00011 0.00088 0.00012
Hg1 -0.01926 0.00749 -0.00145
Hg2 -0.00334 -0.00227 0.00508

Se16 moved by -0.00744 -0.01303 0.00001
Si1 0.00085 -0.00072 -0.00028
Si2 -0.00091 -0.00029 0.00107
Si3 0.00019 0.00026 0.00198
Si4 0.00206 -0.00079 -0.00049
Si5 -0.00141 -0.00241 0.00007
Si6 -0.09361 -0.10816 -0.06444
Se1 -0.00062 0.00076 0.00107
Se2 0.00006 -0.00123 0.00063
Se3 0.00067 0.00033 0.00143
Se4 0.00067 0.00133 -0.00133
Se5 -0.00063 0.00022 0.00081
Se6 -0.00005 0.00023 -0.00065
Se7 0.00079 -0.00002 -0.00190
Se8 -0.00076 0.00097 -0.00269
Se9 -0.00030 -0.00076 -0.00185
Se10 0.00151 -0.00586 -0.00825
Se11 0.00022 0.00126 0.00114
Se12 -0.00086 0.00121 0.00304
Se13 -0.00042 0.00007 0.00026
Se14 -0.00554 -0.00194 -0.00215
Se15 0.00033 0.00071 -0.00110
Se16 0.09908 0.15830 0.07901
Se17 -0.00747 -0.00974 -0.00285
Se18 -0.01089 -0.02257 -0.00087
Sn1 -0.00008 -0.00035 0.00185
Sn2 0.00047 -0.00048 0.00149
Hg1 0.01595 -0.00932 -0.00091
Hg2 0.00073 -0.00106 -0.00407

Se16 moved by 0.00181 -0.00102 0.01485
Si1 -0.00079 -0.00155 -0.00031
Si2 -0.00139 -0.00092 -0.00091
Si3 -0.00019 -0.00033 -0.00074
Si4 -0.00523 0.00117 0.00515
Si5 0.00226 0.00125 -0.00185
Si6 0.04639 0.04330 0.04267
Se1 -0.00079 0.00046 0.00182
Se2 0.00013 -0.00073 0.00150
Se3 0.00086 0.00049 0.00184
Se4 0.00040 0.00097 0.00179
Se5 0.00013 -0.00007 0.00274
Se6 0.00018 -0.00046 -0.00064
Se7 0.00041 -0.00011 -0.00065
Se8 -0.00046 0.00085 -0.00188
Se9 -0.00029 -0.00052 -0.00110
Se10 0.00226 0.00232 0.00775
Se11 -0.00222 0.00140 -0.00009
Se12 0.00016 0.00026 0.00619
Se13 0.00166 0.00068 0.00166
Se14 0.01024 0.00611 0.00635
Se15 0.00055 -0.00050 0.00141
Se16 -0.06302 -0.04999 -0.06097
Se17 0.00596 0.00366 -0.00476
Se18 0.00489 0.00006 -0.00458
Sn1 -0.00001 0.00000 -0.00119
Sn2 0.00025 0.00004 -0.00112
Hg1 -0.00064 -0.00711 -0.00354
Hg2 -0.00171 -0.00074 0.00346

Se16 moved by -0.00181 0.00102 -0.01485
Si1 0.00115 0.00011 -0.00082
Si2 0.00007 -0.00043 0.00184
Si3 0.00046 0.00051 0.00302
Si4 0.00493 -0.00165 -0.00600
Si5 -0.00068 -0.00112 -0.00035
Si6 -0.04875 -0.04754 -0.04384
Se1 0.00025 0.00089 0.00046
Se2 -0.00012 -0.00129 0.00062
Se3 0.00048 0.00077 0.00090
Se4 0.00072 0.00130 -0.00284
Se5 -0.00104 -0.00002 -0.00016
Se6 0.00009 -0.00015 -0.00069
Se7 0.00095 0.00022 -0.00232
Se8 -0.00088 0.00104 -0.00299
Se9 -0.00036 -0.00087 -0.00221
Se10 0.00056 -0.00503 -0.00636
Se11 0.00110 0.00135 -0.00002
Se12 -0.00078 0.00316 -0.00293
Se13 -0.00050 0.00024 -0.00251
Se14 -0.01061 -0.00630 -0.00445
Se15 -0.00017 0.00074 -0.00393
Se16 0.06188 0.05424 0.06229
Se17 -0.00370 -0.00326 0.00300
Se18 -0.00211 0.00091 0.00586
Sn1 -0.00026 -0.00033 0.00290
Sn2 0.00011 0.00038 0.00270
Hg1 -0.00193 0.00467 0.00129
Hg2 -0.00087 -0.00255 -0.00245

Se17 moved by 0.01500 0.00000 0.00002
Si1 -0.00003 -0.00054 -0.00098
Si2 -0.00030 -0.00280 -0.00059
Si3 0.00006 0.00006 0.00072
Si4 0.01822 0.00083 -0.00350
Si5 0.00018 -0.00048 -0.00134
Si6 0.10460 -0.00854 -0.03401
Se1 -0.00003 0.00145 0.00171
Se2 0.00022 -0.00187 0.00239
Se3 0.00125 0.00076 0.00112
Se4 0.00053 0.00110 -0.00014
Se5 -0.00028 -0.00004 0.00148
Se6 0.00030 -0.00017 -0.00044
Se7 0.00067 0.00004 -0.00128
Se8 -0.00068 0.00088 -0.00222
Se9 -0.00030 -0.00065 -0.00157
Se10 0.00158 -0.00005 -0.00055
Se11 0.00009 0.00176 0.00075
Se12 -0.00015 0.00194 0.00147
Se13 -0.00041 0.00106 0.00898
Se14 0.00896 -0.00228 -0.01342
Se15 -0.00137 0.00116 0.00664
Se16 0.01766 0.00039 0.00343
Se17 -0.16157 0.01266 0.02820
Se18 0.01823 -0.00140 0.00267
Sn1 -0.00009 -0.00013 0.00041
Sn2 0.00010 0.00191 -0.00089
Hg1 -0.00642 -0.00525 0.00086
Hg2 -0.00104 -0.00181 0.00009

Se17 moved by -0.01500 0.00000 -0.00002
Si1 0.00039 -0.00084 -0.00024
Si2 -0.00100 0.00145 0.00148
Si3 0.00022 0.00013 0.00157
Si4 -0.01853 -0.00129 0.00345
Si5 0.00136 0.00061 -0.00092
Si6 -0.09808 0.00477 0.03051
Se1 -0.00053 -0.00011 0.00056
Se2 -0.00020 -0.00016 -0.00027
Se3 0.00008 0.00050 0.00164
Se4 0.00058 0.00116 -0.00093
Se5 -0.00062 -0.00005 0.00108
Se6 -0.00002 -0.00045 -0.00086
Se7 0.00070 0.00007 -0.00170
Se8 -0.00067 0.00100 -0.00264
Se9 -0.00035 -0.00073 -0.00174
Se10 0.00126 -0.00270 0.00186
Se11 -0.00117 0.00104 -0.00084
Se12 -0.00046 0.00153 0.00165
Se13 0.00163 -0.00014 -0.00972
Se14 -0.00899 0.00221 0.01526
Se15 0.00172 -0.00090 -0.00900
Se16 -0.01941 0.00204 -0.00167
Se17 0.15542 -0.01130 -0.02857
Se18 -0.01539 0.00236 -0.00141
Sn1 -0.00019 -0.00020 0.00129
Sn2 0.00028 -0.00150 0.00245
Hg1 0.00352 0.00301 -0.00321
Hg2 -0.00156 -0.00150 0.00091

Se17 moved by 0.00744 0.01303 -0.00001
Si1 0.00017 -0.00088 -0.00070
Si2 -0.00239 -0.00002 0.00305
Si3 0.00010 0.00004 0.00126
Si4 0.00944 0.01327 0.01052
Si5 0.00103 -0.00040 -0.00109
Si6 0.03151 0.00627 -0.01480
Se1 0.00038 0.00137 0.00190
Se2 -0.00044 -0.00092 0.00038
Se3 0.00097 -0.00003 0.00114
Se4 0.00058 0.00124 -0.00059
Se5 -0.00050 -0.00010 0.00120
Se6 0.00007 -0.00004 -0.00069
Se7 0.00069 0.00004 -0.00159
Se8 -0.00067 0.00098 -0.00243
Se9 -0.00029 -0.00070 -0.00168
Se10 0.00182 0.00023 -0.00204
Se11 -0.00014 0.00145 0.00097
Se12 -0.00026 0.00184 0.00131
Se13 0.00040 0.00199 0.01337
Se14 0.00574 -0.00622 -0.00754
Se15 -0.00048 -0.00017 -0.00615
Se16 0.01357 0.00762 0.00501
Se17 -0.06722 -0.04427 0.00144
Se18 0.00209 0.01029 -0.00056
Sn1 -0.00016 -0.00010 0.00107
Sn2 0.00188 0.00164 -0.00192
Hg1 0.00370 0.00672 -0.00087
Hg2 -0.00160 -0.00116 0.00004

Se17 moved by -0.00744 -0.01303 0.00001
Si1 0.00018 -0.00052 -0.00052
Si2 0.00108 -0.00134 -0.00215
Si3 0.00018 0.00015 0.00104
Si4 -0.00985 -0.01364 -0.01058
Si5 0.00052 0.00052 -0.00116
Si6 -0.03212 -0.00943 0.01341
Se1 -0.00094 -0.00003 0.00036
Se2 0.00045 -0.00111 0.00175
Se3 0.00036 0.00130 0.00161
Se4 0.00053 0.00103 -0.00048
Se5 -0.00040 0.00001 0.00137
Se6 0.00021 -0.00057 -0.00062
Se7 0.00068 0.00006 -0.00139
Se8 -0.00067 0.00090 -0.00244
Se9 -0.00037 -0.00069 -0.00163
Se10 0.00102 -0.00295 0.00339
Se11 -0.00094 0.00132 -0.00106
Se12 -0.00035 0.00164 0.00180
Se13 0.00077 -0.00115 -0.01437
Se14 -0.00599 0.00608 0.00966
Se15 0.00081 0.00041 0.00376
Se16 -0.01516 -0.00545 -0.00330
Se17 0.06915 0.04588 -0.00413
Se18 0.00046 -0.00913 0.00184
Sn1 -0.00011 -0.00023 0.00065
Sn2 -0.00154 -0.00125 0.00351
Hg1 -0.00696 -0.00967 -0.00129
Hg2 -0.00099 -0.00214 0.00096

Se17 moved by 0.00181 -0.00102 0.01485
Si1 -0.00061 0.00052 -0.00141
Si2 0.00092 -0.00258 -0.00199
Si3 0.00003 0.00001 -0.00057
Si4 -0.00217 0.00931 0.12926
Si5 0.00189 0.00304 -0.00140
Si6 -0.01289 -0.00205 0.02800
Se1 0.00004 0.00094 0.00126
Se2 0.00072 -0.00186 0.00217
Se3 0.00039 0.00095 0.00158
Se4 0.00035 0.00060 0.00073
Se5 0.00028 -0.00002 0.00200
Se6 0.00055 -0.00158 0.00062
Se7 0.00056 0.00007 -0.00079
Se8 -0.00061 0.00076 -0.00175
Se9 -0.00036 -0.00058 -0.00110
Se10 0.00074 -0.00624 0.00659
Se11 -0.00025 0.00251 0.00459
Se12 0.00000 0.00146 0.00184
Se13 0.00171 0.00297 0.00937
Se14 -0.01202 0.00123 0.01166
Se15 0.00008 0.00051 0.00987
Se16 0.00469 0.00049 -0.00343
Se17 0.00971 -0.00703 -0.18774
Se18 0.00857 -0.00332 -0.00143
Sn1 -0.00003 -0.00011 -0.00109
Sn2 0.00121 0.00168 -0.00131
Hg1 -0.00124 -0.00010 -0.00463
Hg2 -0.00224 -0.00158 -0.00091

Se17 moved by -0.00181 0.00102 -0.01485
Si1 0.00098 -0.00192 0.00021
Si2 -0.00227 0.00125 0.00293
Si3 0.00025 0.00018 0.00288
Si4 0.00182 -0.01075 -0.13957
Si5 -0.00027 -0.00288 -0.00080
Si6 0.01092 -0.00066 -0.02908
Se1 -0.00061 0.00039 0.00100
Se2 -0.00071 -0.00014 -0.00007
Se3 0.00094 0.00030 0.00117
Se4 0.00077 0.00167 -0.00182
Se5 -0.00119 -0.00007 0.00056
Se6 -0.00028 0.00096 -0.00192
Se7 0.00081 0.00003 -0.00220
Se8 -0.00074 0.00113 -0.00312
Se9 -0.00030 -0.00080 -0.00222
Se10 0.00205 0.00338 -0.00515
Se11 -0.00084 0.00029 -0.00458
Se12 -0.00061 0.00201 0.00126
Se13 -0.00054 -0.00209 -0.01035
Se14 0.01202 -0.00130 -0.00983
Se15 0.00023 -0.00027 -0.01255
Se16 -0.00653 0.00185 0.00509
Se17 -0.00693 0.00833 0.19568
Se18 -0.00588 0.00433 0.00269
Sn1 -0.00024 -0.00021 0.00283
Sn2 -0.00086 -0.00129 0.00291
Hg1 -0.00162 -0.00201 0.00217
Hg2 -0.00036 -0.00170 0.00189

Se18 moved by 0.01500 0.00000 0.00002
Si1 -0.00008 -0.00050 -0.00068
Si2 -0.00065 -0.00083 0.00006
Si3 0.00012 0.00005 0.00110
Si4 0.00035 -0.00132 -0.00330
Si5 0.00139 -0.00122 -0.00099
Si6 0.01910 -0.01923 0.00523
Se1 -0.00020 0.00059 0.00135
Se2 0.00025 -0.00131 0.00109
Se3 0.00069 0.00068 0.00138
Se4 0.00054 0.00109 -0.00039
Se5 -0.00051 -0.00006 0.00137
Se6 0.00000 -0.00046 -0.00048
Se7 0.00067 0.00007 -0.00144
Se8 -0.00071 0.00093 -0.00241
Se9 -0.00028 -0.00074 -0.00165
Se10 0.00945 -0.00056 -0.00047
Se11 0.00038 0.00032 0.00111
Se12 0.00027 0.00226 0.00132
Se13 0.00082 0.00090 -0.00311
Se14 -0.00126 -0.00229 0.00264
Se15 -0.00001 0.00034 -0.00001
Se16 0.00629 0.01115 0.00423
Se17 0.01784 -0.00832 0.00366
Se18 -0.13167 0.03138 -0.01970
Sn1 -0.00012 -0.00013 0.00076
Sn2 0.00056 0.00058 0.00116
Hg1 0.07866 -0.01006 0.01147
Hg2 -0.00191 -0.00331 -0.00331

Se18 moved by -0.01500 0.00000 -0.00002
Si1 0.00044 -0.00090 -0.00053
Si2 -0.00069 -0.00051 0.00089
Si3 0.00016 0.00014 0.00121
Si4 -0.00077 0.00085 0.00260
Si5 0.00018 0.00138 -0.00125
Si6 -0.02019 0.01631 -0.00652
Se1 -0.00035 0.00076 0.00092
Se2 -0.00023 -0.00071 0.00102
Se3 0.00065 0.00058 0.00137
Se4 0.00058 0.00118 -0.00069
Se5 -0.00039 -0.00003 0.00119
Se6 0.00027 -0.00015 -0.00083
Se7 0.00070 0.00004 -0.00153
Se8 -0.00064 0.00096 -0.00245
Se9 -0.00038 -0.00065 -0.00167
Se10 -0.00662 -0.00221 0.00192
Se11 -0.00148 0.00244 -0.00121
Se12 -0.00088 0.00120 0.00177
Se13 0.00038 0.00001 0.00223
Se14 0.00112 0.00221 -0.00049
Se15 0.00038 -0.00011 -0.00244
Se16 -0.00805 -0.00913 -0.00248
Se17 -0.01577 0.00899 -0.00563
Se18 0.12888 -0.02963 0.01959
Sn1 -0.00016 -0.00020 0.00096
Sn2 -0.00019 -0.00017 0.00044
Hg1 -0.07639 0.00739 -0.01272
Hg2 -0.00054 -0.00001 0.00434

Se18 moved by 0.00744 0.01303 -0.00001
Si1 0.00031 -0.00092 -0.00065
Si2 -0.00043 -0.00039 0.00101
Si3 0.00008 0.00006 0.00175
Si4 0.00151 -0.00014 -0.00172
Si5 0.00509 0.00108 0.00014
Si6 -0.01433 0.09679 -0.03255
Se1 -0.00028 0.00082 0.00084
Se2 0.00007 -0.00106 0.00087
Se3 0.00068 0.00075 0.00133
Se4 0.00067 0.00130 -0.00081
Se5 -0.00090 -0.00036 0.00156
Se6 -0.00056 -0.00039 -0.00091
Se7 0.00069 0.00003 -0.00169
Se8 -0.00068 0.00107 -0.00279
Se9 -0.00027 -0.00084 -0.00186
Se10 0.00511 -0.00062 0.00183
Se11 -0.00478 0.00523 -0.00600
Se12 -0.00050 0.00376 0.00210
Se13 0.00068 0.00000 -0.00248
Se14 -0.00302 0.00035 -0.00056
Se15 -0.00026 0.00036 -0.00010
Se16 -0.00118 0.03133 0.00435
Se17 0.00783 0.00651 -0.00107
Se18 -0.03602 -0.13170 0.03252
Sn1 -0.00003 -0.00009 0.00154
Sn2 0.00025 0.00014 0.00181
Hg1 0.04272 -0.00961 -0.00165
Hg2 -0.00246 -0.00346 0.00319

Se18 moved by -0.00744 -0.01303 0.00001
Si1 0.00005 -0.00048 -0.00055
Si2 -0.00090 -0.00096 -0.00005
Si3 0.00020 0.00012 0.00056
Si4 -0.00185 -0.00033 0.00097
Si5 -0.00352 -0.00096 -0.00237
Si6 0.01107 -0.09643 0.02945
Se1 -0.00027 0.00054 0.00143
Se2 -0.00006 -0.00096 0.00124
Se3 0.00065 0.00050 0.00140
Se4 0.00045 0.00097 -0.00027
Se5 0.00000 0.00028 0.00100
Se6 0.00083 -0.00022 -0.00040
Se7 0.00068 0.00007 -0.00129
Se8 -0.00067 0.00082 -0.00208
Se9 -0.00039 -0.00055 -0.00147
Se10 -0.00233 -0.00211 -0.00045
Se11 0.00374 -0.00246 0.00592
Se12 -0.00012 -0.00031 0.00098
Se13 0.00052 0.00089 0.00164
Se14 0.00278 -0.00037 0.00266
Se15 0.00061 -0.00012 -0.00237
Se16 -0.00088 -0.02867 -0.00258
Se17 -0.00557 -0.00620 -0.00084
Se18 0.04016 0.12970 -0.02955
Sn1 -0.00025 -0.00024 0.00019
Sn2 0.00011 0.00026 -0.00021
Hg1 -0.04492 0.00707 -0.00071
Hg2 -0.00009 0.00011 -0.00227

Se18 moved by 0.00181 -0.00102 0.01485
Si1 -0.00006 0.00130 -0.00339
Si2 -0.00069 -0.00026 -0.00129
Si3 0.00012 0.00006 -0.00087
Si4 -0.00468 -0.00102 0.00363
Si5 -0.00023 -0.00015 -0.00263
Si6 0.00789 -0.04542 0.02577
Se1 -0.00017 0.00007 0.00192
Se2 -0.00036 -0.00102 0.00174
Se3 0.00104 0.00121 0.00222
Se4 0.00026 0.00066 0.00081
Se5 0.00038 0.00021 0.00192
Se6 0.00002 -0.00047 0.00059
Se7 0.00054 0.00003 -0.00078
Se8 -0.00052 0.00079 -0.00157
Se9 -0.00039 -0.00046 -0.00095
Se10 0.00296 -0.00411 0.00517
Se11 0.00324 -0.00577 0.00669
Se12 0.00046 0.00303 0.00719
Se13 0.00072 0.00070 0.00232
Se14 0.00683 -0.00798 0.00746
Se15 0.00128 -0.00003 0.00222
Se16 0.00106 0.00168 -0.00413
Se17 0.00522 -0.00417 -0.00266
Se18 -0.03535 0.06140 -0.07873
Sn1 0.00000 -0.00020 -0.00152
Sn2 -0.00027 0.00044 -0.00143
Hg1 0.02167 -0.00566 0.00678
Hg2 -0.01096 0.00516 0.02350

Se18 moved by -0.00181 0.00102 -0.01485
Si1 0.00043 -0.00268 0.00215
Si2 -0.00063 -0.00109 0.00221
Si3 0.00016 0.00013 0.00318
Si4 0.00434 0.00053 -0.00442
Si5 0.00186 0.00026 0.00043
Si6 -0.00974 0.04379 -0.02699
Se1 -0.00038 0.00128 0.00034
Se2 0.00039 -0.00100 0.00038
Se3 0.00028 0.00004 0.00052
Se4 0.00086 0.00161 -0.00190
Se5 -0.00129 -0.00030 0.00064
Se6 0.00023 -0.00013 -0.00189
Se7 0.00083 0.00008 -0.00220
Se8 -0.00082 0.00110 -0.00330
Se9 -0.00026 -0.00092 -0.00237
Se10 -0.00011 0.00135 -0.00374
Se11 -0.00428 0.00834 -0.00669
Se12 -0.00104 0.00053 -0.00395
Se13 0.00049 0.00022 -0.00319
Se14 -0.00718 0.00812 -0.00558
Se15 -0.00095 0.00020 -0.00476
Se16 -0.00277 0.00054 0.00579
Se17 -0.00315 0.00464 0.00079
Se18 0.03901 -0.06159 0.07851
Sn1 -0.00027 -0.00012 0.00325
Sn2 0.00063 -0.00004 0.00303
Hg1 -0.02439 0.00346 -0.00934
Hg2 0.00775 -0.00833 -0.02091

Sn1 moved by 0.01500 0.00000 0.00002
Si1 -0.00003 -0.00074 0.00748
Si2 -0.00083 -0.00029 0.00139
Si3 0.02085 -0.02398 0.00301
Si4 -0.00035 0.00005 -0.00048
Si5 -0.00090 0.00051 -0.00161
Si6 -0.00081 -0.00140 -0.00080
Se1 -0.00070 0.00014 0.00065
Se2 0.00032 -0.00135 0.00086
Se3 0.00021 0.00132 0.00118
Se4 -0.00185 0.00456 0.00055
Se5 0.00948 -0.00075 -0.00593
Se6 0.00117 0.00022 -0.00044
Se7 0.03174 -0.02916 -0.02256
Se8 0.01734 0.03652 -0.02143
Se9 0.09137 0.01619 0.03809
Se10 0.00164 -0.00163 0.00079
Se11 0.00021 0.00220 -0.00110
Se12 0.00238 0.00196 0.00311
Se13 0.00046 0.00043 -0.00054
Se14 -0.00004 -0.00002 0.00108
Se15 0.00028 -0.00020 -0.00087
Se16 -0.00089 0.00106 0.00097
Se17 0.00117 0.00013 -0.00085
Se18 0.00143 0.00064 0.00079
Sn1 -0.17136 -0.00320 -0.00235
Sn2 0.00063 0.00012 -0.00002
Hg1 -0.00148 -0.00111 -0.00119
Hg2 -0.00143 -0.00223 0.00022

Sn1 moved by -0.01500 0.00000 -0.00002
Si1 0.00046 -0.00068 -0.00872
Si2 -0.00050 -0.00105 -0.00044
Si3 -0.02038 0.02393 -0.00062
Si4 -0.00003 -0.00051 -0.00029
Si5 0.00249 -0.00039 -0.00065
Si6 -0.00066 -0.00139 -0.00052
Se1 0.00015 0.00121 0.00162
Se2 -0.00030 -0.00066 0.00125
Se3 0.00112 -0.00005 0.00155
Se4 0.00292 -0.00228 -0.00162
Se5 -0.01042 0.00071 0.00921
Se6 -0.00092 -0.00080 -0.00086
Se7 -0.03042 0.03014 0.01998
Se8 -0.01891 -0.03586 0.01711
Se9 -0.08627 -0.01763 -0.03900
Se10 0.00118 -0.00113 0.00054
Se11 -0.00131 0.00055 0.00101
Se12 -0.00300 0.00152 -0.00002
Se13 0.00073 0.00048 -0.00029
Se14 -0.00017 -0.00003 0.00104
Se15 0.00007 0.00042 -0.00159
Se16 -0.00089 0.00121 0.00073
Se17 0.00107 0.00025 -0.00103
Se18 0.00138 0.00041 0.00050
Sn1 0.16545 0.00344 -0.00005
Sn2 -0.00027 0.00028 0.00160
Hg1 -0.00142 -0.00102 -0.00121
Hg2 -0.00116 -0.00107 0.00077

Sn1 moved by 0.00744 0.01303 -0.00001
Si1 0.00203 0.00100 0.00466
Si2 -0.00019 -0.00044 0.00099
Si3 0.03133 0.00602 0.00237
Si4 -0.00033 -0.00026 -0.00041
Si5 -0.00061 -0.00005 -0.00201
Si6 -0.00087 -0.00150 -0.00073
Se1 -0.00014 0.00047 0.00062
Se2 0.00009 -0.00073 0.00046
Se3 0.00012 0.00033 0.00053
Se4 -0.00408 0.00081 -0.00204
Se5 0.00309 0.00160 0.00343
Se6 -0.00009 0.00021 0.00030
Se7 -0.02171 0.03353 0.01328
Se8 0.02643 0.07337 -0.04449
Se9 0.04703 0.01248 0.02209
Se10 0.00151 -0.00127 0.00147
Se11 0.00087 0.00227 -0.00138
Se12 0.00074 0.00085 0.00212
Se13 0.00061 0.00063 -0.00038
Se14 -0.00005 0.00002 0.00108
Se15 0.00002 -0.00008 -0.00110
Se16 -0.00079 0.00123 0.00105
Se17 0.00117 0.00021 -0.00085
Se18 0.00145 0.00065 0.00068
Sn1 -0.08504 -0.12807 -0.00262
Sn2 0.00010 -0.00014 0.00169
Hg1 -0.00161 -0.00120 -0.00137
Hg2 -0.00111 -0.00194 0.00056

Sn1 moved by -0.00744 -0.01303 0.00001
Si1 -0.00158 -0.00235 -0.00588
Si2 -0.00115 -0.00091 -0.00004
Si3 -0.03136 -0.00587 0.00004
Si4 -0.00005 -0.00020 -0.00036
Si5 0.00219 0.00018 -0.00025
Si6 -0.00060 -0.00129 -0.00058
Se1 -0.00041 0.00088 0.00164
Se2 -0.00008 -0.00129 0.00165
Se3 0.00122 0.00092 0.00221
Se4 0.00521 0.00145 0.00097
Se5 -0.00404 -0.00166 -0.00004
Se6 0.00036 -0.00081 -0.00162
Se7 0.02215 -0.03256 -0.01585
Se8 -0.03053 -0.07559 0.04230
Se9 -0.04671 -0.01427 -0.02493
Se10 0.00131 -0.00149 -0.00015
Se11 -0.00197 0.00048 0.00129
Se12 -0.00138 0.00263 0.00097
Se13 0.00058 0.00028 -0.00046
Se14 -0.00017 -0.00006 0.00105
Se15 0.00033 0.00030 -0.00135
Se16 -0.00098 0.00104 0.00064
Se17 0.00106 0.00017 -0.00103
Se18 0.00136 0.00041 0.00061
Sn1 0.08773 0.13135 -0.00011
Sn2 0.00027 0.00055 -0.00010
Hg1 -0.00129 -0.00094 -0.00103
Hg2 -0.00149 -0.00135 0.00043

Sn1 moved by 0.00181 -0.00102 0.01485
Si1 0.02780 0.00512 0.00810
Si2 -0.00084 -0.00079 0.00393
Si3 -0.00068 -0.00455 -0.02791
Si4 0.00213 -0.00004 0.00223
Si5 0.00090 -0.00090 0.00239
Si6 0.00114 -0.00210 0.00251
Se1 0.00042 0.00081 0.00082
Se2 0.00010 -0.00096 -0.00070
Se3 0.00006 0.00116 0.00113
Se4 -0.00493 -0.00456 0.01146
Se5 -0.01464 0.00551 0.12532
Se6 -0.00245 0.00152 -0.00486
Se7 -0.01151 0.01939 0.02062
Se8 -0.01559 -0.03671 0.03339
Se9 0.04652 0.00646 0.03086
Se10 0.00137 -0.00094 -0.00162
Se11 -0.00165 0.00170 -0.00109
Se12 -0.00315 0.00065 0.00028
Se13 0.00014 -0.00028 -0.00257
Se14 -0.00126 0.00013 -0.00092
Se15 -0.00031 0.00090 -0.00349
Se16 -0.00133 0.00025 -0.00120
Se17 0.00069 0.00066 -0.00281
Se18 0.00131 0.00136 -0.00166
Sn1 -0.02149 0.00900 -0.20372
Sn2 -0.00017 -0.00030 0.00461
Hg1 -0.00143 -0.00103 0.00204
Hg2 -0.00114 -0.00146 0.00286

Sn1 moved by -0.00181 0.00102 -0.01485
Si1 -0.02754 -0.00654 -0.00956
Si2 -0.00048 -0.00056 -0.00296
Si3 0.00096 0.00471 0.03045
Si4 -0.00249 -0.00042 -0.00298
Si5 0.00068 0.00101 -0.00471
Si6 -0.00261 -0.00069 -0.00382
Se1 -0.00096 0.00055 0.00145
Se2 -0.00009 -0.00106 0.00279
Se3 0.00127 0.00010 0.00162
Se4 0.00608 0.00684 -0.01252
Se5 0.01388 -0.00620 -0.13067
Se6 0.00274 -0.00213 0.00362
Se7 0.01286 -0.01938 -0.02404
Se8 0.01385 0.03792 -0.03843
Se9 -0.04614 -0.00772 -0.03445
Se10 0.00144 -0.00182 0.00294
Se11 0.00057 0.00107 0.00097
Se12 0.00249 0.00283 0.00279
Se13 0.00105 0.00119 0.00173
Se14 0.00104 -0.00017 0.00303
Se15 0.00065 -0.00067 0.00103
Se16 -0.00044 0.00202 0.00289
Se17 0.00155 -0.00028 0.00093
Se18 0.00150 -0.00030 0.00294
Sn1 0.02054 -0.00807 0.21427
Sn2 0.00052 0.00070 -0.00300
Hg1 -0.00147 -0.00111 -0.00443
Hg2 -0.00145 -0.00183 -0.00186

Sn2 moved by 0.01500 0.00000 0.00002
Si1 0.00020 -0.00059 -0.00069
Si2 0.02025 -0.02451 0.00103
Si3 0.00055 0.00027 0.00144
Si4 0.00015 -0.00234 0.00270
Si5 0.00073 0.00003 -0.00115
Si6 -0.00156 -0.00157 -0.00027
Se1 0.01718 0.03766 0.01767
Se2 0.08374 0.01189 -0.03831
Se3 0.02916 -0.02862 0.02628
Se4 0.00044 0.00124 -0.00036
Se5 -0.00063 -0.00012 0.00132
Se6 0.00014 -0.00035 -0.00062
Se7 0.00069 -0.00018 -0.00046
Se8 -0.00063 0.00090 -0.00331
Se9 -0.00045 -0.00006 -0.00258
Se10 0.00145 -0.00136 0.00058
Se11 -0.00048 0.00144 0.00011
Se12 -0.00033 0.00173 0.00151
Se13 0.00558 0.00395 -0.00925
Se14 0.00032 0.00074 -0.00004
Se15 -0.00184 0.00384 0.00117
Se16 -0.00093 0.00083 0.00090
Se17 0.00104 0.00222 0.00026
Se18 0.00178 0.00040 0.00013
Sn1 0.00031 -0.00051 0.00043
Sn2 -0.15449 -0.00429 0.00227
Hg1 -0.00112 -0.00094 -0.00143
Hg2 -0.00126 -0.00169 0.00067

Sn2 moved by -0.01500 0.00000 -0.00002
Si1 0.00017 -0.00081 -0.00053
Si2 -0.02140 0.02294 -0.00019
Si3 -0.00027 -0.00009 0.00086
Si4 -0.00059 0.00181 -0.00346
Si5 0.00085 0.00009 -0.00110
Si6 0.00009 -0.00123 -0.00102
Se1 -0.01784 -0.03750 -0.01583
Se2 -0.07849 -0.01424 0.03801
Se3 -0.02778 0.03062 -0.02395
Se4 0.00067 0.00103 -0.00072
Se5 -0.00028 0.00003 0.00124
Se6 0.00013 -0.00025 -0.00069
Se7 0.00068 0.00028 -0.00251
Se8 -0.00072 0.00098 -0.00154
Se9 -0.00021 -0.00132 -0.00072
Se10 0.00137 -0.00140 0.00073
Se11 -0.00061 0.00132 -0.00022
Se12 -0.00029 0.00174 0.00160
Se13 -0.00424 -0.00306 0.00766
Se14 -0.00054 -0.00077 0.00214
Se15 0.00215 -0.00355 -0.00362
Se16 -0.00084 0.00144 0.00078
Se17 0.00122 -0.00181 -0.00213
Se18 0.00102 0.00066 0.00115
Sn1 -0.00058 0.00019 0.00128
Sn2 0.14944 0.00568 0.00344
Hg1 -0.00178 -0.00119 -0.00098
Hg2 -0.00133 -0.00161 0.00033

Sn2 moved by 0.00744 0.01303 -0.00001
Si1 0.00031 -0.00061 -0.00077
Si2 0.03043 0.00664 0.00194
Si3 0.00027 -0.00019 0.00112
Si4 -0.00005 0.00039 0.00774
Si5 0.00057 -0.00002 -0.00122
Si6 -0.00207 -0.00192 -0.00106
Se1 0.02837 0.08238 0.04135
Se2 0.04055 0.00960 -0.02093
Se3 -0.02278 0.03659 -0.01854
Se4 0.00063 0.00126 -0.00033
Se5 -0.00077 0.00007 0.00131
Se6 0.00019 -0.00032 -0.00058
Se7 0.00068 0.00033 -0.00119
Se8 -0.00037 0.00081 -0.00338
Se9 -0.00111 -0.00040 -0.00085
Se10 0.00141 -0.00132 0.00061
Se11 -0.00038 0.00149 0.00018
Se12 -0.00036 0.00173 0.00150
Se13 0.00533 0.00887 -0.00621
Se14 -0.00025 0.00124 0.00115
Se15 -0.00403 -0.00068 -0.00030
Se16 -0.00086 0.00164 0.00076
Se17 0.00256 0.00180 0.00083
Se18 0.00191 0.00022 0.00054
Sn1 0.00001 -0.00064 0.00020
Sn2 -0.07778 -0.14631 -0.00357
Hg1 -0.00117 -0.00088 -0.00093
Hg2 -0.00124 -0.00173 0.00063

Sn2 moved by -0.00744 -0.01303 0.00001
Si1 0.00006 -0.00079 -0.00044
Si2 -0.03204 -0.00802 -0.00109
Si3 0.00000 0.00037 0.00118
Si4 -0.00037 -0.00090 -0.00846
Si5 0.00101 0.00015 -0.00102
Si6 0.00061 -0.00087 -0.00022
Se1 -0.03178 -0.08583 -0.04168
Se2 -0.03989 -0.01201 0.02267
Se3 0.02312 -0.03450 0.02072
Se4 0.00049 0.00101 -0.00075
Se5 -0.00014 -0.00015 0.00124
Se6 0.00007 -0.00028 -0.00074
Se7 0.00069 -0.00022 -0.00178
Se8 -0.00097 0.00108 -0.00148
Se9 0.00046 -0.00098 -0.00246
Se10 0.00141 -0.00144 0.00070
Se11 -0.00071 0.00127 -0.00030
Se12 -0.00025 0.00174 0.00160
Se13 -0.00412 -0.00800 0.00471
Se14 0.00006 -0.00128 0.00095
Se15 0.00440 0.00094 -0.00217
Se16 -0.00091 0.00063 0.00092
Se17 -0.00031 -0.00141 -0.00269
Se18 0.00089 0.00084 0.00073
Sn1 -0.00029 0.00032 0.00153
Sn2 0.08157 0.15114 0.00943
Hg1 -0.00172 -0.00125 -0.00148
Hg2 -0.00135 -0.00157 0.00037

Sn2 moved by 0.00181 -0.00102 0.01485
Si1 0.00143 -0.00273 0.00198
Si2 -0.00021 -0.00695 -0.03003
Si3 -0.00059 -0.00153 0.00448
Si4 0.00878 0.02688 0.00557
Si5 0.00159 -0.00130 0.00215
Si6 0.00058 -0.00209 0.00306
Se1 0.01528 0.03575 0.03197
Se2 -0.02595 -0.00204 0.02621
Se3 0.03162 -0.03936 0.04165
Se4 0.00119 0.00244 -0.00310
Se5 -0.00165 -0.00054 -0.00027
Se6 -0.00052 0.00060 -0.00262
Se7 0.00212 0.00040 -0.00236
Se8 -0.00091 0.00131 -0.00321
Se9 -0.00023 -0.00075 -0.00261
Se10 0.00147 -0.00060 -0.00170
Se11 -0.00135 0.00175 -0.00214
Se12 -0.00092 0.00165 0.00018
Se13 -0.01035 -0.00651 0.12076
Se14 -0.00279 -0.00131 -0.00270
Se15 0.00327 -0.00715 0.01029
Se16 -0.00189 0.00084 -0.00094
Se17 -0.00064 -0.00174 -0.00292
Se18 0.00178 0.00148 -0.00164
Sn1 -0.00088 0.00128 0.00484
Sn2 -0.01755 0.00298 -0.20468
Hg1 -0.00158 -0.00127 0.00417
Hg2 -0.00108 -0.00148 0.00363

Sn2 moved by -0.00181 0.00102 -0.01485
Si1 -0.00107 0.00134 -0.00320
Si2 -0.00113 0.00565 0.03076
Si3 0.00091 0.00177 -0.00219
Si4 -0.00911 -0.02726 -0.00614
Si5 -0.00001 0.00144 -0.00441
Si6 -0.00207 -0.00070 -0.00430
Se1 -0.01599 -0.03495 -0.02934
Se2 0.02600 0.00005 -0.02365
Se3 -0.03104 0.04198 -0.03896
Se4 -0.00008 -0.00019 0.00203
Se5 0.00075 0.00047 0.00283
Se6 0.00078 -0.00121 0.00132
Se7 -0.00079 -0.00031 -0.00059
Se8 -0.00044 0.00058 -0.00164
Se9 -0.00042 -0.00064 -0.00069
Se10 0.00135 -0.00216 0.00304
Se11 0.00026 0.00100 0.00204
Se12 0.00031 0.00182 0.00294
Se13 0.01104 0.00801 -0.11428
Se14 0.00256 0.00125 0.00474
Se15 -0.00293 0.00733 -0.01276
Se16 0.00013 0.00143 0.00263
Se17 0.00293 0.00216 0.00108
Se18 0.00102 -0.00042 0.00293
Sn1 0.00062 -0.00165 -0.00313
Sn2 0.01927 -0.00412 0.19819
Hg1 -0.00132 -0.00086 -0.00659
Hg2 -0.00151 -0.00181 -0.00265

Hg1 moved by 0.01500 0.00000 0.00002
Si1 0.00061 -0.00045 -0.00150
Si2 -0.00065 -0.00092 0.00020
Si3 0.00021 0.00015 0.00121
Si4 -0.00054 -0.00091 -0.00452
Si5 -0.00285 -0.00384 -0.00117
Si6 -0.00059 -0.02428 0.00148
Se1 -0.00033 0.00078 0.00116
Se2 0.00024 -0.00107 0.00104
Se3 0.00057 0.00058 0.00127
Se4 0.00054 0.00118 -0.00068
Se5 -0.00039 0.00027 0.00109
Se6 0.00010 0.00076 -0.00070
Se7 0.00072 0.00003 -0.00153
Se8 -0.00074 0.00088 -0.00233
Se9 -0.00030 -0.00063 -0.00167
Se10 0.00337 0.00446 0.01278
Se11 0.00116 0.00142 0.00115
Se12 -0.00037 0.00197 0.00274
Se13 -0.00060 0.00056 0.00016
Se14 -0.00090 0.00208 0.00145
Se15 0.00037 0.00052 -0.00045
Se16 0.03639 -0.04121 -0.00605
Se17 -0.00393 0.00922 0.00048
Se18 0.07620 0.00709 0.01426
Sn1 -0.00017 -0.00033 0.00087
Sn2 0.00051 0.00033 0.00065
Hg1 -0.11376 0.04247 -0.01505
Hg2 0.00513 -0.00110 -0.00636

Hg1 moved by -0.01500 0.00000 -0.00002
Si1 -0.00025 -0.00095 0.00029
Si2 -0.00067 -0.00042 0.00075
Si3 0.00007 0.00004 0.00109
Si4 0.00016 0.00043 0.00372
Si5 0.00445 0.00398 -0.00109
Si6 -0.00083 0.02144 -0.00275
Se1 -0.00022 0.00058 0.00111
Se2 -0.00023 -0.00095 0.00107
Se3 0.00076 0.00068 0.00147
Se4 0.00057 0.00109 -0.00039
Se5 -0.00052 -0.00035 0.00147
Se6 0.00016 -0.00136 -0.00062
Se7 0.00065 0.00007 -0.00145
Se8 -0.00060 0.00101 -0.00254
Se9 -0.00035 -0.00075 -0.00165
Se10 -0.00067 -0.00717 -0.01134
Se11 -0.00225 0.00130 -0.00126
Se12 -0.00024 0.00151 0.00036
Se13 0.00180 0.00035 -0.00100
Se14 0.00068 -0.00213 0.00067
Se15 -0.00003 -0.00029 -0.00199
Se16 -0.03754 0.04158 0.00738
Se17 0.00602 -0.00873 -0.00234
Se18 -0.07884 -0.00536 -0.01423
Sn1 -0.00011 0.00000 0.00085
Sn2 -0.00015 0.00008 0.00096
Hg1 0.11594 -0.04350 0.01404
Hg2 -0.00775 -0.00217 0.00742

Hg1 moved by 0.00744 0.01303 -0.00001
Si1 0.00082 -0.00138 -0.00131
Si2 -0.00019 -0.00091 0.00039
Si3 0.00016 0.00006 0.00127
Si4 -0.00103 -0.00169 -0.00912
Si5 -0.00379 -0.00566 -0.00443
Si6 0.01469 -0.00307 0.00683
Se1 -0.00011 0.00085 0.00099
Se2 0.00020 -0.00115 0.00115
Se3 0.00055 0.00072 0.00130
Se4 0.00061 0.00137 -0.00042
Se5 -0.00045 0.00039 0.00134
Se6 0.00021 0.00142 -0.00113
Se7 0.00068 -0.00001 -0.00148
Se8 -0.00077 0.00084 -0.00235
Se9 -0.00023 -0.00059 -0.00169
Se10 0.00445 0.00386 0.01039
Se11 0.00012 0.00222 0.00137
Se12 -0.00080 0.00292 0.00171
Se13 -0.00002 -0.00019 0.00028
Se14 -0.00354 0.00127 0.00172
Se15 -0.00039 0.00049 -0.00013
Se16 -0.02105 0.01100 -0.00087
Se17 -0.00483 0.01526 0.00166
Se18 0.03197 -0.00028 0.00434
Sn1 -0.00019 -0.00035 0.00088
Sn2 0.00046 0.00039 0.00052
Hg1 -0.02114 -0.02520 -0.00970
Hg2 0.00361 -0.00257 -0.00350

Hg1 moved by -0.00744 -0.01303 0.00001
Si1 -0.00047 -0.00001 0.00009
Si2 -0.00113 -0.00045 0.00053
Si3 0.00012 0.00013 0.00101
Si4 0.00064 0.00119 0.00814
Si5 0.00547 0.00589 0.00215
Si6 -0.01570 0.00009 -0.00810
Se1 -0.00044 0.00051 0.00129
Se2 -0.00018 -0.00087 0.00098
Se3 0.00078 0.00054 0.00145
Se4 0.00050 0.00090 -0.00064
Se5 -0.00045 -0.00049 0.00123
Se6 0.00005 -0.00205 -0.00017
Se7 0.00068 0.00011 -0.00149
Se8 -0.00057 0.00104 -0.00251
Se9 -0.00043 -0.00079 -0.00162
Se10 -0.00159 -0.00673 -0.00877
Se11 -0.00124 0.00050 -0.00151
Se12 0.00020 0.00054 0.00141
Se13 0.00122 0.00110 -0.00107
Se14 0.00327 -0.00130 0.00043
Se15 0.00073 -0.00026 -0.00228
Se16 0.01935 -0.00878 0.00252
Se17 0.00727 -0.01413 -0.00369
Se18 -0.02970 0.00157 -0.00306
Sn1 -0.00008 0.00003 0.00081
Sn2 -0.00009 0.00003 0.00107
Hg1 0.01807 0.02239 0.00731
Hg2 -0.00626 -0.00069 0.00449

Hg1 moved by 0.00181 -0.00102 0.01485
Si1 0.00103 -0.00236 0.00020
Si2 -0.00086 -0.00046 0.00254
Si3 0.00024 0.00023 0.00372
Si4 -0.00079 -0.00283 0.00365
Si5 -0.00383 -0.01045 0.00757
Si6 -0.00479 0.00153 0.00352
Se1 -0.00015 0.00052 0.00044
Se2 0.00014 -0.00089 0.00009
Se3 0.00036 0.00056 0.00030
Se4 0.00098 0.00192 -0.00232
Se5 -0.00133 0.00030 -0.00005
Se6 -0.00026 0.00239 -0.00239
Se7 0.00088 -0.00012 -0.00242
Se8 -0.00087 0.00114 -0.00344
Se9 -0.00017 -0.00087 -0.00252
Se10 0.00595 0.01034 0.02549
Se11 0.00118 0.00108 0.00157
Se12 -0.00110 0.00347 -0.00040
Se13 0.00080 -0.00031 0.00144
Se14 0.00118 -0.00116 0.00109
Se15 -0.00011 0.00084 -0.00231
Se16 0.00332 -0.00466 -0.00213
Se17 0.00281 -0.00045 -0.00466
Se18 0.02324 -0.00578 0.00880
Sn1 -0.00013 -0.00037 0.00407
Sn2 -0.00002 0.00064 0.00619
Hg1 -0.03268 0.00576 -0.03723
Hg2 0.00499 -0.00003 -0.01082

Hg1 moved by -0.00181 0.00102 -0.01485
Si1 -0.00068 0.00098 -0.00140
Si2 -0.00046 -0.00088 -0.00158
Si3 0.00004 -0.00005 -0.00142
Si4 0.00049 0.00247 -0.00434
Si5 0.00543 0.01049 -0.00963
Si6 0.00337 -0.00432 -0.00473
Se1 -0.00040 0.00084 0.00182
Se2 -0.00013 -0.00112 0.00202
Se3 0.00097 0.00069 0.00245
Se4 0.00014 0.00035 0.00124
Se5 0.00043 -0.00039 0.00261
Se6 0.00052 -0.00301 0.00109
Se7 0.00049 0.00023 -0.00055
Se8 -0.00047 0.00074 -0.00143
Se9 -0.00049 -0.00052 -0.00079
Se10 -0.00255 -0.01262 -0.02253
Se11 -0.00228 0.00164 -0.00165
Se12 0.00049 0.00003 0.00348
Se13 0.00039 0.00123 -0.00244
Se14 -0.00140 0.00111 0.00099
Se15 0.00045 -0.00063 -0.00017
Se16 -0.00554 0.00723 0.00363
Se17 -0.00059 0.00081 0.00272
Se18 -0.02059 0.00679 -0.00736
Sn1 -0.00014 0.00004 -0.00236
Sn2 0.00037 -0.00026 -0.00467
Hg1 0.02965 -0.00863 0.03323
Hg2 -0.00752 -0.00325 0.01175

Hg2 moved by 0.01500 0.00000 0.00002
Si1 -0.00009 -0.00175 0.00420
Si2 -0.00070 -0.00053 0.00059
Si3 0.00030 0.00016 0.00127
Si4 -0.00009 0.00022 0.00036
Si5 0.00993 0.02135 -0.00558
Si6 -0.00043 0.00170 -0.00051
Se1 -0.00026 0.00064 0.00108
Se2 0.00001 -0.00099 0.00093
Se3 0.00065 0.00067 0.00133
Se4 0.00019 0.00101 -0.00078
Se5 -0.00050 -0.00088 0.00090
Se6 0.00080 -0.00254 -0.00146
Se7 0.00068 0.00022 -0.00148
Se8 -0.00050 0.00106 -0.00253
Se9 -0.00050 -0.00076 -0.00175
Se10 0.06254 -0.02446 -0.00636
Se11 0.01516 -0.04562 0.00785
Se12 0.00586 0.00718 0.00073
Se13 0.00061 0.00035 -0.00037
Se14 -0.00005 -0.00067 0.00101
Se15 0.00012 0.00003 -0.00142
Se16 -0.00157 -0.00081 0.00037
Se17 0.00138 -0.00031 -0.00196
Se18 0.00066 -0.00044 -0.00875
Sn1 -0.00027 0.00013 0.00106
Sn2 0.00021 0.00025 0.00102
Hg1 0.00498 0.00095 0.00443
Hg2 -0.09913 0.04384 0.00584

Hg2 moved by -0.01500 0.00000 -0.00002
Si1 0.00045 0.00033 -0.00540
Si2 -0.00063 -0.00081 0.00036
Si3 -0.00002 0.00003 0.00103
Si4 -0.00028 -0.00069 -0.00113
Si5 -0.00852 -0.02121 0.00335
Si6 -0.00104 -0.00452 -0.00081
Se1 -0.00029 0.00072 0.00119
Se2 0.00000 -0.00103 0.00119
Se3 0.00068 0.00058 0.00142
Se4 0.00093 0.00126 -0.00030
Se5 -0.00040 0.00079 0.00165
Se6 -0.00052 0.00193 0.00014
Se7 0.00069 -0.00011 -0.00150
Se8 -0.00085 0.00082 -0.00234
Se9 -0.00015 -0.00062 -0.00156
Se10 -0.06485 0.02243 0.00853
Se11 -0.01605 0.04701 -0.00773
Se12 -0.00644 -0.00352 0.00244
Se13 0.00058 0.00056 -0.00047
Se14 -0.00016 0.00063 0.00111
Se15 0.00023 0.00020 -0.00104
Se16 -0.00021 0.00308 0.00131
Se17 0.00086 0.00069 0.00007
Se18 0.00201 0.00151 0.01005
Sn1 0.00000 -0.00046 0.00066
Sn2 0.00015 0.00016 0.00058
Hg1 -0.00788 -0.00308 -0.00688
Hg2 0.10171 -0.04670 -0.00594

Hg2 moved by 0.00744 0.01303 -0.00001
Si1 -0.00021 -0.00226 0.00963
Si2 -0.00062 -0.00048 0.00046
Si3 0.00027 0.00042 0.00172
Si4 0.00021 -0.00036 0.00029
Si5 -0.01294 0.01136 -0.00908
Si6 -0.00055 0.00228 -0.00238
Se1 -0.00030 0.00063 0.00104
Se2 0.00000 -0.00102 0.00097
Se3 0.00067 0.00072 0.00140
Se4 0.00040 0.00040 -0.00145
Se5 0.00012 0.00005 -0.00090
Se6 0.00342 -0.00303 -0.00153
Se7 0.00084 0.00044 -0.00160
Se8 -0.00081 0.00073 -0.00237
Se9 -0.00051 -0.00061 -0.00180
Se10 0.01737 -0.01315 -0.00034
Se11 -0.01696 0.03102 -0.00145
Se12 0.02013 0.01130 -0.00053
Se13 0.00063 0.00032 -0.00059
Se14 -0.00022 -0.00052 0.00072
Se15 0.00002 0.00004 -0.00125
Se16 -0.00108 -0.00050 0.00133
Se17 0.00111 0.00052 -0.00134
Se18 -0.00040 -0.00093 0.00200
Sn1 -0.00071 -0.00002 0.00119
Sn2 0.00016 0.00016 0.00106
Hg1 0.00218 -0.00127 0.00289
Hg2 -0.01223 -0.03625 0.00191

Hg2 moved by -0.00744 -0.01303 0.00001
Si1 0.00057 0.00084 -0.01067
Si2 -0.00071 -0.00086 0.00051
Si3 0.00001 -0.00023 0.00060
Si4 -0.00057 -0.00010 -0.00105
Si5 0.01423 -0.01098 0.00680
Si6 -0.00091 -0.00520 0.00106
Se1 -0.00025 0.00073 0.00123
Se2 0.00001 -0.00100 0.00114
Se3 0.00066 0.00054 0.00134
Se4 0.00072 0.00187 0.00034
Se5 -0.00102 -0.00013 0.00342
Se6 -0.00312 0.00239 0.00019
Se7 0.00053 -0.00033 -0.00139
Se8 -0.00055 0.00115 -0.00250
Se9 -0.00014 -0.00078 -0.00153
Se10 -0.01463 0.01043 0.00166
Se11 0.01643 -0.02873 0.00134
Se12 -0.01996 -0.00663 0.00398
Se13 0.00056 0.00058 -0.00026
Se14 -0.00001 0.00049 0.00139
Se15 0.00033 0.00020 -0.00122
Se16 -0.00068 0.00281 0.00035
Se17 0.00113 -0.00013 -0.00055
Se18 0.00314 0.00197 -0.00067
Sn1 0.00043 -0.00031 0.00055
Sn2 0.00020 0.00024 0.00056
Hg1 -0.00514 -0.00085 -0.00529
Hg2 0.00874 0.03202 -0.00136

Hg2 moved by 0.00181 -0.00102 0.01485
Si1 0.00184 0.00040 0.00381
Si2 -0.00080 -0.00073 0.00316
Si3 -0.00006 0.00004 0.00552
Si4 0.00165 0.00013 -0.00004
Si5 0.00362 0.00785 0.00302
Si6 0.00311 -0.01347 0.00336
Se1 -0.00008 0.00082 0.00032
Se2 0.00024 -0.00089 0.00008
Se3 0.00027 0.00031 0.00026
Se4 0.00100 0.00143 -0.00178
Se5 -0.00128 -0.00055 0.00098
Se6 0.00056 -0.00105 -0.00102
Se7 0.00090 0.00037 -0.00232
Se8 -0.00100 0.00108 -0.00365
Se9 -0.00004 -0.00118 -0.00265
Se10 0.00379 -0.00510 0.00625
Se11 0.00618 -0.01115 -0.00050
Se12 0.00174 0.00237 -0.00225
Se13 0.00005 0.00007 -0.00213
Se14 -0.00207 0.00154 -0.00049
Se15 -0.00012 0.00105 -0.00281
Se16 0.00057 0.00526 0.00378
Se17 0.00076 -0.00021 -0.00243
Se18 -0.00214 0.00577 0.02133
Sn1 -0.00039 0.00011 0.00326
Sn2 0.00035 0.00027 0.00393
Hg1 -0.00750 -0.00140 -0.01108
Hg2 -0.01115 0.00685 -0.02591

Hg2 moved by -0.00181 0.00102 -0.01485
Si1 -0.00144 -0.00172 -0.00511
Si2 -0.00053 -0.00062 -0.00221
Si3 0.00033 0.00013 -0.00317
Si4 -0.00202 -0.00059 -0.00073
Si5 -0.00209 -0.00776 -0.00534
Si6 -0.00462 0.01076 -0.00474
Se1 -0.00047 0.00053 0.00194
Se2 -0.00023 -0.00113 0.00204
Se3 0.00107 0.00094 0.00249
Se4 0.00013 0.00083 0.00075
Se5 0.00038 0.00046 0.00159
Se6 -0.00030 0.00045 -0.00026
Se7 0.00047 -0.00026 -0.00065
Se8 -0.00035 0.00080 -0.00121
Se9 -0.00060 -0.00021 -0.00066
Se10 -0.00045 0.00219 -0.00482
Se11 -0.00728 0.01392 0.00031
Se12 -0.00236 0.00106 0.00541
Se13 0.00114 0.00084 0.00130
Se14 0.00185 -0.00158 0.00259
Se15 0.00047 -0.00082 0.00036
Se16 -0.00235 -0.00305 -0.00211
Se17 0.00148 0.00059 0.00056
Se18 0.00544 -0.00475 -0.02152
Sn1 0.00012 -0.00044 -0.00157
Sn2 0.00000 0.00013 -0.00234
Hg1 0.00464 -0.00073 0.00874
Hg2 0.00757 -0.00999 0.02836
```

### The stretched cell

Its vectors, as rows in Å, are:

```
 6.7178   0.0000  -0.0148
 3.3434   5.8539  -0.0028
 2.3140  -1.2978  19.5969
```

It returned this stress in GPa, positive in tension:

```
 0.2256  -0.0018   0.0003
-0.0018   0.2248   0.0000
 0.0003   0.0000   0.2215
```

So its pressure is -0.2243 GPa from the relaxed cell's 0.0004, at a volume +1.20% from it. The largest force left on an atom is 2.6 meV/Å. Its displaced cells returned these forces in eV/Å, with the shifts in Å:

```
at rest
Si1 0.00015 -0.00081 -0.00045
Si2 -0.00059 -0.00075 0.00022
Si3 0.00024 0.00005 0.00136
Si4 -0.00016 -0.00033 -0.00054
Si5 0.00071 0.00011 -0.00128
Si6 -0.00070 -0.00128 -0.00045
Se1 -0.00031 0.00067 0.00103
Se2 0.00013 -0.00092 0.00086
Se3 0.00057 0.00065 0.00128
Se4 0.00058 0.00114 -0.00075
Se5 -0.00038 -0.00007 0.00093
Se6 0.00015 -0.00027 -0.00038
Se7 0.00061 0.00017 -0.00142
Se8 -0.00073 0.00088 -0.00235
Se9 -0.00025 -0.00057 -0.00144
Se10 0.00134 -0.00139 0.00074
Se11 -0.00051 0.00134 -0.00005
Se12 -0.00031 0.00176 0.00141
Se13 0.00055 0.00051 -0.00011
Se14 -0.00013 0.00001 0.00078
Se15 0.00013 0.00017 -0.00102
Se16 -0.00085 0.00104 0.00081
Se17 0.00115 0.00019 -0.00075
Se18 0.00129 0.00046 0.00046
Sn1 -0.00018 -0.00024 0.00115
Sn2 0.00013 0.00012 0.00053
Hg1 -0.00136 -0.00102 -0.00114
Hg2 -0.00128 -0.00161 0.00057

Si1 moved by 0.01500 0.00000 -0.00003
Si1 -0.23897 0.00817 -0.00448
Si2 -0.00052 -0.00062 0.00129
Si3 0.00195 -0.00376 -0.02152
Si4 0.00072 -0.00025 0.00036
Si5 0.00534 -0.00584 0.01948
Si6 -0.00015 -0.00086 0.00044
Se1 -0.00038 0.00057 0.00060
Se2 0.00014 -0.00078 0.00059
Se3 0.00047 0.00042 0.00078
Se4 0.03522 0.05010 -0.00264
Se5 0.14705 0.00194 0.00288
Se6 0.04016 -0.05421 -0.01669
Se7 0.00004 -0.00417 -0.00076
Se8 0.00308 0.00398 -0.00248
Se9 -0.00516 0.00103 -0.00130
Se10 0.00165 -0.00030 -0.00314
Se11 -0.00163 -0.00003 -0.00134
Se12 0.01409 0.00215 -0.00122
Se13 0.00042 0.00015 -0.00073
Se14 -0.00052 -0.00009 0.00000
Se15 -0.00011 0.00044 -0.00180
Se16 -0.00193 0.00087 -0.00003
Se17 0.00094 0.00030 -0.00153
Se18 0.00103 0.00076 0.00024
Sn1 -0.00047 0.00228 0.02943
Sn2 0.00015 0.00022 0.00181
Hg1 -0.00091 -0.00050 -0.00024
Hg2 -0.00167 -0.00198 0.00202

Si1 moved by -0.01500 0.00000 0.00003
Si1 0.22982 -0.01055 -0.00009
Si2 -0.00066 -0.00088 -0.00082
Si3 -0.00154 0.00385 0.02412
Si4 -0.00102 -0.00041 -0.00143
Si5 -0.00380 0.00604 -0.02208
Si6 -0.00123 -0.00171 -0.00131
Se1 -0.00024 0.00076 0.00144
Se2 0.00012 -0.00105 0.00111
Se3 0.00068 0.00087 0.00177
Se4 -0.03423 -0.04928 0.00177
Se5 -0.13786 -0.00183 0.00084
Se6 -0.04032 0.05565 0.01639
Se7 0.00117 0.00445 -0.00205
Se8 -0.00452 -0.00223 -0.00229
Se9 0.00470 -0.00218 -0.00154
Se10 0.00103 -0.00246 0.00464
Se11 0.00059 0.00269 0.00124
Se12 -0.01472 0.00133 0.00476
Se13 0.00069 0.00087 0.00051
Se14 0.00025 0.00011 0.00154
Se15 0.00037 -0.00009 -0.00026
Se16 0.00023 0.00120 0.00164
Se17 0.00136 0.00009 0.00004
Se18 0.00156 0.00017 0.00065
Sn1 0.00014 -0.00270 -0.02694
Sn2 0.00011 0.00002 -0.00074
Hg1 -0.00182 -0.00153 -0.00203
Hg2 -0.00087 -0.00118 -0.00087

Si1 moved by 0.00744 0.01303 -0.00001
Si1 -0.10622 -0.19376 0.00264
Si2 -0.00043 -0.00079 -0.00067
Si3 -0.00043 -0.00501 -0.03361
Si4 -0.00074 -0.00040 -0.00147
Si5 -0.00132 -0.00353 -0.01982
Si6 -0.00068 0.00027 -0.00141
Se1 -0.00051 0.00059 0.00136
Se2 0.00003 -0.00093 0.00135
Se3 0.00074 0.00063 0.00150
Se4 0.06000 0.10895 -0.00929
Se5 0.07214 0.00672 0.00206
Se6 -0.02759 0.06543 0.01989
Se7 -0.00131 -0.00645 0.00225
Se8 0.00405 0.00316 -0.00045
Se9 -0.00415 0.00268 0.00042
Se10 0.00113 -0.00034 0.00292
Se11 0.00145 0.00196 0.00271
Se12 0.00547 0.02026 0.00672
Se13 0.00064 0.00067 0.00049
Se14 -0.00006 -0.00023 0.00121
Se15 0.00020 -0.00003 -0.00034
Se16 -0.00159 0.00115 -0.00020
Se17 0.00120 0.00002 -0.00009
Se18 0.00134 0.00029 0.00199
Sn1 -0.00028 0.00282 0.02054
Sn2 0.00022 0.00021 -0.00061
Hg1 -0.00095 -0.00158 -0.00227
Hg2 -0.00234 -0.00275 0.00216

Si1 moved by -0.00744 -0.01303 0.00001
Si1 0.10997 0.19869 -0.00809
Si2 -0.00075 -0.00071 0.00112
Si3 0.00085 0.00505 0.03655
Si4 0.00044 -0.00026 0.00039
Si5 0.00277 0.00360 0.01724
Si6 -0.00070 -0.00284 0.00053
Se1 -0.00010 0.00075 0.00069
Se2 0.00023 -0.00091 0.00036
Se3 0.00041 0.00067 0.00106
Se4 -0.06283 -0.11381 0.01061
Se5 -0.07090 -0.00747 0.00026
Se6 0.02644 -0.06460 -0.02018
Se7 0.00252 0.00678 -0.00502
Se8 -0.00554 -0.00143 -0.00435
Se9 0.00372 -0.00386 -0.00332
Se10 0.00155 -0.00243 -0.00142
Se11 -0.00248 0.00073 -0.00279
Se12 -0.00608 -0.01673 -0.00320
Se13 0.00046 0.00035 -0.00071
Se14 -0.00021 0.00024 0.00034
Se15 0.00005 0.00038 -0.00172
Se16 -0.00012 0.00093 0.00180
Se17 0.00110 0.00037 -0.00141
Se18 0.00125 0.00064 -0.00109
Sn1 -0.00007 -0.00324 -0.01829
Sn2 0.00003 0.00003 0.00168
Hg1 -0.00177 -0.00045 -0.00001
Hg2 -0.00022 -0.00044 -0.00104

Si1 moved by 0.00176 -0.00098 0.01486
Si1 -0.03055 0.02344 -0.20886
Si2 -0.00049 -0.00058 0.00269
Si3 -0.00448 -0.00697 0.01147
Si4 0.00158 -0.00018 0.00124
Si5 0.01686 -0.02604 -0.01822
Si6 0.00080 -0.00255 0.00238
Se1 -0.00016 0.00069 0.00028
Se2 0.00028 -0.00075 -0.00007
Se3 0.00020 0.00051 0.00030
Se4 -0.01032 -0.01904 0.02176
Se5 0.02903 0.00229 0.01728
Se6 -0.00635 0.01578 0.03054
Se7 0.00017 -0.00179 0.00016
Se8 -0.00113 0.00143 -0.00443
Se9 0.00233 -0.00224 -0.00105
Se10 -0.00188 -0.00037 0.00464
Se11 -0.00281 0.00268 0.00502
Se12 -0.00150 0.00395 0.12323
Se13 0.00021 -0.00014 -0.00160
Se14 -0.00112 0.00017 -0.00077
Se15 -0.00033 0.00081 -0.00272
Se16 -0.00132 0.00083 0.00093
Se17 0.00074 0.00032 -0.00175
Se18 0.00118 0.00056 -0.00235
Sn1 0.00793 0.00142 0.01172
Sn2 0.00005 -0.00002 0.00338
Hg1 -0.00217 -0.00119 -0.00005
Hg2 0.00327 0.00696 0.00486

Si1 moved by -0.00176 0.00098 -0.01486
Si1 0.03076 -0.02406 0.21823
Si2 -0.00069 -0.00093 -0.00227
Si3 0.00490 0.00698 -0.00881
Si4 -0.00192 -0.00048 -0.00234
Si5 -0.01559 0.02657 0.01607
Si6 -0.00220 0.00003 -0.00330
Se1 -0.00046 0.00065 0.00178
Se2 -0.00002 -0.00109 0.00179
Se3 0.00095 0.00079 0.00226
Se4 0.01135 0.02110 -0.02360
Se5 -0.02970 -0.00243 -0.01596
Se6 0.00699 -0.01693 -0.03184
Se7 0.00101 0.00209 -0.00293
Se8 -0.00032 0.00031 -0.00022
Se9 -0.00276 0.00112 -0.00177
Se10 0.00459 -0.00243 -0.00318
Se11 0.00179 -0.00009 -0.00511
Se12 0.00076 -0.00074 -0.12961
Se13 0.00090 0.00116 0.00141
Se14 0.00087 -0.00017 0.00234
Se15 0.00059 -0.00048 0.00070
Se16 -0.00038 0.00127 0.00064
Se17 0.00157 0.00006 0.00027
Se18 0.00140 0.00035 0.00330
Sn1 -0.00820 -0.00186 -0.00940
Sn2 0.00020 0.00025 -0.00236
Hg1 -0.00053 -0.00085 -0.00227
Hg2 -0.00588 -0.01021 -0.00380

Si2 moved by 0.01500 0.00000 -0.00003
Si1 0.00022 -0.00066 -0.00035
Si2 -0.20653 0.00662 0.00866
Si3 -0.00026 0.00031 0.00158
Si4 0.00028 0.00400 0.00311
Si5 0.00075 0.00028 -0.00121
Si6 -0.00159 -0.00121 0.00001
Se1 0.10523 -0.01883 -0.04661
Se2 0.02385 -0.03991 0.01688
Se3 0.04238 0.03555 0.03243
Se4 0.00051 0.00091 -0.00066
Se5 -0.00013 -0.00021 0.00074
Se6 0.00016 -0.00033 -0.00037
Se7 0.00071 -0.00051 -0.00204
Se8 -0.00034 0.00121 -0.00123
Se9 -0.00005 -0.00069 -0.00229
Se10 0.00129 -0.00161 0.00075
Se11 -0.00055 0.00132 -0.00018
Se12 -0.00027 0.00173 0.00154
Se13 -0.00163 -0.00324 0.00248
Se14 0.00114 -0.00139 0.00021
Se15 0.01357 -0.00552 -0.01497
Se16 -0.00018 0.00085 0.00011
Se17 0.00151 -0.00207 0.00071
Se18 0.00133 0.00070 0.00040
Sn1 -0.00033 0.00040 0.00106
Sn2 0.02160 0.02434 0.00013
Hg1 -0.00134 -0.00051 -0.00133
Hg2 -0.00132 -0.00154 0.00046

Si2 moved by -0.01500 0.00000 0.00003
Si1 0.00008 -0.00096 -0.00054
Si2 0.19782 -0.00811 -0.00248
Si3 0.00075 -0.00021 0.00113
Si4 -0.00072 -0.00458 -0.00419
Si5 0.00067 -0.00006 -0.00135
Si6 0.00019 -0.00135 -0.00087
Se1 -0.09838 0.02007 0.04514
Se2 -0.02372 0.03924 -0.01566
Se3 -0.04143 -0.03546 -0.03066
Se4 0.00064 0.00137 -0.00083
Se5 -0.00063 0.00007 0.00111
Se6 0.00015 -0.00021 -0.00038
Se7 0.00051 0.00085 -0.00081
Se8 -0.00113 0.00054 -0.00346
Se9 -0.00044 -0.00046 -0.00057
Se10 0.00140 -0.00118 0.00073
Se11 -0.00047 0.00136 0.00007
Se12 -0.00035 0.00178 0.00127
Se13 0.00272 0.00421 -0.00267
Se14 -0.00140 0.00140 0.00133
Se15 -0.01300 0.00576 0.01198
Se16 -0.00152 0.00123 0.00150
Se17 0.00082 0.00243 -0.00218
Se18 0.00126 0.00023 0.00051
Sn1 -0.00005 -0.00088 0.00125
Sn2 -0.02115 -0.02389 0.00087
Hg1 -0.00138 -0.00152 -0.00095
Hg2 -0.00125 -0.00167 0.00069

Si2 moved by 0.00744 0.01303 -0.00001
Si1 0.00030 -0.00084 -0.00027
Si2 -0.09280 -0.18008 -0.00095
Si3 0.00035 0.00061 0.00168
Si4 0.00257 -0.00052 -0.00559
Si5 0.00082 0.00007 -0.00107
Si6 -0.00026 -0.00171 -0.00022
Se1 0.04635 0.00163 -0.01643
Se2 -0.01154 0.06188 -0.03070
Se3 0.06233 0.07374 0.05071
Se4 0.00042 0.00109 -0.00087
Se5 -0.00038 -0.00034 0.00070
Se6 0.00006 -0.00024 -0.00050
Se7 0.00103 -0.00082 -0.00040
Se8 -0.00071 0.00106 -0.00163
Se9 -0.00017 -0.00040 -0.00277
Se10 0.00132 -0.00142 0.00060
Se11 -0.00056 0.00127 -0.00018
Se12 -0.00033 0.00177 0.00145
Se13 0.00218 -0.00244 0.00196
Se14 0.00033 -0.00011 -0.00011
Se15 0.00142 0.01421 0.00574
Se16 -0.00079 0.00072 0.00030
Se17 -0.00051 0.00071 -0.00137
Se18 0.00114 0.00091 0.00077
Sn1 0.00006 0.00013 0.00097
Sn2 -0.00990 0.03147 -0.00127
Hg1 -0.00154 -0.00087 -0.00104
Hg2 -0.00119 -0.00146 0.00048

Si2 moved by -0.00744 -0.01303 0.00001
Si1 0.00000 -0.00078 -0.00063
Si2 0.09497 0.18414 0.00763
Si3 0.00014 -0.00051 0.00103
Si4 -0.00289 0.00002 0.00451
Si5 0.00060 0.00015 -0.00149
Si6 -0.00113 -0.00085 -0.00065
Se1 -0.04577 -0.00073 0.01793
Se2 0.01062 -0.06252 0.03153
Se3 -0.06464 -0.07837 -0.05203
Se4 0.00073 0.00119 -0.00061
Se5 -0.00039 0.00019 0.00115
Se6 0.00024 -0.00030 -0.00025
Se7 0.00019 0.00116 -0.00244
Se8 -0.00074 0.00070 -0.00306
Se9 -0.00033 -0.00075 -0.00008
Se10 0.00137 -0.00137 0.00089
Se11 -0.00046 0.00141 0.00008
Se12 -0.00029 0.00175 0.00136
Se13 -0.00109 0.00347 -0.00219
Se14 -0.00057 0.00012 0.00166
Se15 -0.00118 -0.01411 -0.00875
Se16 -0.00091 0.00136 0.00131
Se17 0.00284 -0.00035 -0.00010
Se18 0.00145 0.00001 0.00014
Sn1 -0.00044 -0.00061 0.00133
Sn2 0.01025 -0.03152 0.00229
Hg1 -0.00118 -0.00116 -0.00124
Hg2 -0.00138 -0.00175 0.00067

Si2 moved by 0.00176 -0.00098 0.01486
Si1 0.00120 -0.00241 0.00180
Si2 -0.01876 0.00583 -0.26375
Si3 -0.00038 0.00117 0.00409
Si4 0.01237 -0.03166 0.01364
Si5 0.00124 -0.00102 0.00133
Si6 -0.00003 -0.00152 0.00303
Se1 -0.03519 0.00291 0.03628
Se2 0.02086 -0.05754 0.04831
Se3 0.03491 0.03907 0.05039
Se4 0.00103 0.00152 -0.00305
Se5 -0.00165 -0.00029 -0.00025
Se6 -0.00038 0.00044 -0.00199
Se7 0.00089 0.00015 -0.00218
Se8 -0.00078 0.00128 -0.00266
Se9 -0.00027 -0.00148 -0.00187
Se10 0.00143 -0.00060 -0.00124
Se11 -0.00104 0.00181 -0.00163
Se12 -0.00087 0.00160 0.00023
Se13 0.00240 0.01028 0.00845
Se14 -0.00438 0.00193 -0.00339
Se15 -0.01609 0.02374 0.14060
Se16 -0.00033 0.00008 -0.00064
Se17 0.00043 0.00330 -0.00255
Se18 0.00093 0.00124 -0.00129
Sn1 0.00055 -0.00013 0.00438
Sn2 0.00463 0.00285 -0.03003
Hg1 -0.00154 -0.00083 0.00080
Hg2 -0.00118 -0.00171 0.00317

Si2 moved by -0.00176 0.00098 -0.01486
Si1 -0.00090 0.00078 -0.00269
Si2 0.01967 -0.00838 0.25346
Si3 0.00088 -0.00109 -0.00137
Si4 -0.01264 0.03093 -0.01444
Si5 0.00019 0.00124 -0.00389
Si6 -0.00137 -0.00104 -0.00384
Se1 0.03470 -0.00165 -0.03365
Se2 -0.02131 0.05736 -0.04649
Se3 -0.03448 -0.03894 -0.04774
Se4 0.00012 0.00077 0.00155
Se5 0.00088 0.00014 0.00209
Se6 0.00068 -0.00097 0.00124
Se7 0.00034 0.00019 -0.00066
Se8 -0.00068 0.00048 -0.00204
Se9 -0.00022 0.00035 -0.00101
Se10 0.00125 -0.00219 0.00272
Se11 0.00001 0.00087 0.00152
Se12 0.00025 0.00192 0.00257
Se13 -0.00130 -0.00920 -0.00861
Se14 0.00411 -0.00190 0.00486
Se15 0.01553 -0.02269 -0.13272
Se16 -0.00137 0.00199 0.00225
Se17 0.00193 -0.00296 0.00111
Se18 0.00165 -0.00032 0.00219
Sn1 -0.00094 -0.00035 -0.00207
Sn2 -0.00442 -0.00265 0.03076
Hg1 -0.00118 -0.00119 -0.00307
Hg2 -0.00139 -0.00150 -0.00202

Si3 moved by 0.01500 0.00000 -0.00003
Si1 0.00187 -0.00252 -0.00553
Si2 -0.00110 -0.00035 -0.00033
Si3 -0.20615 -0.00910 -0.00526
Si4 0.00005 -0.00036 -0.00038
Si5 0.00124 -0.00004 -0.00083
Si6 -0.00056 -0.00116 -0.00030
Se1 -0.00038 0.00082 0.00156
Se2 0.00006 -0.00146 0.00154
Se3 0.00106 0.00062 0.00171
Se4 0.01312 0.00614 0.00374
Se5 -0.00217 -0.00314 0.00235
Se6 0.00041 -0.00060 -0.00120
Se7 0.05036 0.03892 -0.03111
Se8 0.09820 -0.01649 0.05170
Se9 0.02394 -0.03817 -0.01694
Se10 0.00144 -0.00112 0.00050
Se11 -0.00115 0.00109 0.00004
Se12 -0.00144 0.00295 0.00092
Se13 0.00045 0.00039 -0.00020
Se14 -0.00022 -0.00002 0.00071
Se15 0.00028 0.00017 -0.00139
Se16 -0.00092 0.00103 0.00052
Se17 0.00108 0.00018 -0.00084
Se18 0.00128 0.00041 0.00043
Sn1 0.02118 0.02432 -0.00059
Sn2 0.00051 0.00009 -0.00012
Hg1 -0.00129 -0.00104 -0.00107
Hg2 -0.00112 -0.00155 0.00036

Si3 moved by -0.01500 0.00000 0.00003
Si1 -0.00171 0.00082 0.00462
Si2 -0.00009 -0.00117 0.00078
Si3 0.20051 0.00944 0.00181
Si4 -0.00036 -0.00030 -0.00070
Si5 0.00019 0.00026 -0.00175
Si6 -0.00083 -0.00140 -0.00059
Se1 -0.00024 0.00051 0.00048
Se2 0.00020 -0.00037 0.00017
Se3 0.00010 0.00068 0.00084
Se4 -0.01182 -0.00376 -0.00435
Se5 0.00141 0.00298 -0.00049
Se6 -0.00010 0.00007 0.00046
Se7 -0.04964 -0.04026 0.02916
Se8 -0.09308 0.01821 -0.05248
Se9 -0.02463 0.03823 0.01456
Se10 0.00124 -0.00166 0.00099
Se11 0.00013 0.00158 -0.00013
Se12 0.00083 0.00061 0.00187
Se13 0.00065 0.00062 -0.00002
Se14 -0.00004 0.00003 0.00085
Se15 -0.00002 0.00018 -0.00066
Se16 -0.00078 0.00104 0.00110
Se17 0.00122 0.00020 -0.00065
Se18 0.00131 0.00051 0.00048
Sn1 -0.02134 -0.02457 0.00292
Sn2 -0.00025 0.00016 0.00117
Hg1 -0.00143 -0.00099 -0.00121
Hg2 -0.00144 -0.00165 0.00080

Si3 moved by 0.00744 0.01303 -0.00001
Si1 -0.00233 -0.00484 -0.00889
Si2 -0.00060 -0.00012 0.00094
Si3 -0.10659 -0.18605 -0.01052
Si4 0.00007 0.00000 -0.00035
Si5 0.00133 -0.00109 -0.00127
Si6 -0.00043 -0.00107 -0.00017
Se1 -0.00096 0.00047 0.00145
Se2 0.00082 -0.00177 0.00122
Se3 0.00054 0.00144 0.00133
Se4 0.01100 0.02081 0.01812
Se5 0.00239 -0.00319 0.00013
Se6 0.00109 0.00115 -0.00039
Se7 0.06965 0.07602 -0.04434
Se8 0.04425 0.00280 0.01774
Se9 -0.00995 0.06139 0.02756
Se10 0.00134 -0.00117 0.00064
Se11 -0.00129 0.00148 0.00013
Se12 0.00051 0.00437 -0.00048
Se13 0.00041 0.00035 -0.00061
Se14 -0.00028 -0.00003 0.00059
Se15 0.00018 0.00001 -0.00107
Se16 -0.00109 0.00099 0.00033
Se17 0.00108 0.00015 -0.00087
Se18 0.00124 0.00044 0.00041
Sn1 -0.01042 0.03008 -0.00005
Sn2 0.00049 -0.00026 -0.00105
Hg1 -0.00128 -0.00109 -0.00099
Hg2 -0.00115 -0.00130 0.00043

Si3 moved by -0.00744 -0.01303 0.00001
Si1 0.00256 0.00313 0.00799
Si2 -0.00056 -0.00139 -0.00049
Si3 0.11125 0.19191 0.00757
Si4 -0.00038 -0.00066 -0.00073
Si5 0.00010 0.00130 -0.00130
Si6 -0.00096 -0.00150 -0.00072
Se1 0.00034 0.00086 0.00061
Se2 -0.00057 -0.00005 0.00048
Se3 0.00060 -0.00015 0.00121
Se4 -0.00980 -0.01839 -0.01889
Se5 -0.00312 0.00309 0.00173
Se6 -0.00079 -0.00166 -0.00036
Se7 -0.07256 -0.08208 0.04496
Se8 -0.04465 -0.00148 -0.02182
Se9 0.00828 -0.06132 -0.02957
Se10 0.00134 -0.00162 0.00084
Se11 0.00027 0.00120 -0.00023
Se12 -0.00113 -0.00083 0.00326
Se13 0.00070 0.00068 0.00039
Se14 0.00002 0.00005 0.00096
Se15 0.00007 0.00033 -0.00098
Se16 -0.00062 0.00108 0.00128
Se17 0.00122 0.00023 -0.00062
Se18 0.00135 0.00049 0.00050
Sn1 0.01013 -0.03085 0.00237
Sn2 -0.00024 0.00048 0.00211
Hg1 -0.00144 -0.00094 -0.00128
Hg2 -0.00141 -0.00190 0.00073

Si3 moved by 0.00176 -0.00098 0.01486
Si1 -0.02197 -0.02787 0.01029
Si2 -0.00044 -0.00050 0.00280
Si3 -0.02810 0.00538 -0.23871
Si4 0.00189 -0.00022 0.00161
Si5 0.00209 -0.00077 0.00327
Si6 0.00099 -0.00170 0.00222
Se1 -0.00020 0.00057 0.00090
Se2 -0.00010 -0.00057 0.00041
Se3 0.00035 0.00046 0.00037
Se4 0.01191 0.02690 0.11979
Se5 0.01063 0.00331 0.00864
Se6 -0.00038 0.00422 -0.00426
Se7 -0.02886 -0.03492 0.03800
Se8 0.06253 -0.01193 0.05411
Se9 -0.01253 0.03134 0.03157
Se10 0.00085 -0.00058 -0.00119
Se11 -0.00199 0.00016 -0.00020
Se12 0.00083 0.00438 -0.00042
Se13 0.00010 -0.00028 -0.00180
Se14 -0.00116 0.00007 -0.00091
Se15 -0.00040 0.00091 -0.00306
Se16 -0.00147 0.00044 -0.00097
Se17 0.00071 0.00052 -0.00240
Se18 0.00123 0.00116 -0.00145
Sn1 0.00556 0.00151 -0.02837
Sn2 0.00041 -0.00005 0.00372
Hg1 -0.00127 -0.00086 0.00137
Hg2 -0.00119 -0.00108 0.00468

Si3 moved by -0.00176 0.00098 -0.01486
Si1 0.02230 0.02632 -0.01145
Si2 -0.00074 -0.00101 -0.00236
Si3 0.02628 -0.00389 0.25146
Si4 -0.00221 -0.00044 -0.00270
Si5 -0.00064 0.00098 -0.00591
Si6 -0.00239 -0.00086 -0.00313
Se1 -0.00042 0.00075 0.00115
Se2 0.00036 -0.00127 0.00130
Se3 0.00080 0.00084 0.00218
Se4 -0.01052 -0.02556 -0.13072
Se5 -0.01144 -0.00350 -0.00685
Se6 0.00068 -0.00478 0.00359
Se7 0.02962 0.03475 -0.04129
Se8 -0.06150 0.01358 -0.05833
Se9 0.01204 -0.03244 -0.03504
Se10 0.00182 -0.00220 0.00270
Se11 0.00097 0.00251 0.00012
Se12 -0.00144 -0.00077 0.00318
Se13 0.00101 0.00131 0.00161
Se14 0.00091 -0.00006 0.00247
Se15 0.00066 -0.00057 0.00102
Se16 -0.00023 0.00164 0.00259
Se17 0.00159 -0.00014 0.00092
Se18 0.00136 -0.00024 0.00237
Sn1 -0.00588 -0.00194 0.03101
Sn2 -0.00015 0.00029 -0.00268
Hg1 -0.00145 -0.00117 -0.00366
Hg2 -0.00138 -0.00212 -0.00353

Si4 moved by 0.01500 0.00000 -0.00003
Si1 0.00102 -0.00199 0.00114
Si2 -0.00010 0.00212 0.01295
Si3 0.00045 0.00020 0.00341
Si4 -0.24677 -0.00358 -0.00360
Si5 0.00124 -0.00055 0.00047
Si6 0.00664 -0.00194 0.03926
Se1 0.00078 -0.00083 -0.00075
Se2 -0.00124 0.00143 -0.00216
Se3 -0.00092 -0.00007 -0.00087
Se4 0.00077 0.00161 -0.00242
Se5 -0.00119 -0.00021 0.00007
Se6 -0.00029 0.00028 -0.00158
Se7 0.00076 0.00017 -0.00224
Se8 -0.00085 0.00108 -0.00321
Se9 -0.00018 -0.00075 -0.00213
Se10 0.00154 -0.00073 -0.00065
Se11 -0.00154 0.00219 -0.00140
Se12 -0.00087 0.00166 0.00054
Se13 0.03890 0.05592 -0.00043
Se14 0.14262 -0.00023 -0.04040
Se15 0.04146 -0.05425 0.00606
Se16 -0.00164 -0.00112 -0.00445
Se17 0.02011 0.00057 -0.00688
Se18 0.00201 0.00213 -0.00420
Sn1 -0.00032 -0.00028 0.00350
Sn2 0.00048 -0.00001 0.00928
Hg1 -0.00164 -0.00158 -0.00184
Hg2 -0.00121 -0.00125 0.00253

Si4 moved by -0.01500 0.00000 0.00003
Si1 -0.00072 0.00036 -0.00202
Si2 -0.00113 -0.00361 -0.01248
Si3 0.00004 -0.00009 -0.00068
Si4 0.23715 0.00298 0.00637
Si5 0.00018 0.00078 -0.00302
Si6 -0.00808 -0.00066 -0.03963
Se1 -0.00142 0.00214 0.00281
Se2 0.00149 -0.00323 0.00385
Se3 0.00206 0.00137 0.00343
Se4 0.00039 0.00067 0.00092
Se5 0.00042 0.00006 0.00178
Se6 0.00059 -0.00081 0.00083
Se7 0.00046 0.00016 -0.00061
Se8 -0.00061 0.00067 -0.00149
Se9 -0.00031 -0.00040 -0.00075
Se10 0.00114 -0.00207 0.00212
Se11 0.00051 0.00050 0.00128
Se12 0.00024 0.00185 0.00226
Se13 -0.03803 -0.05667 -0.00010
Se14 -0.13298 0.00031 0.03936
Se15 -0.04144 0.05627 -0.00873
Se16 -0.00006 0.00316 0.00599
Se17 -0.01778 -0.00025 0.00468
Se18 0.00058 -0.00119 0.00503
Sn1 -0.00005 -0.00020 -0.00119
Sn2 -0.00023 0.00024 -0.00818
Hg1 -0.00106 -0.00038 -0.00045
Hg2 -0.00136 -0.00196 -0.00137

Si4 moved by 0.00744 0.01303 -0.00001
Si1 0.00065 -0.00150 0.00045
Si2 0.00335 -0.00168 -0.02143
Si3 0.00032 0.00047 0.00249
Si4 -0.12089 -0.19071 0.00019
Si5 0.00014 -0.00101 -0.00048
Si6 0.00307 -0.00390 0.01764
Se1 -0.00397 -0.00250 0.00133
Se2 0.00327 -0.00349 0.00135
Se3 -0.00019 0.00525 0.00146
Se4 0.00069 0.00134 -0.00168
Se5 -0.00086 -0.00007 0.00048
Se6 0.00005 0.00023 -0.00104
Se7 0.00066 0.00017 -0.00172
Se8 -0.00080 0.00099 -0.00283
Se9 -0.00019 -0.00078 -0.00198
Se10 0.00170 0.00007 -0.00059
Se11 -0.00055 0.00236 -0.00011
Se12 -0.00064 0.00180 0.00086
Se13 0.06539 0.11627 -0.00240
Se14 0.06842 0.00780 -0.01967
Se15 -0.02663 0.05665 -0.00427
Se16 -0.00031 0.00004 -0.00065
Se17 0.01130 0.01332 0.00543
Se18 0.00072 0.00185 -0.00245
Sn1 -0.00004 -0.00042 0.00245
Sn2 -0.00173 0.00168 0.02900
Hg1 -0.00204 -0.00246 -0.00363
Hg2 -0.00087 -0.00176 0.00182

Si4 moved by -0.00744 -0.01303 0.00001
Si1 -0.00036 -0.00011 -0.00136
Si2 -0.00450 0.00024 0.02197
Si3 0.00017 -0.00037 0.00021
Si4 0.12481 0.19862 0.00219
Si5 0.00128 0.00124 -0.00210
Si6 -0.00459 0.00126 -0.01849
Se1 0.00333 0.00380 0.00069
Se2 -0.00304 0.00170 0.00034
Se3 0.00133 -0.00396 0.00117
Se4 0.00046 0.00094 0.00020
Se5 0.00010 -0.00007 0.00138
Se6 0.00026 -0.00077 0.00031
Se7 0.00057 0.00016 -0.00112
Se8 -0.00066 0.00077 -0.00187
Se9 -0.00030 -0.00037 -0.00088
Se10 0.00099 -0.00286 0.00208
Se11 -0.00046 0.00033 0.00001
Se12 0.00002 0.00171 0.00196
Se13 -0.06904 -0.12386 0.00059
Se14 -0.06678 -0.00839 0.02072
Se15 0.02567 -0.05546 0.00163
Se16 -0.00138 0.00205 0.00226
Se17 -0.00903 -0.01307 -0.00765
Se18 0.00188 -0.00092 0.00335
Sn1 -0.00033 -0.00006 -0.00016
Sn2 0.00199 -0.00151 -0.02812
Hg1 -0.00068 0.00043 0.00137
Hg2 -0.00170 -0.00145 -0.00068

Si4 moved by 0.00176 -0.00098 0.01486
Si1 0.00114 -0.00252 0.00132
Si2 0.00280 -0.00801 0.01694
Si3 0.00044 0.00017 0.00375
Si4 -0.03328 0.01460 -0.22608
Si5 0.00113 -0.00197 0.00068
Si6 0.03181 -0.00061 -0.01968
Se1 0.00315 0.00245 0.00088
Se2 0.00071 -0.00131 0.00198
Se3 -0.00047 -0.00074 -0.00105
Se4 0.00084 0.00181 -0.00267
Se5 -0.00140 -0.00024 -0.00010
Se6 -0.00053 0.00085 -0.00205
Se7 0.00085 0.00017 -0.00225
Se8 -0.00094 0.00108 -0.00331
Se9 -0.00013 -0.00080 -0.00225
Se10 0.00143 0.00043 -0.00085
Se11 -0.00064 0.00134 -0.00096
Se12 -0.00072 0.00195 0.00052
Se13 0.00449 0.00981 0.01998
Se14 -0.02089 -0.00138 0.03410
Se15 0.01972 -0.03145 0.01940
Se16 -0.00346 0.00236 0.00607
Se17 -0.00189 0.01343 0.13799
Se18 -0.00158 0.00055 0.00433
Sn1 -0.00030 -0.00020 0.00403
Sn2 0.00332 0.00751 0.00568
Hg1 -0.00506 -0.00806 0.00255
Hg2 -0.00057 -0.00120 0.00108

Si4 moved by -0.00176 0.00098 -0.01486
Si1 -0.00083 0.00088 -0.00219
Si2 -0.00406 0.00664 -0.01646
Si3 0.00005 -0.00006 -0.00100
Si4 0.03378 -0.01754 0.21459
Si5 0.00027 0.00217 -0.00321
Si6 -0.03283 -0.00195 0.01837
Se1 -0.00378 -0.00119 0.00113
Se2 -0.00046 -0.00047 -0.00035
Se3 0.00160 0.00204 0.00357
Se4 0.00032 0.00047 0.00116
Se5 0.00063 0.00010 0.00194
Se6 0.00083 -0.00137 0.00129
Se7 0.00038 0.00017 -0.00061
Se8 -0.00052 0.00068 -0.00139
Se9 -0.00036 -0.00035 -0.00063
Se10 0.00124 -0.00321 0.00229
Se11 -0.00037 0.00136 0.00086
Se12 0.00010 0.00157 0.00228
Se13 -0.00311 -0.00825 -0.01972
Se14 0.01999 0.00140 -0.03195
Se15 -0.02001 0.03270 -0.02125
Se16 0.00173 -0.00028 -0.00441
Se17 0.00413 -0.01218 -0.12991
Se18 0.00410 0.00036 -0.00340
Sn1 -0.00008 -0.00028 -0.00169
Sn2 -0.00306 -0.00737 -0.00462
Hg1 0.00231 0.00598 -0.00477
Hg2 -0.00199 -0.00202 0.00009

Si5 moved by 0.01500 0.00000 -0.00003
Si1 0.00462 -0.00569 0.01512
Si2 -0.00055 -0.00065 0.00075
Si3 0.00077 0.00046 0.00270
Si4 0.00037 -0.00129 -0.00024
Si5 -0.22248 -0.01317 -0.03582
Si6 -0.00181 -0.00414 -0.00163
Se1 -0.00037 0.00062 0.00075
Se2 0.00016 -0.00088 0.00068
Se3 0.00049 0.00064 0.00112
Se4 0.00069 0.00110 -0.00327
Se5 0.00186 0.00148 -0.00297
Se6 0.01288 -0.00238 0.00479
Se7 0.00123 0.00098 -0.00167
Se8 -0.00141 0.00004 -0.00182
Se9 0.00001 0.00044 -0.00219
Se10 0.02741 0.03255 -0.01052
Se11 0.12559 0.04340 0.04751
Se12 0.04536 -0.03605 -0.01089
Se13 0.00048 0.00045 -0.00103
Se14 -0.00026 0.00096 0.00015
Se15 0.00003 0.00035 -0.00139
Se16 0.00099 0.00251 0.00215
Se17 0.00061 0.00082 0.00032
Se18 0.00202 0.00500 -0.00046
Sn1 -0.00186 -0.00085 0.00138
Sn2 0.00006 -0.00010 0.00130
Hg1 -0.00519 -0.00435 -0.00547
Hg2 0.00830 -0.02225 0.00065

Si5 moved by -0.01500 0.00000 0.00003
Si1 -0.00449 0.00410 -0.01598
Si2 -0.00063 -0.00085 -0.00030
Si3 -0.00028 -0.00036 0.00003
Si4 -0.00069 0.00063 -0.00085
Si5 0.23173 0.01768 0.03872
Si6 0.00042 0.00161 0.00073
Se1 -0.00025 0.00071 0.00131
Se2 0.00010 -0.00096 0.00103
Se3 0.00066 0.00065 0.00144
Se4 0.00046 0.00115 0.00175
Se5 -0.00262 -0.00165 0.00480
Se6 -0.01269 0.00180 -0.00616
Se7 0.00001 -0.00063 -0.00118
Se8 -0.00005 0.00171 -0.00289
Se9 -0.00050 -0.00158 -0.00068
Se10 -0.02490 -0.03489 0.01177
Se11 -0.13485 -0.04334 -0.05165
Se12 -0.04501 0.03730 0.01324
Se13 0.00062 0.00058 0.00082
Se14 0.00001 -0.00096 0.00140
Se15 0.00023 -0.00001 -0.00065
Se16 -0.00271 -0.00045 -0.00054
Se17 0.00169 -0.00043 -0.00179
Se18 0.00060 -0.00412 0.00139
Sn1 0.00149 0.00038 0.00094
Sn2 0.00019 0.00033 -0.00025
Hg1 0.00250 0.00234 0.00322
Hg2 -0.01104 0.01926 0.00035

Si5 moved by 0.00744 0.01303 -0.00001
Si1 -0.00281 -0.00378 -0.01524
Si2 -0.00042 -0.00082 -0.00054
Si3 0.00037 -0.00087 0.00120
Si4 -0.00049 -0.00160 -0.00219
Si5 -0.12487 -0.20112 -0.00488
Si6 -0.00152 -0.00275 -0.00201
Se1 -0.00044 0.00069 0.00121
Se2 0.00011 -0.00101 0.00123
Se3 0.00066 0.00071 0.00158
Se4 0.00074 0.00336 0.00064
Se5 0.00022 0.00239 0.00119
Se6 0.00452 0.01432 0.01285
Se7 0.00094 -0.00003 -0.00081
Se8 -0.00107 0.00055 -0.00170
Se9 0.00047 0.00030 -0.00184
Se10 0.03571 0.11072 -0.03901
Se11 0.09117 0.04775 0.03835
Se12 -0.01974 0.03964 0.01135
Se13 0.00064 0.00075 -0.00015
Se14 -0.00056 0.00083 0.00068
Se15 0.00019 0.00009 -0.00032
Se16 0.00040 0.00415 0.00264
Se17 0.00047 0.00036 0.00226
Se18 0.00061 0.00438 0.00013
Sn1 -0.00060 -0.00084 0.00038
Sn2 0.00007 -0.00004 -0.00029
Hg1 -0.00677 -0.00668 -0.01205
Hg2 0.02200 -0.01143 0.00536

Si5 moved by -0.00744 -0.01303 0.00001
Si1 0.00305 0.00234 0.01432
Si2 -0.00076 -0.00068 0.00097
Si3 0.00011 0.00097 0.00152
Si4 0.00016 0.00094 0.00110
Si5 0.12716 0.19556 0.00890
Si6 0.00009 0.00023 0.00110
Se1 -0.00019 0.00064 0.00085
Se2 0.00015 -0.00082 0.00049
Se3 0.00049 0.00059 0.00099
Se4 0.00041 -0.00109 -0.00213
Se5 -0.00097 -0.00255 0.00066
Se6 -0.00433 -0.01503 -0.01424
Se7 0.00030 0.00037 -0.00203
Se8 -0.00039 0.00121 -0.00301
Se9 -0.00097 -0.00145 -0.00103
Se10 -0.03060 -0.10685 0.03694
Se11 -0.09627 -0.04533 -0.04045
Se12 0.01991 -0.03691 -0.00880
Se13 0.00047 0.00028 -0.00006
Se14 0.00032 -0.00082 0.00089
Se15 0.00007 0.00025 -0.00172
Se16 -0.00208 -0.00203 -0.00097
Se17 0.00182 0.00003 -0.00372
Se18 0.00201 -0.00350 0.00080
Sn1 0.00023 0.00037 0.00192
Sn2 0.00019 0.00027 0.00132
Hg1 0.00402 0.00460 0.00965
Hg2 -0.02440 0.00843 -0.00425

Si5 moved by 0.00176 -0.00098 0.01486
Si1 0.02166 -0.03435 -0.01880
Si2 -0.00052 -0.00053 0.00298
Si3 0.00077 -0.00006 0.00614
Si4 0.00168 -0.00044 0.00136
Si5 -0.06203 0.02540 -0.23337
Si6 0.00151 -0.00217 0.00272
Se1 -0.00011 0.00063 0.00005
Se2 0.00027 -0.00072 -0.00024
Se3 0.00015 0.00055 0.00018
Se4 0.00077 0.00693 -0.00018
Se5 -0.00495 0.00364 0.00177
Se6 0.00724 0.01668 0.13439
Se7 0.00009 0.00026 -0.00187
Se8 -0.00135 -0.00004 -0.00231
Se9 0.00073 -0.00040 -0.00199
Se10 -0.01182 -0.04503 0.03216
Se11 0.06259 0.02330 0.03715
Se12 -0.00768 0.01914 0.02754
Se13 0.00016 -0.00023 -0.00183
Se14 -0.00145 0.00027 -0.00096
Se15 -0.00043 0.00087 -0.00286
Se16 -0.00112 -0.00008 0.00005
Se17 0.00086 0.00043 -0.00121
Se18 0.00161 0.00218 -0.00110
Sn1 -0.00082 -0.00101 0.00479
Sn2 0.00010 -0.00001 0.00393
Hg1 -0.00152 -0.00454 0.00717
Hg2 -0.00638 -0.01066 0.00434

Si5 moved by -0.00176 0.00098 -0.01486
Si1 -0.02129 0.03250 0.01766
Si2 -0.00066 -0.00097 -0.00253
Si3 -0.00030 0.00016 -0.00334
Si4 -0.00200 -0.00021 -0.00245
Si5 0.06390 -0.02651 0.22092
Si6 -0.00291 -0.00044 -0.00363
Se1 -0.00051 0.00070 0.00200
Se2 -0.00001 -0.00112 0.00195
Se3 0.00100 0.00075 0.00238
Se4 0.00036 -0.00461 -0.00132
Se5 0.00420 -0.00373 -0.00003
Se6 -0.00583 -0.01674 -0.12571
Se7 0.00116 0.00008 -0.00097
Se8 -0.00012 0.00179 -0.00240
Se9 -0.00123 -0.00076 -0.00087
Se10 0.01495 0.04326 -0.03046
Se11 -0.06532 -0.02112 -0.03702
Se12 0.00672 -0.01524 -0.02437
Se13 0.00095 0.00126 0.00162
Se14 0.00120 -0.00025 0.00251
Se15 0.00069 -0.00053 0.00082
Se16 -0.00057 0.00214 0.00159
Se17 0.00143 -0.00005 -0.00027
Se18 0.00097 -0.00125 0.00196
Sn1 0.00045 0.00054 -0.00240
Sn2 0.00016 0.00024 -0.00288
Hg1 -0.00122 0.00260 -0.00955
Hg2 0.00382 0.00751 -0.00320

Si6 moved by 0.01500 0.00000 -0.00003
Si1 0.00069 -0.00111 0.00097
Si2 -0.00147 0.00025 0.00105
Si3 0.00038 0.00028 0.00305
Si4 0.00724 -0.00016 0.03107
Si5 -0.00040 -0.00018 0.00105
Si6 -0.22098 -0.02928 -0.03951
Se1 -0.00100 0.00007 0.00071
Se2 -0.00028 -0.00032 -0.00004
Se3 0.00082 0.00045 0.00105
Se4 0.00076 0.00139 -0.00230
Se5 -0.00094 -0.00006 -0.00003
Se6 0.00023 -0.00047 -0.00068
Se7 0.00079 0.00020 -0.00214
Se8 -0.00087 0.00100 -0.00295
Se9 -0.00026 -0.00074 -0.00196
Se10 0.00157 -0.00428 -0.00411
Se11 -0.00040 0.00220 -0.00052
Se12 -0.00077 0.00149 0.00122
Se13 0.00166 0.00104 -0.00360
Se14 0.01837 0.00086 -0.00598
Se15 0.00243 -0.00104 -0.00495
Se16 0.07743 0.05954 0.04311
Se17 0.09780 -0.01965 -0.02480
Se18 0.02079 -0.02427 0.00497
Sn1 -0.00026 -0.00033 0.00303
Sn2 -0.00067 -0.00100 0.00189
Hg1 -0.00167 0.01572 -0.00398
Hg2 -0.00099 -0.00160 0.00439

Si6 moved by -0.01500 0.00000 0.00003
Si1 -0.00040 -0.00051 -0.00187
Si2 0.00031 -0.00177 -0.00063
Si3 0.00011 -0.00018 -0.00034
Si4 -0.00744 -0.00053 -0.03254
Si5 0.00181 0.00039 -0.00362
Si6 0.22707 0.02308 0.03448
Se1 0.00038 0.00127 0.00134
Se2 0.00055 -0.00153 0.00176
Se3 0.00033 0.00085 0.00151
Se4 0.00039 0.00089 0.00082
Se5 0.00017 -0.00009 0.00188
Se6 0.00008 -0.00006 -0.00007
Se7 0.00044 0.00013 -0.00070
Se8 -0.00059 0.00076 -0.00175
Se9 -0.00023 -0.00041 -0.00091
Se10 0.00112 0.00148 0.00561
Se11 -0.00060 0.00046 0.00042
Se12 0.00015 0.00203 0.00159
Se13 -0.00059 -0.00004 0.00351
Se14 -0.01870 -0.00084 0.00823
Se15 -0.00220 0.00143 0.00298
Se16 -0.07793 -0.05464 -0.03976
Se17 -0.10372 0.02067 0.02528
Se18 -0.01866 0.02529 -0.00405
Sn1 -0.00011 -0.00015 -0.00073
Sn2 0.00094 0.00124 -0.00087
Hg1 -0.00111 -0.01762 0.00174
Hg2 -0.00157 -0.00160 -0.00331

Si6 moved by 0.00744 0.01303 -0.00001
Si1 0.00079 0.00038 -0.00081
Si2 -0.00097 -0.00071 0.00039
Si3 0.00042 0.00032 0.00184
Si4 0.00303 -0.00246 0.01573
Si5 -0.00235 -0.00010 -0.00058
Si6 -0.13771 -0.21691 -0.02823
Se1 -0.00122 0.00089 0.00056
Se2 0.00012 -0.00004 0.00082
Se3 0.00072 0.00028 0.00124
Se4 0.00056 0.00104 -0.00176
Se5 -0.00038 0.00009 0.00022
Se6 0.00036 -0.00053 0.00012
Se7 0.00074 0.00026 -0.00169
Se8 -0.00082 0.00085 -0.00235
Se9 -0.00032 -0.00058 -0.00149
Se10 0.00176 -0.00508 -0.00208
Se11 0.00251 -0.00111 0.00266
Se12 -0.00042 0.00099 0.00415
Se13 0.00128 0.00198 -0.00167
Se14 0.01012 0.01021 -0.00299
Se15 0.00132 0.00020 -0.00267
Se16 0.09865 0.10162 0.06047
Se17 0.04522 0.00137 -0.01233
Se18 -0.00305 0.08997 -0.02684
Sn1 -0.00023 -0.00038 0.00146
Sn2 -0.00043 -0.00090 0.00053
Hg1 -0.02136 0.01763 0.00338
Hg2 0.00168 0.00069 -0.00809

Si6 moved by -0.00744 -0.01303 0.00001
Si1 -0.00048 -0.00201 -0.00005
Si2 -0.00021 -0.00078 0.00005
Si3 0.00007 -0.00022 0.00089
Si4 -0.00319 0.00188 -0.01678
Si5 0.00374 0.00032 -0.00196
Si6 0.13002 0.21087 0.02003
Se1 0.00060 0.00045 0.00149
Se2 0.00014 -0.00180 0.00089
Se3 0.00043 0.00101 0.00132
Se4 0.00060 0.00124 0.00025
Se5 -0.00039 -0.00024 0.00162
Se6 -0.00005 0.00000 -0.00088
Se7 0.00049 0.00007 -0.00117
Se8 -0.00064 0.00091 -0.00235
Se9 -0.00017 -0.00057 -0.00138
Se10 0.00091 0.00230 0.00357
Se11 -0.00351 0.00378 -0.00276
Se12 -0.00021 0.00253 -0.00139
Se13 -0.00019 -0.00097 0.00146
Se14 -0.01037 -0.01024 0.00525
Se15 -0.00109 0.00016 0.00062
Se16 -0.09463 -0.09335 -0.05426
Se17 -0.04399 -0.00070 0.01110
Se18 0.00714 -0.09236 0.02938
Sn1 -0.00014 -0.00010 0.00086
Sn2 0.00069 0.00112 0.00052
Hg1 0.01868 -0.01935 -0.00556
Hg2 -0.00425 -0.00395 0.00924

Si6 moved by 0.00176 -0.00098 0.01486
Si1 0.00106 -0.00255 0.00244
Si2 -0.00025 -0.00060 0.00368
Si3 0.00040 0.00029 0.00426
Si4 0.03969 -0.00185 -0.02049
Si5 -0.00039 -0.00102 0.00227
Si6 -0.06303 0.00441 -0.22170
Se1 -0.00032 0.00141 0.00070
Se2 0.00018 -0.00168 0.00058
Se3 0.00088 0.00024 0.00122
Se4 0.00090 0.00173 -0.00314
Se5 -0.00148 -0.00020 -0.00061
Se6 0.00003 0.00028 -0.00203
Se7 0.00088 0.00024 -0.00252
Se8 -0.00093 0.00111 -0.00346
Se9 -0.00021 -0.00087 -0.00241
Se10 0.00068 -0.00114 -0.00196
Se11 0.00072 0.00139 0.00005
Se12 -0.00027 0.00140 0.00057
Se13 -0.00416 -0.00252 0.00291
Se14 -0.00983 -0.00337 0.12379
Se15 -0.00472 0.00312 -0.00006
Se16 0.04601 0.04814 0.04376
Se17 -0.01742 -0.00120 0.02872
Se18 0.01040 -0.04987 0.02679
Sn1 -0.00033 -0.00023 0.00456
Sn2 0.00041 -0.00065 0.00416
Hg1 0.00242 0.00771 0.00241
Hg2 -0.00133 -0.00375 0.00552

Si6 moved by -0.00176 0.00098 -0.01486
Si1 -0.00076 0.00093 -0.00332
Si2 -0.00092 -0.00089 -0.00333
Si3 0.00009 -0.00019 -0.00154
Si4 -0.04020 0.00114 0.01966
Si5 0.00181 0.00126 -0.00483
Si6 0.06030 -0.00707 0.23061
Se1 -0.00033 -0.00005 0.00134
Se2 0.00008 -0.00017 0.00114
Se3 0.00027 0.00106 0.00136
Se4 0.00025 0.00055 0.00165
Se5 0.00071 0.00005 0.00246
Se6 0.00027 -0.00083 0.00128
Se7 0.00034 0.00010 -0.00032
Se8 -0.00053 0.00064 -0.00124
Se9 -0.00028 -0.00027 -0.00046
Se10 0.00200 -0.00167 0.00348
Se11 -0.00174 0.00127 -0.00015
Se12 -0.00034 0.00211 0.00225
Se13 0.00530 0.00354 -0.00306
Se14 0.00928 0.00354 -0.13161
Se15 0.00501 -0.00276 -0.00195
Se16 -0.04674 -0.04478 -0.04234
Se17 0.02020 0.00151 -0.03056
Se18 -0.00750 0.04954 -0.02602
Sn1 -0.00004 -0.00025 -0.00226
Sn2 -0.00015 0.00087 -0.00318
Hg1 -0.00514 -0.00968 -0.00470
Hg2 -0.00124 0.00050 -0.00437

Se1 moved by 0.01500 0.00000 -0.00003
Si1 0.00008 -0.00101 -0.00030
Si2 0.09748 -0.00571 -0.04567
Si3 0.00017 -0.00066 0.00143
Si4 0.00093 -0.00517 0.00251
Si5 0.00066 0.00000 -0.00108
Si6 -0.00139 -0.00193 -0.00040
Se1 -0.15777 -0.02484 0.03600
Se2 0.02254 0.00034 -0.00322
Se3 0.01231 0.00510 0.00398
Se4 0.00073 0.00150 -0.00092
Se5 -0.00028 -0.00011 0.00089
Se6 0.00014 -0.00021 -0.00047
Se7 0.00111 0.00067 -0.00139
Se8 -0.00074 0.00002 -0.00341
Se9 0.00062 -0.00031 -0.00048
Se10 0.00136 -0.00135 0.00056
Se11 -0.00047 0.00140 -0.00009
Se12 -0.00030 0.00177 0.00131
Se13 0.00224 0.00407 -0.00074
Se14 -0.00067 0.00050 0.00137
Se15 0.00410 0.00132 -0.00771
Se16 -0.00036 0.00109 0.00030
Se17 0.00138 0.00081 -0.00041
Se18 0.00136 0.00043 0.00052
Sn1 -0.00055 0.00009 0.00185
Sn2 0.01799 0.02464 0.01579
Hg1 -0.00140 -0.00081 -0.00098
Hg2 -0.00126 -0.00164 0.00077

Se1 moved by -0.01500 0.00000 0.00003
Si1 0.00022 -0.00062 -0.00059
Si2 -0.10612 0.00437 0.04980
Si3 0.00032 0.00076 0.00128
Si4 -0.00129 0.00450 -0.00359
Si5 0.00077 0.00022 -0.00149
Si6 -0.00001 -0.00063 -0.00049
Se1 0.16464 0.02482 -0.03814
Se2 -0.02235 -0.00205 0.00498
Se3 -0.01138 -0.00386 -0.00149
Se4 0.00043 0.00078 -0.00057
Se5 -0.00049 -0.00004 0.00097
Se6 0.00016 -0.00033 -0.00029
Se7 0.00013 -0.00033 -0.00146
Se8 -0.00074 0.00173 -0.00128
Se9 -0.00112 -0.00084 -0.00242
Se10 0.00132 -0.00144 0.00092
Se11 -0.00056 0.00129 -0.00001
Se12 -0.00032 0.00174 0.00150
Se13 -0.00114 -0.00303 0.00059
Se14 0.00041 -0.00049 0.00017
Se15 -0.00386 -0.00097 0.00572
Se16 -0.00134 0.00099 0.00131
Se17 0.00093 -0.00043 -0.00107
Se18 0.00123 0.00050 0.00040
Sn1 0.00017 -0.00056 0.00046
Sn2 -0.01740 -0.02333 -0.01429
Hg1 -0.00132 -0.00122 -0.00130
Hg2 -0.00130 -0.00157 0.00037

Se1 moved by 0.00744 0.01303 -0.00001
Si1 0.00003 -0.00094 -0.00035
Si2 0.03226 0.00777 -0.01839
Si3 0.00034 -0.00057 0.00128
Si4 -0.00091 -0.00519 0.00256
Si5 0.00065 0.00010 -0.00120
Si6 -0.00156 -0.00108 0.00032
Se1 -0.10275 -0.10554 -0.02562
Se2 0.00337 0.00345 0.00116
Se3 0.01942 0.01604 0.00769
Se4 0.00066 0.00142 -0.00082
Se5 -0.00015 -0.00008 0.00093
Se6 0.00017 -0.00025 -0.00039
Se7 0.00101 0.00059 -0.00163
Se8 -0.00127 0.00115 -0.00168
Se9 0.00057 -0.00038 -0.00113
Se10 0.00138 -0.00139 0.00068
Se11 -0.00048 0.00148 -0.00007
Se12 -0.00028 0.00178 0.00137
Se13 0.00244 0.00468 -0.00071
Se14 -0.00028 0.00003 -0.00017
Se15 0.00349 -0.00100 -0.00521
Se16 -0.00048 0.00091 0.00036
Se17 0.00194 0.00082 -0.00037
Se18 0.00126 0.00061 0.00001
Sn1 -0.00075 0.00000 0.00164
Sn2 0.04252 0.07804 0.04018
Hg1 -0.00129 -0.00080 -0.00122
Hg2 -0.00131 -0.00166 0.00078

Se1 moved by -0.00744 -0.01303 0.00001
Si1 0.00027 -0.00068 -0.00054
Si2 -0.03483 -0.00888 0.01946
Si3 0.00015 0.00067 0.00143
Si4 0.00057 0.00443 -0.00364
Si5 0.00078 0.00012 -0.00136
Si6 0.00016 -0.00148 -0.00120
Se1 0.10039 0.10168 0.02444
Se2 -0.00279 -0.00521 0.00049
Se3 -0.01837 -0.01462 -0.00515
Se4 0.00049 0.00086 -0.00067
Se5 -0.00061 -0.00006 0.00093
Se6 0.00013 -0.00028 -0.00036
Se7 0.00023 -0.00024 -0.00122
Se8 -0.00019 0.00062 -0.00302
Se9 -0.00107 -0.00077 -0.00175
Se10 0.00130 -0.00140 0.00081
Se11 -0.00054 0.00120 -0.00003
Se12 -0.00035 0.00174 0.00144
Se13 -0.00126 -0.00352 0.00057
Se14 0.00002 -0.00001 0.00171
Se15 -0.00319 0.00142 0.00310
Se16 -0.00122 0.00116 0.00125
Se17 0.00038 -0.00042 -0.00110
Se18 0.00133 0.00031 0.00090
Sn1 0.00038 -0.00048 0.00067
Sn2 -0.03948 -0.07337 -0.03646
Hg1 -0.00143 -0.00123 -0.00107
Hg2 -0.00126 -0.00156 0.00036

Se1 moved by 0.00176 -0.00098 0.01486
Si1 -0.00027 -0.00021 -0.00110
Si2 -0.03286 0.00418 0.03473
Si3 0.00076 0.00016 0.00118
Si4 -0.00171 0.00065 -0.00010
Si5 0.00043 0.00046 -0.00218
Si6 -0.00105 -0.00175 -0.00080
Se1 0.01904 -0.04506 -0.06617
Se2 -0.00118 -0.00203 -0.00402
Se3 0.00446 0.00238 -0.00319
Se4 0.00027 0.00086 0.00005
Se5 0.00025 0.00007 0.00137
Se6 0.00035 -0.00053 0.00014
Se7 0.00044 -0.00015 -0.00127
Se8 -0.00140 0.00201 -0.00122
Se9 0.00083 -0.00048 -0.00030
Se10 0.00140 -0.00156 0.00142
Se11 -0.00024 0.00124 0.00056
Se12 -0.00008 0.00176 0.00182
Se13 0.00330 0.00475 -0.00205
Se14 0.00108 -0.00030 0.00411
Se15 -0.00897 -0.00080 0.00506
Se16 -0.00108 0.00134 0.00140
Se17 0.00172 0.00083 -0.00057
Se18 0.00151 0.00001 0.00122
Sn1 -0.00059 -0.00049 0.00074
Sn2 0.01629 0.03550 0.03116
Hg1 -0.00136 -0.00118 -0.00179
Hg2 -0.00133 -0.00167 -0.00021

Se1 moved by -0.00176 0.00098 -0.01486
Si1 0.00057 -0.00141 0.00020
Si2 0.03146 -0.00561 -0.03489
Si3 -0.00027 -0.00007 0.00150
Si4 0.00136 -0.00134 -0.00093
Si5 0.00099 -0.00024 -0.00039
Si6 -0.00034 -0.00083 -0.00008
Se1 -0.01959 0.04586 0.06894
Se2 0.00158 0.00020 0.00574
Se3 -0.00339 -0.00115 0.00579
Se4 0.00088 0.00142 -0.00154
Se5 -0.00103 -0.00021 0.00049
Se6 -0.00005 -0.00001 -0.00089
Se7 0.00079 0.00049 -0.00157
Se8 -0.00005 -0.00027 -0.00350
Se9 -0.00135 -0.00066 -0.00260
Se10 0.00128 -0.00123 0.00007
Se11 -0.00078 0.00145 -0.00066
Se12 -0.00054 0.00175 0.00099
Se13 -0.00214 -0.00365 0.00190
Se14 -0.00130 0.00028 -0.00246
Se15 0.00910 0.00113 -0.00698
Se16 -0.00062 0.00074 0.00022
Se17 0.00060 -0.00043 -0.00091
Se18 0.00108 0.00091 -0.00029
Sn1 0.00022 0.00001 0.00153
Sn2 -0.01585 -0.03472 -0.03053
Hg1 -0.00137 -0.00085 -0.00049
Hg2 -0.00124 -0.00154 0.00135

Se2 moved by 0.01500 0.00000 -0.00003
Si1 0.00016 -0.00093 -0.00030
Si2 0.02334 -0.02767 0.01711
Si3 0.00017 0.00088 0.00119
Si4 -0.00153 0.00404 0.00049
Si5 0.00074 0.00007 -0.00114
Si6 -0.00111 -0.00106 -0.00033
Se1 0.02211 -0.00869 -0.00361
Se2 -0.13277 0.04097 0.02100
Se3 0.00634 0.00017 0.00153
Se4 0.00071 0.00091 -0.00105
Se5 -0.00047 -0.00005 0.00088
Se6 0.00010 -0.00024 -0.00044
Se7 0.00097 -0.00029 -0.00017
Se8 -0.00053 0.00080 -0.00255
Se9 0.00012 -0.00125 -0.00142
Se10 0.00130 -0.00140 0.00060
Se11 -0.00053 0.00137 -0.00012
Se12 -0.00036 0.00175 0.00135
Se13 0.00266 -0.00139 -0.00307
Se14 -0.00042 -0.00016 0.00101
Se15 0.00254 -0.00567 0.00095
Se16 -0.00090 0.00102 0.00091
Se17 0.00138 -0.00042 -0.00009
Se18 0.00151 0.00041 0.00014
Sn1 0.00011 -0.00032 0.00119
Sn2 0.07681 -0.00030 -0.03380
Hg1 -0.00116 -0.00093 -0.00102
Hg2 -0.00128 -0.00161 0.00076

Se2 moved by -0.01500 0.00000 0.00003
Si1 0.00014 -0.00069 -0.00060
Si2 -0.02423 0.02484 -0.01614
Si3 0.00032 -0.00079 0.00153
Si4 0.00119 -0.00477 -0.00159
Si5 0.00068 0.00015 -0.00142
Si6 -0.00028 -0.00151 -0.00055
Se1 -0.02279 0.00986 0.00569
Se2 0.13806 -0.04197 -0.02233
Se3 -0.00539 0.00135 0.00096
Se4 0.00044 0.00137 -0.00044
Se5 -0.00030 -0.00009 0.00098
Se6 0.00020 -0.00030 -0.00031
Se7 0.00026 0.00063 -0.00270
Se8 -0.00094 0.00096 -0.00216
Se9 -0.00062 0.00010 -0.00146
Se10 0.00139 -0.00139 0.00088
Se11 -0.00049 0.00132 0.00002
Se12 -0.00027 0.00177 0.00146
Se13 -0.00163 0.00244 0.00296
Se14 0.00016 0.00018 0.00052
Se15 -0.00235 0.00607 -0.00298
Se16 -0.00080 0.00106 0.00070
Se17 0.00093 0.00082 -0.00141
Se18 0.00107 0.00052 0.00078
Sn1 -0.00048 -0.00016 0.00110
Sn2 -0.08143 0.00093 0.03739
Hg1 -0.00156 -0.00110 -0.00127
Hg2 -0.00129 -0.00160 0.00038

Se2 moved by 0.00744 0.01303 -0.00001
Si1 0.00027 -0.00095 -0.00024
Si2 -0.02248 0.06753 -0.03188
Si3 -0.00026 -0.00012 0.00160
Si4 0.00120 -0.00189 -0.00088
Si5 0.00076 -0.00003 -0.00105
Si6 -0.00038 -0.00058 -0.00107
Se1 0.01182 -0.00023 -0.00214
Se2 -0.03136 -0.09264 0.06163
Se3 -0.00577 0.01906 -0.00316
Se4 0.00070 0.00115 -0.00092
Se5 -0.00043 -0.00008 0.00074
Se6 0.00011 -0.00018 -0.00054
Se7 0.00047 0.00004 -0.00189
Se8 -0.00027 0.00119 -0.00273
Se9 -0.00027 -0.00047 -0.00097
Se10 0.00133 -0.00130 0.00055
Se11 -0.00058 0.00137 -0.00022
Se12 -0.00036 0.00176 0.00130
Se13 -0.00014 -0.00035 -0.00043
Se14 -0.00064 -0.00017 0.00203
Se15 -0.00176 0.00283 -0.00243
Se16 -0.00070 0.00113 0.00109
Se17 0.00051 0.00041 -0.00107
Se18 0.00116 0.00052 0.00031
Sn1 -0.00030 0.00013 0.00133
Sn2 0.04996 0.00457 -0.01875
Hg1 -0.00131 -0.00108 -0.00099
Hg2 -0.00127 -0.00163 0.00078

Se2 moved by -0.00744 -0.01303 0.00001
Si1 0.00003 -0.00068 -0.00065
Si2 0.02282 -0.07008 0.03327
Si3 0.00075 0.00022 0.00113
Si4 -0.00149 0.00123 -0.00020
Si5 0.00066 0.00024 -0.00151
Si6 -0.00101 -0.00197 0.00018
Se1 -0.01251 0.00149 0.00418
Se2 0.03063 0.09142 -0.06130
Se3 0.00699 -0.01791 0.00573
Se4 0.00045 0.00113 -0.00057
Se5 -0.00034 -0.00006 0.00111
Se6 0.00019 -0.00036 -0.00022
Se7 0.00076 0.00029 -0.00095
Se8 -0.00118 0.00058 -0.00197
Se9 -0.00022 -0.00067 -0.00190
Se10 0.00136 -0.00149 0.00093
Se11 -0.00044 0.00132 0.00011
Se12 -0.00027 0.00175 0.00151
Se13 0.00126 0.00137 0.00021
Se14 0.00038 0.00018 -0.00046
Se15 0.00201 -0.00245 0.00039
Se16 -0.00100 0.00095 0.00053
Se17 0.00178 -0.00002 -0.00042
Se18 0.00143 0.00041 0.00060
Sn1 -0.00008 -0.00062 0.00097
Sn2 -0.05027 -0.00375 0.02022
Hg1 -0.00141 -0.00095 -0.00129
Hg2 -0.00130 -0.00159 0.00037

Se2 moved by 0.00176 -0.00098 0.01486
Si1 -0.00012 -0.00010 -0.00129
Si2 0.02140 -0.05562 0.04771
Si3 0.00095 0.00023 0.00078
Si4 -0.00346 0.00277 0.00134
Si5 0.00054 0.00064 -0.00232
Si6 -0.00169 -0.00083 -0.00052
Se1 -0.00177 0.00198 -0.00366
Se2 0.00244 0.07131 -0.07440
Se3 0.00436 -0.00367 -0.00282
Se4 0.00028 0.00089 0.00024
Se5 -0.00008 0.00002 0.00135
Se6 0.00034 -0.00059 0.00024
Se7 0.00145 -0.00078 0.00069
Se8 -0.00104 0.00026 -0.00138
Se9 -0.00080 0.00022 -0.00080
Se10 0.00136 -0.00173 0.00155
Se11 -0.00030 0.00124 0.00050
Se12 -0.00012 0.00177 0.00186
Se13 -0.00360 0.00071 0.00155
Se14 0.00098 0.00015 0.00273
Se15 0.00740 -0.01234 0.00125
Se16 -0.00053 0.00130 0.00119
Se17 0.00258 -0.00144 0.00030
Se18 0.00141 0.00023 0.00102
Sn1 -0.00032 -0.00076 -0.00060
Sn2 -0.02889 -0.00333 0.02591
Hg1 -0.00135 -0.00089 -0.00208
Hg2 -0.00141 -0.00163 -0.00034

Se2 moved by -0.00176 0.00098 -0.01486
Si1 0.00042 -0.00152 0.00039
Si2 -0.02181 0.05242 -0.04743
Si3 -0.00047 -0.00012 0.00192
Si4 0.00311 -0.00339 -0.00236
Si5 0.00088 -0.00042 -0.00025
Si6 0.00028 -0.00173 -0.00036
Se1 0.00127 -0.00069 0.00575
Se2 -0.00298 -0.07137 0.07649
Se3 -0.00327 0.00509 0.00537
Se4 0.00087 0.00138 -0.00173
Se5 -0.00069 -0.00016 0.00051
Se6 -0.00004 0.00005 -0.00099
Se7 -0.00025 0.00114 -0.00358
Se8 -0.00041 0.00152 -0.00333
Se9 0.00032 -0.00138 -0.00208
Se10 0.00133 -0.00106 -0.00007
Se11 -0.00072 0.00144 -0.00060
Se12 -0.00050 0.00175 0.00095
Se13 0.00468 0.00032 -0.00172
Se14 -0.00122 -0.00011 -0.00114
Se15 -0.00702 0.01245 -0.00312
Se16 -0.00117 0.00078 0.00043
Se17 -0.00025 0.00180 -0.00176
Se18 0.00118 0.00070 -0.00011
Sn1 -0.00005 0.00028 0.00290
Sn2 0.02902 0.00354 -0.02535
Hg1 -0.00137 -0.00113 -0.00021
Hg2 -0.00116 -0.00158 0.00148

Se3 moved by 0.01500 0.00000 -0.00003
Si1 0.00004 -0.00056 -0.00079
Si2 0.04127 0.04900 0.03385
Si3 0.00072 -0.00025 0.00105
Si4 -0.00163 -0.00036 -0.00139
Si5 0.00062 0.00025 -0.00169
Si6 -0.00045 -0.00126 -0.00016
Se1 0.01157 0.01570 0.00461
Se2 0.00604 -0.01161 0.00332
Se3 -0.08427 -0.01289 -0.06336
Se4 0.00052 0.00107 -0.00034
Se5 -0.00026 0.00010 0.00110
Se6 0.00024 -0.00036 -0.00014
Se7 0.00055 0.00013 -0.00205
Se8 -0.00045 0.00110 -0.00189
Se9 -0.00064 -0.00012 -0.00139
Se10 0.00137 -0.00148 0.00106
Se11 -0.00042 0.00130 0.00016
Se12 -0.00024 0.00177 0.00158
Se13 0.00027 0.00034 0.00006
Se14 0.00000 0.00019 0.00094
Se15 -0.00078 0.00096 -0.00008
Se16 -0.00086 0.00105 0.00098
Se17 0.00169 0.00021 -0.00101
Se18 0.00131 0.00045 0.00079
Sn1 -0.00061 -0.00061 0.00064
Sn2 0.02712 -0.04143 0.02537
Hg1 -0.00144 -0.00108 -0.00143
Hg2 -0.00130 -0.00160 0.00021

Se3 moved by -0.01500 0.00000 0.00003
Si1 0.00025 -0.00107 -0.00010
Si2 -0.04254 -0.04905 -0.03256
Si3 -0.00023 0.00036 0.00166
Si4 0.00134 -0.00031 0.00033
Si5 0.00080 -0.00003 -0.00087
Si6 -0.00094 -0.00130 -0.00073
Se1 -0.01212 -0.01425 -0.00252
Se2 -0.00570 0.00977 -0.00160
Se3 0.08571 0.01338 0.06460
Se4 0.00063 0.00121 -0.00116
Se5 -0.00051 -0.00024 0.00075
Se6 0.00006 -0.00017 -0.00062
Se7 0.00066 0.00021 -0.00079
Se8 -0.00102 0.00066 -0.00282
Se9 0.00014 -0.00103 -0.00148
Se10 0.00131 -0.00131 0.00041
Se11 -0.00060 0.00139 -0.00026
Se12 -0.00038 0.00174 0.00123
Se13 0.00082 0.00071 -0.00028
Se14 -0.00027 -0.00018 0.00062
Se15 0.00099 -0.00064 -0.00201
Se16 -0.00084 0.00103 0.00063
Se17 0.00061 0.00017 -0.00047
Se18 0.00128 0.00047 0.00012
Sn1 0.00025 0.00012 0.00169
Sn2 -0.02714 0.04094 -0.02388
Hg1 -0.00128 -0.00095 -0.00085
Hg2 -0.00127 -0.00162 0.00094

Se3 moved by 0.00744 0.01303 -0.00001
Si1 -0.00010 -0.00060 -0.00072
Si2 0.05289 0.08498 0.05315
Si3 0.00046 0.00070 0.00109
Si4 -0.00152 0.00462 -0.00178
Si5 0.00066 0.00024 -0.00157
Si6 -0.00075 -0.00153 -0.00066
Se1 0.00954 0.02121 0.00478
Se2 0.00256 0.01269 -0.00047
Se3 -0.05536 -0.15489 -0.03959
Se4 0.00054 0.00092 -0.00058
Se5 -0.00033 0.00023 0.00128
Se6 0.00020 -0.00039 -0.00019
Se7 -0.00004 0.00105 -0.00099
Se8 -0.00071 0.00110 -0.00207
Se9 0.00023 -0.00002 -0.00318
Se10 0.00130 -0.00150 0.00097
Se11 -0.00043 0.00124 0.00014
Se12 -0.00026 0.00175 0.00158
Se13 -0.00184 0.00082 -0.00277
Se14 0.00014 -0.00007 0.00120
Se15 0.00371 0.00105 0.00503
Se16 -0.00085 0.00133 0.00079
Se17 0.00155 -0.00053 -0.00065
Se18 0.00134 0.00054 0.00108
Sn1 0.00013 -0.00096 0.00117
Sn2 -0.01036 0.02849 -0.01587
Hg1 -0.00145 -0.00094 -0.00132
Hg2 -0.00126 -0.00154 0.00014

Se3 moved by -0.00744 -0.01303 0.00001
Si1 0.00040 -0.00103 -0.00018
Si2 -0.05060 -0.08055 -0.04872
Si3 0.00003 -0.00061 0.00161
Si4 0.00121 -0.00528 0.00071
Si5 0.00076 -0.00003 -0.00100
Si6 -0.00064 -0.00103 -0.00023
Se1 -0.01001 -0.01987 -0.00266
Se2 -0.00223 -0.01426 0.00217
Se3 0.05193 0.15094 0.03748
Se4 0.00061 0.00136 -0.00091
Se5 -0.00044 -0.00038 0.00058
Se6 0.00010 -0.00014 -0.00056
Se7 0.00127 -0.00070 -0.00186
Se8 -0.00075 0.00065 -0.00263
Se9 -0.00072 -0.00113 0.00029
Se10 0.00138 -0.00129 0.00052
Se11 -0.00059 0.00145 -0.00024
Se12 -0.00036 0.00177 0.00123
Se13 0.00297 0.00025 0.00258
Se14 -0.00040 0.00008 0.00035
Se15 -0.00346 -0.00072 -0.00702
Se16 -0.00085 0.00075 0.00083
Se17 0.00077 0.00092 -0.00084
Se18 0.00124 0.00038 -0.00017
Sn1 -0.00050 0.00048 0.00112
Sn2 0.01146 -0.02926 0.01751
Hg1 -0.00127 -0.00109 -0.00096
Hg2 -0.00131 -0.00167 0.00101

Se3 moved by 0.00176 -0.00098 0.01486
Si1 -0.00034 -0.00026 -0.00137
Si2 0.03373 0.04191 0.04951
Si3 0.00073 -0.00022 0.00035
Si4 -0.00242 0.00067 -0.00254
Si5 0.00054 0.00055 -0.00238
Si6 -0.00088 -0.00118 -0.00042
Se1 0.00345 0.00716 -0.00314
Se2 0.00112 -0.00878 -0.00312
Se3 -0.07288 0.00254 -0.09438
Se4 0.00047 0.00099 0.00011
Se5 0.00005 0.00020 0.00151
Se6 0.00037 -0.00053 0.00031
Se7 0.00001 0.00147 -0.00036
Se8 -0.00008 0.00084 -0.00164
Se9 -0.00098 -0.00205 0.00159
Se10 0.00139 -0.00171 0.00165
Se11 -0.00031 0.00114 0.00052
Se12 -0.00009 0.00184 0.00188
Se13 0.00274 -0.00470 0.00386
Se14 0.00025 0.00007 0.00159
Se15 0.00508 0.00789 0.00557
Se16 -0.00083 0.00091 0.00128
Se17 0.00098 0.00011 -0.00063
Se18 0.00129 0.00039 0.00123
Sn1 -0.00044 -0.00093 0.00062
Sn2 0.02980 -0.04571 0.04108
Hg1 -0.00145 -0.00108 -0.00220
Hg2 -0.00134 -0.00155 -0.00049

Se3 moved by -0.00176 0.00098 -0.01486
Si1 0.00064 -0.00136 0.00047
Si2 -0.03415 -0.04213 -0.04920
Si3 -0.00025 0.00032 0.00235
Si4 0.00211 -0.00134 0.00147
Si5 0.00088 -0.00033 -0.00019
Si6 -0.00051 -0.00139 -0.00046
Se1 -0.00414 -0.00592 0.00517
Se2 -0.00087 0.00701 0.00487
Se3 0.07252 -0.00121 0.09687
Se4 0.00068 0.00129 -0.00160
Se5 -0.00081 -0.00035 0.00035
Se6 -0.00007 -0.00001 -0.00106
Se7 0.00123 -0.00117 -0.00249
Se8 -0.00141 0.00091 -0.00307
Se9 0.00051 0.00096 -0.00453
Se10 0.00129 -0.00107 -0.00017
Se11 -0.00072 0.00154 -0.00063
Se12 -0.00054 0.00168 0.00093
Se13 -0.00162 0.00563 -0.00392
Se14 -0.00052 -0.00006 -0.00002
Se15 -0.00478 -0.00737 -0.00746
Se16 -0.00088 0.00116 0.00033
Se17 0.00133 0.00028 -0.00087
Se18 0.00130 0.00054 -0.00032
Sn1 0.00007 0.00047 0.00166
Sn2 -0.02877 0.04454 -0.04003
Hg1 -0.00127 -0.00096 -0.00008
Hg2 -0.00123 -0.00166 0.00163

Se4 moved by 0.01500 0.00000 -0.00003
Si1 0.03483 0.05079 -0.01247
Si2 -0.00065 -0.00089 0.00069
Si3 0.01260 0.00480 0.01083
Si4 0.00004 -0.00030 -0.00029
Si5 0.00083 0.00020 -0.00113
Si6 -0.00050 -0.00141 -0.00014
Se1 -0.00016 0.00068 0.00070
Se2 0.00027 -0.00085 0.00055
Se3 0.00051 0.00064 0.00118
Se4 -0.06487 -0.06040 0.00775
Se5 0.01453 0.01089 0.00298
Se6 0.00295 -0.00487 -0.00007
Se7 0.00194 0.00548 -0.00784
Se8 0.00128 0.00191 0.00656
Se9 0.00036 -0.00385 -0.00714
Se10 0.00114 -0.00164 0.00061
Se11 -0.00092 0.00158 -0.00005
Se12 -0.00041 0.00135 0.00138
Se13 0.00054 0.00043 -0.00028
Se14 -0.00024 0.00003 0.00058
Se15 0.00008 0.00026 -0.00120
Se16 -0.00088 0.00093 0.00065
Se17 0.00112 0.00023 -0.00095
Se18 0.00127 0.00060 0.00018
Sn1 -0.00270 -0.00427 -0.00448
Sn2 0.00002 0.00023 0.00114
Hg1 -0.00137 -0.00095 -0.00073
Hg2 -0.00161 -0.00159 0.00102

Se4 moved by -0.01500 0.00000 0.00003
Si1 -0.03458 -0.05097 0.01097
Si2 -0.00053 -0.00061 -0.00023
Si3 -0.01237 -0.00481 -0.00895
Si4 -0.00035 -0.00036 -0.00079
Si5 0.00060 -0.00004 -0.00152
Si6 -0.00088 -0.00115 -0.00075
Se1 -0.00046 0.00066 0.00135
Se2 -0.00001 -0.00099 0.00117
Se3 0.00063 0.00065 0.00138
Se4 0.06601 0.06126 -0.00780
Se5 -0.01513 -0.01084 -0.00115
Se6 -0.00264 0.00428 -0.00062
Se7 -0.00072 -0.00521 0.00510
Se8 -0.00275 -0.00019 -0.01120
Se9 -0.00079 0.00270 0.00426
Se10 0.00154 -0.00114 0.00090
Se11 -0.00009 0.00110 -0.00004
Se12 -0.00017 0.00225 0.00135
Se13 0.00056 0.00059 0.00006
Se14 -0.00002 -0.00002 0.00097
Se15 0.00018 0.00009 -0.00085
Se16 -0.00083 0.00115 0.00096
Se17 0.00118 0.00015 -0.00055
Se18 0.00132 0.00033 0.00073
Sn1 0.00232 0.00383 0.00671
Sn2 0.00023 0.00000 -0.00008
Hg1 -0.00135 -0.00109 -0.00155
Hg2 -0.00095 -0.00161 0.00017

Se4 moved by 0.00744 0.01303 -0.00001
Si1 0.06244 0.11463 -0.02463
Si2 -0.00082 -0.00075 0.00082
Si3 0.01073 0.01944 0.02965
Si4 0.00035 -0.00035 0.00013
Si5 0.00076 0.00240 0.00406
Si6 -0.00038 -0.00157 0.00019
Se1 0.00008 0.00078 0.00059
Se2 0.00000 -0.00077 0.00052
Se3 0.00049 0.00045 0.00109
Se4 -0.08667 -0.15728 0.00838
Se5 0.01016 0.01065 0.00324
Se6 0.00294 0.01026 -0.00634
Se7 0.00391 0.00907 -0.01439
Se8 -0.00186 -0.00121 0.00146
Se9 -0.00304 -0.00079 0.00212
Se10 0.00170 -0.00129 -0.00099
Se11 -0.00094 0.00126 -0.00063
Se12 -0.00024 -0.00034 0.00173
Se13 0.00048 0.00035 -0.00046
Se14 -0.00033 0.00005 0.00035
Se15 0.00003 0.00036 -0.00162
Se16 -0.00085 0.00076 0.00057
Se17 0.00110 0.00032 -0.00130
Se18 0.00125 0.00071 -0.00008
Sn1 0.00150 -0.00439 -0.00715
Sn2 0.00013 0.00024 0.00191
Hg1 -0.00132 -0.00075 -0.00022
Hg2 -0.00159 -0.00224 0.00099

Se4 moved by -0.00744 -0.01303 0.00001
Si1 -0.05828 -0.10933 0.02091
Si2 -0.00036 -0.00074 -0.00035
Si3 -0.01036 -0.01961 -0.02752
Si4 -0.00065 -0.00031 -0.00119
Si5 0.00067 -0.00219 -0.00654
Si6 -0.00100 -0.00100 -0.00106
Se1 -0.00070 0.00056 0.00146
Se2 0.00026 -0.00107 0.00119
Se3 0.00066 0.00084 0.00146
Se4 0.08394 0.15260 -0.00626
Se5 -0.01060 -0.01072 -0.00141
Se6 -0.00272 -0.01051 0.00545
Se7 -0.00274 -0.00879 0.01170
Se8 0.00033 0.00289 -0.00622
Se9 0.00254 -0.00040 -0.00503
Se10 0.00100 -0.00148 0.00246
Se11 -0.00011 0.00142 0.00053
Se12 -0.00036 0.00393 0.00098
Se13 0.00063 0.00067 0.00024
Se14 0.00007 -0.00003 0.00119
Se15 0.00022 -0.00001 -0.00044
Se16 -0.00085 0.00131 0.00104
Se17 0.00120 0.00006 -0.00020
Se18 0.00134 0.00022 0.00098
Sn1 -0.00186 0.00393 0.00933
Sn2 0.00012 -0.00001 -0.00084
Hg1 -0.00141 -0.00128 -0.00203
Hg2 -0.00098 -0.00096 0.00018

Se4 moved by 0.00176 -0.00098 0.01486
Si1 -0.00107 -0.01139 0.02175
Si2 -0.00050 -0.00097 -0.00209
Si3 0.00553 0.01855 0.13135
Si4 -0.00183 -0.00045 -0.00229
Si5 -0.00177 0.00294 -0.00065
Si6 -0.00225 -0.00154 -0.00269
Se1 -0.00049 0.00067 0.00183
Se2 -0.00014 -0.00094 0.00186
Se3 0.00098 0.00062 0.00208
Se4 0.00424 0.00685 -0.18181
Se5 -0.00460 -0.00238 -0.00570
Se6 -0.00033 -0.00548 -0.00169
Se7 -0.00069 -0.00312 0.00015
Se8 0.00584 0.00405 0.00603
Se9 -0.00464 0.00485 0.00435
Se10 0.00231 -0.00246 0.00194
Se11 0.00026 0.00259 0.00035
Se12 -0.00358 -0.00883 0.00880
Se13 0.00084 0.00112 0.00135
Se14 0.00080 0.00004 0.00222
Se15 0.00054 -0.00035 0.00058
Se16 -0.00004 0.00147 0.00292
Se17 0.00155 -0.00007 0.00050
Se18 0.00145 0.00005 0.00173
Sn1 0.00039 -0.00285 0.01288
Sn2 0.00026 0.00025 -0.00203
Hg1 -0.00151 -0.00085 -0.00286
Hg2 -0.00155 -0.00237 -0.00089

Se4 moved by -0.00176 0.00098 -0.01486
Si1 0.00159 0.00997 -0.02261
Si2 -0.00068 -0.00053 0.00251
Si3 -0.00530 -0.01748 -0.11944
Si4 0.00150 -0.00021 0.00119
Si5 0.00317 -0.00275 -0.00203
Si6 0.00084 -0.00102 0.00178
Se1 -0.00013 0.00066 0.00022
Se2 0.00040 -0.00089 -0.00014
Se3 0.00017 0.00068 0.00048
Se4 -0.00307 -0.00582 0.17068
Se5 0.00372 0.00214 0.00749
Se6 0.00064 0.00492 0.00105
Se7 0.00184 0.00333 -0.00283
Se8 -0.00709 -0.00223 -0.01046
Se9 0.00407 -0.00585 -0.00708
Se10 0.00035 -0.00032 -0.00044
Se11 -0.00126 0.00005 -0.00048
Se12 0.00305 0.01257 -0.00624
Se13 0.00027 -0.00010 -0.00155
Se14 -0.00105 -0.00003 -0.00065
Se15 -0.00028 0.00068 -0.00261
Se16 -0.00166 0.00061 -0.00129
Se17 0.00075 0.00045 -0.00198
Se18 0.00114 0.00087 -0.00079
Sn1 -0.00076 0.00235 -0.01036
Sn2 0.00000 -0.00002 0.00305
Hg1 -0.00121 -0.00118 0.00057
Hg2 -0.00102 -0.00085 0.00198

Se5 moved by 0.01500 0.00000 -0.00003
Si1 0.13775 0.00010 0.01150
Si2 -0.00034 -0.00089 -0.00108
Si3 -0.00155 0.00425 0.01288
Si4 -0.00096 -0.00042 -0.00146
Si5 0.00296 -0.00046 -0.00616
Si6 -0.00125 -0.00096 -0.00146
Se1 -0.00020 0.00087 0.00167
Se2 0.00004 -0.00092 0.00117
Se3 0.00070 0.00063 0.00169
Se4 0.01529 0.00450 -0.00639
Se5 -0.17895 -0.00219 -0.00419
Se6 0.01237 -0.00208 0.00506
Se7 -0.00067 0.00015 -0.00373
Se8 -0.00196 0.00011 -0.00523
Se9 0.00549 -0.00253 0.00417
Se10 0.00045 -0.00185 0.00143
Se11 -0.00048 0.00134 -0.00012
Se12 0.00067 0.00237 0.00340
Se13 0.00073 0.00088 0.00062
Se14 0.00023 -0.00005 0.00149
Se15 0.00028 -0.00005 -0.00026
Se16 -0.00072 0.00118 0.00137
Se17 0.00132 0.00005 -0.00005
Se18 0.00125 -0.00001 0.00123
Sn1 0.01022 -0.00198 -0.01474
Sn2 -0.00003 -0.00008 -0.00065
Hg1 -0.00131 -0.00106 -0.00202
Hg2 -0.00133 -0.00092 -0.00013

Se5 moved by -0.01500 0.00000 0.00003
Si1 -0.14721 -0.00199 -0.01426
Si2 -0.00084 -0.00061 0.00155
Si3 0.00199 -0.00412 -0.01033
Si4 0.00065 -0.00024 0.00040
Si5 -0.00152 0.00073 0.00368
Si6 -0.00014 -0.00160 0.00058
Se1 -0.00042 0.00046 0.00038
Se2 0.00022 -0.00092 0.00054
Se3 0.00044 0.00066 0.00086
Se4 -0.01434 -0.00246 0.00502
Se5 0.18811 0.00240 0.00862
Se6 -0.01229 0.00174 -0.00592
Se7 0.00190 0.00015 0.00086
Se8 0.00055 0.00164 0.00050
Se9 -0.00588 0.00138 -0.00692
Se10 0.00224 -0.00093 0.00005
Se11 -0.00054 0.00130 0.00002
Se12 -0.00134 0.00113 -0.00072
Se13 0.00037 0.00014 -0.00084
Se14 -0.00050 0.00007 0.00006
Se15 -0.00002 0.00040 -0.00180
Se16 -0.00099 0.00089 0.00024
Se17 0.00098 0.00033 -0.00145
Se18 0.00134 0.00094 -0.00032
Sn1 -0.01042 0.00147 0.01646
Sn2 0.00028 0.00031 0.00172
Hg1 -0.00141 -0.00097 -0.00024
Hg2 -0.00125 -0.00230 0.00128

Se5 moved by 0.00744 0.01303 -0.00001
Si1 0.07142 0.00621 0.00800
Si2 -0.00059 -0.00101 -0.00062
Si3 -0.00330 0.00051 0.01027
Si4 -0.00068 -0.00031 -0.00114
Si5 0.00321 0.00150 -0.00057
Si6 -0.00096 -0.00097 -0.00105
Se1 -0.00029 0.00078 0.00148
Se2 0.00010 -0.00094 0.00109
Se3 0.00079 0.00086 0.00173
Se4 0.01722 0.00814 -0.00629
Se5 -0.09229 -0.02209 -0.00935
Se6 -0.00228 0.00341 -0.00106
Se7 -0.00002 0.00357 0.00130
Se8 0.00065 0.00118 -0.00756
Se9 0.00318 -0.00170 0.00111
Se10 0.00061 -0.00193 0.00142
Se11 -0.00162 0.00016 -0.00096
Se12 0.00083 0.00101 0.00235
Se13 0.00067 0.00070 0.00037
Se14 0.00013 -0.00007 0.00126
Se15 0.00028 0.00006 -0.00050
Se16 -0.00087 0.00093 0.00109
Se17 0.00124 0.00007 -0.00037
Se18 0.00126 -0.00005 0.00102
Sn1 0.00434 0.00140 -0.00111
Sn2 0.00000 0.00015 -0.00045
Hg1 -0.00108 -0.00077 -0.00135
Hg2 -0.00195 -0.00081 -0.00009

Se5 moved by -0.00744 -0.01303 0.00001
Si1 -0.07309 -0.00714 -0.00934
Si2 -0.00059 -0.00049 0.00106
Si3 0.00375 -0.00039 -0.00763
Si4 0.00036 -0.00035 0.00005
Si5 -0.00173 -0.00130 -0.00205
Si6 -0.00043 -0.00160 0.00015
Se1 -0.00033 0.00056 0.00058
Se2 0.00016 -0.00090 0.00063
Se3 0.00036 0.00044 0.00083
Se4 -0.01634 -0.00590 0.00486
Se5 0.09368 0.02127 0.01228
Se6 0.00263 -0.00394 0.00034
Se7 0.00122 -0.00325 -0.00411
Se8 -0.00208 0.00057 0.00289
Se9 -0.00361 0.00053 -0.00393
Se10 0.00206 -0.00085 0.00009
Se11 0.00055 0.00252 0.00093
Se12 -0.00153 0.00251 0.00037
Se13 0.00044 0.00032 -0.00058
Se14 -0.00038 0.00009 0.00030
Se15 -0.00002 0.00028 -0.00155
Se16 -0.00083 0.00115 0.00053
Se17 0.00106 0.00031 -0.00112
Se18 0.00133 0.00097 -0.00011
Sn1 -0.00463 -0.00185 0.00270
Sn2 0.00026 0.00008 0.00150
Hg1 -0.00164 -0.00126 -0.00093
Hg2 -0.00060 -0.00237 0.00124

Se5 moved by 0.00176 -0.00098 0.01486
Si1 0.01759 -0.00077 0.01758
Si2 -0.00074 -0.00091 -0.00110
Si3 0.00167 -0.00107 0.01014
Si4 -0.00111 -0.00037 -0.00158
Si5 -0.00291 0.00243 -0.00056
Si6 -0.00173 -0.00150 -0.00202
Se1 -0.00033 0.00071 0.00154
Se2 0.00007 -0.00110 0.00131
Se3 0.00076 0.00093 0.00190
Se4 0.00370 0.00266 -0.00802
Se5 -0.02817 -0.00764 -0.16867
Se6 0.00603 -0.00220 -0.00125
Se7 -0.00015 0.00314 0.00012
Se8 -0.00328 -0.00025 0.00035
Se9 -0.00011 -0.00042 -0.00208
Se10 0.00184 -0.00015 0.00415
Se11 -0.00124 -0.00027 0.00602
Se12 0.01385 0.00185 0.01084
Se13 0.00072 0.00090 0.00070
Se14 0.00041 0.00005 0.00157
Se15 0.00043 -0.00016 -0.00004
Se16 -0.00064 0.00146 0.00224
Se17 0.00139 -0.00001 0.00004
Se18 0.00137 0.00064 0.00122
Sn1 -0.00643 0.00652 0.12931
Sn2 0.00014 0.00011 -0.00116
Hg1 -0.00154 -0.00090 -0.00252
Hg2 -0.00160 -0.00370 -0.00003

Se5 moved by -0.00176 0.00098 -0.01486
Si1 -0.01752 -0.00098 -0.01815
Si2 -0.00044 -0.00060 0.00149
Si3 -0.00116 0.00115 -0.00703
Si4 0.00076 -0.00029 0.00046
Si5 0.00447 -0.00218 -0.00197
Si6 0.00031 -0.00104 0.00108
Se1 -0.00029 0.00062 0.00052
Se2 0.00019 -0.00074 0.00042
Se3 0.00040 0.00037 0.00068
Se4 -0.00241 -0.00034 0.00637
Se5 0.02781 0.00701 0.16240
Se6 -0.00567 0.00167 0.00052
Se7 0.00131 -0.00262 -0.00287
Se8 0.00167 0.00185 -0.00488
Se9 -0.00023 -0.00073 -0.00072
Se10 0.00083 -0.00272 -0.00276
Se11 0.00026 0.00294 -0.00625
Se12 -0.01470 0.00164 -0.00830
Se13 0.00039 0.00014 -0.00088
Se14 -0.00065 -0.00004 0.00002
Se15 -0.00017 0.00049 -0.00197
Se16 -0.00105 0.00061 -0.00060
Se17 0.00092 0.00039 -0.00150
Se18 0.00123 0.00025 -0.00026
Sn1 0.00582 -0.00641 -0.11930
Sn2 0.00011 0.00012 0.00215
Hg1 -0.00117 -0.00113 0.00022
Hg2 -0.00099 0.00055 0.00111

Se6 moved by 0.01500 0.00000 -0.00003
Si1 0.04058 -0.05590 -0.01573
Si2 -0.00059 -0.00086 -0.00032
Si3 0.00050 0.00099 0.00090
Si4 -0.00060 -0.00020 -0.00117
Si5 0.01348 -0.00208 0.00367
Si6 -0.00062 -0.00109 -0.00057
Se1 -0.00032 0.00069 0.00123
Se2 0.00008 -0.00094 0.00105
Se3 0.00067 0.00065 0.00149
Se4 0.00334 0.00286 -0.00147
Se5 0.01201 -0.01002 0.00474
Se6 -0.06916 0.06967 0.00446
Se7 0.00013 0.00032 -0.00090
Se8 -0.00071 0.00082 -0.00202
Se9 -0.00054 -0.00069 -0.00116
Se10 -0.00136 -0.00148 0.00125
Se11 0.00471 0.00193 0.00949
Se12 -0.00283 -0.00631 -0.00451
Se13 0.00062 0.00066 0.00035
Se14 -0.00008 -0.00008 0.00115
Se15 0.00023 0.00006 -0.00061
Se16 -0.00089 0.00128 0.00089
Se17 0.00131 0.00002 -0.00035
Se18 0.00115 -0.00023 0.00032
Sn1 0.00078 -0.00117 -0.00173
Sn2 0.00013 0.00018 -0.00013
Hg1 -0.00138 -0.00090 -0.00153
Hg2 -0.00067 0.00181 0.00118

Se6 moved by -0.01500 0.00000 0.00003
Si1 -0.03990 0.05239 0.01456
Si2 -0.00059 -0.00064 0.00076
Si3 -0.00001 -0.00087 0.00189
Si4 0.00028 -0.00046 0.00008
Si5 -0.01209 0.00240 -0.00559
Si6 -0.00077 -0.00148 -0.00034
Se1 -0.00030 0.00064 0.00082
Se2 0.00018 -0.00090 0.00067
Se3 0.00048 0.00064 0.00107
Se4 -0.00224 -0.00051 -0.00006
Se5 -0.01264 0.00970 -0.00286
Se6 0.06911 -0.06823 -0.00553
Se7 0.00111 0.00003 -0.00195
Se8 -0.00076 0.00094 -0.00269
Se9 0.00003 -0.00046 -0.00173
Se10 0.00408 -0.00133 0.00032
Se11 -0.00581 0.00072 -0.00971
Se12 0.00214 0.00979 0.00732
Se13 0.00049 0.00037 -0.00056
Se14 -0.00018 0.00010 0.00041
Se15 0.00003 0.00028 -0.00143
Se16 -0.00081 0.00080 0.00074
Se17 0.00099 0.00036 -0.00112
Se18 0.00144 0.00116 0.00059
Sn1 -0.00115 0.00065 0.00401
Sn2 0.00012 0.00005 0.00117
Hg1 -0.00136 -0.00114 -0.00077
Hg2 -0.00188 -0.00501 -0.00004

Se6 moved by 0.00744 0.01303 -0.00001
Si1 -0.02680 0.06399 0.01800
Si2 -0.00064 -0.00074 0.00058
Si3 0.00010 0.00207 0.00517
Si4 0.00010 -0.00003 0.00008
Si5 0.00537 0.01486 0.01733
Si6 -0.00084 -0.00135 -0.00001
Se1 -0.00026 0.00067 0.00089
Se2 0.00013 -0.00085 0.00067
Se3 0.00054 0.00057 0.00116
Se4 -0.00198 0.01452 -0.00430
Se5 0.00405 -0.00033 0.00159
Se6 0.02474 -0.09752 -0.03679
Se7 0.00052 0.00032 -0.00202
Se8 -0.00089 0.00068 -0.00247
Se9 -0.00041 -0.00141 -0.00229
Se10 0.00097 0.00079 -0.01045
Se11 0.00148 -0.00068 0.00257
Se12 -0.00585 0.00456 0.00843
Se13 0.00053 0.00041 -0.00024
Se14 -0.00001 -0.00008 0.00062
Se15 0.00009 0.00024 -0.00135
Se16 -0.00075 0.00052 0.00061
Se17 0.00132 0.00028 -0.00163
Se18 0.00107 0.00009 0.00027
Sn1 0.00067 -0.00048 0.00125
Sn2 0.00009 0.00015 0.00099
Hg1 -0.00040 0.00029 0.00099
Hg2 -0.00295 -0.00153 0.00034

Se6 moved by -0.00744 -0.01303 0.00001
Si1 0.02860 -0.06681 -0.01917
Si2 -0.00054 -0.00076 -0.00014
Si3 0.00041 -0.00199 -0.00250
Si4 -0.00042 -0.00062 -0.00117
Si5 -0.00377 -0.01433 -0.01920
Si6 -0.00056 -0.00121 -0.00089
Se1 -0.00036 0.00067 0.00116
Se2 0.00013 -0.00099 0.00104
Se3 0.00061 0.00072 0.00140
Se4 0.00321 -0.01244 0.00290
Se5 -0.00486 0.00020 0.00021
Se6 -0.02628 0.09792 0.03568
Se7 0.00071 0.00002 -0.00084
Se8 -0.00056 0.00110 -0.00223
Se9 -0.00010 0.00027 -0.00058
Se10 0.00172 -0.00355 0.01184
Se11 -0.00248 0.00338 -0.00262
Se12 0.00534 -0.00099 -0.00567
Se13 0.00058 0.00062 0.00003
Se14 -0.00025 0.00009 0.00095
Se15 0.00016 0.00010 -0.00069
Se16 -0.00095 0.00155 0.00101
Se17 0.00098 0.00011 0.00014
Se18 0.00151 0.00084 0.00065
Sn1 -0.00108 0.00001 0.00112
Sn2 0.00016 0.00008 0.00005
Hg1 -0.00231 -0.00231 -0.00327
Hg2 0.00036 -0.00167 0.00079

Se6 moved by 0.00176 -0.00098 0.01486
Si1 -0.00802 0.01833 0.03129
Si2 -0.00059 -0.00091 -0.00151
Si3 -0.00054 0.00050 -0.00279
Si4 -0.00144 -0.00042 -0.00222
Si5 0.00759 0.01064 0.12364
Si6 -0.00098 -0.00050 -0.00206
Se1 -0.00040 0.00070 0.00159
Se2 0.00006 -0.00108 0.00152
Se3 0.00083 0.00072 0.00198
Se4 0.00143 -0.00646 -0.00247
Se5 0.00661 -0.00543 -0.00037
Se6 -0.00723 -0.02625 -0.17500
Se7 0.00148 0.00048 0.00067
Se8 -0.00030 0.00091 -0.00168
Se9 -0.00122 -0.00191 0.00191
Se10 0.00226 -0.00390 0.00912
Se11 0.00501 0.00197 0.00574
Se12 -0.00518 0.01331 0.01215
Se13 0.00076 0.00095 0.00102
Se14 0.00023 -0.00009 0.00185
Se15 0.00042 -0.00022 0.00023
Se16 -0.00060 0.00100 0.00087
Se17 0.00139 0.00001 0.00063
Se18 0.00149 0.00000 0.00160
Sn1 0.00007 0.00060 -0.00336
Sn2 0.00017 0.00020 -0.00157
Hg1 -0.00151 -0.00164 -0.00317
Hg2 -0.00179 -0.00154 0.00040

Se6 moved by -0.00176 0.00098 -0.01486
Si1 0.00799 -0.01945 -0.03174
Si2 -0.00059 -0.00059 0.00196
Si3 0.00101 -0.00039 0.00553
Si4 0.00113 -0.00024 0.00114
Si5 -0.00713 -0.01099 -0.13549
Si6 -0.00042 -0.00205 0.00118
Se1 -0.00022 0.00063 0.00046
Se2 0.00020 -0.00076 0.00020
Se3 0.00032 0.00057 0.00057
Se4 -0.00036 0.00882 0.00091
Se5 -0.00740 0.00538 0.00214
Se6 0.00891 0.02579 0.18366
Se7 -0.00020 -0.00014 -0.00345
Se8 -0.00117 0.00084 -0.00302
Se9 0.00071 0.00070 -0.00468
Se10 0.00039 0.00120 -0.00783
Se11 -0.00613 0.00070 -0.00597
Se12 0.00467 -0.01007 -0.00963
Se13 0.00035 0.00007 -0.00123
Se14 -0.00049 0.00010 -0.00030
Se15 -0.00016 0.00057 -0.00228
Se16 -0.00111 0.00108 0.00076
Se17 0.00092 0.00037 -0.00212
Se18 0.00110 0.00092 -0.00069
Sn1 -0.00044 -0.00106 0.00568
Sn2 0.00009 0.00003 0.00262
Hg1 -0.00120 -0.00039 0.00089
Hg2 -0.00076 -0.00166 0.00075

Se7 moved by 0.01500 0.00000 -0.00003
Si1 -0.00043 -0.00269 -0.00093
Si2 -0.00049 -0.00034 0.00052
Si3 0.05034 0.05438 -0.03109
Si4 -0.00001 -0.00037 -0.00033
Si5 0.00132 0.00013 -0.00189
Si6 -0.00052 -0.00124 -0.00019
Se1 0.00017 0.00084 0.00081
Se2 0.00048 -0.00128 0.00165
Se3 0.00053 -0.00007 0.00062
Se4 0.00191 0.00423 -0.00199
Se5 -0.00167 -0.00006 0.00034
Se6 -0.00034 -0.00010 0.00054
Se7 -0.09795 -0.01772 0.05768
Se8 0.01213 0.01564 -0.00635
Se9 0.00482 -0.01105 -0.00451
Se10 0.00127 -0.00137 0.00061
Se11 -0.00028 0.00134 0.00027
Se12 -0.00043 0.00235 0.00122
Se13 0.00054 0.00045 -0.00020
Se14 -0.00023 0.00000 0.00066
Se15 0.00010 0.00010 -0.00133
Se16 -0.00094 0.00098 0.00057
Se17 0.00113 0.00021 -0.00087
Se18 0.00128 0.00048 0.00032
Sn1 0.02976 -0.04247 -0.01777
Sn2 0.00011 0.00010 0.00180
Hg1 -0.00133 -0.00104 -0.00096
Hg2 -0.00128 -0.00143 0.00080

Se7 moved by -0.01500 0.00000 0.00003
Si1 0.00070 0.00109 0.00004
Si2 -0.00069 -0.00119 -0.00007
Si3 -0.04965 -0.05239 0.03284
Si4 -0.00031 -0.00029 -0.00076
Si5 0.00010 0.00009 -0.00067
Si6 -0.00088 -0.00132 -0.00071
Se1 -0.00081 0.00049 0.00126
Se2 -0.00022 -0.00055 0.00008
Se3 0.00064 0.00138 0.00194
Se4 -0.00077 -0.00196 0.00048
Se5 0.00090 -0.00007 0.00151
Se6 0.00065 -0.00044 -0.00129
Se7 0.09898 0.01693 -0.05915
Se8 -0.01348 -0.01373 0.00165
Se9 -0.00522 0.00986 0.00165
Se10 0.00142 -0.00142 0.00088
Se11 -0.00075 0.00134 -0.00037
Se12 -0.00019 0.00116 0.00159
Se13 0.00057 0.00058 -0.00001
Se14 -0.00002 0.00002 0.00090
Se15 0.00016 0.00024 -0.00071
Se16 -0.00076 0.00110 0.00106
Se17 0.00117 0.00017 -0.00062
Se18 0.00131 0.00045 0.00060
Sn1 -0.03029 0.04110 0.01964
Sn2 0.00012 0.00014 -0.00077
Hg1 -0.00139 -0.00100 -0.00132
Hg2 -0.00129 -0.00178 0.00034

Se7 moved by 0.00744 0.01303 -0.00001
Si1 -0.00388 -0.00625 -0.00224
Si2 -0.00112 -0.00120 0.00038
Si3 0.06146 0.08914 -0.04696
Si4 -0.00007 -0.00035 -0.00043
Si5 0.00171 -0.00048 -0.00164
Si6 -0.00058 -0.00118 -0.00026
Se1 0.00036 0.00092 0.00060
Se2 -0.00010 -0.00098 0.00045
Se3 0.00051 0.00118 0.00217
Se4 0.00590 0.00899 -0.00436
Se5 -0.00100 0.00336 0.00338
Se6 0.00004 -0.00011 0.00035
Se7 -0.06584 -0.15545 0.03760
Se8 0.00982 0.02102 -0.00657
Se9 0.00244 0.01247 -0.00031
Se10 0.00114 -0.00110 0.00098
Se11 -0.00050 0.00108 0.00036
Se12 -0.00027 0.00296 0.00056
Se13 0.00058 0.00047 -0.00013
Se14 -0.00019 -0.00001 0.00068
Se15 0.00025 0.00026 -0.00112
Se16 -0.00097 0.00110 0.00056
Se17 0.00113 0.00020 -0.00081
Se18 0.00130 0.00044 0.00037
Sn1 -0.00952 0.02535 0.01511
Sn2 -0.00007 0.00047 0.00149
Hg1 -0.00135 -0.00107 -0.00117
Hg2 -0.00116 -0.00122 0.00095

Se7 moved by -0.00744 -0.01303 0.00001
Si1 0.00416 0.00459 0.00135
Si2 -0.00004 -0.00032 0.00007
Si3 -0.05679 -0.08266 0.04607
Si4 -0.00024 -0.00031 -0.00065
Si5 -0.00029 0.00069 -0.00094
Si6 -0.00081 -0.00138 -0.00063
Se1 -0.00100 0.00041 0.00146
Se2 0.00035 -0.00083 0.00124
Se3 0.00063 0.00011 0.00038
Se4 -0.00469 -0.00663 0.00278
Se5 0.00026 -0.00347 -0.00154
Se6 0.00027 -0.00043 -0.00108
Se7 0.06187 0.15010 -0.03626
Se8 -0.01115 -0.01924 0.00182
Se9 -0.00289 -0.01335 -0.00252
Se10 0.00154 -0.00168 0.00051
Se11 -0.00052 0.00161 -0.00047
Se12 -0.00035 0.00057 0.00223
Se13 0.00053 0.00056 -0.00008
Se14 -0.00006 0.00003 0.00088
Se15 0.00000 0.00008 -0.00093
Se16 -0.00073 0.00098 0.00106
Se17 0.00118 0.00018 -0.00069
Se18 0.00129 0.00049 0.00055
Sn1 0.00996 -0.02688 -0.01327
Sn2 0.00032 -0.00024 -0.00042
Hg1 -0.00137 -0.00096 -0.00111
Hg2 -0.00141 -0.00199 0.00020

Se7 moved by 0.00176 -0.00098 0.01486
Si1 0.00101 0.00308 0.00131
Si2 -0.00114 0.00088 -0.00032
Si3 -0.02603 -0.03178 0.04111
Si4 -0.00095 -0.00021 -0.00123
Si5 0.00049 0.00099 -0.00172
Si6 -0.00139 -0.00117 -0.00143
Se1 -0.00025 0.00042 0.00115
Se2 0.00149 -0.00224 0.00293
Se3 -0.00006 0.00135 0.00231
Se4 -0.00598 -0.01012 0.00078
Se5 -0.00280 0.00404 0.00268
Se6 0.00059 -0.00122 0.00162
Se7 0.04769 0.01778 -0.06523
Se8 -0.00068 -0.00158 -0.00742
Se9 0.00075 0.00093 -0.00642
Se10 0.00137 -0.00155 0.00145
Se11 0.00019 0.00130 0.00017
Se12 -0.00064 0.00026 0.00215
Se13 0.00057 0.00072 0.00037
Se14 0.00027 -0.00004 0.00141
Se15 0.00057 -0.00057 -0.00036
Se16 -0.00056 0.00130 0.00156
Se17 0.00136 -0.00001 -0.00011
Se18 0.00134 0.00021 0.00111
Sn1 -0.01554 0.02008 0.02484
Sn2 0.00104 -0.00011 -0.00048
Hg1 -0.00140 -0.00100 -0.00200
Hg2 -0.00129 -0.00172 -0.00024

Se7 moved by -0.00176 0.00098 -0.01486
Si1 -0.00071 -0.00473 -0.00225
Si2 -0.00004 -0.00234 0.00078
Si3 0.02701 0.03250 -0.03789
Si4 0.00064 -0.00045 0.00015
Si5 0.00093 -0.00078 -0.00085
Si6 0.00000 -0.00139 0.00054
Se1 -0.00037 0.00091 0.00090
Se2 -0.00118 0.00037 -0.00117
Se3 0.00119 -0.00005 0.00025
Se4 0.00723 0.01256 -0.00239
Se5 0.00204 -0.00422 -0.00088
Se6 -0.00032 0.00069 -0.00242
Se7 -0.04703 -0.01815 0.06164
Se8 -0.00087 0.00319 0.00271
Se9 -0.00125 -0.00197 0.00350
Se10 0.00131 -0.00123 0.00003
Se11 -0.00122 0.00138 -0.00027
Se12 0.00002 0.00328 0.00064
Se13 0.00054 0.00030 -0.00059
Se14 -0.00053 0.00006 0.00014
Se15 -0.00031 0.00090 -0.00169
Se16 -0.00114 0.00078 0.00005
Se17 0.00095 0.00039 -0.00138
Se18 0.00125 0.00072 -0.00020
Sn1 0.01521 -0.02053 -0.02203
Sn2 -0.00077 0.00033 0.00157
Hg1 -0.00132 -0.00104 -0.00028
Hg2 -0.00127 -0.00148 0.00139

Se8 moved by 0.01500 0.00000 -0.00003
Si1 0.00394 0.00254 -0.00109
Si2 -0.00020 -0.00096 0.00011
Si3 0.09259 -0.00335 0.05033
Si4 -0.00028 -0.00034 -0.00073
Si5 0.00004 0.00010 -0.00182
Si6 -0.00083 -0.00131 -0.00064
Se1 -0.00030 0.00004 0.00031
Se2 0.00034 -0.00052 0.00054
Se3 0.00087 0.00051 0.00192
Se4 0.00259 -0.00127 0.00534
Se5 -0.00166 0.00222 -0.00129
Se6 0.00018 -0.00047 0.00005
Se7 0.01329 0.00489 -0.00251
Se8 -0.15291 -0.02619 -0.03948
Se9 0.02307 0.00046 0.00192
Se10 0.00149 -0.00135 0.00107
Se11 0.00019 0.00181 -0.00077
Se12 -0.00055 0.00112 0.00159
Se13 0.00059 0.00040 0.00004
Se14 -0.00005 0.00002 0.00088
Se15 0.00007 0.00027 -0.00081
Se16 -0.00076 0.00109 0.00100
Se17 0.00116 0.00019 -0.00066
Se18 0.00127 0.00047 0.00061
Sn1 0.01830 0.02215 -0.01508
Sn2 0.00015 0.00039 0.00030
Hg1 -0.00143 -0.00109 -0.00134
Hg2 -0.00112 -0.00184 0.00022

Se8 moved by -0.01500 0.00000 0.00003
Si1 -0.00365 -0.00416 0.00018
Si2 -0.00099 -0.00055 0.00033
Si3 -0.09869 0.00351 -0.05163
Si4 -0.00004 -0.00032 -0.00035
Si5 0.00140 0.00012 -0.00074
Si6 -0.00056 -0.00125 -0.00026
Se1 -0.00030 0.00129 0.00175
Se2 -0.00007 -0.00133 0.00118
Se3 0.00030 0.00078 0.00066
Se4 -0.00142 0.00355 -0.00688
Se5 0.00085 -0.00238 0.00311
Se6 0.00013 -0.00006 -0.00080
Se7 -0.01233 -0.00464 -0.00033
Se8 0.15798 0.02668 0.03948
Se9 -0.02367 -0.00146 -0.00488
Se10 0.00119 -0.00144 0.00041
Se11 -0.00122 0.00086 0.00068
Se12 -0.00008 0.00240 0.00122
Se13 0.00052 0.00062 -0.00025
Se14 -0.00021 -0.00001 0.00068
Se15 0.00020 0.00007 -0.00124
Se16 -0.00095 0.00099 0.00062
Se17 0.00115 0.00019 -0.00083
Se18 0.00132 0.00046 0.00031
Sn1 -0.01824 -0.02146 0.01684
Sn2 0.00012 -0.00014 0.00075
Hg1 -0.00129 -0.00095 -0.00094
Hg2 -0.00145 -0.00136 0.00093

Se8 moved by 0.00744 0.01303 -0.00001
Si1 0.00474 0.00162 -0.00055
Si2 -0.00011 -0.00085 0.00048
Si3 0.03198 0.00928 0.01767
Si4 -0.00004 -0.00032 -0.00049
Si5 -0.00035 0.00019 -0.00226
Si6 -0.00066 -0.00138 -0.00036
Se1 -0.00105 0.00104 0.00180
Se2 0.00016 -0.00038 0.00019
Se3 0.00091 0.00070 0.00155
Se4 0.00252 -0.00262 0.00478
Se5 -0.00167 0.00177 -0.00101
Se6 0.00011 -0.00055 -0.00014
Se7 0.01965 0.01544 -0.00474
Se8 -0.10154 -0.09603 0.02310
Se9 0.00367 0.00329 -0.00105
Se10 0.00151 -0.00128 0.00093
Se11 0.00043 0.00208 -0.00114
Se12 -0.00078 0.00150 0.00190
Se13 0.00056 0.00038 -0.00019
Se14 -0.00017 0.00004 0.00070
Se15 -0.00009 0.00038 -0.00098
Se16 -0.00079 0.00103 0.00082
Se17 0.00110 0.00025 -0.00085
Se18 0.00127 0.00059 0.00042
Sn1 0.04106 0.06675 -0.04071
Sn2 0.00013 0.00016 0.00070
Hg1 -0.00145 -0.00111 -0.00107
Hg2 -0.00110 -0.00197 0.00048

Se8 moved by -0.00744 -0.01303 0.00001
Si1 -0.00441 -0.00321 -0.00036
Si2 -0.00109 -0.00067 -0.00003
Si3 -0.03274 -0.00881 -0.01556
Si4 -0.00028 -0.00034 -0.00060
Si5 0.00178 0.00003 -0.00031
Si6 -0.00073 -0.00118 -0.00054
Se1 0.00043 0.00028 0.00025
Se2 0.00010 -0.00148 0.00155
Se3 0.00025 0.00060 0.00102
Se4 -0.00131 0.00493 -0.00624
Se5 0.00091 -0.00188 0.00276
Se6 0.00019 0.00001 -0.00061
Se7 -0.01854 -0.01498 0.00184
Se8 0.09840 0.09340 -0.02435
Se9 -0.00385 -0.00433 -0.00182
Se10 0.00118 -0.00151 0.00055
Se11 -0.00146 0.00060 0.00105
Se12 0.00014 0.00202 0.00091
Se13 0.00055 0.00063 -0.00002
Se14 -0.00009 -0.00003 0.00086
Se15 0.00036 -0.00004 -0.00106
Se16 -0.00091 0.00105 0.00080
Se17 0.00120 0.00013 -0.00064
Se18 0.00132 0.00034 0.00051
Sn1 -0.03880 -0.06350 0.04027
Sn2 0.00014 0.00009 0.00034
Hg1 -0.00127 -0.00092 -0.00121
Hg2 -0.00147 -0.00124 0.00066

Se8 moved by 0.00176 -0.00098 0.01486
Si1 0.00028 0.00180 -0.00248
Si2 0.00055 -0.00059 -0.00023
Si3 0.06297 -0.00806 0.05743
Si4 -0.00104 -0.00040 -0.00144
Si5 0.00121 0.00055 -0.00128
Si6 -0.00131 -0.00094 -0.00150
Se1 -0.00132 0.00193 0.00222
Se2 -0.00003 -0.00122 0.00184
Se3 0.00107 0.00068 0.00203
Se4 0.00946 0.00039 0.00683
Se5 -0.00327 -0.00418 0.00334
Se6 0.00050 -0.00061 0.00028
Se7 -0.00285 -0.00279 -0.00612
Se8 -0.05534 0.05298 -0.09947
Se9 0.00934 -0.00008 -0.00519
Se10 0.00137 -0.00163 0.00122
Se11 -0.00108 0.00077 0.00105
Se12 -0.00068 0.00171 0.00145
Se13 0.00088 0.00108 0.00063
Se14 0.00029 -0.00004 0.00145
Se15 -0.00010 -0.00015 0.00004
Se16 -0.00073 0.00128 0.00138
Se17 0.00136 0.00009 -0.00008
Se18 0.00132 0.00005 0.00129
Sn1 -0.01959 -0.03975 0.03845
Sn2 -0.00059 -0.00038 -0.00033
Hg1 -0.00127 -0.00100 -0.00216
Hg2 -0.00136 -0.00148 -0.00064

Se8 moved by -0.00176 0.00098 -0.01486
Si1 -0.00001 -0.00344 0.00159
Si2 -0.00171 -0.00091 0.00070
Si3 -0.06510 0.00823 -0.05513
Si4 0.00072 -0.00027 0.00035
Si5 0.00021 -0.00032 -0.00129
Si6 -0.00008 -0.00162 0.00061
Se1 0.00068 -0.00056 -0.00015
Se2 0.00029 -0.00062 -0.00012
Se3 0.00010 0.00062 0.00054
Se4 -0.00851 0.00187 -0.00856
Se5 0.00259 0.00407 -0.00159
Se6 -0.00019 0.00007 -0.00104
Se7 0.00402 0.00307 0.00325
Se8 0.05616 -0.05207 0.09522
Se9 -0.00977 -0.00108 0.00236
Se10 0.00131 -0.00116 0.00027
Se11 0.00005 0.00191 -0.00115
Se12 0.00007 0.00181 0.00136
Se13 0.00024 -0.00005 -0.00083
Se14 -0.00055 0.00006 0.00011
Se15 0.00035 0.00049 -0.00208
Se16 -0.00098 0.00080 0.00024
Se17 0.00095 0.00030 -0.00141
Se18 0.00127 0.00087 -0.00037
Sn1 0.01971 0.04008 -0.03594
Sn2 0.00083 0.00061 0.00139
Hg1 -0.00145 -0.00103 -0.00012
Hg2 -0.00121 -0.00173 0.00179

Se9 moved by 0.01500 0.00000 -0.00003
Si1 -0.00472 -0.00252 0.00258
Si2 -0.00039 -0.00076 0.00018
Si3 0.02470 -0.02508 -0.01589
Si4 -0.00009 -0.00030 -0.00043
Si5 0.00097 0.00079 -0.00029
Si6 -0.00071 -0.00136 -0.00041
Se1 0.00056 0.00112 0.00206
Se2 0.00050 -0.00116 0.00024
Se3 0.00018 0.00143 0.00061
Se4 0.00110 -0.00241 -0.00542
Se5 0.00519 0.00059 0.00032
Se6 -0.00013 -0.00029 -0.00131
Se7 0.00554 0.00049 -0.00096
Se8 0.02262 -0.00822 0.00395
Se9 -0.14011 0.03434 -0.02297
Se10 0.00138 -0.00128 0.00031
Se11 -0.00058 0.00094 -0.00011
Se12 0.00065 0.00179 0.00158
Se13 0.00060 0.00071 -0.00031
Se14 -0.00015 0.00003 0.00074
Se15 0.00010 0.00018 -0.00107
Se16 -0.00086 0.00100 0.00083
Se17 0.00117 0.00022 -0.00079
Se18 0.00134 0.00050 0.00039
Sn1 0.08397 0.00243 0.03574
Sn2 -0.00001 -0.00055 0.00056
Hg1 -0.00133 -0.00092 -0.00098
Hg2 -0.00145 -0.00171 0.00086

Se9 moved by -0.01500 0.00000 0.00003
Si1 0.00513 0.00092 -0.00348
Si2 -0.00079 -0.00073 0.00028
Si3 -0.02387 0.02380 0.01803
Si4 -0.00022 -0.00036 -0.00065
Si5 0.00045 -0.00058 -0.00229
Si6 -0.00068 -0.00120 -0.00048
Se1 -0.00117 0.00022 0.00001
Se2 -0.00024 -0.00068 0.00149
Se3 0.00097 -0.00012 0.00193
Se4 -0.00004 0.00470 0.00400
Se5 -0.00615 -0.00074 0.00144
Se6 0.00044 -0.00026 0.00058
Se7 -0.00452 0.00010 -0.00184
Se8 -0.02413 0.00982 -0.00864
Se9 0.14504 -0.03441 0.02312
Se10 0.00131 -0.00151 0.00118
Se11 -0.00044 0.00175 0.00000
Se12 -0.00129 0.00173 0.00121
Se13 0.00051 0.00031 0.00009
Se14 -0.00011 -0.00001 0.00082
Se15 0.00016 0.00016 -0.00098
Se16 -0.00084 0.00107 0.00079
Se17 0.00114 0.00017 -0.00071
Se18 0.00125 0.00042 0.00053
Sn1 -0.08968 -0.00274 -0.03592
Sn2 0.00029 0.00077 0.00050
Hg1 -0.00139 -0.00111 -0.00130
Hg2 -0.00111 -0.00150 0.00028

Se9 moved by 0.00744 0.01303 -0.00001
Si1 -0.00090 0.00082 -0.00041
Si2 -0.00059 -0.00052 -0.00058
Si3 -0.02006 0.06771 0.02968
Si4 -0.00028 -0.00044 -0.00067
Si5 0.00172 0.00083 -0.00071
Si6 -0.00085 -0.00124 -0.00068
Se1 0.00035 0.00096 0.00160
Se2 -0.00028 -0.00061 0.00135
Se3 0.00076 0.00136 -0.00038
Se4 -0.00197 0.00082 0.00205
Se5 0.00074 0.00012 0.00095
Se6 -0.00010 -0.00107 -0.00203
Se7 -0.00592 0.01828 0.00233
Se8 0.01165 -0.00032 0.00135
Se9 -0.04153 -0.09398 -0.05930
Se10 0.00134 -0.00131 0.00026
Se11 -0.00066 0.00112 0.00022
Se12 0.00001 0.00135 0.00136
Se13 0.00053 0.00072 0.00005
Se14 -0.00005 0.00000 0.00093
Se15 0.00014 0.00013 -0.00102
Se16 -0.00080 0.00107 0.00097
Se17 0.00120 0.00018 -0.00066
Se18 0.00128 0.00037 0.00063
Sn1 0.05650 0.00635 0.02323
Sn2 0.00051 -0.00023 0.00040
Hg1 -0.00130 -0.00091 -0.00123
Hg2 -0.00142 -0.00155 0.00031

Se9 moved by -0.00744 -0.01303 0.00001
Si1 0.00120 -0.00242 -0.00048
Si2 -0.00058 -0.00097 0.00102
Si3 0.02207 -0.06866 -0.02789
Si4 -0.00004 -0.00023 -0.00041
Si5 -0.00029 -0.00060 -0.00186
Si6 -0.00054 -0.00132 -0.00023
Se1 -0.00096 0.00038 0.00047
Se2 0.00052 -0.00123 0.00037
Se3 0.00038 -0.00006 0.00296
Se4 0.00312 0.00149 -0.00352
Se5 -0.00149 -0.00026 0.00086
Se6 0.00039 0.00052 0.00127
Se7 0.00725 -0.01810 -0.00519
Se8 -0.01321 0.00197 -0.00602
Se9 0.04037 0.09350 0.05783
Se10 0.00135 -0.00147 0.00122
Se11 -0.00036 0.00157 -0.00032
Se12 -0.00063 0.00216 0.00145
Se13 0.00058 0.00031 -0.00026
Se14 -0.00020 0.00002 0.00063
Se15 0.00012 0.00021 -0.00102
Se16 -0.00090 0.00101 0.00065
Se17 0.00111 0.00021 -0.00083
Se18 0.00131 0.00056 0.00030
Sn1 -0.05775 -0.00622 -0.02142
Sn2 -0.00023 0.00044 0.00066
Hg1 -0.00142 -0.00112 -0.00105
Hg2 -0.00115 -0.00166 0.00083

Se9 moved by 0.00176 -0.00098 0.01486
Si1 -0.00039 0.00086 0.00047
Si2 -0.00143 -0.00182 -0.00010
Si3 -0.00990 0.03254 0.03478
Si4 -0.00082 -0.00056 -0.00126
Si5 -0.00007 0.00012 -0.00165
Si6 -0.00121 -0.00106 -0.00132
Se1 0.00075 0.00052 0.00217
Se2 0.00024 -0.00046 0.00140
Se3 0.00054 -0.00133 0.00426
Se4 -0.00473 0.00788 0.00513
Se5 0.00584 -0.00025 -0.00055
Se6 0.00042 -0.00133 0.00275
Se7 -0.00122 0.00189 -0.00605
Se8 0.00534 -0.00193 -0.00595
Se9 -0.04167 -0.04182 -0.07244
Se10 0.00145 -0.00176 0.00151
Se11 -0.00031 0.00145 0.00012
Se12 0.00102 0.00181 0.00150
Se13 0.00094 0.00056 0.00079
Se14 0.00020 -0.00004 0.00125
Se15 0.00043 0.00015 -0.00046
Se16 -0.00072 0.00118 0.00134
Se17 0.00125 0.00012 -0.00021
Se18 0.00132 0.00024 0.00112
Sn1 0.04622 0.00445 0.03396
Sn2 -0.00072 0.00136 -0.00026
Hg1 -0.00137 -0.00105 -0.00196
Hg2 -0.00140 -0.00173 -0.00035

Se9 moved by -0.00176 0.00098 -0.01486
Si1 0.00074 -0.00250 -0.00142
Si2 0.00022 0.00031 0.00059
Si3 0.01046 -0.03257 -0.03141
Si4 0.00051 -0.00011 0.00018
Si5 0.00150 0.00010 -0.00092
Si6 -0.00018 -0.00150 0.00043
Se1 -0.00134 0.00080 -0.00010
Se2 0.00002 -0.00136 0.00032
Se3 0.00059 0.00256 -0.00164
Se4 0.00598 -0.00568 -0.00674
Se5 -0.00673 0.00011 0.00233
Se6 -0.00010 0.00084 -0.00358
Se7 0.00236 -0.00143 0.00318
Se8 -0.00671 0.00365 0.00120
Se9 0.04213 0.04091 0.06880
Se10 0.00123 -0.00102 -0.00003
Se11 -0.00071 0.00123 -0.00022
Se12 -0.00166 0.00171 0.00129
Se13 0.00018 0.00046 -0.00100
Se14 -0.00046 0.00005 0.00030
Se15 -0.00017 0.00020 -0.00159
Se16 -0.00099 0.00089 0.00028
Se17 0.00105 0.00026 -0.00128
Se18 0.00127 0.00069 -0.00021
Sn1 -0.04762 -0.00503 -0.03128
Sn2 0.00096 -0.00109 0.00133
Hg1 -0.00135 -0.00098 -0.00031
Hg2 -0.00117 -0.00148 0.00150

Se10 moved by 0.01500 0.00000 -0.00003
Si1 0.00047 -0.00124 -0.00379
Si2 -0.00065 -0.00075 0.00032
Si3 0.00034 0.00000 0.00085
Si4 0.00004 -0.00003 -0.00044
Si5 0.02697 0.02321 -0.01629
Si6 -0.00048 -0.00095 -0.00112
Se1 -0.00029 0.00070 0.00109
Se2 0.00009 -0.00091 0.00088
Se3 0.00061 0.00058 0.00132
Se4 0.00037 0.00166 0.00030
Se5 -0.00128 -0.00040 0.00150
Se6 -0.00258 0.00091 0.00094
Se7 0.00054 -0.00002 -0.00140
Se8 -0.00058 0.00099 -0.00233
Se9 -0.00021 -0.00060 -0.00133
Se10 -0.12687 -0.02061 0.01666
Se11 0.01904 0.01861 -0.00075
Se12 0.00893 -0.00339 0.00495
Se13 0.00057 0.00063 -0.00041
Se14 -0.00018 -0.00010 0.00083
Se15 0.00009 0.00015 -0.00127
Se16 -0.00074 0.00098 0.00173
Se17 0.00134 0.00047 -0.00135
Se18 0.00933 0.00023 0.00089
Sn1 0.00007 -0.00026 0.00109
Sn2 0.00015 0.00009 0.00054
Hg1 0.00049 0.00105 0.00198
Hg2 0.06442 -0.02098 -0.00539

Se10 moved by -0.01500 0.00000 0.00003
Si1 -0.00015 -0.00038 0.00289
Si2 -0.00054 -0.00075 0.00012
Si3 0.00015 0.00011 0.00186
Si4 -0.00036 -0.00063 -0.00064
Si5 -0.02532 -0.02340 0.01394
Si6 -0.00094 -0.00167 0.00021
Se1 -0.00033 0.00063 0.00097
Se2 0.00017 -0.00093 0.00084
Se3 0.00054 0.00072 0.00124
Se4 0.00078 0.00062 -0.00178
Se5 0.00052 0.00025 0.00033
Se6 0.00286 -0.00139 -0.00171
Se7 0.00069 0.00036 -0.00145
Se8 -0.00087 0.00077 -0.00237
Se9 -0.00028 -0.00055 -0.00154
Se10 0.12438 0.01940 -0.01447
Se11 -0.02011 -0.01628 0.00065
Se12 -0.00954 0.00715 -0.00212
Se13 0.00053 0.00039 0.00020
Se14 -0.00007 0.00012 0.00073
Se15 0.00017 0.00019 -0.00078
Se16 -0.00096 0.00117 -0.00006
Se17 0.00094 -0.00010 -0.00012
Se18 -0.00673 0.00074 -0.00014
Sn1 -0.00044 -0.00023 0.00121
Sn2 0.00010 0.00014 0.00051
Hg1 -0.00312 -0.00316 -0.00442
Hg2 -0.06207 0.01670 0.00590

Se10 moved by 0.00744 0.01303 -0.00001
Si1 0.00124 -0.00050 -0.00131
Si2 -0.00080 -0.00067 0.00099
Si3 0.00053 0.00011 0.00178
Si4 0.00052 0.00096 0.00110
Si5 0.04175 0.10043 -0.04298
Si6 -0.00310 -0.00338 -0.00042
Se1 -0.00026 0.00067 0.00091
Se2 0.00010 -0.00082 0.00058
Se3 0.00052 0.00055 0.00103
Se4 0.00025 0.00161 -0.00112
Se5 -0.00122 -0.00056 0.00237
Se6 -0.00127 0.00248 -0.00176
Se7 0.00059 0.00035 -0.00153
Se8 -0.00062 0.00103 -0.00254
Se9 -0.00013 -0.00056 -0.00172
Se10 -0.07708 -0.13714 0.04000
Se11 0.01157 0.02152 -0.00229
Se12 0.00455 0.01390 0.00182
Se13 0.00054 0.00047 -0.00053
Se14 0.00060 -0.00009 0.00053
Se15 0.00016 0.00022 -0.00189
Se16 -0.00076 0.00542 0.00471
Se17 0.00227 0.00109 -0.00501
Se18 0.00602 0.00068 -0.00177
Sn1 -0.00025 -0.00008 0.00151
Sn2 0.00016 0.00014 0.00120
Hg1 0.00445 0.00274 0.00939
Hg2 0.00966 -0.01058 -0.00307

Se10 moved by -0.00744 -0.01303 0.00001
Si1 -0.00094 -0.00111 0.00035
Si2 -0.00038 -0.00083 -0.00055
Si3 -0.00004 -0.00001 0.00091
Si4 -0.00085 -0.00160 -0.00220
Si5 -0.04262 -0.10682 0.04415
Si6 0.00167 0.00078 -0.00051
Se1 -0.00036 0.00066 0.00115
Se2 0.00015 -0.00102 0.00114
Se3 0.00063 0.00074 0.00154
Se4 0.00089 0.00066 -0.00036
Se5 0.00046 0.00039 -0.00051
Se6 0.00157 -0.00307 0.00108
Se7 0.00063 -0.00002 -0.00131
Se8 -0.00084 0.00073 -0.00215
Se9 -0.00036 -0.00058 -0.00115
Se10 0.08212 0.14142 -0.04198
Se11 -0.01305 -0.01896 0.00216
Se12 -0.00509 -0.01057 0.00112
Se13 0.00057 0.00056 0.00032
Se14 -0.00085 0.00010 0.00103
Se15 0.00010 0.00011 -0.00016
Se16 -0.00089 -0.00328 -0.00306
Se17 0.00001 -0.00074 0.00352
Se18 -0.00339 0.00027 0.00260
Sn1 -0.00012 -0.00040 0.00078
Sn2 0.00010 0.00009 -0.00017
Hg1 -0.00724 -0.00476 -0.01205
Hg2 -0.01189 0.00724 0.00431

Se10 moved by 0.00176 -0.00098 0.01486
Si1 -0.00375 0.00380 0.00381
Si2 -0.00058 -0.00093 -0.00181
Si3 -0.00001 0.00006 -0.00066
Si4 -0.00155 -0.00112 -0.00211
Si5 -0.00971 -0.04161 0.02976
Si6 -0.00526 -0.00154 -0.00273
Se1 -0.00049 0.00070 0.00174
Se2 -0.00001 -0.00106 0.00170
Se3 0.00091 0.00072 0.00218
Se4 0.00043 -0.00071 0.00052
Se5 0.00023 0.00030 0.00434
Se6 0.00029 -0.01340 0.00764
Se7 0.00047 0.00047 -0.00066
Se8 -0.00039 0.00091 -0.00190
Se9 -0.00068 -0.00088 -0.00060
Se10 0.00402 0.04483 -0.07758
Se11 0.00227 -0.00118 -0.00590
Se12 0.00045 -0.00294 -0.00031
Se13 0.00089 0.00112 0.00057
Se14 0.00069 0.00015 0.00159
Se15 0.00052 -0.00032 0.00022
Se16 0.00023 0.01022 0.00802
Se17 0.00013 -0.00195 0.00476
Se18 0.00127 0.00236 0.00523
Sn1 -0.00001 0.00047 -0.00106
Sn2 0.00006 0.00010 -0.00182
Hg1 0.00860 0.00231 0.01802
Hg2 0.00099 -0.00087 0.00704

Se10 moved by -0.00176 0.00098 -0.01486
Si1 0.00401 -0.00537 -0.00462
Si2 -0.00060 -0.00057 0.00226
Si3 0.00050 0.00004 0.00339
Si4 0.00124 0.00047 0.00102
Si5 0.01056 0.04087 -0.03247
Si6 0.00395 -0.00103 0.00184
Se1 -0.00013 0.00064 0.00031
Se2 0.00028 -0.00077 0.00002
Se3 0.00024 0.00058 0.00038
Se4 0.00073 0.00297 -0.00202
Se5 -0.00100 -0.00040 -0.00242
Se6 -0.00004 0.01265 -0.00810
Se7 0.00076 -0.00013 -0.00218
Se8 -0.00107 0.00084 -0.00281
Se9 0.00019 -0.00027 -0.00227
Se10 0.00030 -0.04600 0.08076
Se11 -0.00332 0.00377 0.00579
Se12 -0.00108 0.00646 0.00302
Se13 0.00021 -0.00010 -0.00077
Se14 -0.00095 -0.00013 -0.00004
Se15 -0.00026 0.00066 -0.00226
Se16 -0.00190 -0.00837 -0.00655
Se17 0.00220 0.00244 -0.00632
Se18 0.00126 -0.00148 -0.00441
Sn1 -0.00036 -0.00094 0.00338
Sn2 0.00019 0.00013 0.00286
Hg1 -0.01202 -0.00477 -0.02177
Hg2 -0.00386 -0.00221 -0.00602

Se11 moved by 0.01500 0.00000 -0.00003
Si1 -0.00098 0.00208 -0.00247
Si2 -0.00063 -0.00078 -0.00030
Si3 -0.00040 -0.00048 -0.00009
Si4 -0.00118 0.00021 -0.00052
Si5 0.13509 0.03497 0.05214
Si6 -0.00058 0.00213 0.00101
Se1 -0.00026 0.00067 0.00129
Se2 0.00011 -0.00098 0.00107
Se3 0.00066 0.00069 0.00148
Se4 0.00016 0.00090 0.00005
Se5 -0.00035 -0.00133 0.00005
Se6 0.00544 -0.00098 0.00462
Se7 0.00085 0.00005 -0.00075
Se8 -0.00003 0.00157 -0.00296
Se9 -0.00032 -0.00071 -0.00124
Se10 0.02091 0.00175 0.00147
Se11 -0.19739 -0.00507 -0.06950
Se12 0.01783 -0.00090 0.00770
Se13 0.00065 0.00059 0.00046
Se14 0.00028 -0.00087 0.00175
Se15 0.00026 -0.00006 -0.00070
Se16 -0.00077 0.00013 -0.00090
Se17 0.00178 0.00026 -0.00057
Se18 0.00220 -0.00490 0.00365
Sn1 0.00060 0.00091 0.00008
Sn2 0.00019 0.00026 -0.00025
Hg1 0.00036 -0.00114 0.00038
Hg2 0.01550 -0.02897 0.00306

Se11 moved by -0.01500 0.00000 0.00003
Si1 0.00124 -0.00370 0.00155
Si2 -0.00055 -0.00072 0.00074
Si3 0.00089 0.00058 0.00281
Si4 0.00087 -0.00086 -0.00057
Si5 -0.12536 -0.03207 -0.05055
Si6 -0.00079 -0.00467 -0.00191
Se1 -0.00036 0.00066 0.00076
Se2 0.00015 -0.00086 0.00065
Se3 0.00049 0.00060 0.00108
Se4 0.00099 0.00138 -0.00155
Se5 -0.00040 0.00119 0.00176
Se6 -0.00507 0.00047 -0.00527
Se7 0.00038 0.00029 -0.00210
Se8 -0.00143 0.00019 -0.00174
Se9 -0.00017 -0.00044 -0.00163
Se10 -0.01825 -0.00426 0.00003
Se11 0.18804 0.00351 0.06545
Se12 -0.01809 0.00405 -0.00483
Se13 0.00046 0.00043 -0.00067
Se14 -0.00054 0.00088 -0.00020
Se15 0.00000 0.00040 -0.00134
Se16 -0.00095 0.00193 0.00250
Se17 0.00052 0.00012 -0.00089
Se18 0.00043 0.00579 -0.00276
Sn1 -0.00095 -0.00139 0.00223
Sn2 0.00006 -0.00003 0.00129
Hg1 -0.00303 -0.00083 -0.00266
Hg2 -0.01857 0.02736 -0.00221

Se11 moved by 0.00744 0.01303 -0.00001
Si1 -0.00158 0.00192 -0.00001
Si2 -0.00063 -0.00083 0.00037
Si3 -0.00029 0.00005 -0.00033
Si4 0.00006 0.00053 -0.00059
Si5 0.10510 0.04178 0.04196
Si6 0.00010 -0.00244 0.00005
Se1 -0.00024 0.00078 0.00107
Se2 0.00014 -0.00094 0.00087
Se3 0.00058 0.00059 0.00120
Se4 0.00058 0.00083 0.00072
Se5 -0.00034 -0.00187 -0.00100
Se6 0.00329 -0.00297 0.00242
Se7 0.00073 -0.00015 -0.00114
Se8 0.00002 0.00172 -0.00316
Se9 -0.00063 -0.00066 -0.00120
Se10 0.02643 0.01167 -0.00212
Se11 -0.10175 -0.10281 -0.03819
Se12 0.00031 0.01110 0.00202
Se13 0.00046 0.00045 0.00036
Se14 -0.00061 0.00013 0.00067
Se15 0.00008 0.00024 -0.00104
Se16 -0.00100 0.00082 0.00008
Se17 0.00170 0.00012 0.00010
Se18 0.00087 0.00208 -0.00374
Sn1 0.00084 0.00074 0.00084
Sn2 0.00021 0.00025 0.00047
Hg1 -0.00047 -0.00023 -0.00065
Hg2 -0.03397 0.03711 -0.00003

Se11 moved by -0.00744 -0.01303 0.00001
Si1 0.00188 -0.00354 -0.00090
Si2 -0.00056 -0.00067 0.00007
Si3 0.00078 0.00005 0.00308
Si4 -0.00039 -0.00120 -0.00050
Si5 -0.09946 -0.04152 -0.04234
Si6 -0.00152 -0.00007 -0.00095
Se1 -0.00038 0.00055 0.00099
Se2 0.00012 -0.00090 0.00085
Se3 0.00057 0.00071 0.00136
Se4 0.00057 0.00146 -0.00222
Se5 -0.00039 0.00176 0.00280
Se6 -0.00299 0.00242 -0.00317
Se7 0.00050 0.00050 -0.00171
Se8 -0.00150 0.00002 -0.00153
Se9 0.00014 -0.00048 -0.00167
Se10 -0.02327 -0.01449 0.00355
Se11 0.09689 0.10493 0.03619
Se12 -0.00094 -0.00759 0.00080
Se13 0.00065 0.00057 -0.00058
Se14 0.00037 -0.00013 0.00090
Se15 0.00018 0.00010 -0.00101
Se16 -0.00072 0.00124 0.00156
Se17 0.00060 0.00028 -0.00157
Se18 0.00173 -0.00125 0.00465
Sn1 -0.00123 -0.00123 0.00148
Sn2 0.00004 -0.00002 0.00057
Hg1 -0.00219 -0.00176 -0.00170
Hg2 0.03050 -0.03975 0.00100

Se11 moved by 0.00176 -0.00098 0.01486
Si1 -0.00119 0.00329 0.00468
Si2 -0.00072 -0.00082 -0.00143
Si3 0.00027 0.00013 0.00111
Si4 -0.00166 0.00037 -0.00126
Si5 0.06313 0.01924 0.03579
Si6 -0.00121 0.00269 0.00010
Se1 -0.00034 0.00066 0.00168
Se2 0.00006 -0.00108 0.00143
Se3 0.00080 0.00075 0.00187
Se4 0.00051 0.00047 -0.00036
Se5 -0.00047 -0.00122 0.00711
Se6 0.01035 -0.00266 0.00483
Se7 0.00096 0.00047 -0.00114
Se8 -0.00140 0.00008 -0.00125
Se9 -0.00028 -0.00024 -0.00123
Se10 0.00171 -0.00404 -0.00480
Se11 -0.09060 0.00419 -0.05972
Se12 0.00532 -0.00007 -0.00031
Se13 0.00080 0.00094 0.00125
Se14 0.00076 -0.00120 0.00215
Se15 0.00049 -0.00038 0.00003
Se16 -0.00238 0.00049 0.00075
Se17 0.00188 0.00069 0.00299
Se18 0.00251 -0.00778 0.00708
Sn1 -0.00117 -0.00097 0.00005
Sn2 0.00027 0.00030 -0.00159
Hg1 0.00015 -0.00006 0.00047
Hg2 0.01144 -0.01421 -0.00028

Se11 moved by -0.00176 0.00098 -0.01486
Si1 0.00143 -0.00491 -0.00557
Si2 -0.00046 -0.00068 0.00188
Si3 0.00022 -0.00002 0.00162
Si4 0.00135 -0.00104 0.00015
Si5 -0.05998 -0.01861 -0.03850
Si6 -0.00019 -0.00526 -0.00103
Se1 -0.00028 0.00068 0.00037
Se2 0.00020 -0.00076 0.00028
Se3 0.00035 0.00054 0.00069
Se4 0.00064 0.00182 -0.00113
Se5 -0.00036 0.00099 -0.00506
Se6 -0.00985 0.00211 -0.00541
Se7 0.00027 -0.00013 -0.00171
Se8 -0.00007 0.00167 -0.00344
Se9 -0.00021 -0.00090 -0.00165
Se10 0.00084 0.00129 0.00636
Se11 0.08782 -0.00174 0.05941
Se12 -0.00579 0.00346 0.00313
Se13 0.00031 0.00008 -0.00147
Se14 -0.00103 0.00123 -0.00060
Se15 -0.00023 0.00072 -0.00207
Se16 0.00070 0.00158 0.00087
Se17 0.00039 -0.00035 -0.00458
Se18 0.00005 0.00884 -0.00626
Sn1 0.00079 0.00048 0.00229
Sn2 -0.00002 -0.00007 0.00264
Hg1 -0.00287 -0.00198 -0.00277
Hg2 -0.01401 0.01096 0.00157

Se12 moved by 0.01500 0.00000 -0.00003
Si1 0.01461 -0.00240 -0.00410
Si2 -0.00055 -0.00080 -0.00034
Si3 -0.00088 0.00166 0.00278
Si4 -0.00071 -0.00040 -0.00089
Si5 0.04555 -0.04752 -0.01694
Si6 -0.00114 -0.00113 -0.00034
Se1 -0.00030 0.00070 0.00126
Se2 0.00009 -0.00095 0.00105
Se3 0.00064 0.00067 0.00150
Se4 0.00045 0.00127 -0.00413
Se5 0.00066 0.00071 0.01532
Se6 -0.00231 -0.00531 -0.00541
Se7 0.00049 0.00029 -0.00175
Se8 -0.00097 0.00048 -0.00273
Se9 0.00074 -0.00076 -0.00020
Se10 0.01059 -0.00114 0.00044
Se11 0.01741 -0.00804 0.00281
Se12 -0.09380 0.04660 0.01038
Se13 0.00064 0.00068 0.00020
Se14 0.00021 0.00000 0.00123
Se15 0.00024 0.00003 -0.00066
Se16 -0.00010 0.00126 0.00114
Se17 0.00130 0.00016 -0.00045
Se18 0.00183 -0.00015 0.00107
Sn1 0.00251 -0.00058 -0.00198
Sn2 0.00011 0.00008 -0.00010
Hg1 -0.00144 -0.00152 -0.00191
Hg2 0.00415 0.01611 0.00279

Se12 moved by -0.01500 0.00000 0.00003
Si1 -0.01420 0.00078 0.00235
Si2 -0.00063 -0.00070 0.00080
Si3 0.00138 -0.00153 -0.00001
Si4 0.00040 -0.00026 -0.00019
Si5 -0.04481 0.04982 0.01483
Si6 -0.00022 -0.00140 -0.00054
Se1 -0.00032 0.00063 0.00079
Se2 0.00017 -0.00089 0.00066
Se3 0.00051 0.00063 0.00106
Se4 0.00070 0.00099 0.00255
Se5 -0.00140 -0.00084 -0.01331
Se6 0.00266 0.00478 0.00465
Se7 0.00074 0.00005 -0.00112
Se8 -0.00049 0.00127 -0.00197
Se9 -0.00121 -0.00039 -0.00265
Se10 -0.00786 -0.00171 0.00103
Se11 -0.01849 0.01103 -0.00290
Se12 0.09363 -0.04504 -0.00697
Se13 0.00047 0.00034 -0.00042
Se14 -0.00048 0.00002 0.00032
Se15 0.00001 0.00032 -0.00139
Se16 -0.00160 0.00084 0.00042
Se17 0.00099 0.00022 -0.00104
Se18 0.00076 0.00108 -0.00016
Sn1 -0.00285 0.00009 0.00429
Sn2 0.00015 0.00015 0.00116
Hg1 -0.00128 -0.00053 -0.00039
Hg2 -0.00674 -0.01975 -0.00186

Se12 moved by 0.00744 0.01303 -0.00001
Si1 0.00764 0.01663 0.00090
Si2 -0.00059 -0.00075 -0.00019
Si3 0.00070 0.00286 0.00432
Si4 -0.00051 -0.00027 -0.00053
Si5 -0.00908 0.03275 0.01346
Si6 -0.00115 -0.00182 -0.00071
Se1 -0.00029 0.00070 0.00114
Se2 0.00010 -0.00092 0.00096
Se3 0.00062 0.00064 0.00146
Se4 0.00009 -0.00071 -0.01180
Se5 0.00067 -0.00076 0.00796
Se6 -0.00810 0.00396 0.00867
Se7 0.00106 0.00113 -0.00290
Se8 -0.00140 0.00074 -0.00252
Se9 0.00026 -0.00108 -0.00082
Se10 0.00123 0.01365 -0.00202
Se11 0.00632 0.00710 0.00077
Se12 -0.00623 -0.08728 -0.01929
Se13 0.00062 0.00065 0.00007
Se14 0.00022 0.00007 0.00110
Se15 0.00019 0.00006 -0.00079
Se16 -0.00022 0.00143 -0.00010
Se17 0.00139 0.00018 -0.00084
Se18 0.00198 0.00176 0.00174
Sn1 0.00134 -0.00144 -0.00145
Sn2 0.00011 0.00009 0.00016
Hg1 -0.00118 -0.00023 -0.00011
Hg2 0.00421 0.01088 0.00136

Se12 moved by -0.00744 -0.01303 0.00001
Si1 -0.00737 -0.01838 -0.00252
Si2 -0.00059 -0.00075 0.00065
Si3 -0.00022 -0.00276 -0.00159
Si4 0.00020 -0.00039 -0.00054
Si5 0.00970 -0.03189 -0.01594
Si6 -0.00023 -0.00068 -0.00016
Se1 -0.00033 0.00064 0.00091
Se2 0.00016 -0.00091 0.00075
Se3 0.00053 0.00065 0.00110
Se4 0.00104 0.00296 0.01041
Se5 -0.00143 0.00059 -0.00616
Se6 0.00830 -0.00457 -0.00938
Se7 0.00016 -0.00080 0.00006
Se8 -0.00005 0.00102 -0.00218
Se9 -0.00075 -0.00006 -0.00206
Se10 0.00124 -0.01634 0.00347
Se11 -0.00719 -0.00458 -0.00088
Se12 0.00729 0.09157 0.02306
Se13 0.00048 0.00037 -0.00029
Se14 -0.00048 -0.00007 0.00045
Se15 0.00006 0.00028 -0.00126
Se16 -0.00149 0.00068 0.00164
Se17 0.00091 0.00021 -0.00065
Se18 0.00060 -0.00086 -0.00081
Sn1 -0.00172 0.00096 0.00379
Sn2 0.00014 0.00014 0.00090
Hg1 -0.00152 -0.00181 -0.00217
Hg2 -0.00744 -0.01522 -0.00060

Se12 moved by 0.00176 -0.00098 0.01486
Si1 -0.00085 0.00500 0.13074
Si2 -0.00046 -0.00078 -0.00104
Si3 -0.00045 -0.00180 -0.00054
Si4 -0.00108 -0.00049 -0.00139
Si5 -0.00333 0.00825 0.02368
Si6 -0.00095 0.00200 -0.00105
Se1 -0.00040 0.00068 0.00149
Se2 0.00007 -0.00102 0.00134
Se3 0.00076 0.00075 0.00177
Se4 0.00063 0.00172 0.00725
Se5 0.00178 0.00005 0.01205
Se6 -0.00551 0.01013 0.01062
Se7 0.00037 -0.00076 -0.00062
Se8 -0.00053 0.00129 -0.00234
Se9 0.00006 -0.00072 -0.00121
Se10 0.00630 -0.00409 -0.00129
Se11 0.00796 -0.00347 -0.00231
Se12 -0.00631 -0.01330 -0.18151
Se13 0.00077 0.00082 0.00057
Se14 0.00031 -0.00039 0.00159
Se15 0.00025 -0.00022 -0.00016
Se16 -0.00103 -0.00019 0.00486
Se17 0.00112 0.00000 -0.00032
Se18 0.00112 0.00089 0.00563
Sn1 0.00168 -0.00042 -0.00062
Sn2 0.00009 0.00010 -0.00098
Hg1 -0.00027 -0.00166 -0.00345
Hg2 -0.00211 -0.00239 -0.00275

Se12 moved by -0.00176 0.00098 -0.01486
Si1 0.00121 -0.00638 -0.12253
Si2 -0.00073 -0.00073 0.00145
Si3 0.00092 0.00186 0.00322
Si4 0.00074 -0.00017 0.00029
Si5 0.00508 -0.00843 -0.02635
Si6 -0.00051 -0.00467 0.00008
Se1 -0.00022 0.00065 0.00058
Se2 0.00019 -0.00082 0.00039
Se3 0.00039 0.00055 0.00081
Se4 0.00053 0.00056 -0.00849
Se5 -0.00249 -0.00020 -0.00996
Se6 0.00569 -0.01044 -0.01112
Se7 0.00083 0.00106 -0.00219
Se8 -0.00092 0.00047 -0.00236
Se9 -0.00053 -0.00043 -0.00164
Se10 -0.00356 0.00129 0.00276
Se11 -0.00896 0.00606 0.00221
Se12 0.00523 0.01691 0.17470
Se13 0.00034 0.00021 -0.00076
Se14 -0.00054 0.00041 -0.00001
Se15 0.00002 0.00055 -0.00187
Se16 -0.00064 0.00232 -0.00333
Se17 0.00120 0.00039 -0.00115
Se18 0.00149 0.00002 -0.00481
Sn1 -0.00202 -0.00007 0.00290
Sn2 0.00016 0.00013 0.00198
Hg1 -0.00247 -0.00033 0.00122
Hg2 -0.00045 -0.00077 0.00397

Se13 moved by 0.01500 0.00000 -0.00003
Si1 0.00001 -0.00063 -0.00077
Si2 -0.00275 0.00238 0.00251
Si3 0.00014 -0.00006 0.00090
Si4 0.03840 0.05594 0.00257
Si5 0.00064 0.00025 -0.00166
Si6 0.00042 -0.00105 -0.00537
Se1 0.00137 0.00181 0.00363
Se2 0.00229 -0.00297 -0.00373
Se3 0.00031 -0.00196 0.00335
Se4 0.00057 0.00106 -0.00046
Se5 -0.00020 -0.00004 0.00108
Se6 0.00021 -0.00033 -0.00018
Se7 0.00060 0.00021 -0.00140
Se8 -0.00070 0.00086 -0.00203
Se9 -0.00020 -0.00063 -0.00106
Se10 0.00136 -0.00142 0.00108
Se11 -0.00042 0.00118 0.00017
Se12 -0.00022 0.00179 0.00161
Se13 -0.05884 -0.06598 0.00311
Se14 0.01271 0.00987 0.00528
Se15 0.00229 -0.00337 -0.00104
Se16 -0.00082 0.00223 0.00198
Se17 0.00009 0.00043 0.00041
Se18 0.00141 0.00042 0.00070
Sn1 -0.00030 -0.00016 0.00073
Sn2 0.00537 0.00284 -0.01059
Hg1 -0.00245 -0.00108 -0.00089
Hg2 -0.00128 -0.00158 0.00007

Se13 moved by -0.01500 0.00000 0.00003
Si1 0.00028 -0.00099 -0.00013
Si2 0.00160 -0.00386 -0.00212
Si3 0.00034 0.00016 0.00181
Si4 -0.03855 -0.05483 -0.00326
Si5 0.00078 -0.00002 -0.00091
Si6 -0.00183 -0.00147 0.00443
Se1 -0.00202 -0.00052 -0.00162
Se2 -0.00199 0.00110 0.00541
Se3 0.00085 0.00325 -0.00076
Se4 0.00059 0.00122 -0.00102
Se5 -0.00056 -0.00011 0.00078
Se6 0.00009 -0.00020 -0.00057
Se7 0.00063 0.00013 -0.00144
Se8 -0.00076 0.00089 -0.00267
Se9 -0.00029 -0.00052 -0.00180
Se10 0.00132 -0.00137 0.00041
Se11 -0.00061 0.00150 -0.00027
Se12 -0.00040 0.00173 0.00120
Se13 0.05971 0.06514 -0.00429
Se14 -0.01280 -0.00967 -0.00369
Se15 -0.00204 0.00362 -0.00101
Se16 -0.00085 -0.00014 -0.00036
Se17 0.00226 -0.00004 -0.00187
Se18 0.00119 0.00051 0.00020
Sn1 -0.00007 -0.00033 0.00156
Sn2 -0.00532 -0.00262 0.01236
Hg1 -0.00027 -0.00095 -0.00145
Hg2 -0.00129 -0.00164 0.00108

Se13 moved by 0.00744 0.01303 -0.00001
Si1 -0.00023 -0.00038 -0.00112
Si2 -0.00486 -0.00030 0.01028
Si3 0.00009 -0.00012 0.00043
Si4 0.07020 0.12350 0.00996
Si5 0.00062 0.00046 -0.00210
Si6 0.00032 0.00002 -0.00555
Se1 0.00359 0.00354 0.00575
Se2 -0.00048 -0.00184 -0.00103
Se3 0.00025 -0.00028 -0.00217
Se4 0.00050 0.00098 -0.00006
Se5 0.00003 -0.00005 0.00130
Se6 0.00031 -0.00048 0.00009
Se7 0.00055 0.00017 -0.00122
Se8 -0.00081 0.00080 -0.00169
Se9 -0.00005 -0.00049 -0.00122
Se10 0.00146 -0.00151 0.00143
Se11 -0.00039 0.00116 0.00042
Se12 -0.00012 0.00183 0.00176
Se13 -0.08823 -0.15941 -0.00626
Se14 0.00837 0.00947 0.00531
Se15 0.00464 0.01437 -0.00620
Se16 -0.00111 0.00215 0.00174
Se17 0.00109 0.00158 0.00206
Se18 0.00174 -0.00016 0.00075
Sn1 -0.00025 -0.00003 0.00031
Sn2 0.00596 0.00840 -0.01130
Hg1 -0.00180 -0.00173 -0.00163
Hg2 -0.00137 -0.00166 -0.00003

Se13 moved by -0.00744 -0.01303 0.00001
Si1 0.00052 -0.00124 0.00022
Si2 0.00372 -0.00117 -0.00970
Si3 0.00040 0.00021 0.00227
Si4 -0.06587 -0.11571 -0.00948
Si5 0.00081 -0.00023 -0.00047
Si6 -0.00172 -0.00260 0.00457
Se1 -0.00427 -0.00228 -0.00379
Se2 0.00072 0.00001 0.00275
Se3 0.00086 0.00154 0.00475
Se4 0.00065 0.00130 -0.00142
Se5 -0.00079 -0.00010 0.00056
Se6 0.00000 -0.00006 -0.00083
Se7 0.00068 0.00016 -0.00163
Se8 -0.00065 0.00096 -0.00301
Se9 -0.00044 -0.00065 -0.00164
Se10 0.00123 -0.00128 0.00007
Se11 -0.00063 0.00152 -0.00052
Se12 -0.00050 0.00168 0.00105
Se13 0.08455 0.15165 0.00384
Se14 -0.00834 -0.00939 -0.00367
Se15 -0.00448 -0.01374 0.00404
Se16 -0.00059 -0.00004 -0.00011
Se17 0.00127 -0.00111 -0.00340
Se18 0.00087 0.00108 0.00017
Sn1 -0.00012 -0.00045 0.00198
Sn2 -0.00576 -0.00822 0.01291
Hg1 -0.00093 -0.00031 -0.00067
Hg2 -0.00120 -0.00155 0.00116

Se13 moved by 0.00176 -0.00098 0.01486
Si1 -0.00045 0.00021 -0.00180
Si2 0.00195 0.00059 0.00793
Si3 0.00015 -0.00047 -0.00035
Si4 0.00042 -0.00261 0.01884
Si5 -0.00021 0.00056 -0.00284
Si6 -0.00410 -0.00115 0.00262
Se1 -0.00104 0.00023 -0.00087
Se2 -0.00239 0.00016 0.00233
Se3 0.00070 -0.00273 0.00542
Se4 0.00042 0.00084 0.00068
Se5 0.00033 0.00005 0.00163
Se6 0.00060 -0.00067 0.00065
Se7 0.00052 0.00020 -0.00095
Se8 -0.00057 0.00070 -0.00166
Se9 -0.00045 -0.00030 -0.00046
Se10 0.00102 -0.00170 0.00140
Se11 0.00005 0.00155 0.00124
Se12 -0.00001 0.00179 0.00203
Se13 0.00113 -0.00512 -0.15156
Se14 0.00260 0.00236 -0.00238
Se15 -0.00069 0.00031 -0.00748
Se16 0.00127 -0.00075 0.00248
Se17 0.01012 0.01067 0.00877
Se18 -0.00093 -0.00025 0.00300
Sn1 -0.00032 -0.00016 -0.00091
Sn2 -0.00773 -0.00198 0.11301
Hg1 -0.00115 -0.00055 0.00034
Hg2 -0.00122 -0.00179 -0.00110

Se13 moved by -0.00176 0.00098 -0.01486
Si1 0.00077 -0.00186 0.00093
Si2 -0.00317 -0.00212 -0.00785
Si3 0.00034 0.00058 0.00311
Si4 -0.00095 0.00166 -0.02010
Si5 0.00163 -0.00037 0.00032
Si6 0.00273 -0.00146 -0.00346
Se1 0.00036 0.00101 0.00288
Se2 0.00283 -0.00203 -0.00071
Se3 0.00038 0.00425 -0.00306
Se4 0.00074 0.00145 -0.00221
Se5 -0.00111 -0.00020 0.00021
Se6 -0.00031 0.00014 -0.00143
Se7 0.00071 0.00014 -0.00192
Se8 -0.00089 0.00106 -0.00306
Se9 -0.00004 -0.00085 -0.00242
Se10 0.00164 -0.00108 0.00003
Se11 -0.00108 0.00113 -0.00136
Se12 -0.00062 0.00172 0.00076
Se13 -0.00028 0.00708 0.15875
Se14 -0.00293 -0.00243 0.00392
Se15 0.00091 -0.00014 0.00561
Se16 -0.00294 0.00275 -0.00082
Se17 -0.00772 -0.01009 -0.01004
Se18 0.00342 0.00117 -0.00201
Sn1 -0.00005 -0.00032 0.00327
Sn2 0.00854 0.00168 -0.11912
Hg1 -0.00158 -0.00148 -0.00246
Hg2 -0.00133 -0.00141 0.00225

Se14 moved by 0.01500 0.00000 -0.00003
Si1 -0.00023 -0.00051 -0.00138
Si2 0.00067 -0.00093 -0.00422
Si3 0.00015 -0.00007 0.00033
Si4 0.13276 -0.00115 -0.03630
Si5 0.00058 -0.00031 -0.00261
Si6 0.01788 -0.00008 -0.01276
Se1 -0.00086 0.00083 0.00228
Se2 -0.00016 -0.00136 0.00196
Se3 0.00070 0.00088 0.00167
Se4 0.00047 0.00097 0.00018
Se5 -0.00003 0.00001 0.00142
Se6 0.00020 -0.00016 -0.00002
Se7 0.00051 0.00015 -0.00102
Se8 -0.00065 0.00079 -0.00195
Se9 -0.00027 -0.00048 -0.00110
Se10 0.00128 -0.00053 0.00163
Se11 -0.00010 0.00055 0.00074
Se12 0.00003 0.00196 0.00180
Se13 0.01323 0.00275 0.00135
Se14 -0.18720 -0.00169 0.04419
Se15 0.01292 -0.00081 0.00257
Se16 0.00087 0.00620 0.01133
Se17 0.01022 0.00180 -0.01394
Se18 -0.00009 -0.00222 0.00746
Sn1 -0.00013 -0.00022 0.00000
Sn2 0.00055 -0.00027 -0.00219
Hg1 -0.00211 -0.00439 0.00002
Hg2 -0.00122 -0.00172 -0.00145

Se14 moved by -0.01500 0.00000 0.00003
Si1 0.00054 -0.00112 0.00050
Si2 -0.00185 -0.00053 0.00465
Si3 0.00034 0.00018 0.00241
Si4 -0.14285 0.00038 0.03779
Si5 0.00085 0.00054 0.00007
Si6 -0.01917 -0.00253 0.01130
Se1 0.00022 0.00055 -0.00026
Se2 0.00042 -0.00050 -0.00025
Se3 0.00044 0.00041 0.00090
Se4 0.00068 0.00131 -0.00169
Se5 -0.00075 -0.00016 0.00043
Se6 0.00010 -0.00038 -0.00074
Se7 0.00072 0.00018 -0.00184
Se8 -0.00081 0.00097 -0.00276
Se9 -0.00022 -0.00067 -0.00178
Se10 0.00139 -0.00226 -0.00015
Se11 -0.00093 0.00215 -0.00086
Se12 -0.00065 0.00155 0.00100
Se13 -0.01226 -0.00191 -0.00154
Se14 0.19717 0.00175 -0.04481
Se15 -0.01279 0.00130 -0.00465
Se16 -0.00264 -0.00409 -0.00973
Se17 -0.00808 -0.00140 0.01274
Se18 0.00261 0.00316 -0.00661
Sn1 -0.00024 -0.00026 0.00233
Sn2 -0.00029 0.00047 0.00324
Hg1 -0.00059 0.00240 -0.00229
Hg2 -0.00136 -0.00149 0.00262

Se14 moved by 0.00744 0.01303 -0.00001
Si1 -0.00013 -0.00085 -0.00076
Si2 -0.00116 -0.00029 -0.00015
Si3 0.00018 -0.00004 0.00091
Si4 0.06698 0.00785 -0.01935
Si5 0.00148 0.00024 -0.00179
Si6 0.00927 0.00922 -0.00918
Se1 -0.00015 0.00052 0.00134
Se2 -0.00016 -0.00123 0.00153
Se3 0.00081 0.00060 0.00150
Se4 0.00054 0.00109 -0.00025
Se5 -0.00026 -0.00008 0.00122
Se6 0.00009 -0.00025 -0.00027
Se7 0.00055 0.00015 -0.00127
Se8 -0.00067 0.00086 -0.00220
Se9 -0.00024 -0.00054 -0.00131
Se10 0.00122 -0.00100 0.00132
Se11 -0.00107 0.00151 -0.00060
Se12 -0.00015 0.00194 0.00126
Se13 0.01525 0.00623 0.00200
Se14 -0.09595 -0.02672 0.02747
Se15 -0.00042 0.00375 -0.00151
Se16 0.00234 0.00424 0.01137
Se17 0.00378 -0.00398 -0.00637
Se18 -0.00123 0.00065 -0.00280
Sn1 -0.00015 -0.00019 0.00071
Sn2 0.00102 0.00073 -0.00203
Hg1 0.00007 -0.00253 -0.00179
Hg2 -0.00184 -0.00189 0.00101

Se14 moved by -0.00744 -0.01303 0.00001
Si1 0.00043 -0.00078 -0.00012
Si2 0.00000 -0.00123 0.00054
Si3 0.00031 0.00014 0.00182
Si4 -0.06909 -0.00785 0.01860
Si5 -0.00005 -0.00002 -0.00076
Si6 -0.01055 -0.01160 0.00750
Se1 -0.00047 0.00084 0.00072
Se2 0.00043 -0.00062 0.00018
Se3 0.00035 0.00071 0.00106
Se4 0.00061 0.00119 -0.00124
Se5 -0.00052 -0.00006 0.00063
Se6 0.00021 -0.00028 -0.00048
Se7 0.00067 0.00019 -0.00158
Se8 -0.00079 0.00090 -0.00251
Se9 -0.00025 -0.00060 -0.00157
Se10 0.00147 -0.00178 0.00016
Se11 0.00004 0.00118 0.00048
Se12 -0.00047 0.00158 0.00154
Se13 -0.01438 -0.00525 -0.00223
Se14 0.09749 0.02569 -0.02552
Se15 0.00072 -0.00338 -0.00050
Se16 -0.00400 -0.00212 -0.00962
Se17 -0.00145 0.00447 0.00489
Se18 0.00383 0.00029 0.00364
Sn1 -0.00022 -0.00029 0.00160
Sn2 -0.00081 -0.00048 0.00310
Hg1 -0.00278 0.00049 -0.00051
Hg2 -0.00074 -0.00132 0.00017

Se14 moved by 0.00176 -0.00098 0.01486
Si1 -0.00066 0.00018 -0.00197
Si2 -0.00092 -0.00150 -0.00456
Si3 0.00016 -0.00013 -0.00046
Si4 -0.02317 -0.00157 0.03260
Si5 0.00000 0.00026 -0.00310
Si6 -0.00529 -0.00273 0.13142
Se1 0.00017 -0.00069 0.00427
Se2 0.00035 0.00029 0.00294
Se3 0.00074 0.00108 0.00213
Se4 0.00037 0.00075 0.00080
Se5 0.00038 0.00008 0.00169
Se6 0.00054 -0.00065 0.00068
Se7 0.00049 0.00012 -0.00073
Se8 -0.00062 0.00072 -0.00165
Se9 -0.00029 -0.00036 -0.00090
Se10 0.00139 -0.00160 0.00162
Se11 0.00057 0.00052 0.00134
Se12 0.00018 0.00189 0.00223
Se13 0.00591 0.00302 -0.00351
Se14 0.02083 0.00705 -0.18173
Se15 0.00886 -0.00370 -0.00159
Se16 0.00299 0.00312 0.00687
Se17 -0.01219 -0.00087 0.00976
Se18 0.00279 -0.00282 0.00816
Sn1 -0.00015 -0.00024 -0.00097
Sn2 -0.00091 0.00068 -0.00312
Hg1 -0.00125 -0.00097 -0.00080
Hg2 -0.00127 -0.00193 -0.00143

Se14 moved by -0.00176 0.00098 -0.01486
Si1 0.00095 -0.00180 0.00107
Si2 -0.00026 0.00001 0.00497
Si3 0.00033 0.00023 0.00318
Si4 0.02341 0.00089 -0.03414
Si5 0.00141 -0.00005 0.00053
Si6 0.00400 0.00002 -0.12309
Se1 -0.00084 0.00207 -0.00232
Se2 -0.00009 -0.00219 -0.00128
Se3 0.00041 0.00022 0.00042
Se4 0.00078 0.00153 -0.00229
Se5 -0.00114 -0.00023 0.00017
Se6 -0.00023 0.00012 -0.00143
Se7 0.00074 0.00021 -0.00212
Se8 -0.00084 0.00103 -0.00305
Se9 -0.00021 -0.00078 -0.00197
Se10 0.00129 -0.00118 -0.00014
Se11 -0.00158 0.00215 -0.00143
Se12 -0.00080 0.00163 0.00057
Se13 -0.00466 -0.00201 0.00337
Se14 -0.02178 -0.00681 0.17398
Se15 -0.00852 0.00408 -0.00039
Se16 -0.00460 -0.00103 -0.00513
Se17 0.01419 0.00126 -0.01095
Se18 -0.00014 0.00365 -0.00702
Sn1 -0.00021 -0.00024 0.00327
Sn2 0.00118 -0.00046 0.00417
Hg1 -0.00149 -0.00104 -0.00148
Hg2 -0.00130 -0.00129 0.00254

Se15 moved by 0.01500 0.00000 -0.00003
Si1 -0.00009 -0.00058 -0.00087
Si2 0.01247 -0.00680 -0.01757
Si3 0.00039 0.00003 0.00080
Si4 0.04136 -0.05495 0.01136
Si5 0.00061 0.00023 -0.00183
Si6 0.00161 -0.00123 -0.00565
Se1 0.00368 0.00226 -0.00852
Se2 0.00259 -0.00446 0.00754
Se3 -0.00028 0.00526 0.00666
Se4 0.00053 0.00106 -0.00033
Se5 -0.00023 0.00001 0.00122
Se6 0.00025 -0.00037 -0.00010
Se7 0.00058 0.00033 -0.00097
Se8 -0.00079 0.00066 -0.00259
Se9 -0.00028 -0.00055 -0.00113
Se10 0.00130 -0.00134 0.00115
Se11 -0.00037 0.00121 0.00029
Se12 -0.00020 0.00177 0.00151
Se13 0.00270 0.00458 -0.00089
Se14 0.01282 -0.00809 0.00755
Se15 -0.07309 0.06663 -0.00277
Se16 -0.00157 0.00136 0.00138
Se17 -0.00048 0.00050 -0.00079
Se18 0.00110 0.00001 0.00156
Sn1 -0.00010 -0.00047 0.00063
Sn2 -0.00197 -0.00358 0.00355
Hg1 -0.00122 -0.00175 -0.00141
Hg2 -0.00132 -0.00173 0.00023

Se15 moved by -0.01500 0.00000 0.00003
Si1 0.00039 -0.00103 -0.00003
Si2 -0.01408 0.00542 0.01886
Si3 0.00009 0.00008 0.00191
Si4 -0.04156 0.05261 -0.01174
Si5 0.00081 -0.00001 -0.00074
Si6 -0.00301 -0.00137 0.00470
Se1 -0.00427 -0.00090 0.01047
Se2 -0.00232 0.00268 -0.00594
Se3 0.00147 -0.00397 -0.00407
Se4 0.00063 0.00122 -0.00115
Se5 -0.00053 -0.00016 0.00064
Se6 0.00005 -0.00017 -0.00064
Se7 0.00064 0.00000 -0.00188
Se8 -0.00066 0.00110 -0.00211
Se9 -0.00022 -0.00060 -0.00174
Se10 0.00138 -0.00145 0.00034
Se11 -0.00064 0.00147 -0.00039
Se12 -0.00042 0.00175 0.00131
Se13 -0.00162 -0.00349 0.00067
Se14 -0.01290 0.00791 -0.00590
Se15 0.07332 -0.06465 -0.00066
Se16 -0.00010 0.00073 0.00022
Se17 0.00283 -0.00011 -0.00068
Se18 0.00149 0.00090 -0.00063
Sn1 -0.00027 -0.00001 0.00166
Sn2 0.00228 0.00381 -0.00253
Hg1 -0.00152 -0.00027 -0.00086
Hg2 -0.00125 -0.00147 0.00090

Se15 moved by 0.00744 0.01303 -0.00001
Si1 0.00026 -0.00103 -0.00014
Si2 0.00117 0.01334 0.01375
Si3 0.00032 -0.00012 0.00172
Si4 -0.02697 0.05613 -0.01142
Si5 0.00082 0.00001 -0.00097
Si6 -0.00064 -0.00061 -0.00023
Se1 0.00263 -0.00035 -0.00475
Se2 -0.00380 0.00289 -0.00574
Se3 0.00083 0.00343 0.01054
Se4 0.00063 0.00124 -0.00099
Se5 -0.00050 -0.00003 0.00081
Se6 0.00011 -0.00019 -0.00057
Se7 0.00053 0.00038 -0.00182
Se8 -0.00067 0.00093 -0.00275
Se9 -0.00026 -0.00060 -0.00131
Se10 0.00130 -0.00130 0.00052
Se11 -0.00064 0.00146 -0.00033
Se12 -0.00038 0.00173 0.00113
Se13 -0.00137 0.01818 0.00111
Se14 0.00531 0.00013 0.00105
Se15 0.02019 -0.08837 0.00251
Se16 -0.00119 0.00067 0.00053
Se17 0.00133 -0.00048 -0.00051
Se18 0.00141 0.00034 0.00069
Sn1 -0.00038 -0.00038 0.00160
Sn2 0.00233 -0.00447 -0.00493
Hg1 -0.00097 -0.00119 -0.00071
Hg2 -0.00138 -0.00172 0.00120

Se15 moved by -0.00744 -0.01303 0.00001
Si1 0.00003 -0.00059 -0.00076
Si2 -0.00228 -0.01450 -0.01242
Si3 0.00017 0.00022 0.00099
Si4 0.02794 -0.05747 0.01093
Si5 0.00061 0.00022 -0.00160
Si6 -0.00080 -0.00194 -0.00058
Se1 -0.00328 0.00163 0.00681
Se2 0.00400 -0.00469 0.00735
Se3 0.00028 -0.00211 -0.00806
Se4 0.00053 0.00103 -0.00050
Se5 -0.00026 -0.00012 0.00105
Se6 0.00019 -0.00035 -0.00018
Se7 0.00069 -0.00004 -0.00103
Se8 -0.00078 0.00083 -0.00195
Se9 -0.00024 -0.00054 -0.00156
Se10 0.00138 -0.00149 0.00097
Se11 -0.00038 0.00122 0.00023
Se12 -0.00024 0.00179 0.00168
Se13 0.00255 -0.01740 -0.00130
Se14 -0.00562 -0.00010 0.00045
Se15 -0.02122 0.08936 -0.00604
Se16 -0.00051 0.00140 0.00107
Se17 0.00101 0.00080 -0.00090
Se18 0.00118 0.00056 0.00020
Sn1 0.00002 -0.00011 0.00070
Sn2 -0.00204 0.00470 0.00606
Hg1 -0.00174 -0.00082 -0.00159
Hg2 -0.00119 -0.00150 -0.00005

Se15 moved by 0.00176 -0.00098 0.01486
Si1 -0.00066 0.00046 -0.00207
Si2 -0.01131 0.01267 0.13086
Si3 -0.00010 0.00022 -0.00073
Si4 0.01592 -0.02096 0.02106
Si5 0.00032 0.00114 -0.00311
Si6 -0.00428 -0.00094 0.00021
Se1 -0.00648 0.00003 0.00667
Se2 0.00272 -0.00440 0.00406
Se3 0.00137 0.00738 0.00812
Se4 0.00040 0.00055 0.00091
Se5 0.00041 0.00010 0.00186
Se6 0.00058 -0.00090 0.00084
Se7 0.00031 0.00025 -0.00062
Se8 -0.00053 0.00076 -0.00133
Se9 -0.00029 -0.00054 -0.00083
Se10 0.00110 -0.00224 0.00203
Se11 -0.00017 0.00112 0.00101
Se12 0.00007 0.00183 0.00225
Se13 0.00101 -0.00600 -0.00724
Se14 0.00503 -0.00385 0.00055
Se15 -0.01489 0.02352 -0.18811
Se16 -0.00135 0.00139 0.00312
Se17 0.00852 -0.00974 0.00894
Se18 0.00234 0.00082 0.00344
Sn1 0.00015 -0.00033 -0.00123
Sn2 0.00203 -0.00040 0.01271
Hg1 -0.00070 -0.00039 -0.00232
Hg2 -0.00148 -0.00154 -0.00105

Se15 moved by -0.00176 0.00098 -0.01486
Si1 0.00096 -0.00209 0.00119
Si2 0.01098 -0.01494 -0.14011
Si3 0.00059 -0.00012 0.00347
Si4 -0.01579 0.01938 -0.02212
Si5 0.00111 -0.00093 0.00056
Si6 0.00286 -0.00159 -0.00103
Se1 0.00602 0.00129 -0.00476
Se2 -0.00254 0.00273 -0.00256
Se3 -0.00026 -0.00628 -0.00578
Se4 0.00076 0.00174 -0.00241
Se5 -0.00118 -0.00025 -0.00002
Se6 -0.00028 0.00037 -0.00160
Se7 0.00092 0.00009 -0.00223
Se8 -0.00093 0.00099 -0.00337
Se9 -0.00020 -0.00060 -0.00205
Se10 0.00158 -0.00054 -0.00056
Se11 -0.00086 0.00157 -0.00113
Se12 -0.00070 0.00169 0.00055
Se13 0.00010 0.00710 0.00705
Se14 -0.00527 0.00387 0.00091
Se15 0.01376 -0.02141 0.19608
Se16 -0.00039 0.00069 -0.00144
Se17 -0.00609 0.00993 -0.01013
Se18 0.00024 0.00015 -0.00247
Sn1 -0.00052 -0.00015 0.00355
Sn2 -0.00180 0.00064 -0.01186
Hg1 -0.00201 -0.00164 0.00007
Hg2 -0.00108 -0.00167 0.00221

Se16 moved by 0.01500 0.00000 -0.00003
Si1 -0.00094 -0.00104 -0.00081
Si2 0.00008 -0.00106 0.00066
Si3 0.00018 -0.00018 0.00073
Si4 -0.00096 0.00075 -0.00299
Si5 0.00255 0.00047 -0.00174
Si6 0.07635 0.06395 0.04056
Se1 0.00019 0.00081 0.00074
Se2 0.00008 -0.00072 0.00120
Se3 0.00056 0.00065 0.00131
Se4 0.00055 0.00115 0.00006
Se5 -0.00025 -0.00018 0.00111
Se6 0.00011 -0.00012 -0.00011
Se7 0.00052 0.00008 -0.00113
Se8 -0.00063 0.00089 -0.00224
Se9 -0.00026 -0.00051 -0.00130
Se10 0.00144 -0.00140 0.00175
Se11 -0.00042 0.00113 -0.00162
Se12 0.00045 0.00207 0.00112
Se13 0.00057 0.00020 0.00199
Se14 0.00164 0.00262 0.00453
Se15 -0.00062 0.00020 -0.00143
Se16 -0.14206 -0.02569 -0.04520
Se17 0.01825 0.00612 0.00324
Se18 0.00740 -0.00432 0.00111
Sn1 -0.00018 -0.00014 0.00070
Sn2 0.00007 0.00021 -0.00042
Hg1 0.03733 -0.04440 -0.00386
Hg2 -0.00202 -0.00154 0.00204

Se16 moved by -0.01500 0.00000 0.00003
Si1 0.00123 -0.00059 -0.00009
Si2 -0.00125 -0.00044 -0.00020
Si3 0.00031 0.00028 0.00199
Si4 0.00061 -0.00138 0.00195
Si5 -0.00114 -0.00027 -0.00080
Si6 -0.07902 -0.06955 -0.04335
Se1 -0.00080 0.00052 0.00130
Se2 0.00018 -0.00111 0.00051
Se3 0.00058 0.00064 0.00125
Se4 0.00060 0.00113 -0.00156
Se5 -0.00052 0.00003 0.00074
Se6 0.00019 -0.00040 -0.00065
Se7 0.00070 0.00025 -0.00172
Se8 -0.00083 0.00087 -0.00247
Se9 -0.00024 -0.00063 -0.00158
Se10 0.00123 -0.00141 -0.00034
Se11 -0.00061 0.00156 0.00153
Se12 -0.00106 0.00145 0.00167
Se13 0.00054 0.00083 -0.00220
Se14 -0.00184 -0.00264 -0.00304
Se15 0.00085 0.00014 -0.00063
Se16 0.14280 0.02887 0.04849
Se17 -0.01623 -0.00604 -0.00477
Se18 -0.00489 0.00538 -0.00018
Sn1 -0.00019 -0.00034 0.00161
Sn2 0.00019 0.00001 0.00147
Hg1 -0.04086 0.04451 0.00195
Hg2 -0.00055 -0.00169 -0.00091

Se16 moved by 0.00744 0.01303 -0.00001
Si1 -0.00053 -0.00072 -0.00078
Si2 -0.00043 -0.00113 -0.00040
Si3 0.00020 -0.00010 0.00052
Si4 -0.00239 0.00026 -0.00036
Si5 0.00291 0.00268 -0.00248
Si6 0.08470 0.09790 0.05744
Se1 -0.00002 0.00059 0.00113
Se2 0.00009 -0.00072 0.00126
Se3 0.00058 0.00094 0.00120
Se4 0.00047 0.00092 0.00002
Se5 -0.00019 -0.00031 0.00136
Se6 0.00034 -0.00084 -0.00034
Se7 0.00052 0.00022 -0.00104
Se8 -0.00064 0.00085 -0.00209
Se9 -0.00028 -0.00050 -0.00123
Se10 0.00132 0.00301 0.00977
Se11 -0.00123 0.00147 -0.00121
Se12 0.00024 0.00218 0.00017
Se13 0.00158 0.00086 -0.00068
Se14 0.00518 0.00193 0.00394
Se15 0.00004 -0.00034 -0.00097
Se16 -0.09226 -0.14694 -0.07174
Se17 0.00945 0.00976 0.00099
Se18 0.01303 0.02235 0.00197
Sn1 -0.00024 -0.00008 0.00019
Sn2 -0.00015 0.00082 -0.00014
Hg1 -0.01890 0.00729 -0.00147
Hg2 -0.00342 -0.00232 0.00497

Se16 moved by -0.00744 -0.01303 0.00001
Si1 0.00083 -0.00088 -0.00010
Si2 -0.00076 -0.00037 0.00084
Si3 0.00029 0.00021 0.00221
Si4 0.00211 -0.00091 -0.00068
Si5 -0.00149 -0.00240 -0.00007
Si6 -0.09182 -0.10664 -0.06317
Se1 -0.00060 0.00074 0.00092
Se2 0.00017 -0.00111 0.00045
Se3 0.00057 0.00036 0.00135
Se4 0.00068 0.00135 -0.00153
Se5 -0.00058 0.00016 0.00049
Se6 -0.00004 0.00029 -0.00041
Se7 0.00071 0.00012 -0.00182
Se8 -0.00082 0.00091 -0.00261
Se9 -0.00021 -0.00065 -0.00164
Se10 0.00135 -0.00579 -0.00815
Se11 0.00024 0.00121 0.00110
Se12 -0.00086 0.00133 0.00265
Se13 -0.00049 0.00015 0.00048
Se14 -0.00550 -0.00194 -0.00248
Se15 0.00022 0.00068 -0.00106
Se16 0.09679 0.15545 0.07813
Se17 -0.00738 -0.00945 -0.00258
Se18 -0.01034 -0.02190 -0.00103
Sn1 -0.00013 -0.00040 0.00212
Sn2 0.00041 -0.00059 0.00120
Hg1 0.01580 -0.00903 -0.00077
Hg2 0.00084 -0.00091 -0.00381

Se16 moved by 0.00176 -0.00098 0.01486
Si1 -0.00080 -0.00154 -0.00024
Si2 -0.00119 -0.00095 -0.00105
Si3 -0.00006 -0.00035 -0.00045
Si4 -0.00523 0.00107 0.00496
Si5 0.00216 0.00128 -0.00209
Si6 0.04536 0.04253 0.04254
Se1 -0.00075 0.00047 0.00161
Se2 0.00023 -0.00065 0.00127
Se3 0.00075 0.00051 0.00174
Se4 0.00043 0.00098 0.00145
Se5 0.00019 -0.00008 0.00229
Se6 0.00020 -0.00047 -0.00032
Se7 0.00036 0.00000 -0.00063
Se8 -0.00053 0.00078 -0.00182
Se9 -0.00023 -0.00040 -0.00089
Se10 0.00226 0.00222 0.00770
Se11 -0.00213 0.00142 -0.00006
Se12 0.00012 0.00055 0.00550
Se13 0.00163 0.00083 0.00180
Se14 0.01011 0.00621 0.00617
Se15 0.00061 -0.00042 0.00106
Se16 -0.06198 -0.04970 -0.05960
Se17 0.00582 0.00361 -0.00449
Se18 0.00479 -0.00005 -0.00482
Sn1 -0.00007 -0.00010 -0.00079
Sn2 0.00019 -0.00008 -0.00134
Hg1 -0.00049 -0.00688 -0.00295
Hg2 -0.00177 -0.00081 0.00347

Se16 moved by -0.00176 0.00098 -0.01486
Si1 0.00109 -0.00012 -0.00058
Si2 0.00002 -0.00055 0.00147
Si3 0.00054 0.00045 0.00316
Si4 0.00499 -0.00174 -0.00612
Si5 -0.00074 -0.00105 -0.00044
Si6 -0.04761 -0.04652 -0.04328
Se1 0.00013 0.00086 0.00045
Se2 0.00003 -0.00120 0.00045
Se3 0.00040 0.00080 0.00082
Se4 0.00072 0.00130 -0.00291
Se5 -0.00095 -0.00007 -0.00041
Se6 0.00010 -0.00006 -0.00045
Se7 0.00086 0.00033 -0.00221
Se8 -0.00093 0.00097 -0.00289
Se9 -0.00027 -0.00075 -0.00198
Se10 0.00042 -0.00496 -0.00615
Se11 0.00109 0.00127 -0.00004
Se12 -0.00075 0.00292 -0.00255
Se13 -0.00055 0.00020 -0.00202
Se14 -0.01052 -0.00634 -0.00485
Se15 -0.00033 0.00077 -0.00315
Se16 0.06087 0.05372 0.06085
Se17 -0.00349 -0.00321 0.00312
Se18 -0.00223 0.00089 0.00573
Sn1 -0.00029 -0.00038 0.00309
Sn2 0.00007 0.00032 0.00237
Hg1 -0.00189 0.00455 0.00082
Hg2 -0.00079 -0.00239 -0.00231

Se17 moved by 0.01500 0.00000 -0.00003
Si1 -0.00006 -0.00063 -0.00083
Si2 -0.00023 -0.00288 -0.00074
Si3 0.00018 0.00001 0.00092
Si4 0.01880 0.00053 -0.00570
Si5 0.00015 -0.00036 -0.00154
Si6 0.10408 -0.00785 -0.03286
Se1 -0.00009 0.00144 0.00162
Se2 0.00036 -0.00178 0.00221
Se3 0.00112 0.00079 0.00105
Se4 0.00055 0.00110 -0.00034
Se5 -0.00021 -0.00006 0.00115
Se6 0.00032 -0.00017 -0.00014
Se7 0.00059 0.00015 -0.00121
Se8 -0.00073 0.00082 -0.00215
Se9 -0.00023 -0.00053 -0.00133
Se10 0.00155 -0.00019 -0.00026
Se11 0.00012 0.00163 0.00065
Se12 -0.00016 0.00194 0.00136
Se13 -0.00051 0.00102 0.00908
Se14 0.00911 -0.00221 -0.01392
Se15 -0.00151 0.00131 0.00665
Se16 0.01641 0.00094 0.00350
Se17 -0.15975 0.01275 0.02960
Se18 0.01793 -0.00138 0.00236
Sn1 -0.00014 -0.00021 0.00068
Sn2 0.00002 0.00182 -0.00109
Hg1 -0.00659 -0.00624 0.00112
Hg2 -0.00107 -0.00176 0.00020

Se17 moved by -0.01500 0.00000 0.00003
Si1 0.00035 -0.00098 -0.00007
Si2 -0.00092 0.00137 0.00112
Si3 0.00031 0.00009 0.00179
Si4 -0.01909 -0.00119 0.00532
Si5 0.00123 0.00059 -0.00103
Si6 -0.09743 0.00438 0.02987
Se1 -0.00054 -0.00011 0.00044
Se2 -0.00009 -0.00006 -0.00048
Se3 0.00003 0.00051 0.00152
Se4 0.00061 0.00118 -0.00114
Se5 -0.00055 -0.00008 0.00071
Se6 0.00000 -0.00038 -0.00059
Se7 0.00063 0.00018 -0.00163
Se8 -0.00073 0.00094 -0.00255
Se9 -0.00026 -0.00062 -0.00153
Se10 0.00115 -0.00259 0.00174
Se11 -0.00113 0.00109 -0.00073
Se12 -0.00046 0.00157 0.00146
Se13 0.00163 0.00001 -0.00920
Se14 -0.00918 0.00220 0.01519
Se15 0.00177 -0.00094 -0.00859
Se16 -0.01807 0.00126 -0.00182
Se17 0.15364 -0.01147 -0.02966
Se18 -0.01531 0.00222 -0.00146
Sn1 -0.00023 -0.00027 0.00161
Sn2 0.00026 -0.00159 0.00211
Hg1 0.00387 0.00414 -0.00335
Hg2 -0.00150 -0.00146 0.00095

Se17 moved by 0.00744 0.01303 -0.00001
Si1 0.00013 -0.00095 -0.00055
Si2 -0.00236 -0.00017 0.00282
Si3 0.00020 0.00000 0.00142
Si4 0.00959 0.01313 0.00919
Si5 0.00097 -0.00027 -0.00127
Si6 0.03218 0.00654 -0.01440
Se1 0.00033 0.00136 0.00183
Se2 -0.00030 -0.00082 0.00021
Se3 0.00086 -0.00001 0.00104
Se4 0.00060 0.00123 -0.00077
Se5 -0.00042 -0.00012 0.00088
Se6 0.00009 -0.00005 -0.00039
Se7 0.00062 0.00016 -0.00150
Se8 -0.00073 0.00091 -0.00234
Se9 -0.00022 -0.00058 -0.00145
Se10 0.00169 -0.00001 -0.00164
Se11 -0.00013 0.00137 0.00074
Se12 -0.00026 0.00185 0.00121
Se13 0.00024 0.00195 0.01351
Se14 0.00576 -0.00615 -0.00786
Se15 -0.00045 -0.00005 -0.00591
Se16 0.01307 0.00750 0.00494
Se17 -0.06624 -0.04085 0.00201
Se18 0.00194 0.00926 -0.00050
Sn1 -0.00020 -0.00018 0.00130
Sn2 0.00182 0.00159 -0.00219
Hg1 0.00280 0.00452 -0.00045
Hg2 -0.00159 -0.00115 0.00013

Se17 moved by -0.00744 -0.01303 0.00001
Si1 0.00016 -0.00067 -0.00035
Si2 0.00119 -0.00135 -0.00242
Si3 0.00029 0.00010 0.00129
Si4 -0.00996 -0.01370 -0.00957
Si5 0.00042 0.00048 -0.00129
Si6 -0.03265 -0.00947 0.01343
Se1 -0.00096 -0.00004 0.00022
Se2 0.00057 -0.00102 0.00151
Se3 0.00029 0.00132 0.00152
Se4 0.00056 0.00105 -0.00071
Se5 -0.00034 -0.00003 0.00098
Se6 0.00022 -0.00049 -0.00036
Se7 0.00061 0.00017 -0.00135
Se8 -0.00073 0.00085 -0.00236
Se9 -0.00028 -0.00057 -0.00142
Se10 0.00101 -0.00274 0.00315
Se11 -0.00088 0.00133 -0.00082
Se12 -0.00036 0.00167 0.00159
Se13 0.00085 -0.00099 -0.01387
Se14 -0.00606 0.00607 0.00942
Se15 0.00069 0.00041 0.00393
Se16 -0.01460 -0.00552 -0.00330
Se17 0.06811 0.04237 -0.00426
Se18 0.00040 -0.00825 0.00143
Sn1 -0.00016 -0.00030 0.00100
Sn2 -0.00158 -0.00138 0.00324
Hg1 -0.00582 -0.00723 -0.00164
Hg2 -0.00097 -0.00207 0.00102

Se17 moved by 0.00176 -0.00098 0.01486
Si1 -0.00066 0.00042 -0.00133
Si2 0.00101 -0.00265 -0.00222
Si3 0.00014 -0.00004 -0.00037
Si4 -0.00334 0.00897 0.12848
Si5 0.00167 0.00289 -0.00171
Si6 -0.01257 -0.00203 0.02850
Se1 -0.00001 0.00095 0.00120
Se2 0.00085 -0.00179 0.00201
Se3 0.00037 0.00098 0.00143
Se4 0.00037 0.00061 0.00054
Se5 0.00034 -0.00004 0.00166
Se6 0.00057 -0.00150 0.00091
Se7 0.00048 0.00017 -0.00074
Se8 -0.00065 0.00070 -0.00168
Se9 -0.00029 -0.00044 -0.00087
Se10 0.00073 -0.00588 0.00614
Se11 -0.00028 0.00226 0.00387
Se12 0.00000 0.00150 0.00176
Se13 0.00155 0.00292 0.00964
Se14 -0.01225 0.00123 0.01103
Se15 -0.00013 0.00062 0.00998
Se16 0.00469 0.00032 -0.00340
Se17 0.01116 -0.00739 -0.18590
Se18 0.00847 -0.00294 -0.00160
Sn1 -0.00009 -0.00021 -0.00080
Sn2 0.00114 0.00163 -0.00155
Hg1 -0.00110 0.00027 -0.00421
Hg2 -0.00219 -0.00154 -0.00076

Se17 moved by -0.00176 0.00098 -0.01486
Si1 0.00096 -0.00205 0.00045
Si2 -0.00222 0.00117 0.00266
Si3 0.00035 0.00014 0.00309
Si4 0.00315 -0.01057 -0.13907
Si5 -0.00022 -0.00264 -0.00081
Si6 0.01068 -0.00046 -0.02916
Se1 -0.00063 0.00036 0.00085
Se2 -0.00060 -0.00002 -0.00031
Se3 0.00078 0.00031 0.00113
Se4 0.00078 0.00167 -0.00204
Se5 -0.00111 -0.00011 0.00019
Se6 -0.00026 0.00095 -0.00166
Se7 0.00074 0.00016 -0.00212
Se8 -0.00081 0.00106 -0.00303
Se9 -0.00021 -0.00070 -0.00200
Se10 0.00192 0.00300 -0.00454
Se11 -0.00075 0.00046 -0.00387
Se12 -0.00063 0.00201 0.00103
Se13 -0.00047 -0.00193 -0.00999
Se14 0.01220 -0.00124 -0.00976
Se15 0.00036 -0.00026 -0.01224
Se16 -0.00646 0.00180 0.00498
Se17 -0.00843 0.00867 0.19422
Se18 -0.00600 0.00383 0.00250
Sn1 -0.00028 -0.00027 0.00312
Sn2 -0.00090 -0.00141 0.00261
Hg1 -0.00159 -0.00227 0.00188
Hg2 -0.00038 -0.00166 0.00189

Se18 moved by 0.01500 0.00000 -0.00003
Si1 -0.00012 -0.00061 -0.00050
Si2 -0.00056 -0.00095 -0.00016
Si3 0.00022 0.00000 0.00129
Si4 0.00054 -0.00140 -0.00354
Si5 0.00142 -0.00109 -0.00112
Si6 0.01922 -0.01838 0.00508
Se1 -0.00025 0.00059 0.00123
Se2 0.00035 -0.00120 0.00092
Se3 0.00059 0.00069 0.00128
Se4 0.00055 0.00110 -0.00059
Se5 -0.00043 -0.00009 0.00100
Se6 0.00001 -0.00044 -0.00018
Se7 0.00060 0.00018 -0.00138
Se8 -0.00075 0.00087 -0.00233
Se9 -0.00021 -0.00061 -0.00142
Se10 0.00937 -0.00056 -0.00009
Se11 0.00037 0.00036 0.00101
Se12 0.00022 0.00224 0.00117
Se13 0.00066 0.00095 -0.00231
Se14 -0.00146 -0.00214 0.00228
Se15 -0.00006 0.00041 0.00007
Se16 0.00531 0.01086 0.00432
Se17 0.01769 -0.00828 0.00399
Se18 -0.13152 0.03217 -0.01862
Sn1 -0.00017 -0.00021 0.00105
Sn2 0.00046 0.00046 0.00088
Hg1 0.07975 -0.01173 0.00936
Hg2 -0.00184 -0.00319 -0.00269

Se18 moved by -0.01500 0.00000 0.00003
Si1 0.00042 -0.00101 -0.00038
Si2 -0.00063 -0.00055 0.00059
Si3 0.00026 0.00010 0.00142
Si4 -0.00090 0.00074 0.00253
Si5 -0.00001 0.00134 -0.00144
Si6 -0.02024 0.01570 -0.00595
Se1 -0.00037 0.00073 0.00083
Se2 -0.00009 -0.00064 0.00079
Se3 0.00056 0.00060 0.00128
Se4 0.00060 0.00118 -0.00090
Se5 -0.00034 -0.00005 0.00085
Se6 0.00030 -0.00010 -0.00057
Se7 0.00063 0.00015 -0.00147
Se8 -0.00071 0.00089 -0.00237
Se9 -0.00029 -0.00053 -0.00145
Se10 -0.00668 -0.00224 0.00171
Se11 -0.00140 0.00233 -0.00110
Se12 -0.00084 0.00127 0.00162
Se13 0.00045 0.00007 0.00206
Se14 0.00127 0.00211 -0.00068
Se15 0.00033 -0.00007 -0.00211
Se16 -0.00699 -0.00903 -0.00265
Se17 -0.01556 0.00894 -0.00556
Se18 0.12848 -0.03044 0.01824
Sn1 -0.00020 -0.00027 0.00125
Sn2 -0.00020 -0.00022 0.00018
Hg1 -0.07724 0.00904 -0.01061
Hg2 -0.00060 -0.00005 0.00389

Se18 moved by 0.00744 0.01303 -0.00001
Si1 0.00027 -0.00104 -0.00043
Si2 -0.00037 -0.00052 0.00072
Si3 0.00019 0.00003 0.00195
Si4 0.00165 -0.00030 -0.00209
Si5 0.00501 0.00118 -0.00005
Si6 -0.01340 0.09528 -0.03276
Se1 -0.00031 0.00080 0.00075
Se2 0.00019 -0.00098 0.00070
Se3 0.00057 0.00076 0.00122
Se4 0.00068 0.00130 -0.00103
Se5 -0.00081 -0.00036 0.00117
Se6 -0.00052 -0.00038 -0.00061
Se7 0.00062 0.00015 -0.00163
Se8 -0.00074 0.00099 -0.00270
Se9 -0.00019 -0.00071 -0.00164
Se10 0.00508 -0.00064 0.00205
Se11 -0.00470 0.00518 -0.00595
Se12 -0.00058 0.00360 0.00183
Se13 0.00057 0.00013 -0.00184
Se14 -0.00315 0.00048 -0.00095
Se15 -0.00035 0.00041 -0.00014
Se16 -0.00215 0.03068 0.00428
Se17 0.00784 0.00555 -0.00054
Se18 -0.03520 -0.12865 0.03392
Sn1 -0.00008 -0.00017 0.00183
Sn2 0.00018 0.00007 0.00151
Hg1 0.04208 -0.00958 -0.00296
Hg2 -0.00240 -0.00326 0.00338

Se18 moved by -0.00744 -0.01303 0.00001
Si1 0.00002 -0.00059 -0.00044
Si2 -0.00081 -0.00098 -0.00027
Si3 0.00030 0.00008 0.00077
Si4 -0.00194 -0.00036 0.00102
Si5 -0.00361 -0.00097 -0.00251
Si6 0.01025 -0.09474 0.03006
Se1 -0.00031 0.00053 0.00130
Se2 0.00007 -0.00086 0.00102
Se3 0.00057 0.00054 0.00134
Se4 0.00047 0.00098 -0.00047
Se5 0.00005 0.00021 0.00068
Se6 0.00083 -0.00016 -0.00014
Se7 0.00061 0.00019 -0.00122
Se8 -0.00072 0.00076 -0.00201
Se9 -0.00030 -0.00044 -0.00124
Se10 -0.00245 -0.00212 -0.00051
Se11 0.00373 -0.00247 0.00589
Se12 -0.00005 -0.00010 0.00095
Se13 0.00054 0.00088 0.00163
Se14 0.00287 -0.00044 0.00248
Se15 0.00061 -0.00005 -0.00191
Se16 0.00017 -0.02824 -0.00259
Se17 -0.00552 -0.00522 -0.00098
Se18 0.03914 0.12655 -0.03128
Sn1 -0.00029 -0.00031 0.00048
Sn2 0.00008 0.00016 -0.00045
Hg1 -0.04416 0.00716 0.00070
Hg2 -0.00014 -0.00001 -0.00230

Se18 moved by 0.00176 -0.00098 0.01486
Si1 -0.00010 0.00112 -0.00314
Si2 -0.00066 -0.00041 -0.00159
Si3 0.00022 0.00001 -0.00060
Si4 -0.00473 -0.00121 0.00346
Si5 -0.00041 -0.00002 -0.00274
Si6 0.00757 -0.04515 0.02641
Se1 -0.00024 0.00010 0.00179
Se2 -0.00015 -0.00094 0.00148
Se3 0.00091 0.00117 0.00205
Se4 0.00029 0.00067 0.00056
Se5 0.00041 0.00015 0.00159
Se6 0.00004 -0.00042 0.00082
Se7 0.00047 0.00015 -0.00073
Se8 -0.00058 0.00073 -0.00152
Se9 -0.00031 -0.00034 -0.00073
Se10 0.00283 -0.00412 0.00513
Se11 0.00316 -0.00580 0.00647
Se12 0.00043 0.00283 0.00661
Se13 0.00083 0.00079 0.00216
Se14 0.00682 -0.00793 0.00728
Se15 0.00122 -0.00017 0.00185
Se16 0.00084 0.00167 -0.00419
Se17 0.00502 -0.00368 -0.00244
Se18 -0.03392 0.06199 -0.07536
Sn1 -0.00006 -0.00029 -0.00116
Sn2 -0.00025 0.00039 -0.00163
Hg1 0.02029 -0.00630 0.00664
Hg2 -0.00994 0.00500 0.02153

Se18 moved by -0.00176 0.00098 -0.01486
Si1 0.00042 -0.00273 0.00223
Si2 -0.00052 -0.00110 0.00201
Si3 0.00027 0.00010 0.00333
Si4 0.00445 0.00053 -0.00456
Si5 0.00186 0.00023 0.00022
Si6 -0.00936 0.04378 -0.02721
Se1 -0.00038 0.00123 0.00026
Se2 0.00042 -0.00090 0.00023
Se3 0.00024 0.00012 0.00050
Se4 0.00086 0.00161 -0.00206
Se5 -0.00118 -0.00030 0.00027
Se6 0.00024 -0.00011 -0.00157
Se7 0.00075 0.00019 -0.00212
Se8 -0.00088 0.00103 -0.00318
Se9 -0.00018 -0.00080 -0.00214
Se10 -0.00012 0.00132 -0.00354
Se11 -0.00413 0.00830 -0.00646
Se12 -0.00102 0.00076 -0.00369
Se13 0.00029 0.00023 -0.00240
Se14 -0.00720 0.00813 -0.00596
Se15 -0.00098 0.00048 -0.00396
Se16 -0.00249 0.00034 0.00578
Se17 -0.00288 0.00416 0.00096
Se18 0.03742 -0.06233 0.07489
Sn1 -0.00031 -0.00020 0.00347
Sn2 0.00051 -0.00016 0.00268
Hg1 -0.02291 0.00420 -0.00906
Hg2 0.00679 -0.00811 -0.01891

Sn1 moved by 0.01500 0.00000 -0.00003
Si1 -0.00016 -0.00079 0.00770
Si2 -0.00073 -0.00038 0.00101
Si3 0.02161 -0.02404 0.00315
Si4 -0.00030 -0.00008 -0.00063
Si5 -0.00096 0.00059 -0.00171
Si6 -0.00078 -0.00128 -0.00060
Se1 -0.00067 0.00022 0.00064
Se2 0.00043 -0.00122 0.00067
Se3 0.00014 0.00126 0.00111
Se4 -0.00194 0.00452 0.00033
Se5 0.00994 -0.00078 -0.00644
Se6 0.00111 0.00020 -0.00018
Se7 0.03062 -0.02783 -0.02224
Se8 0.01741 0.03588 -0.02177
Se9 0.08940 0.01556 0.03787
Se10 0.00159 -0.00161 0.00088
Se11 0.00026 0.00209 -0.00107
Se12 0.00238 0.00199 0.00296
Se13 0.00044 0.00050 -0.00022
Se14 -0.00007 0.00001 0.00081
Se15 0.00021 -0.00011 -0.00071
Se16 -0.00084 0.00098 0.00092
Se17 0.00120 0.00014 -0.00065
Se18 0.00131 0.00057 0.00060
Sn1 -0.16932 -0.00315 -0.00138
Sn2 0.00054 0.00000 -0.00021
Hg1 -0.00139 -0.00106 -0.00114
Hg2 -0.00142 -0.00217 0.00031

Sn1 moved by -0.01500 0.00000 0.00003
Si1 0.00053 -0.00085 -0.00862
Si2 -0.00045 -0.00111 -0.00056
Si3 -0.02093 0.02391 -0.00033
Si4 -0.00002 -0.00058 -0.00046
Si5 0.00238 -0.00037 -0.00087
Si6 -0.00062 -0.00128 -0.00030
Se1 0.00005 0.00111 0.00142
Se2 -0.00016 -0.00062 0.00104
Se3 0.00100 0.00005 0.00144
Se4 0.00305 -0.00224 -0.00181
Se5 -0.01074 0.00069 0.00901
Se6 -0.00083 -0.00071 -0.00056
Se7 -0.02942 0.02898 0.01976
Se8 -0.01911 -0.03536 0.01764
Se9 -0.08426 -0.01681 -0.03838
Se10 0.00109 -0.00118 0.00061
Se11 -0.00129 0.00058 0.00098
Se12 -0.00301 0.00153 -0.00017
Se13 0.00067 0.00052 0.00001
Se14 -0.00019 0.00000 0.00075
Se15 0.00004 0.00045 -0.00133
Se16 -0.00086 0.00110 0.00070
Se17 0.00111 0.00024 -0.00084
Se18 0.00127 0.00035 0.00032
Sn1 0.16344 0.00335 -0.00039
Sn2 -0.00028 0.00022 0.00125
Hg1 -0.00133 -0.00097 -0.00114
Hg2 -0.00115 -0.00103 0.00083

Sn1 moved by 0.00744 0.01303 -0.00001
Si1 0.00221 0.00103 0.00490
Si2 -0.00011 -0.00052 0.00065
Si3 0.03187 0.00648 0.00248
Si4 -0.00026 -0.00037 -0.00055
Si5 -0.00065 0.00005 -0.00213
Si6 -0.00081 -0.00137 -0.00051
Se1 -0.00021 0.00052 0.00058
Se2 0.00021 -0.00065 0.00034
Se3 0.00005 0.00041 0.00058
Se4 -0.00418 0.00065 -0.00221
Se5 0.00323 0.00206 0.00358
Se6 -0.00016 0.00017 0.00055
Se7 -0.02120 0.03337 0.01356
Se8 0.02583 0.07088 -0.04441
Se9 0.04553 0.01226 0.02192
Se10 0.00145 -0.00133 0.00144
Se11 0.00087 0.00213 -0.00128
Se12 0.00072 0.00084 0.00198
Se13 0.00057 0.00067 -0.00009
Se14 -0.00008 0.00004 0.00079
Se15 -0.00003 0.00001 -0.00093
Se16 -0.00076 0.00112 0.00098
Se17 0.00120 0.00022 -0.00067
Se18 0.00133 0.00057 0.00049
Sn1 -0.08403 -0.12597 -0.00273
Sn2 0.00005 -0.00023 0.00129
Hg1 -0.00151 -0.00114 -0.00127
Hg2 -0.00111 -0.00188 0.00064

Sn1 moved by -0.00744 -0.01303 0.00001
Si1 -0.00181 -0.00260 -0.00581
Si2 -0.00108 -0.00098 -0.00021
Si3 -0.03168 -0.00643 0.00036
Si4 -0.00005 -0.00030 -0.00053
Si5 0.00207 0.00018 -0.00045
Si6 -0.00058 -0.00119 -0.00039
Se1 -0.00041 0.00081 0.00147
Se2 0.00005 -0.00119 0.00137
Se3 0.00110 0.00089 0.00197
Se4 0.00535 0.00161 0.00072
Se5 -0.00403 -0.00217 -0.00093
Se6 0.00046 -0.00070 -0.00130
Se7 0.02151 -0.03214 -0.01600
Se8 -0.03001 -0.07307 0.04236
Se9 -0.04511 -0.01380 -0.02435
Se10 0.00123 -0.00145 0.00005
Se11 -0.00190 0.00055 0.00119
Se12 -0.00137 0.00269 0.00081
Se13 0.00054 0.00035 -0.00012
Se14 -0.00018 -0.00003 0.00077
Se15 0.00029 0.00033 -0.00112
Se16 -0.00094 0.00096 0.00064
Se17 0.00111 0.00016 -0.00082
Se18 0.00126 0.00035 0.00043
Sn1 0.08664 0.12889 0.00062
Sn2 0.00021 0.00046 -0.00025
Hg1 -0.00121 -0.00089 -0.00101
Hg2 -0.00146 -0.00132 0.00049

Sn1 moved by 0.00176 -0.00098 0.01486
Si1 0.02785 0.00525 0.00796
Si2 -0.00073 -0.00087 0.00355
Si3 -0.00068 -0.00452 -0.02784
Si4 0.00216 -0.00013 0.00205
Si5 0.00078 -0.00083 0.00219
Si6 0.00117 -0.00200 0.00268
Se1 0.00032 0.00077 0.00053
Se2 0.00021 -0.00081 -0.00089
Se3 0.00002 0.00109 0.00087
Se4 -0.00495 -0.00454 0.01140
Se5 -0.01420 0.00590 0.12225
Se6 -0.00252 0.00147 -0.00445
Se7 -0.01163 0.02003 0.02140
Se8 -0.01597 -0.03659 0.03441
Se9 0.04580 0.00619 0.03135
Se10 0.00131 -0.00098 -0.00147
Se11 -0.00156 0.00165 -0.00110
Se12 -0.00311 0.00065 0.00011
Se13 0.00012 -0.00022 -0.00221
Se14 -0.00128 0.00016 -0.00120
Se15 -0.00036 0.00095 -0.00326
Se16 -0.00131 0.00018 -0.00113
Se17 0.00069 0.00062 -0.00261
Se18 0.00119 0.00130 -0.00177
Sn1 -0.02064 0.00802 -0.20185
Sn2 -0.00023 -0.00033 0.00422
Hg1 -0.00134 -0.00094 0.00198
Hg2 -0.00112 -0.00147 0.00287

Sn1 moved by -0.00176 0.00098 -0.01486
Si1 -0.02765 -0.00688 -0.00910
Si2 -0.00045 -0.00064 -0.00308
Si3 0.00116 0.00459 0.03080
Si4 -0.00247 -0.00053 -0.00312
Si5 0.00064 0.00103 -0.00482
Si6 -0.00256 -0.00056 -0.00357
Se1 -0.00093 0.00056 0.00152
Se2 0.00005 -0.00103 0.00258
Se3 0.00112 0.00021 0.00169
Se4 0.00614 0.00683 -0.01288
Se5 0.01353 -0.00669 -0.12817
Se6 0.00285 -0.00201 0.00377
Se7 0.01282 -0.01976 -0.02467
Se8 0.01408 0.03764 -0.03925
Se9 -0.04528 -0.00723 -0.03448
Se10 0.00137 -0.00180 0.00296
Se11 0.00055 0.00105 0.00099
Se12 0.00243 0.00288 0.00266
Se13 0.00099 0.00125 0.00200
Se14 0.00102 -0.00014 0.00275
Se15 0.00062 -0.00061 0.00121
Se16 -0.00039 0.00189 0.00275
Se17 0.00161 -0.00023 0.00112
Se18 0.00140 -0.00037 0.00268
Sn1 0.01971 -0.00720 0.21278
Sn2 0.00047 0.00055 -0.00316
Hg1 -0.00139 -0.00109 -0.00425
Hg2 -0.00145 -0.00174 -0.00172

Sn2 moved by 0.01500 0.00000 -0.00003
Si1 0.00017 -0.00071 -0.00052
Si2 0.02088 -0.02467 0.00070
Si3 0.00063 0.00025 0.00160
Si4 0.00015 -0.00277 0.00246
Si5 0.00064 0.00008 -0.00131
Si6 -0.00150 -0.00147 -0.00008
Se1 0.01731 0.03706 0.01732
Se2 0.08181 0.01148 -0.03814
Se3 0.02774 -0.02702 0.02549
Se4 0.00047 0.00121 -0.00059
Se5 -0.00054 -0.00013 0.00096
Se6 0.00016 -0.00031 -0.00034
Se7 0.00061 -0.00006 -0.00052
Se8 -0.00072 0.00087 -0.00307
Se9 -0.00040 -0.00006 -0.00222
Se10 0.00137 -0.00138 0.00068
Se11 -0.00044 0.00140 0.00010
Se12 -0.00033 0.00175 0.00137
Se13 0.00597 0.00422 -0.00932
Se14 0.00029 0.00083 -0.00027
Se15 -0.00201 0.00395 0.00138
Se16 -0.00091 0.00075 0.00085
Se17 0.00105 0.00223 0.00044
Se18 0.00162 0.00033 0.00003
Sn1 0.00023 -0.00057 0.00072
Sn2 -0.15196 -0.00471 0.00288
Hg1 -0.00104 -0.00091 -0.00132
Hg2 -0.00125 -0.00164 0.00071

Sn2 moved by -0.01500 0.00000 0.00003
Si1 0.00013 -0.00092 -0.00037
Si2 -0.02188 0.02295 -0.00037
Si3 -0.00014 -0.00015 0.00112
Si4 -0.00053 0.00204 -0.00355
Si5 0.00078 0.00014 -0.00125
Si6 0.00011 -0.00110 -0.00079
Se1 -0.01807 -0.03692 -0.01570
Se2 -0.07641 -0.01369 0.03747
Se3 -0.02652 0.02898 -0.02331
Se4 0.00068 0.00108 -0.00090
Se5 -0.00023 -0.00002 0.00089
Se6 0.00014 -0.00022 -0.00042
Se7 0.00062 0.00039 -0.00232
Se8 -0.00074 0.00089 -0.00163
Se9 -0.00010 -0.00108 -0.00064
Se10 0.00131 -0.00141 0.00080
Se11 -0.00058 0.00128 -0.00020
Se12 -0.00029 0.00176 0.00143
Se13 -0.00473 -0.00322 0.00837
Se14 -0.00055 -0.00080 0.00181
Se15 0.00224 -0.00355 -0.00342
Se16 -0.00079 0.00132 0.00076
Se17 0.00127 -0.00182 -0.00192
Se18 0.00097 0.00060 0.00088
Sn1 -0.00060 0.00009 0.00158
Sn2 0.14691 0.00605 0.00220
Hg1 -0.00168 -0.00112 -0.00097
Hg2 -0.00131 -0.00157 0.00044

Sn2 moved by 0.00744 0.01303 -0.00001
Si1 0.00025 -0.00072 -0.00060
Si2 0.03081 0.00695 0.00165
Si3 0.00040 -0.00020 0.00132
Si4 -0.00010 0.00012 0.00762
Si5 0.00049 0.00004 -0.00139
Si6 -0.00207 -0.00182 -0.00083
Se1 0.02796 0.08047 0.04052
Se2 0.03908 0.00960 -0.02069
Se3 -0.02229 0.03650 -0.01893
Se4 0.00063 0.00124 -0.00056
Se5 -0.00063 0.00003 0.00096
Se6 0.00021 -0.00029 -0.00029
Se7 0.00060 0.00043 -0.00115
Se8 -0.00049 0.00078 -0.00317
Se9 -0.00089 -0.00033 -0.00069
Se10 0.00133 -0.00135 0.00070
Se11 -0.00035 0.00144 0.00017
Se12 -0.00035 0.00175 0.00138
Se13 0.00557 0.00930 -0.00618
Se14 -0.00022 0.00120 0.00084
Se15 -0.00411 -0.00071 -0.00008
Se16 -0.00079 0.00155 0.00069
Se17 0.00258 0.00184 0.00105
Se18 0.00175 0.00018 0.00043
Sn1 -0.00008 -0.00070 0.00055
Sn2 -0.07694 -0.14476 -0.00313
Hg1 -0.00112 -0.00084 -0.00084
Hg2 -0.00123 -0.00168 0.00066

Sn2 moved by -0.00744 -0.01303 0.00001
Si1 0.00005 -0.00090 -0.00029
Si2 -0.03227 -0.00850 -0.00130
Si3 0.00008 0.00031 0.00141
Si4 -0.00026 -0.00083 -0.00865
Si5 0.00093 0.00018 -0.00117
Si6 0.00068 -0.00073 -0.00004
Se1 -0.03145 -0.08383 -0.04101
Se2 -0.03822 -0.01181 0.02205
Se3 0.02245 -0.03433 0.02090
Se4 0.00053 0.00104 -0.00094
Se5 -0.00014 -0.00018 0.00089
Se6 0.00009 -0.00025 -0.00046
Se7 0.00063 -0.00009 -0.00170
Se8 -0.00096 0.00098 -0.00152
Se9 0.00040 -0.00082 -0.00218
Se10 0.00135 -0.00144 0.00078
Se11 -0.00067 0.00125 -0.00027
Se12 -0.00027 0.00177 0.00143
Se13 -0.00445 -0.00831 0.00530
Se14 0.00000 -0.00118 0.00070
Se15 0.00440 0.00109 -0.00197
Se16 -0.00091 0.00052 0.00093
Se17 -0.00026 -0.00145 -0.00252
Se18 0.00083 0.00075 0.00048
Sn1 -0.00029 0.00022 0.00176
Sn2 0.08066 0.14927 0.00838
Hg1 -0.00160 -0.00118 -0.00146
Hg2 -0.00134 -0.00153 0.00049

Sn2 moved by 0.00176 -0.00098 0.01486
Si1 0.00141 -0.00283 0.00214
Si2 -0.00011 -0.00679 -0.03039
Si3 -0.00033 -0.00132 0.00458
Si4 0.00858 0.02696 0.00537
Si5 0.00149 -0.00125 0.00194
Si6 0.00064 -0.00204 0.00313
Se1 0.01507 0.03508 0.03209
Se2 -0.02574 -0.00190 0.02650
Se3 0.03058 -0.03870 0.04201
Se4 0.00115 0.00236 -0.00326
Se5 -0.00157 -0.00053 -0.00061
Se6 -0.00050 0.00063 -0.00233
Se7 0.00187 0.00048 -0.00245
Se8 -0.00097 0.00122 -0.00320
Se9 -0.00019 -0.00068 -0.00242
Se10 0.00136 -0.00062 -0.00155
Se11 -0.00128 0.00173 -0.00204
Se12 -0.00094 0.00169 -0.00001
Se13 -0.01038 -0.00669 0.11951
Se14 -0.00276 -0.00135 -0.00284
Se15 0.00315 -0.00721 0.01067
Se16 -0.00180 0.00072 -0.00094
Se17 -0.00054 -0.00179 -0.00272
Se18 0.00165 0.00139 -0.00174
Sn1 -0.00083 0.00101 0.00498
Sn2 -0.01647 0.00307 -0.20398
Hg1 -0.00147 -0.00117 0.00398
Hg2 -0.00107 -0.00147 0.00357

Sn2 moved by -0.00176 0.00098 -0.01486
Si1 -0.00112 0.00121 -0.00304
Si2 -0.00109 0.00533 0.03061
Si3 0.00084 0.00146 -0.00187
Si4 -0.00885 -0.02754 -0.00625
Si5 -0.00007 0.00148 -0.00451
Si6 -0.00206 -0.00052 -0.00396
Se1 -0.01586 -0.03428 -0.02969
Se2 0.02606 0.00009 -0.02436
Se3 -0.03016 0.04135 -0.03953
Se4 -0.00001 -0.00009 0.00178
Se5 0.00080 0.00039 0.00247
Se6 0.00080 -0.00117 0.00159
Se7 -0.00067 -0.00015 -0.00038
Se8 -0.00049 0.00054 -0.00148
Se9 -0.00030 -0.00047 -0.00044
Se10 0.00133 -0.00217 0.00305
Se11 0.00026 0.00095 0.00194
Se12 0.00032 0.00182 0.00282
Se13 0.01098 0.00829 -0.11247
Se14 0.00249 0.00135 0.00433
Se15 -0.00291 0.00751 -0.01273
Se16 0.00011 0.00135 0.00255
Se17 0.00290 0.00222 0.00126
Se18 0.00093 -0.00047 0.00266
Sn1 0.00048 -0.00153 -0.00269
Sn2 0.01804 -0.00436 0.19706
Hg1 -0.00126 -0.00086 -0.00628
Hg2 -0.00150 -0.00174 -0.00244

Hg1 moved by 0.01500 0.00000 -0.00003
Si1 0.00060 -0.00060 -0.00132
Si2 -0.00057 -0.00097 0.00002
Si3 0.00031 0.00010 0.00144
Si4 -0.00046 -0.00095 -0.00429
Si5 -0.00312 -0.00387 -0.00127
Si6 -0.00094 -0.02422 0.00190
Se1 -0.00035 0.00077 0.00104
Se2 0.00033 -0.00097 0.00084
Se3 0.00050 0.00059 0.00120
Se4 0.00056 0.00120 -0.00089
Se5 -0.00033 0.00022 0.00076
Se6 0.00014 0.00083 -0.00045
Se7 0.00064 0.00016 -0.00146
Se8 -0.00080 0.00081 -0.00226
Se9 -0.00022 -0.00052 -0.00144
Se10 0.00311 0.00430 0.01131
Se11 0.00118 0.00135 0.00127
Se12 -0.00039 0.00200 0.00254
Se13 -0.00053 0.00063 0.00024
Se14 -0.00089 0.00208 0.00112
Se15 0.00028 0.00053 -0.00035
Se16 0.03858 -0.04226 -0.00608
Se17 -0.00416 0.00819 0.00066
Se18 0.07704 0.00571 0.01275
Sn1 -0.00022 -0.00039 0.00116
Sn2 0.00045 0.00021 0.00038
Hg1 -0.11564 0.04607 -0.01257
Hg2 0.00488 -0.00099 -0.00626

Hg1 moved by -0.01500 0.00000 0.00003
Si1 -0.00031 -0.00103 0.00042
Si2 -0.00061 -0.00053 0.00042
Si3 0.00018 0.00000 0.00127
Si4 0.00013 0.00027 0.00318
Si5 0.00456 0.00411 -0.00130
Si6 -0.00040 0.02161 -0.00275
Se1 -0.00027 0.00056 0.00101
Se2 -0.00007 -0.00087 0.00088
Se3 0.00065 0.00071 0.00136
Se4 0.00059 0.00108 -0.00060
Se5 -0.00044 -0.00036 0.00110
Se6 0.00016 -0.00137 -0.00030
Se7 0.00058 0.00018 -0.00138
Se8 -0.00066 0.00094 -0.00245
Se9 -0.00028 -0.00063 -0.00143
Se10 -0.00054 -0.00703 -0.00971
Se11 -0.00221 0.00130 -0.00137
Se12 -0.00023 0.00152 0.00027
Se13 0.00164 0.00039 -0.00045
Se14 0.00063 -0.00207 0.00043
Se15 -0.00003 -0.00018 -0.00169
Se16 -0.03959 0.04237 0.00733
Se17 0.00631 -0.00771 -0.00214
Se18 -0.07997 -0.00400 -0.01297
Sn1 -0.00015 -0.00009 0.00114
Sn2 -0.00019 0.00002 0.00068
Hg1 0.11797 -0.04701 0.01159
Hg2 -0.00747 -0.00218 0.00746

Hg1 moved by 0.00744 0.01303 -0.00001
Si1 0.00082 -0.00152 -0.00114
Si2 -0.00014 -0.00097 0.00021
Si3 0.00026 0.00002 0.00152
Si4 -0.00085 -0.00180 -0.00867
Si5 -0.00406 -0.00581 -0.00434
Si6 0.01390 -0.00252 0.00732
Se1 -0.00016 0.00083 0.00088
Se2 0.00031 -0.00105 0.00094
Se3 0.00048 0.00073 0.00120
Se4 0.00063 0.00140 -0.00066
Se5 -0.00039 0.00034 0.00097
Se6 0.00025 0.00151 -0.00089
Se7 0.00061 0.00012 -0.00143
Se8 -0.00082 0.00078 -0.00229
Se9 -0.00015 -0.00049 -0.00148
Se10 0.00410 0.00408 0.00918
Se11 0.00019 0.00218 0.00151
Se12 -0.00077 0.00290 0.00151
Se13 -0.00004 -0.00011 0.00046
Se14 -0.00349 0.00122 0.00135
Se15 -0.00044 0.00053 -0.00003
Se16 -0.02004 0.01023 -0.00099
Se17 -0.00588 0.01289 0.00210
Se18 0.03094 -0.00025 0.00310
Sn1 -0.00024 -0.00041 0.00121
Sn2 0.00038 0.00029 0.00031
Hg1 -0.01895 -0.02266 -0.00843
Hg2 0.00357 -0.00245 -0.00343

Hg1 moved by -0.00744 -0.01303 0.00001
Si1 -0.00053 -0.00009 0.00023
Si2 -0.00104 -0.00054 0.00021
Si3 0.00023 0.00009 0.00117
Si4 0.00051 0.00110 0.00736
Si5 0.00557 0.00612 0.00173
Si6 -0.01481 -0.00024 -0.00816
Se1 -0.00046 0.00050 0.00118
Se2 -0.00004 -0.00079 0.00078
Se3 0.00067 0.00057 0.00136
Se4 0.00052 0.00087 -0.00082
Se5 -0.00037 -0.00049 0.00089
Se6 0.00005 -0.00206 0.00015
Se7 0.00061 0.00022 -0.00141
Se8 -0.00063 0.00097 -0.00241
Se9 -0.00034 -0.00066 -0.00139
Se10 -0.00137 -0.00696 -0.00740
Se11 -0.00123 0.00047 -0.00164
Se12 0.00016 0.00061 0.00131
Se13 0.00115 0.00113 -0.00063
Se14 0.00317 -0.00119 0.00023
Se15 0.00069 -0.00018 -0.00196
Se16 0.01838 -0.00822 0.00256
Se17 0.00831 -0.01189 -0.00368
Se18 -0.02885 0.00138 -0.00216
Sn1 -0.00013 -0.00006 0.00107
Sn2 -0.00012 -0.00005 0.00073
Hg1 0.01609 0.02013 0.00610
Hg2 -0.00619 -0.00072 0.00458

Hg1 moved by 0.00176 -0.00098 0.01486
Si1 0.00105 -0.00251 0.00036
Si2 -0.00081 -0.00055 0.00217
Si3 0.00033 0.00019 0.00388
Si4 -0.00080 -0.00273 0.00311
Si5 -0.00380 -0.01003 0.00726
Si6 -0.00462 0.00199 0.00372
Se1 -0.00017 0.00050 0.00036
Se2 0.00027 -0.00081 -0.00009
Se3 0.00028 0.00060 0.00025
Se4 0.00097 0.00193 -0.00248
Se5 -0.00126 0.00020 -0.00035
Se6 -0.00024 0.00241 -0.00215
Se7 0.00080 0.00003 -0.00232
Se8 -0.00093 0.00107 -0.00333
Se9 -0.00009 -0.00077 -0.00229
Se10 0.00489 0.00971 0.02268
Se11 0.00120 0.00100 0.00147
Se12 -0.00105 0.00333 -0.00058
Se13 0.00071 -0.00013 0.00116
Se14 0.00115 -0.00115 0.00088
Se15 -0.00009 0.00085 -0.00212
Se16 0.00353 -0.00480 -0.00165
Se17 0.00308 -0.00010 -0.00412
Se18 0.02101 -0.00649 0.00849
Sn1 -0.00018 -0.00040 0.00425
Sn2 0.00000 0.00055 0.00566
Hg1 -0.03018 0.00600 -0.03338
Hg2 0.00495 0.00011 -0.01084

Hg1 moved by -0.00176 0.00098 -0.01486
Si1 -0.00076 0.00091 -0.00125
Si2 -0.00037 -0.00095 -0.00171
Si3 0.00016 -0.00008 -0.00116
Si4 0.00055 0.00217 -0.00411
Si5 0.00524 0.01016 -0.00964
Si6 0.00329 -0.00454 -0.00450
Se1 -0.00045 0.00084 0.00169
Se2 -0.00001 -0.00102 0.00180
Se3 0.00087 0.00070 0.00231
Se4 0.00018 0.00035 0.00099
Se5 0.00049 -0.00035 0.00220
Se6 0.00054 -0.00296 0.00141
Se7 0.00043 0.00030 -0.00053
Se8 -0.00053 0.00069 -0.00137
Se9 -0.00040 -0.00038 -0.00058
Se10 -0.00170 -0.01204 -0.01973
Se11 -0.00223 0.00164 -0.00155
Se12 0.00043 0.00021 0.00336
Se13 0.00040 0.00116 -0.00151
Se14 -0.00141 0.00116 0.00063
Se15 0.00034 -0.00052 0.00005
Se16 -0.00568 0.00716 0.00307
Se17 -0.00080 0.00047 0.00258
Se18 -0.01851 0.00736 -0.00743
Sn1 -0.00019 -0.00008 -0.00195
Sn2 0.00026 -0.00034 -0.00468
Hg1 0.02731 -0.00871 0.02966
Hg2 -0.00746 -0.00330 0.01192

Hg2 moved by 0.01500 0.00000 -0.00003
Si1 -0.00025 -0.00181 0.00415
Si2 -0.00063 -0.00062 0.00034
Si3 0.00040 0.00011 0.00142
Si4 -0.00008 0.00010 0.00019
Si5 0.01027 0.02131 -0.00616
Si6 -0.00041 0.00198 -0.00032
Se1 -0.00029 0.00063 0.00098
Se2 0.00013 -0.00090 0.00073
Se3 0.00056 0.00069 0.00123
Se4 0.00024 0.00097 -0.00098
Se5 -0.00042 -0.00082 0.00057
Se6 0.00076 -0.00252 -0.00112
Se7 0.00062 0.00031 -0.00142
Se8 -0.00057 0.00099 -0.00244
Se9 -0.00042 -0.00064 -0.00153
Se10 0.06201 -0.02470 -0.00548
Se11 0.01667 -0.04623 0.00780
Se12 0.00514 0.00542 0.00019
Se13 0.00056 0.00041 -0.00006
Se14 -0.00005 -0.00067 0.00074
Se15 0.00009 0.00008 -0.00122
Se16 -0.00159 -0.00101 0.00026
Se17 0.00137 -0.00029 -0.00171
Se18 0.00060 -0.00048 -0.00801
Sn1 -0.00032 0.00003 0.00135
Sn2 0.00016 0.00016 0.00073
Hg1 0.00484 0.00108 0.00453
Hg2 -0.09941 0.04639 0.00523

Hg2 moved by -0.01500 0.00000 0.00003
Si1 0.00055 0.00017 -0.00503
Si2 -0.00055 -0.00088 0.00011
Si3 0.00008 0.00000 0.00129
Si4 -0.00023 -0.00077 -0.00128
Si5 -0.00904 -0.02107 0.00361
Si6 -0.00097 -0.00457 -0.00057
Se1 -0.00033 0.00071 0.00108
Se2 0.00013 -0.00093 0.00098
Se3 0.00059 0.00060 0.00133
Se4 0.00091 0.00131 -0.00051
Se5 -0.00034 0.00068 0.00128
Se6 -0.00044 0.00198 0.00036
Se7 0.00061 0.00002 -0.00142
Se8 -0.00089 0.00076 -0.00226
Se9 -0.00008 -0.00051 -0.00134
Se10 -0.06448 0.02267 0.00773
Se11 -0.01743 0.04748 -0.00766
Se12 -0.00573 -0.00177 0.00266
Se13 0.00055 0.00061 -0.00016
Se14 -0.00020 0.00069 0.00081
Se15 0.00017 0.00026 -0.00082
Se16 -0.00011 0.00308 0.00135
Se17 0.00093 0.00068 0.00022
Se18 0.00186 0.00142 0.00893
Sn1 -0.00005 -0.00051 0.00096
Sn2 0.00010 0.00007 0.00032
Hg1 -0.00757 -0.00310 -0.00686
Hg2 0.10197 -0.04908 -0.00509

Hg2 moved by 0.00744 0.01303 -0.00001
Si1 -0.00038 -0.00227 0.00942
Si2 -0.00056 -0.00057 0.00020
Si3 0.00037 0.00036 0.00187
Si4 0.00020 -0.00045 0.00013
Si5 -0.01269 0.01113 -0.00953
Si6 -0.00055 0.00260 -0.00209
Se1 -0.00033 0.00062 0.00094
Se2 0.00012 -0.00093 0.00077
Se3 0.00057 0.00073 0.00131
Se4 0.00042 0.00041 -0.00159
Se5 0.00019 -0.00001 -0.00118
Se6 0.00342 -0.00302 -0.00115
Se7 0.00077 0.00054 -0.00153
Se8 -0.00086 0.00069 -0.00228
Se9 -0.00042 -0.00050 -0.00158
Se10 0.01629 -0.01270 0.00002
Se11 -0.01625 0.03029 -0.00089
Se12 0.01830 0.00821 -0.00134
Se13 0.00058 0.00039 -0.00026
Se14 -0.00020 -0.00054 0.00047
Se15 0.00000 0.00009 -0.00106
Se16 -0.00115 -0.00070 0.00117
Se17 0.00113 0.00049 -0.00113
Se18 -0.00040 -0.00086 0.00214
Sn1 -0.00075 -0.00010 0.00144
Sn2 0.00011 0.00008 0.00076
Hg1 0.00220 -0.00113 0.00303
Hg2 -0.01014 -0.03281 0.00195

Hg2 moved by -0.00744 -0.01303 0.00001
Si1 0.00068 0.00063 -0.01013
Si2 -0.00063 -0.00093 0.00027
Si3 0.00012 -0.00025 0.00086
Si4 -0.00050 -0.00021 -0.00120
Si5 0.01379 -0.01063 0.00692
Si6 -0.00083 -0.00528 0.00119
Se1 -0.00029 0.00072 0.00110
Se2 0.00014 -0.00091 0.00093
Se3 0.00057 0.00056 0.00125
Se4 0.00073 0.00187 0.00007
Se5 -0.00096 -0.00014 0.00299
Se6 -0.00309 0.00245 0.00038
Se7 0.00046 -0.00020 -0.00132
Se8 -0.00060 0.00106 -0.00242
Se9 -0.00007 -0.00065 -0.00130
Se10 -0.01369 0.00993 0.00147
Se11 0.01575 -0.02804 0.00079
Se12 -0.01824 -0.00368 0.00442
Se13 0.00052 0.00063 0.00004
Se14 -0.00007 0.00057 0.00108
Se15 0.00026 0.00026 -0.00100
Se16 -0.00054 0.00281 0.00044
Se17 0.00117 -0.00010 -0.00037
Se18 0.00294 0.00178 -0.00118
Sn1 0.00037 -0.00038 0.00089
Sn2 0.00014 0.00015 0.00031
Hg1 -0.00498 -0.00088 -0.00531
Hg2 0.00682 0.02884 -0.00116

Hg2 moved by 0.00176 -0.00098 0.01486
Si1 0.00159 0.00019 0.00371
Si2 -0.00071 -0.00079 0.00285
Si3 0.00004 -0.00002 0.00548
Si4 0.00176 0.00007 -0.00020
Si5 0.00333 0.00794 0.00266
Si6 0.00314 -0.01310 0.00336
Se1 -0.00011 0.00080 0.00023
Se2 0.00032 -0.00079 -0.00008
Se3 0.00021 0.00036 0.00023
Se4 0.00096 0.00139 -0.00217
Se5 -0.00113 -0.00055 0.00053
Se6 0.00060 -0.00100 -0.00070
Se7 0.00083 0.00046 -0.00224
Se8 -0.00105 0.00101 -0.00354
Se9 0.00003 -0.00105 -0.00243
Se10 0.00465 -0.00531 0.00696
Se11 0.00593 -0.01016 -0.00020
Se12 0.00145 0.00164 -0.00219
Se13 0.00005 0.00012 -0.00172
Se14 -0.00213 0.00158 -0.00085
Se15 -0.00020 0.00107 -0.00258
Se16 0.00052 0.00500 0.00368
Se17 0.00082 -0.00020 -0.00216
Se18 -0.00167 0.00549 0.01929
Sn1 -0.00042 0.00003 0.00349
Sn2 0.00027 0.00015 0.00353
Hg1 -0.00747 -0.00137 -0.01116
Hg2 -0.01158 0.00705 -0.02379

Hg2 moved by -0.00176 0.00098 -0.01486
Si1 -0.00125 -0.00173 -0.00469
Si2 -0.00047 -0.00071 -0.00241
Si3 0.00043 0.00011 -0.00272
Si4 -0.00208 -0.00072 -0.00089
Si5 -0.00198 -0.00776 -0.00529
Si6 -0.00457 0.01062 -0.00432
Se1 -0.00051 0.00054 0.00182
Se2 -0.00005 -0.00105 0.00179
Se3 0.00094 0.00094 0.00233
Se4 0.00020 0.00088 0.00071
Se5 0.00037 0.00041 0.00134
Se6 -0.00030 0.00048 -0.00002
Se7 0.00040 -0.00013 -0.00061
Se8 -0.00041 0.00074 -0.00116
Se9 -0.00051 -0.00010 -0.00044
Se10 -0.00146 0.00235 -0.00535
Se11 -0.00698 0.01288 0.00003
Se12 -0.00207 0.00183 0.00506
Se13 0.00106 0.00091 0.00152
Se14 0.00188 -0.00156 0.00240
Se15 0.00046 -0.00073 0.00054
Se16 -0.00223 -0.00299 -0.00209
Se17 0.00150 0.00059 0.00069
Se18 0.00471 -0.00460 -0.01973
Sn1 0.00005 -0.00050 -0.00121
Sn2 -0.00002 0.00009 -0.00249
Hg1 0.00479 -0.00067 0.00895
Hg2 0.00811 -0.01012 0.02624
```

### The modes' shifts

Each relaxed mode's eigenvector was applied to the two cells' dynamical matrices, which gives its frequency in each to first order and keeps the modes paired. The bulk modulus from the two cells is 0.4628/0.02400 = 19.3 GPa. For the highest mode the slope is (472.88 − 471.00)/0.4628 = 4.06 cm⁻¹ per GPa, and its Grüneisen parameter, the modulus times the slope over the frequency, is 19.3 × 4.06/472.0 = 0.17. An error bar is half the difference between the slopes from squeezing and from stretching, so it holds both the noise and the curvature.

| cm⁻¹ | Symmetry | Squeezed | Stretched | Slope (cm⁻¹ per GPa) | Grüneisen parameter | Kinetic energy and motion |
| --- | --- | --- | --- | --- | --- | --- |
| 18.56 | A | 19.25 | 17.96 | 2.79 ± 0.11 | 2.90 | Se 64%, Hg 15%; shifts Si₃Se₉ groups |
| 19.83 | A | 20.61 | 19.14 | 3.18 ± 0.09 | 3.09 | Se 63%, Hg 16%; shifts Si₃Se₉ groups |
| 22.22 | A | 22.78 | 21.75 | 2.22 ± 0.14 | 1.92 | Hg 52%, Se 37% |
| 24.33 | A | 25.07 | 23.67 | 3.01 ± 0.07 | 2.39 | Se 54%, Hg 29% |
| 28.80 | A | 29.73 | 27.98 | 3.79 ± 0.12 | 2.54 | Hg 45%, Se 41% |
| 29.76 | A | 30.50 | 29.13 | 2.95 ± 0.12 | 1.91 | Hg 69%, Se 25% |
| 35.83 | A | 36.58 | 35.17 | 3.06 ± 0.11 | 1.64 | Se 62%, Hg 22% |
| 39.14 | A | 40.06 | 38.32 | 3.76 ± 0.14 | 1.85 | Se 47%, Hg 43% |
| 39.74 | A | 40.49 | 39.06 | 3.10 ± 0.09 | 1.50 | Se 70%, Hg 24%; bends Si₃Se₉ groups |
| 40.35 | A | 42.06 | 38.78 | 7.08 ± 0.10 | 3.39 | Se 69%, Sn 18% |
| 44.83 | A | 45.98 | 43.77 | 4.77 ± 0.07 | 2.05 | Se 68%, Hg 26% |
| 48.02 | A | 48.59 | 47.53 | 2.29 ± 0.10 | 0.92 | Se 79%; bends Si₃Se₉ groups |
| 50.09 | A | 51.26 | 49.04 | 4.81 ± 0.12 | 1.85 | Se 86% |
| 54.63 | A | 55.31 | 54.02 | 2.80 ± 0.05 | 0.99 | Se 70%, Hg 23%; bends Si₃Se₉ groups |
| 57.43 | A | 57.71 | 57.18 | 1.14 ± 0.05 | 0.38 | Se 91%; bends Si₃Se₉ groups |
| 58.08 | A | 58.65 | 57.58 | 2.33 ± 0.07 | 0.77 | Se 91%; bends Si₃Se₉ groups |
| 66.54 | A | 67.42 | 65.75 | 3.60 ± 0.09 | 1.04 | Se 81%; bends Si₃Se₉ groups |
| 68.48 | A | 69.25 | 67.81 | 3.11 ± 0.11 | 0.88 | Se 88%; bends Si₃Se₉ groups |
| 70.15 | A | 70.95 | 69.46 | 3.21 ± 0.14 | 0.88 | Se 84%; bends Si₃Se₉ groups |
| 75.25 | A | 75.59 | 74.96 | 1.36 ± 0.08 | 0.35 | Se 79%; bends Si₃Se₉ groups |
| 76.04 | A | 76.76 | 75.38 | 2.98 ± 0.07 | 0.76 | Se 71%, Sn 16%; bends Si₃Se₉ groups |
| 76.94 | A | 77.32 | 76.61 | 1.53 ± 0.09 | 0.38 | Se 76%; bends Si₃Se₉ groups |
| 79.61 | A | 80.26 | 79.03 | 2.67 ± 0.07 | 0.65 | Se 77%; bends Si₃Se₉ groups |
| 82.05 | A | 82.88 | 81.31 | 3.37 ± 0.10 | 0.79 | Se 82%; bends Si₃Se₉ groups |
| 85.32 | A | 86.22 | 84.52 | 3.66 ± 0.08 | 0.83 | Se 75% |
| 93.18 | A | 93.66 | 92.76 | 1.94 ± 0.06 | 0.40 | Se 85%; bends Si₃Se₉ groups |
| 94.14 | A | 95.23 | 93.14 | 4.51 ± 0.08 | 0.92 | Se 86%; bends Si₃Se₉ groups |
| 96.09 | A | 97.09 | 95.17 | 4.15 ± 0.04 | 0.83 | Se 88%; bends Si₃Se₉ groups |
| 103.40 | A | 103.90 | 102.94 | 2.06 ± 0.03 | 0.38 | Se 83%; bends Si₃Se₉ groups |
| 104.69 | A | 105.06 | 104.36 | 1.51 ± 0.04 | 0.28 | Se 79%; bends Si₃Se₉ groups |
| 105.25 | A | 105.55 | 104.99 | 1.22 ± 0.05 | 0.22 | Se 81%; bends Si₃Se₉ groups |
| 109.62 | A | 110.17 | 109.12 | 2.27 ± 0.03 | 0.40 | Se 81%; bends Si₃Se₉ groups |
| 112.34 | A | 112.88 | 111.84 | 2.25 ± 0.02 | 0.39 | Se 83%; bends Si₃Se₉ groups |
| 115.88 | A | 116.84 | 115.00 | 3.97 ± 0.03 | 0.66 | Se 85%; bends Si₃Se₉ groups |
| 120.48 | A | 121.25 | 119.77 | 3.19 ± 0.02 | 0.51 | Se 79%; bends Si₃Se₉ groups |
| 125.23 | A | 126.28 | 124.24 | 4.41 ± 0.01 | 0.68 | Se 87%; bends Si₃Se₉ groups |
| 131.60 | A | 132.33 | 130.92 | 3.05 ± 0.01 | 0.45 | Se 82%; bends Si₃Se₉ groups |
| 132.43 | A | 133.15 | 131.77 | 2.99 ± 0.03 | 0.44 | Se 82%; bends Si₃Se₉ groups |
| 134.84 | A | 135.33 | 134.38 | 2.05 ± 0.02 | 0.29 | Se 80%; bends Si₃Se₉ groups |
| 136.20 | A | 137.07 | 135.37 | 3.67 ± 0.01 | 0.52 | Se 84%; bends Si₃Se₉ groups |
| 137.86 | A | 138.60 | 137.17 | 3.08 ± 0.02 | 0.43 | Se 84%; bends Si₃Se₉ groups |
| 139.24 | A | 139.72 | 138.80 | 1.99 ± 0.01 | 0.28 | Se 83%; bends Si₃Se₉ groups |
| 141.45 | A | 141.94 | 141.00 | 2.02 ± 0.01 | 0.27 | Se 85%; bends Si₃Se₉ groups |
| 159.31 | A | 159.73 | 158.90 | 1.79 ± 0.05 | 0.22 | Se 90%; bends Si₃Se₉ groups |
| 163.64 | A | 163.93 | 163.36 | 1.23 ± 0.02 | 0.14 | Se 88%; bends Si₃Se₉ groups |
| 180.07 | A | 180.55 | 179.56 | 2.13 ± 0.11 | 0.23 | Se 91%; bends Si₃Se₉ groups |
| 180.67 | A | 181.20 | 180.14 | 2.30 ± 0.09 | 0.25 | Se 92%; bends Si₃Se₉ groups |
| 188.76 | A | 189.41 | 188.12 | 2.80 ± 0.07 | 0.29 | Se 96%; bends Si₃Se₉ groups |
| 190.55 | A | 191.29 | 189.82 | 3.18 ± 0.08 | 0.32 | Se 97%; bends Si₃Se₉ groups |
| 200.37 | A | 200.62 | 200.09 | 1.15 ± 0.12 | 0.11 | Se 80%, Hg 19%; bends Si₃Se₉ groups |
| 204.51 | A | 204.61 | 204.36 | 0.53 ± 0.15 | 0.05 | Se 78%, Hg 21%; bends Si₃Se₉ groups |
| 212.96 | A | 213.46 | 212.44 | 2.21 ± 0.12 | 0.20 | Se 98%; stretches Si–Se |
| 214.14 | A | 214.67 | 213.59 | 2.33 ± 0.12 | 0.21 | Se 98%; stretches Si–Se |
| 215.58 | A | 215.97 | 215.16 | 1.75 ± 0.11 | 0.16 | Se 97%; stretches Si–Se |
| 218.42 | A | 219.03 | 217.80 | 2.65 ± 0.13 | 0.23 | Se 95%; stretches Si–Se |
| 219.75 | A | 220.86 | 218.63 | 4.83 ± 0.19 | 0.42 | Se 68%, Sn 32%; stretches Sn–Se |
| 222.39 | A | 223.56 | 221.20 | 5.10 ± 0.19 | 0.44 | Se 65%, Sn 35%; stretches Sn–Se |
| 228.24 | A | 229.17 | 227.28 | 4.09 ± 0.18 | 0.35 | Se 64%, Sn 36%; stretches Sn–Se |
| 229.15 | A | 230.22 | 228.08 | 4.63 ± 0.17 | 0.39 | Se 63%, Sn 36%; stretches Sn–Se |
| 230.97 | A | 231.49 | 230.42 | 2.30 ± 0.12 | 0.19 | Se 97%; stretches Si–Se symmetrically |
| 232.97 | A | 233.45 | 232.47 | 2.13 ± 0.11 | 0.18 | Se 97%; stretches Si–Se symmetrically |
| 244.79 | A | 245.52 | 244.05 | 3.16 ± 0.11 | 0.25 | Se 59%, Sn 41%; stretches Sn–Se |
| 250.36 | A | 251.41 | 249.30 | 4.55 ± 0.15 | 0.35 | Se 58%, Sn 41%; stretches Sn–Se |
| 339.54 | A | 340.50 | 338.54 | 4.24 ± 0.23 | 0.24 | Si 82%, Se 18%; stretches Si–Se out of phase |
| 342.74 | A | 343.56 | 341.89 | 3.60 ± 0.18 | 0.20 | Si 83%, Se 17%; stretches Si–Se out of phase |
| 389.02 | A | 389.50 | 388.50 | 2.17 ± 0.15 | 0.11 | Si 81%, Se 19%; stretches Si–Se out of phase |
| 391.71 | A | 392.97 | 390.37 | 5.60 ± 0.33 | 0.28 | Si 82%, Se 17%; stretches Si–Se out of phase |
| 393.34 | A | 394.74 | 391.85 | 6.26 ± 0.38 | 0.31 | Si 82%, Se 17%; stretches Si–Se out of phase |
| 401.43 | A | 401.95 | 400.89 | 2.28 ± 0.15 | 0.11 | Si 80%, Se 20%; stretches Si–Se out of phase |
| 404.57 | A | 405.58 | 403.52 | 4.45 ± 0.23 | 0.21 | Si 82%, Se 17%; stretches Si–Se out of phase |
| 405.94 | A | 406.81 | 405.02 | 3.86 ± 0.24 | 0.18 | Si 83%, Se 17%; stretches Si–Se out of phase |
| 406.52 | A | 407.25 | 405.75 | 3.24 ± 0.19 | 0.15 | Si 81%, Se 18%; stretches Si–Se |
| 408.49 | A | 409.26 | 407.68 | 3.42 ± 0.20 | 0.16 | Si 83%, Se 17%; stretches Si–Se |
| 423.82 | A | 424.54 | 423.05 | 3.22 ± 0.18 | 0.15 | Si 83%, Se 16%; stretches Si–Se |
| 427.14 | A | 427.80 | 426.43 | 2.95 ± 0.22 | 0.13 | Si 84%, Se 16%; stretches Si–Se |
| 432.29 | A | 433.35 | 431.19 | 4.66 ± 0.22 | 0.21 | Si 83%, Se 17%; stretches Si–Se |
| 450.54 | A | 451.05 | 449.99 | 2.29 ± 0.16 | 0.10 | Si 82%, Se 18%; stretches Si–Se |
| 456.57 | A | 456.77 | 456.33 | 0.95 ± 0.11 | 0.04 | Si 85%, Se 15%; stretches Si–Se |
| 464.26 | A | 464.94 | 463.54 | 3.03 ± 0.19 | 0.13 | Si 84%, Se 16%; stretches Si–Se |
| 470.02 | A | 470.76 | 469.25 | 3.27 ± 0.18 | 0.13 | Si 83%, Se 17%; stretches Si–Se |
| 471.96 | A | 472.88 | 471.00 | 4.06 ± 0.20 | 0.17 | Si 84%, Se 16%; stretches Si–Se |

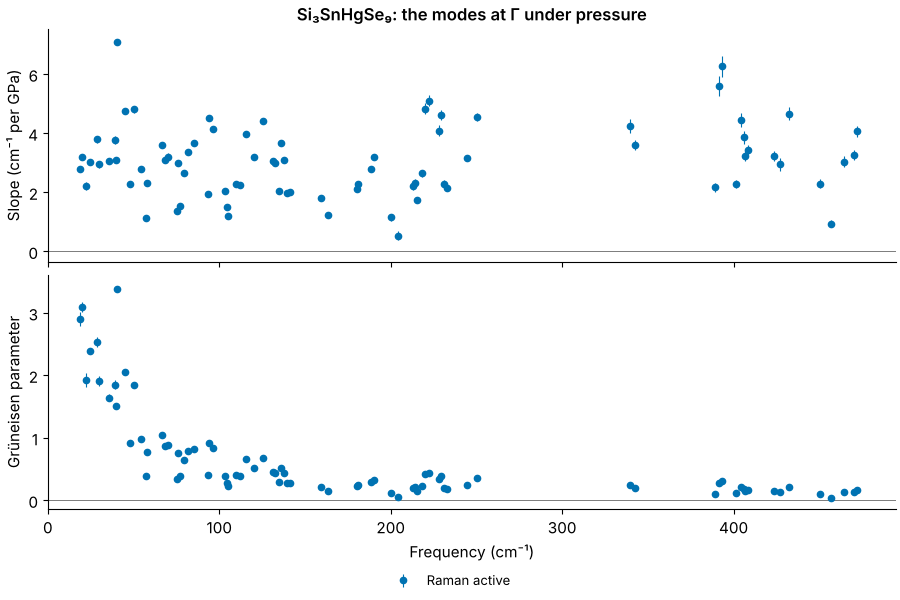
The slope with pressure (top) and the Grüneisen parameter (bottom) of each mode at Γ of polymorph S58 of Si3SnHgSe9. An error bar is half the difference between the slopes from squeezing and from stretching.

The error bars are numerical, and rounded up. They leave out the functional's own error, which is usually the larger, and all effects of temperature.

```
Our DFT code, r²SCAN+rVV10, the forces in the squeezed cell: 28 atoms (P1 at rest), 5×5×2 k-points, 500 eV, 5 s (median of 169 runs) on one NVIDIA H100 GPU
Our DFT code, r²SCAN+rVV10, the forces in the stretched cell: 28 atoms (P1 at rest), 5×5×2 k-points, 500 eV, 5 s (median of 169 runs) on one NVIDIA H100 GPU
```

## Thermal expansion and heat capacity of polymorph S58

The phonons here are calculated in the learned interatomic potential that was used for the structure search.

A harmonic crystal doesn't expand. A real one does because its frequencies change with strain, so that straining it can lower the phonons' free energy at the cost of some elastic energy. Two routes are taken. The first expands to first order about the static structure, which gives every direction. The second finds the least of the free energy over several volumes, which also gives the bulk modulus against temperature, but it keeps the static shape of the cell at each volume. Neither includes the change of frequency that the phonons' own amplitudes bring.

### Polymorph S58

The structure (P1, 28 atoms) was taken from DFT and relaxed again in the learned potential, since phonons need a structure at rest in the forces that are used. Its volume went from 27.240 to 26.596 Å³ per atom, a change of −2.4%, and the furthest that an atom moved within the cell was 0.087 Å. The conventional cell is then a = 6.654, b = 6.685 and c = 19.484 Å, with α = 90.1°, β = 83.1° and γ = 60.2°.

The force constants come from moving each of the 28 atoms of the primitive cell by ±0.02 Å along three axes, in a supercell of 1624 atoms whose shortest repeat is 37.2 Å. On a mesh of 12×12×4 wave vectors, which avoids Γ, the frequencies reach 16.89 THz and average 5.63 THz. As interpolated, the lowest is imaginary, at 0.56i THz, and the 0.12% of the modes that are imaginary or under 0.1 THz are left out of every sum.

The softest interpolated modes were calculated again in supercells that hold their wave vectors, which are given in the conventional cell's reciprocal axes.

| q | Atoms in the supercell | Lowest mode as interpolated (THz) | Calculated directly (THz) |
| --- | --- | --- | --- |
| (−1/8, −1/8, 1/8) | 224 | 0.56i | 0.34 |
| (0, 0, 1/2) | 56 | 0.34i | 0.26 |

The mesh's modes are spread as follows, per atom of the crystal. Each mode is divided among the elements by their shares of its kinetic energy.

| Frequency (THz) | All | Si | Se | Sn | Hg |
| --- | --- | --- | --- | --- | --- |
| 0.00 to 0.56 | 0.0144 | 0.0008 | 0.0069 | 0.0011 | 0.0056 |
| 0.56 to 1.13 | 0.1994 | 0.0072 | 0.0851 | 0.0144 | 0.0927 |
| 1.13 to 1.69 | 0.3114 | 0.0130 | 0.2182 | 0.0273 | 0.0528 |
| 1.69 to 2.25 | 0.2737 | 0.0110 | 0.2196 | 0.0254 | 0.0177 |
| 2.25 to 2.82 | 0.2297 | 0.0139 | 0.1823 | 0.0258 | 0.0077 |
| 2.82 to 3.38 | 0.2354 | 0.0207 | 0.1947 | 0.0147 | 0.0052 |
| 3.38 to 3.94 | 0.1758 | 0.0172 | 0.1472 | 0.0067 | 0.0048 |
| 3.94 to 4.50 | 0.2000 | 0.0171 | 0.1695 | 0.0083 | 0.0052 |
| 4.50 to 5.07 | 0.0585 | 0.0047 | 0.0516 | 0.0006 | 0.0016 |
| 5.07 to 5.63 | 0.0770 | 0.0033 | 0.0709 | 0.0002 | 0.0025 |
| 5.63 to 6.19 | 0.1324 | 0.0013 | 0.1200 | 0.0011 | 0.0101 |
| 6.19 to 6.76 | 0.1606 | 0.0011 | 0.1488 | 0.0041 | 0.0066 |
| 6.76 to 7.32 | 0.1727 | 0.0007 | 0.1336 | 0.0379 | 0.0007 |
| 7.32 to 7.88 | 0.1119 | 0.0004 | 0.0670 | 0.0444 | 0.0001 |
| 7.88 to 8.45 | 0.0011 | 0.0000 | 0.0006 | 0.0005 | 0.0000 |
| 10.13 to 10.70 | 0.0714 | 0.0586 | 0.0128 | 0.0000 | 0.0000 |
| 11.26 to 11.82 | 0.0001 | 0.0001 | 0.0000 | 0.0000 | 0.0000 |
| 11.82 to 12.39 | 0.1257 | 0.1020 | 0.0232 | 0.0006 | 0.0001 |
| 12.39 to 12.95 | 0.1347 | 0.1104 | 0.0235 | 0.0007 | 0.0000 |
| 12.95 to 13.51 | 0.0936 | 0.0782 | 0.0153 | 0.0001 | 0.0001 |
| 13.51 to 14.08 | 0.0933 | 0.0778 | 0.0154 | 0.0001 | 0.0000 |
| 14.08 to 14.64 | 0.0883 | 0.0737 | 0.0145 | 0.0000 | 0.0000 |
| 14.64 to 15.20 | 0.0231 | 0.0195 | 0.0035 | 0.0000 | 0.0000 |
| 15.20 to 15.77 | 0.0061 | 0.0049 | 0.0011 | 0.0000 | 0.0000 |
| 15.77 to 16.33 | 0.0045 | 0.0035 | 0.0009 | 0.0000 | 0.0000 |
| 16.33 to 16.89 | 0.0021 | 0.0016 | 0.0004 | 0.0000 | 0.0000 |

#### Heat capacity and entropy

With x = hν/kT, a mode adds k·x²eˣ/(eˣ − 1)² to the heat capacity, k[x/(eˣ − 1) − ln(1 − e⁻ˣ)] to the entropy, and hν/2 + kT ln(1 − e⁻ˣ) to the free energy. These are averaged over the mesh, and given per atom. The mean square frequency is 50.13 THz², which corresponds to a Debye temperature of (h/k)·√(5⟨ν²⟩/3) = 439 K.

| T (K) | Free energy (meV) | Energy (meV) | Entropy (k) | Cv (k) | Cv (J/(g K)) |
| --- | --- | --- | --- | --- | --- |
| 0 | 34.90 | 34.90 | 0.0000 | 0.0000 | 0.0000 |
| 30 | 34.58 | 35.56 | 0.3779 | 0.6627 | 0.0692 |
| 40 | 34.16 | 36.24 | 0.6042 | 0.9159 | 0.0957 |
| 50 | 33.54 | 37.12 | 0.8323 | 1.1313 | 0.1182 |
| 75 | 31.15 | 40.03 | 1.3744 | 1.5452 | 0.1614 |
| 100 | 27.66 | 43.70 | 1.8616 | 1.8409 | 0.1923 |
| 125 | 23.17 | 47.91 | 2.2974 | 2.0642 | 0.2156 |
| 150 | 17.79 | 52.55 | 2.6897 | 2.2372 | 0.2337 |
| 200 | 4.69 | 62.75 | 3.3691 | 2.4779 | 0.2588 |
| 250 | −11.09 | 73.78 | 3.9393 | 2.6274 | 0.2745 |
| 300 | −29.14 | 85.32 | 4.4275 | 2.7235 | 0.2845 |
| 350 | −49.15 | 97.20 | 4.8524 | 2.7877 | 0.2912 |
| 400 | −70.88 | 109.31 | 5.2278 | 2.8323 | 0.2959 |
| 450 | −94.14 | 121.59 | 5.5633 | 2.8643 | 0.2992 |
| 500 | −118.78 | 133.98 | 5.8664 | 2.8879 | 0.3017 |
| 600 | −171.68 | 159.02 | 6.3960 | 2.9197 | 0.3050 |
| 700 | −228.79 | 184.27 | 6.8476 | 2.9395 | 0.3071 |
| 800 | −289.53 | 209.66 | 7.2410 | 2.9525 | 0.3084 |
| 900 | −353.45 | 235.14 | 7.5894 | 2.9616 | 0.3094 |
| 1000 | −420.22 | 260.70 | 7.9017 | 2.9681 | 0.3101 |

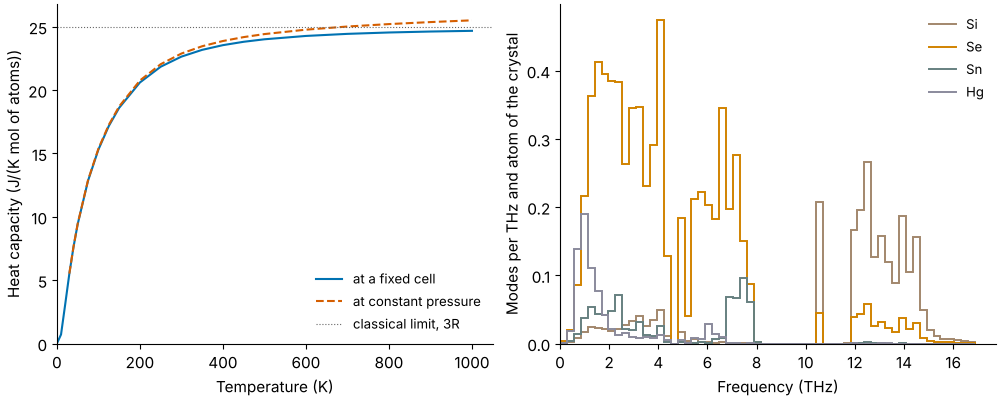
The lattice's heat capacity in S58 (left), and the density of the phonons from which it comes, divided among the elements by their shares of each mode's kinetic energy (right).

#### Stiffness

The cell was strained by ±0.6% in each of the six Voigt directions, with shears as engineering strains, and its atoms were relaxed each time. x, y and z are the Cartesian axes in which the conventional cell's unit vectors are a = (1.000, 0.001, 0.004), b = (0.496, 0.868, −0.002), c = (0.116, −0.066, 0.991). Stresses are in GPa, and positive in tension.

| Strain | xx | yy | zz | yz | xz | xy | Energy (meV/atom) | Largest shift (Å) |
| --- | --- | --- | --- | --- | --- | --- | --- | --- |
| +xx | 0.336 | 0.118 | 0.038 | −0.008 | 0.024 | −0.015 | 0.168 | 0.022 |
| −xx | −0.348 | −0.120 | −0.038 | 0.008 | −0.025 | 0.017 | 0.172 | 0.022 |
| +yy | 0.118 | 0.305 | 0.044 | −0.005 | 0.001 | 0.008 | 0.154 | 0.022 |
| −yy | −0.120 | −0.320 | −0.046 | 0.004 | −0.001 | −0.007 | 0.162 | 0.022 |
| +zz | 0.036 | 0.043 | 0.201 | −0.017 | 0.017 | 0.001 | 0.102 | 0.024 |
| −zz | −0.040 | −0.047 | −0.222 | 0.018 | −0.018 | −0.001 | 0.109 | 0.023 |
| +yz | −0.008 | −0.004 | −0.020 | 0.061 | −0.003 | 0.003 | 0.034 | 0.017 |
| −yz | 0.008 | 0.004 | 0.015 | −0.059 | 0.006 | −0.003 | 0.030 | 0.019 |
| +xz | 0.024 | 0.000 | 0.015 | −0.005 | 0.051 | −0.006 | 0.026 | 0.019 |
| −xz | −0.025 | −0.002 | −0.020 | 0.005 | −0.053 | 0.006 | 0.027 | 0.018 |
| +xy | −0.018 | 0.006 | 0.001 | 0.003 | −0.006 | 0.113 | 0.060 | 0.017 |
| −xy | 0.014 | −0.008 | −0.001 | −0.003 | 0.007 | −0.113 | 0.060 | 0.017 |

Each column of the stiffness is the difference between two such stresses over 0.012. So C₁₁ = (0.336 − (−0.348))/0.012 = 56.9 GPa. Making the matrix symmetric and giving it the relaxed structure's symmetry changes no entry by more than 0.1 GPa.

| C (GPa) | xx | yy | zz | yz | xz | xy |
| --- | --- | --- | --- | --- | --- | --- |
| xx | 56.9 | 19.8 | 6.3 | −1.3 | 4.1 | −2.7 |
| yy | 19.8 | 52.1 | 7.5 | −0.7 | 0.1 | 1.2 |
| zz | 6.3 | 7.5 | 35.2 | −2.9 | 2.9 | 0.1 |
| yz | −1.3 | −0.7 | −2.9 | 10.0 | −0.8 | 0.5 |
| xz | 4.1 | 0.1 | 2.9 | −0.8 | 8.7 | −1.1 |
| xy | −2.7 | 1.2 | 0.1 | 0.5 | −1.1 | 18.9 |

Its least eigenvalue is 7.9 GPa, so it resists every strain. Its inverse is the compliance S, and one over the sum of S's upper left nine entries is the static bulk modulus under even pressure, 20.5 GPa.

#### Grüneisen parameters

The force constants were calculated again in each of the twelve strained cells. A mode with eigenvector e and angular frequency ω then has γᵢ = −⟨e|∂D/∂εᵢ|e⟩/(2ω²) = −∂ln ω/∂εᵢ, where D is the dynamical matrix, and its volume parameter is the mean of γ along x, y and z. The optical modes at Γ are these. Modes within 0.005 THz share their mean. No separate long-range electric term is added to the phonons, so the splitting of longitudinal from transverse optical modes is missing at Γ and rough near it.

| Mode | THz | Mostly | γ xx | γ yy | γ zz | γ volume |
| --- | --- | --- | --- | --- | --- | --- |
| 4 | 0.57 | Se 54% | 0.58 | 0.73 | 4.18 | 1.83 |
| 5 | 0.61 | Se 67% | 0.92 | 1.65 | 4.69 | 2.42 |
| 6 | 0.69 | Hg 44% | 1.87 | 3.05 | 2.76 | 2.56 |
| 7 | 0.74 | Se 55% | 0.63 | 1.13 | 3.65 | 1.80 |
| 8 | 0.84 | Se 45% | 2.44 | 3.64 | 2.53 | 2.87 |
| 9 | 0.89 | Hg 85% | −0.58 | 0.27 | 4.63 | 1.44 |
| 10 | 1.10 | Se 57% | −0.28 | 0.66 | 1.84 | 0.74 |
| 11 | 1.14 | Se 75% | 2.54 | 3.90 | 1.37 | 2.60 |
| 12 | 1.21 | Se 68% | 0.29 | 0.63 | 7.27 | 2.73 |
| 13 | 1.26 | Se 67% | −0.11 | 0.35 | 2.73 | 0.99 |
| 14 | 1.35 | Se 65% | 1.80 | 1.97 | 1.93 | 1.90 |
| 15 | 1.46 | Se 79% | 0.44 | 0.59 | 0.62 | 0.55 |
| 16 | 1.51 | Se 88% | −1.12 | −0.60 | 3.54 | 0.61 |
| 17 | 1.67 | Se 75% | 0.32 | 0.44 | 0.96 | 0.57 |
| 18 | 1.70 | Se 84% | 0.77 | 1.02 | −0.44 | 0.45 |
| 19 | 1.77 | Se 90% | 2.26 | 1.60 | −0.15 | 1.24 |
| 20 | 2.03 | Se 83% | −0.08 | −0.12 | 1.03 | 0.28 |
| 21 | 2.08 | Se 89% | −0.27 | −0.68 | 2.11 | 0.39 |
| 22 | 2.13 | Se 84% | 0.70 | 1.00 | 1.03 | 0.91 |
| 23 | 2.24 | Se 82% | 0.04 | 0.17 | 0.34 | 0.18 |
| 24 | 2.30 | Se 79% | 0.06 | 0.34 | 0.59 | 0.33 |
| 25 | 2.33 | Se 69% | 0.12 | −0.43 | 0.53 | 0.07 |
| 26 | 2.43 | Se 79% | 0.25 | 0.40 | 1.03 | 0.56 |
| 27 | 2.47 | Se 79% | −0.67 | −0.14 | 0.81 | 0.00 |
| 28 | 2.63 | Se 77% | 0.40 | 0.30 | 0.49 | 0.39 |
| 29 | 2.80 | Se 86% | 0.51 | 0.90 | 0.93 | 0.78 |
| 30 | 2.84 | Se 79% | 0.65 | 0.43 | 0.17 | 0.42 |
| 31 | 2.86 | Se 88% | 0.36 | 0.00 | 0.87 | 0.41 |
| 32 | 3.11 | Se 83% | 0.55 | 0.06 | 0.21 | 0.28 |
| 33 | 3.13 | Se 79% | −0.03 | 0.13 | 0.01 | 0.04 |
| 34 | 3.16 | Se 79% | 0.36 | 0.32 | 0.17 | 0.28 |
| 35 | 3.30 | Se 81% | 0.39 | 0.39 | 0.22 | 0.34 |
| 36 | 3.39 | Se 82% | 0.00 | 0.44 | 0.13 | 0.19 |
| 37 | 3.53 | Se 85% | 0.34 | 0.18 | 0.66 | 0.39 |
| 38 | 3.65 | Se 78% | 0.40 | 0.33 | 0.37 | 0.37 |
| 39 | 3.80 | Se 87% | 0.82 | 1.27 | 0.39 | 0.83 |
| 40 | 4.02 | Se 80% | 0.40 | 0.18 | 0.33 | 0.30 |
| 41 | 4.07 | Se 78% | 0.01 | 0.25 | 0.13 | 0.13 |
| 42 | 4.13 | Se 83% | 0.25 | 0.08 | 0.47 | 0.27 |
| 43 | 4.15 | Se 86% | 1.00 | 0.63 | 0.33 | 0.65 |
| 44 | 4.18 | Se 81% | 0.20 | 0.15 | 0.35 | 0.23 |
| 45 | 4.22 | Se 82% | 0.55 | 0.23 | 0.15 | 0.31 |
| 46 | 4.33 | Se 86% | 0.20 | 0.35 | 0.41 | 0.32 |
| 47 | 4.90 | Se 89% | 0.53 | 0.51 | −0.08 | 0.32 |
| 48 | 5.02 | Se 87% | 0.00 | 0.10 | −0.02 | 0.03 |
| 49 | 5.54 | Se 91% | 0.47 | 0.19 | −0.16 | 0.16 |
| 50 | 5.62 | Se 92% | 0.71 | 0.23 | −0.26 | 0.23 |
| 51 | 5.80 | Se 97% | 0.33 | 0.32 | 0.11 | 0.25 |
| 52 | 5.88 | Se 97% | 0.20 | 0.19 | 0.28 | 0.22 |
| 53 | 6.16 | Se 80% | 0.57 | 0.43 | −0.27 | 0.24 |
| 54 | 6.34 | Se 77% | 0.30 | 0.09 | −0.26 | 0.04 |
| 55 | 6.53 | Se 98% | 0.20 | 0.25 | 0.12 | 0.19 |
| 56 | 6.57 | Se 98% | 0.30 | 0.16 | 0.10 | 0.19 |
| 57 | 6.62 | Se 98% | 0.17 | 0.20 | 0.06 | 0.14 |
| 58 | 6.70 | Se 97% | 0.17 | 0.19 | 0.20 | 0.19 |
| 59 | 6.80 | Se 65% | 0.48 | 0.56 | 0.01 | 0.35 |
| 60 | 6.91 | Se 65% | 0.41 | 0.46 | 0.12 | 0.33 |
| 61 | 7.03 | Se 96% | 0.13 | 0.23 | 0.10 | 0.15 |
| 62 | 7.08 | Se 92% | 0.19 | 0.07 | 0.10 | 0.12 |
| 63 | 7.09 | Se 66% | 0.57 | 0.41 | 0.10 | 0.36 |
| 64 | 7.14 | Se 66% | 0.43 | 0.44 | 0.17 | 0.35 |
| 65 | 7.62 | Se 58% | −0.09 | 0.01 | 0.22 | 0.05 |
| 66 | 7.81 | Se 58% | −0.08 | −0.11 | 0.33 | 0.05 |
| 67 | 10.51 | Si 82% | 0.04 | 0.09 | 0.23 | 0.12 |
| 68 | 10.65 | Si 83% | 0.03 | −0.30 | 0.16 | −0.04 |
| 69 | 11.99 | Si 82% | 0.37 | 0.41 | −0.10 | 0.23 |
| 70 | 12.07 | Si 82% | 0.46 | 0.45 | 0.03 | 0.31 |
| 71 | 12.09 | Si 81% | 0.14 | 0.23 | 0.00 | 0.12 |
| 72 | 12.38 | Si 80% | −0.05 | 0.01 | 0.04 | 0.00 |
| 73 | 12.43 | Si 83% | 0.39 | 0.34 | 0.01 | 0.25 |
| 74 | 12.46 | Si 83% | 0.38 | 0.39 | 0.08 | 0.28 |
| 75 | 12.49 | Si 81% | 0.25 | 0.22 | 0.06 | 0.18 |
| 76 | 12.92 | Si 83% | −0.42 | −0.38 | −0.10 | −0.30 |
| 77 | 13.15 | Si 83% | 0.09 | 0.03 | 0.09 | 0.07 |
| 78 | 13.34 | Si 84% | −2.26 | −2.01 | −0.58 | −1.62 |
| 79 | 13.45 | Si 83% | 0.31 | 0.37 | 0.07 | 0.25 |
| 80 | 13.94 | Si 82% | −0.06 | −0.15 | 0.09 | −0.04 |
| 81 | 14.01 | Si 85% | 0.06 | −0.05 | −0.01 | 0.00 |
| 82 | 14.25 | Si 84% | 0.03 | 0.06 | 0.14 | 0.08 |
| 83 | 14.33 | Si 83% | −0.21 | −0.30 | −0.01 | −0.17 |
| 84 | 14.57 | Si 84% | −0.91 | −0.83 | −0.09 | −0.61 |

Over the whole mesh, with the branches numbered by frequency at each wave vector:

| Branch | Range (THz) | Mean γ | Its standard deviation | Heat capacity at 300 K (k) | Mostly |
| --- | --- | --- | --- | --- | --- |
| 1 | 0.56i to 0.79 | 12.04 | 31.13 | 0.912 | Hg 65% |
| 2 | 0.19i to 0.90 | 5.15 | 7.24 | 0.988 | Hg 56% |
| 3 | 0.13 to 0.97 | 3.24 | 4.24 | 0.998 | Hg 54% |
| 4 | 0.48 to 1.11 | 2.09 | 1.87 | 0.998 | Se 47% |
| 5 | 0.63 to 1.17 | 1.65 | 1.15 | 0.998 | Se 58% |
| 6 | 0.70 to 1.25 | 1.62 | 0.89 | 0.997 | Se 58% |
| 7 | 0.77 to 1.30 | 1.61 | 0.88 | 0.997 | Se 61% |
| 8 | 0.85 to 1.36 | 1.46 | 0.75 | 0.997 | Se 62% |
| 9 | 0.91 to 1.41 | 1.19 | 0.62 | 0.996 | Se 63% |
| 10 | 1.00 to 1.47 | 1.11 | 0.62 | 0.996 | Se 68% |
| 11 | 1.09 to 1.52 | 1.04 | 0.56 | 0.996 | Se 70% |
| 12 | 1.20 to 1.57 | 0.92 | 0.46 | 0.995 | Se 70% |
| 13 | 1.28 to 1.63 | 0.93 | 0.39 | 0.995 | Se 76% |
| 14 | 1.36 to 1.69 | 0.89 | 0.34 | 0.995 | Se 77% |
| 15 | 1.45 to 1.76 | 0.85 | 0.33 | 0.994 | Se 78% |
| 16 | 1.58 to 1.83 | 0.76 | 0.35 | 0.994 | Se 79% |
| 17 | 1.67 to 1.87 | 0.79 | 0.31 | 0.993 | Se 78% |
| 18 | 1.71 to 1.95 | 0.72 | 0.28 | 0.993 | Se 80% |
| 19 | 1.77 to 2.05 | 0.58 | 0.35 | 0.992 | Se 81% |
| 20 | 1.95 to 2.09 | 0.49 | 0.20 | 0.991 | Se 82% |
| 21 | 2.04 to 2.18 | 0.51 | 0.24 | 0.991 | Se 83% |
| 22 | 2.11 to 2.29 | 0.49 | 0.29 | 0.990 | Se 80% |
| 23 | 2.18 to 2.34 | 0.41 | 0.21 | 0.989 | Se 81% |
| 24 | 2.27 to 2.38 | 0.60 | 0.23 | 0.989 | Se 81% |
| 25 | 2.33 to 2.48 | 0.53 | 0.22 | 0.988 | Se 78% |
| 26 | 2.37 to 2.54 | 0.44 | 0.19 | 0.987 | Se 76% |
| 27 | 2.47 to 2.68 | 0.62 | 0.34 | 0.986 | Se 77% |
| 28 | 2.59 to 2.78 | 0.55 | 0.23 | 0.985 | Se 80% |
| 29 | 2.74 to 2.85 | 0.56 | 0.17 | 0.984 | Se 84% |
| 30 | 2.81 to 2.91 | 0.56 | 0.24 | 0.983 | Se 83% |
| 31 | 2.86 to 3.09 | 0.39 | 0.36 | 0.982 | Se 85% |
| 32 | 2.92 to 3.13 | 0.30 | 0.13 | 0.981 | Se 85% |
| 33 | 3.04 to 3.23 | 0.29 | 0.27 | 0.979 | Se 83% |
| 34 | 3.14 to 3.28 | 0.16 | 0.22 | 0.979 | Se 81% |
| 35 | 3.24 to 3.37 | 0.17 | 0.29 | 0.977 | Se 80% |
| 36 | 3.30 to 3.46 | 0.18 | 0.25 | 0.976 | Se 81% |
| 37 | 3.43 to 3.59 | 0.60 | 0.16 | 0.974 | Se 84% |
| 38 | 3.53 to 3.78 | 0.46 | 0.35 | 0.972 | Se 82% |
| 39 | 3.71 to 3.95 | 0.38 | 0.26 | 0.970 | Se 86% |
| 40 | 3.77 to 4.02 | 0.30 | 0.18 | 0.968 | Se 83% |
| 41 | 3.86 to 4.10 | 0.23 | 0.16 | 0.967 | Se 83% |
| 42 | 3.94 to 4.14 | 0.45 | 0.10 | 0.966 | Se 85% |
| 43 | 4.01 to 4.17 | 0.31 | 0.13 | 0.965 | Se 84% |
| 44 | 4.05 to 4.19 | 0.26 | 0.09 | 0.965 | Se 84% |
| 45 | 4.09 to 4.29 | 0.57 | 0.23 | 0.963 | Se 86% |
| 46 | 4.20 to 4.37 | 0.33 | 0.16 | 0.962 | Se 87% |
| 47 | 4.82 to 5.03 | 0.21 | 0.09 | 0.950 | Se 89% |
| 48 | 4.95 to 5.14 | 0.03 | 0.08 | 0.947 | Se 87% |
| 49 | 5.44 to 5.61 | 0.23 | 0.10 | 0.938 | Se 93% |
| 50 | 5.55 to 5.73 | 0.24 | 0.15 | 0.936 | Se 93% |
| 51 | 5.78 to 5.91 | 0.28 | 0.04 | 0.930 | Se 95% |
| 52 | 5.86 to 5.95 | 0.24 | 0.05 | 0.929 | Se 95% |
| 53 | 5.93 to 6.24 | 0.16 | 0.09 | 0.926 | Se 87% |
| 54 | 5.98 to 6.36 | −0.03 | 0.12 | 0.923 | Se 79% |
| 55 | 6.33 to 6.54 | 0.23 | 0.03 | 0.916 | Se 95% |
| 56 | 6.43 to 6.60 | 0.27 | 0.05 | 0.914 | Se 95% |
| 57 | 6.57 to 6.66 | 0.17 | 0.04 | 0.912 | Se 95% |
| 58 | 6.66 to 6.75 | 0.11 | 0.05 | 0.909 | Se 93% |
| 59 | 6.80 to 6.99 | 0.29 | 0.04 | 0.904 | Se 68% |
| 60 | 6.90 to 7.07 | 0.24 | 0.06 | 0.901 | Se 78% |
| 61 | 7.02 to 7.09 | 0.18 | 0.05 | 0.900 | Se 87% |
| 62 | 7.06 to 7.16 | 0.14 | 0.07 | 0.899 | Se 87% |
| 63 | 7.09 to 7.38 | 0.23 | 0.05 | 0.895 | Se 65% |
| 64 | 7.15 to 7.48 | 0.19 | 0.06 | 0.892 | Se 62% |
| 65 | 7.50 to 7.68 | 0.09 | 0.04 | 0.886 | Se 59% |
| 66 | 7.70 to 7.92 | 0.18 | 0.10 | 0.881 | Se 58% |
| 67 | 10.48 to 10.53 | 0.12 | 0.01 | 0.795 | Si 82% |
| 68 | 10.60 to 10.65 | 0.01 | 0.01 | 0.791 | Si 82% |
| 69 | 11.82 to 12.08 | 0.15 | 0.09 | 0.746 | Si 81% |
| 70 | 11.93 to 12.26 | 0.20 | 0.07 | 0.739 | Si 81% |
| 71 | 12.13 to 12.37 | 0.21 | 0.06 | 0.733 | Si 82% |
| 72 | 12.24 to 12.44 | 0.20 | 0.06 | 0.729 | Si 81% |
| 73 | 12.41 to 12.53 | 0.14 | 0.04 | 0.725 | Si 81% |
| 74 | 12.45 to 12.66 | 0.19 | 0.04 | 0.722 | Si 82% |
| 75 | 12.52 to 12.94 | 0.19 | 0.07 | 0.714 | Si 83% |
| 76 | 12.81 to 13.12 | 0.19 | 0.07 | 0.707 | Si 83% |
| 77 | 13.09 to 13.30 | 0.20 | 0.08 | 0.699 | Si 84% |
| 78 | 13.26 to 13.54 | 0.18 | 0.10 | 0.691 | Si 83% |
| 79 | 13.55 to 13.93 | 0.19 | 0.14 | 0.678 | Si 83% |
| 80 | 13.92 to 14.06 | 0.06 | 0.04 | 0.670 | Si 84% |
| 81 | 14.00 to 14.26 | 0.07 | 0.05 | 0.666 | Si 84% |
| 82 | 14.22 to 14.42 | 0.07 | 0.05 | 0.656 | Si 83% |
| 83 | 14.37 to 14.61 | 0.07 | 0.05 | 0.651 | Si 84% |
| 84 | 14.66 to 16.89 | −0.54 | 1.28 | 0.625 | Si 83% |

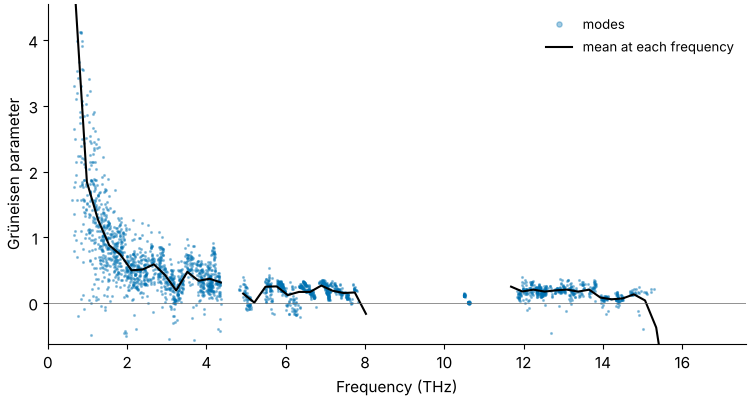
The volume Grüneisen parameters of 2,500 modes of S58 picked at random from the mesh, of which 28 lie outside the plot. A positive one softens as the crystal swells. Modes with a negative one hold 4.9% of the heat capacity at 300 K.

#### Expansion to first order

Warming at a fixed cell builds up a thermal pressure, positive in compression, whose slope with temperature is Σ c·γᵢ/V over the modes, where c is a mode's heat capacity. Letting the cell yield turns that into α = S·Σ c·γ/V. At 300 K, Cv = 2.7235 k per atom and V = 26.596 Å³ per atom, so Cv/V = 1.4138 MPa/K.

| Direction | γ, weighted by heat capacity | Thermal pressure's slope (MPa/K) | α (10⁻⁶/K) |
| --- | --- | --- | --- |
| xx | 0.696 | 0.984 | 11.91 |
| yy | 0.739 | 1.045 | 11.96 |
| zz | 0.698 | 0.987 | 25.57 |
| yz | 0.010 | 0.014 | 9.77 |
| xz | −0.028 | −0.039 | −17.55 |
| xy | 0.045 | 0.064 | 2.88 |

The first three add up to a volume coefficient of 49.4×10⁻⁶/K, and the shears are engineering strains. The tensor's principal values are 5.6, 13.2, 30.6×10⁻⁶/K. Zero-point motion alone swells the static cell by 0.22% in volume. The heat capacity at constant pressure adds T·V·α·C·α, which is 0.0291 k per atom at 300 K.

| T (K) | γ = αBV/Cv | α along a (10⁻⁶/K) | along b | along c | α volume | Volume over the static one (%) | Cp (J/(K mol of atoms)) |
| --- | --- | --- | --- | --- | --- | --- | --- |
| 30 | 1.896 | 7.60 | 9.80 | 13.98 | 31.85 | 0.278 | 5.520 |
| 40 | 1.562 | 8.43 | 10.57 | 16.50 | 36.28 | 0.312 | 7.633 |
| 50 | 1.367 | 9.04 | 11.08 | 18.08 | 39.21 | 0.350 | 9.432 |
| 75 | 1.107 | 10.05 | 11.86 | 20.13 | 43.37 | 0.454 | 12.895 |
| 100 | 0.975 | 10.65 | 12.29 | 21.06 | 45.51 | 0.565 | 15.375 |
| 125 | 0.894 | 11.03 | 12.57 | 21.59 | 46.79 | 0.680 | 17.254 |
| 150 | 0.840 | 11.29 | 12.76 | 21.92 | 47.62 | 0.799 | 18.714 |
| 200 | 0.774 | 11.59 | 12.99 | 22.31 | 48.61 | 1.039 | 20.759 |
| 250 | 0.737 | 11.75 | 13.11 | 22.52 | 49.13 | 1.284 | 22.045 |
| 300 | 0.716 | 11.84 | 13.19 | 22.65 | 49.44 | 1.530 | 22.887 |
| 350 | 0.702 | 11.90 | 13.23 | 22.74 | 49.63 | 1.778 | 23.463 |
| 400 | 0.693 | 11.94 | 13.26 | 22.79 | 49.76 | 2.027 | 23.876 |
| 450 | 0.686 | 11.96 | 13.28 | 22.83 | 49.85 | 2.276 | 24.184 |
| 500 | 0.682 | 11.98 | 13.30 | 22.86 | 49.92 | 2.525 | 24.423 |
| 600 | 0.675 | 12.01 | 13.32 | 22.90 | 50.01 | 3.025 | 24.771 |
| 700 | 0.672 | 12.02 | 13.33 | 22.92 | 50.06 | 3.525 | 25.019 |
| 800 | 0.669 | 12.03 | 13.34 | 22.94 | 50.09 | 4.026 | 25.211 |
| 900 | 0.667 | 12.04 | 13.34 | 22.95 | 50.12 | 4.527 | 25.370 |
| 1000 | 0.666 | 12.04 | 13.35 | 22.96 | 50.14 | 5.028 | 25.508 |

Under 30 K the mesh is too coarse for the few modes that count.

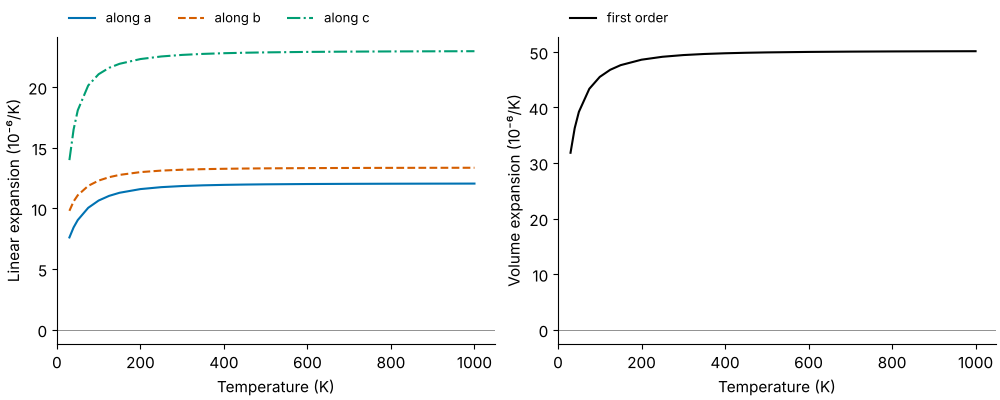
The coefficients of thermal expansion of S58, along the conventional cell's axes to first order (left) and of its volume (right).

#### The quasi-harmonic approximation over volume

At each of these volumes the cell's shape and the atoms were relaxed in the static potential, and the phonons were calculated again. Energies are in meV per atom, the static one being measured from the static minimum.

| Change (%) | Volume (Å³/atom) | Static energy | Static pressure (GPa) | Lowest mode (THz) | Mean (THz) | Phonons' free energy at 0 K | 300 K | 600 K | 900 K | In the fit |
| --- | --- | --- | --- | --- | --- | --- | --- | --- | --- | --- |
| −3.5 | 25.665 | 2.26 | 0.803 | 0.01i | 5.672 | 35.18 | −27.74 | −169.03 | −349.59 | no |
| −2.0 | 26.064 | 0.72 | 0.441 | 0.26i | 5.651 | 35.05 | −28.39 | −170.29 | −351.47 | no |
| −1.0 | 26.330 | 0.17 | 0.213 | 0.45i | 5.638 | 34.97 | −28.78 | −171.02 | −352.51 | no |
| 0.0 | 26.596 | 0.00 | 0.000 | 0.56i | 5.625 | 34.90 | −29.14 | −171.67 | −353.45 | no |
| 1.0 | 26.862 | 0.17 | −0.196 | 0.68i | 5.613 | 34.82 | −29.48 | −172.29 | −354.31 | no |
| 2.0 | 27.128 | 0.65 | −0.375 | 0.77i | 5.601 | 34.75 | −29.75 | −172.73 | −354.91 | no |
| 3.5 | 27.527 | 1.88 | −0.610 | 0.84i | 5.585 | 34.65 | −30.17 | −173.47 | −355.94 | no |
| 5.0 | 27.926 | 3.65 | −0.800 | 0.85i | 5.570 | 34.56 | −30.59 | −174.23 | −357.02 | no |
| 7.0 | 28.458 | 6.62 | −0.981 | 0.82i | 5.556 | 34.48 | −31.03 | −175.08 | −358.28 | no |
| 9.5 | 29.123 | 10.93 | −1.047 | 0.77i | 5.550 | 34.44 | −31.28 | −175.54 | −358.94 | no |

Modes that are imaginary or under 0.1 THz are left out of the sums, and take their entropy with them. So the fit uses the longest run of volumes round the static one in which a real lowest mode keeps a third of its frequency, the share that is left out changes by under 0.05%, the cell relaxed, and the results lie on smooth curves.

Fewer than five volumes remain, or the least free energy lies outside them even at 0 K, so this route gives no value.

#### Error bars

The first-order calculation was repeated with a supercell of 644 atoms, a mesh of 10×10×2 and strains of ±1.0%. Its lowest mode is 0.61i THz. At 300 K the two runs give the following.

| Run | α along a (10⁻⁶/K) | along b | along c | α volume | γ = αBV/Cv | Static B (GPa) | Cp (J/(K mol of atoms)) | Entropy (J/(K mol of atoms)) |
| --- | --- | --- | --- | --- | --- | --- | --- | --- |
| Main | 11.84 | 13.19 | 22.65 | 49.44 | 0.72 | 20.47 | 22.89 | 36.81 |
| Repeated | 21.07 | 22.42 | 22.60 | 66.81 | 0.97 | 20.48 | 23.07 | 36.71 |

The potential was tested against r²SCAN+rVV10 in a cell of 28 atoms of S58, at rest and with every atom moved at random by about 0.06 Å along each axis, one way and then the opposite way. The part of the forces that changes sign is harmonic, and the part that keeps its sign is anharmonic.

| Part | DFT's rms force (eV/Å) | The potential's over DFT's, by least squares | Rms miss |
| --- | --- | --- | --- |
| Harmonic | 0.9566 | 1.01 | 2% |
| Anharmonic | 0.3847 | 1.01 | 6% |

Scaling each set of constants to match DFT gives a further row. The expansion goes as the cubic constants over the square of the harmonic ones, γ as their plain ratio, B as the harmonic ones, and the entropy as −1.5R times their logarithm.

| Value | Source | Arithmetic | Change |
| --- | --- | --- | --- |
| Volume expansion, first order (10⁻⁶/K) | supercell, mesh and strain | 66.81 − 49.44 | 17.37 |
| Volume expansion, first order (10⁻⁶/K) | the potential against DFT | 49.44 × (1.01²/1.01 − 1) | 0.49 |
| Grüneisen parameter, αBV/Cv | supercell, mesh and strain | 0.97 − 0.72 | 0.25 |
| Grüneisen parameter, αBV/Cv | the potential against DFT | 0.72 × (1.01/1.01 − 1) | 0.00 |
| Cp (J/(K mol of atoms)) | supercell, mesh and strain | 23.07 − 22.89 | 0.18 |
| Cp (J/(K mol of atoms)) | the expansion's bar | 2 × 17.38/49.44 × 0.24, which is Cp − Cv | 0.17 |
| Vibrational entropy (J/(K mol of atoms)) | supercell, mesh and strain | 36.71 − 36.81 | −0.10 |
| Vibrational entropy (J/(K mol of atoms)) | the potential against DFT | 1.5R × ln 1.01 | 0.12 |
| Static bulk modulus (GPa) | supercell, mesh and strain | 20.48 − 20.47 | 0.01 |
| Static bulk modulus (GPa) | the potential against DFT | 20.47 × (1/1.01 − 1) | −0.20 |

A value's bar is the root of the sum of the squares of its changes, and at least one in the last place that is printed.

### The polymorph's values

| At 300 K | Value | Error bar | The bar covers |
| --- | --- | --- | --- |
| Volume expansion, first order (10⁻⁶/K) | 49.4 | ±17.4 | supercell, mesh and strain; the potential against DFT |
| Grüneisen parameter, αBV/Cv | 0.72 | ±0.25 | supercell, mesh and strain; the potential against DFT |
| Cp (J/(K mol of atoms)) | 22.89 | ±0.25 | supercell, mesh and strain; the expansion's bar |
| Vibrational entropy (J/(K mol of atoms)) | 36.81 | ±0.16 | supercell, mesh and strain; the potential against DFT |
| Static bulk modulus (GPa) | 20.5 | ±0.2 | supercell, mesh and strain; the potential against DFT |
| Cp (J/(g K)) | 0.288 | ±0.003 | supercell, mesh and strain; the expansion's bar |
| Debye temperature of the hot limit, from the mean square frequency (K) | 439 | not calculated | nothing |

The linear expansion of S58 at 300 K, to first order and in 10⁻⁶/K, is:

| Run | Along a | Along b | Along c | Least principal value | Middle | Greatest |
| --- | --- | --- | --- | --- | --- | --- |
| Main | 11.8 | 13.2 | 22.7 | 5.6 | 13.2 | 30.6 |
| Repeated with other settings | 21.1 | 22.4 | 22.6 | 4.2 | 22.2 | 40.4 |

As a test, six supercells were drawn from the harmonic phonons' own distribution of displacements, with zero-point motion. This is the rms force that the harmonic constants miss in them, as a share of the whole, at the first of 100, 300 and 600 K where it passes 40%. The test's supercell is smaller than the phonons', and has harmonic constants of its own. A large share need not shift an element's mean frequency much.

| T (K) | All atoms of S58 | Si | Se | Sn | Hg |
| --- | --- | --- | --- | --- | --- |
| 300 | 24% | 21% | 24% | 21% | 44% |

No bar covers anharmonicity beyond the quasi-harmonic level or the functional's error. The test against DFT enters only as overall ratios of the forces in a fixed cell, and strains nothing, so the potential's error can be far over these bars, most of all in the bulk modulus. Over all directions, the two runs' linear expansions of S58 differ by up to 13.2 × 10⁻⁶/K, or 53% of the range of the main run's principal values, so the anisotropy isn't resolved. For S58 the route over volume gave too little to compare with, so the expansion's bar lacks the two theories' difference, which may be its largest part. With the force constants interpolated between the supercell's own wave vectors, S58 has imaginary modes down to 0.56i THz, which are left out of any sum that meets them. At q = (−1/8, −1/8, 1/8) in the conventional cell's reciprocal axes, interpolation gives 0.56i THz, and a supercell that holds that wave vector gives 0.34 THz. So that mode is an artefact of the interpolation. False softness tends to overstate the atoms' thermal motion, and makes other values that hang on the lowest modes less sure. For Hg in S58 44% of the rms force isn't harmonic at 300 K, so that element's motion is rough from there. No separate long-range electric term is added to the phonons, so the splitting of longitudinal from transverse optical modes is missing at Γ and rough near it. Values above room temperature assume that the phase survives.

## Optical properties of Si3SnHgSe9 in polymorph S58

It is one ordered structure, in space group P1.

#### Set-up

The cell has 28 atoms, and these vectors in Å, which fix the axes x, y and z and all fractional coordinates: a₁ = (6.7021, 0.0015, 0.0258); a₂ = (3.3343, 5.8407, -0.0037); a₃ = (2.2768, -1.2542, 19.4995). The ground state is that of r²SCAN+rVV10 in VASP, at 600 eV on a 3×3×1 mesh, with 200 valence electrons.

```
       N       E                     dE             d eps       ncg     rms          rms(c)
DAV:   1    -0.465045996183E+03   -0.46505E+03   -0.51577E+00  2232   0.123E+01    0.419E+00
DAV:   2    -0.464951270731E+03    0.94725E-01   -0.43821E-01  2408   0.553E+00    0.296E+00
DAV:   3    -0.464954705527E+03   -0.34348E-02   -0.19687E-01  2480   0.209E+00    0.924E-01
DAV:   4    -0.464952400964E+03    0.23046E-02   -0.28408E-02  2376   0.118E+00    0.460E-01
DAV:   5    -0.464952696212E+03   -0.29525E-03   -0.41142E-03  2312   0.260E-01    0.156E-01
DAV:   6    -0.464952438703E+03    0.25751E-03   -0.85208E-04  2344   0.232E-01    0.435E-02
DAV:   7    -0.464952413622E+03    0.25081E-04   -0.14917E-04  2008   0.524E-02    0.402E-02
DAV:   8    -0.464952384507E+03    0.29116E-04   -0.12130E-05  1088   0.363E-02    0.155E-02
DAV:   9    -0.464952383600E+03    0.90693E-06   -0.52290E-06   952   0.432E-02
   1 F= -.46495238E+03 E0= -.46495238E+03  d E =-.111116E-95
```

Its density was then held while many empty bands were found on other meshes. ε₂ is the sum of the squared dipoles of all the vertical transitions at each energy, broadened by Gaussians of 0.1 eV, since tetrahedra need too much memory in so large a cell. This treats electrons and holes as independent, so it has no excitons, no local fields and no transitions that need a phonon. These are the optical run's main settings.

```
ENCUT = 600
NBANDS = 318
ISMEAR = 0
SIGMA = 0.1
METAGGA = R2SCAN
LUSE_VDW = True
BPARAM = 11.95
CPARAM = 0.0093
ICHARG = 11
LOPTICS = True
OMEGAMAX = 120
NEDOS = 12001
CSHIFT = 1e-06
```

#### Convergence

Both meshes are moved off Γ by half a step, along each axis that has more than one point. A point that lies right on a light band's edge gives that edge too much weight, and here the edge is at Γ.

On the 5×5×1 mesh VASP's real part begins with the static tensor:

```
  frequency dependent      REAL DIELECTRIC FUNCTION (independent particle, no local field effects) density-density
     E(ev)        X           Y           Z
    0.000000    7.651372    7.437328    7.094364
```

On the 7×7×2 mesh VASP's real part begins with the static tensor:

```
  frequency dependent      REAL DIELECTRIC FUNCTION (independent particle, no local field effects) density-density
     E(ev)        X           Y           Z
    0.000000    7.664547    7.436205    7.062928
```

| Mesh | Distinct points | Bands | Complete to (eV) | Least direct gap (eV) | ε₁(0) along x | Along y | Along z | Mean |
| --- | --- | --- | --- | --- | --- | --- | --- | --- |
| 5×5×1 | 13 | 320 | 22.63 | 1.769 | 7.649 | 7.435 | 7.093 | 7.392 |
| 7×7×2 | 49 | 320 | 22.52 | 1.706 | 7.663 | 7.434 | 7.061 | 7.386 |

A run is complete up to its top band's lowest level, measured from the valence top. VASP rounds the number of bands up to suit its processors, so two meshes can have unlike numbers. The finer mesh is the one used from here on. As a check, the static limit was also summed directly from the dipoles at the mesh's points, as ε = 1 + (8π e²/V) Σ w r²/ΔE, where r² is the squared dipole as a mean over x, y and z, with e² = 14.400 eV Å, V = 762.72 Å³ and w each point's weight with its spins. That gives 7.386, against 7.388 from VASP. Up to 20 eV, where both runs are complete, this sum is 7.348 on the coarser mesh and 7.342 on the finer. The table shows how this sum and the oscillator strengths build up with the transitions' energy.

| Up to (eV) | ε₁(0) so far | Electrons' worth of strength |
| --- | --- | --- |
| 2 | 1.031 | 0.06 |
| 3 | 1.939 | 3.47 |
| 4 | 2.986 | 10.62 |
| 5 | 3.997 | 21.91 |
| 6 | 4.907 | 37.13 |
| 7 | 5.730 | 56.27 |
| 8 | 6.293 | 73.66 |
| 9 | 6.642 | 87.53 |
| 10 | 6.881 | 99.35 |
| 12 | 7.128 | 115.52 |
| 14 | 7.230 | 124.81 |
| 16 | 7.284 | 131.52 |
| 18 | 7.319 | 137.01 |
| 20 | 7.342 | 141.55 |
| 22 | 7.357 | 145.28 |
| 24 | 7.367 | 148.28 |
| 26 | 7.374 | 150.49 |
| 28 | 7.378 | 152.33 |
| 30 | 7.381 | 153.35 |
| all | 7.386 | 158.76 |

A complete set of bands would give about the cell's 200 electrons, so 41 are missing, all in transitions above 22.52 eV. One electron's strength at the energy ΔE adds (4π e² ħ²/mV)/ΔE² = 1.81 eV²/ΔE² to the static permittivity. So the permittivity here is too low, by at most 41 × 1.81/22.52² = 0.15, and by less as far as those transitions lie higher.

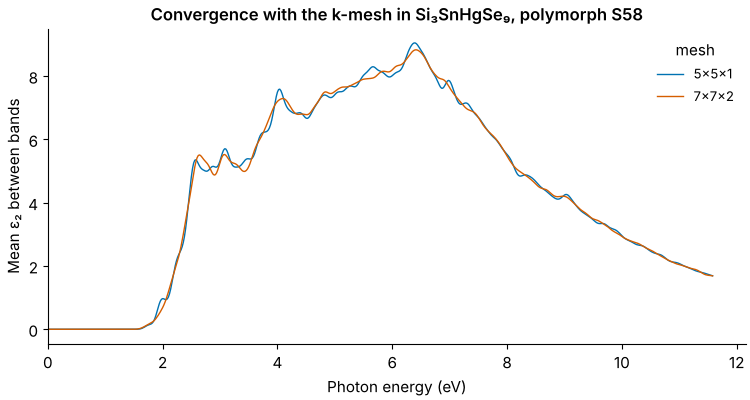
The mean ε₂ of transitions between bands on each k-mesh, as calculated, with no shift and no further smoothing.

#### The gap

The band edges were sought on the finer mesh and in a further run at the held density, at Γ and at the band edges' own points. These are VASP's levels in eV round the gap, where the edges and the least direct gap lie.

```
 k-point     2 :       0.0000    0.0000    0.0000
  band No.  band energies     occupation
     99       2.2091      2.00000
    100       2.2243      2.00000
    101       3.8071      0.00000
    102       4.1414      0.00000
```

So r²SCAN+rVV10 has the valence top at Γ and the conduction bottom at Γ, and its gap is 3.8071 − 2.2243 = 1.583 eV. The least direct gap is 1.583 eV, at Γ.

A semilocal functional tends to make gaps too narrow, so the levels were calculated again in the hybrid HSE06. A gap needs fewer k-points than a spectrum does. It was run at 500 eV on a 3×3×1 mesh, with the band edges' own points added at no weight where the mesh lacks them. r²SCAN was run first with the same settings and no rVV10, to give the starting orbitals and a gap to compare with.

```
 k-point     1 :       0.0000    0.0000    0.0000
  band No.  band energies     occupation
     99       2.2193      2.00000
    100       2.2352      2.00000
    101       3.8365      0.00000
    102       4.1601      0.00000
```

Its gap is 3.8365 − 2.2352 = 1.601 eV, and its least direct gap among these few points 1.601 eV. The hybrid then took these settings and cycles.

```
ENCUT = 500
NBANDS = 128
GGA = PE
LHFCALC = True
HFSCREEN = 0.20787
PRECFOCK = Fast
```

```
       N       E                     dE             d eps       ncg     rms          rms(c)
DAV:   1    -0.138779326796E+03   -0.13878E+03   -0.37650E+00  1744   0.927E+00    0.142E+00
DAV:   2    -0.138830283019E+03   -0.50956E-01   -0.37396E-01  2224   0.235E+00    0.180E+00
DAV:   3    -0.138824652191E+03    0.56308E-02   -0.14936E-02  2016   0.481E-01    0.144E+00
DAV:   4    -0.138822437727E+03    0.22145E-02   -0.72537E-03  1936   0.262E-01    0.111E+00
DAV:   5    -0.138822229981E+03    0.20775E-03   -0.23127E-03  1568   0.173E-01    0.846E-01
DAV:   6    -0.138822189850E+03    0.40131E-04   -0.41348E-04   880   0.161E-01    0.636E-01
DAV:   7    -0.138822161626E+03    0.28224E-04   -0.29695E-04   880   0.237E-01
   1 F= -.13882216E+03 E0= -.13882216E+03  d E =-.145078E-73
```

These are its levels at every point that was run.

```
 k-point     1 :       0.0000    0.0000    0.0000
  band No.  band energies     occupation
     99       1.9140      2.00000
    100       1.9320      2.00000
    101       4.0277      0.00000
    102       4.3973      0.00000
 k-point     2 :       0.3333    0.0000    0.0000
  band No.  band energies     occupation
     99       1.7162      2.00000
    100       1.7627      2.00000
    101       4.5282      0.00000
    102       4.5769      0.00000
 k-point     3 :       0.0000    0.3333    0.0000
  band No.  band energies     occupation
     99       1.5383      2.00000
    100       1.7659      2.00000
    101       4.5063      0.00000
    102       4.6229      0.00000
 k-point     4 :       0.3333    0.3333    0.0000
  band No.  band energies     occupation
     99       1.5392      2.00000
    100       1.6429      2.00000
    101       4.4894      0.00000
    102       4.6118      0.00000
 k-point     5 :      -0.3333    0.3333    0.0000
  band No.  band energies     occupation
     99       1.6465      2.00000
    100       1.6996      2.00000
    101       4.1965      0.00000
    102       4.2474      0.00000
```

The valence top lies at Γ and the conduction bottom at Γ, so the gap is 4.0277 − 1.9320 = 2.096 eV. Among these points the least direct gap is 2.096 eV, at Γ. At the same settings the hybrid thus changes the gap by +0.494 eV. Those settings, with no rVV10, a lower cutoff and fewer points, take the gap from r²SCAN+rVV10's 1.583 to 1.601 eV, which no error bar here covers. Against the gap of the spectrum's own bands, HSE06's lies 2.0957 − 1.5828 = 0.5129 eV higher. Moving all their empty levels up by that puts their least direct gap at 1.583 + 0.513 = 2.10 eV.

For an error bar both were run again on a 2×2×1 mesh. First r²SCAN, then HSE06:

```
 k-point     1 :       0.0000    0.0000    0.0000
  band No.  band energies     occupation
     99       2.2303      2.00000
    100       2.2451      2.00000
    101       3.8414      0.00000
    102       4.1643      0.00000
```

```
 k-point     1 :       0.0000    0.0000    0.0000
  band No.  band energies     occupation
     99       1.9169      2.00000
    100       1.9342      2.00000
    101       4.0425      0.00000
    102       4.4109      0.00000
```

Here the gaps are 3.8414 − 2.2451 = 1.596 eV and 4.0425 − 1.9342 = 2.108 eV, so the hybrid's change is +0.512 eV. HSE06's gaps on the two meshes differ by |2.0957 − 2.1083| = 0.0126 eV.

Heavy atoms' orbitals make up part of the band edges, so r²SCAN was also run with spinors and spin–orbit coupling, self-consistently on a 2×2×1 mesh with the band edges' own points added. These are the edges without the coupling, and then with it, where each level holds one electron.

```
 k-point     1 :       0.0000    0.0000    0.0000
  band No.  band energies     occupation
     99       2.2302      2.00000
    100       2.2450      2.00000
    101       3.8413      0.00000
    102       4.1643      0.00000
```

```
 k-point     1 :       0.0000    0.0000    0.0000
  band No.  band energies     occupation
    197       2.2451      1.00000
    198       2.2451      1.00000
    199       2.2641      1.00000
    200       2.2641      1.00000
    201       3.8440      0.00000
    202       3.8440      0.00000
    203       4.1676      0.00000
    204       4.1676      0.00000
```

The gap goes from 3.8413 − 2.2450 = 1.596 eV to 3.8440 − 2.2641 = 1.580 eV, a change of -0.016 eV. Added to HSE06's gap, that gives 2.08 eV. The spectrum below leaves the coupling out.

#### Which transitions are allowed

A transition's oscillator strength along an axis is f = ΔE |r|² / (ħ²/2m), with r the dipole between its two states, read from VASP's file WAVEDER. It is added up over degenerate levels, for one spin. ħ²/2m is 3.810 eV Å². Here and below, physical constants are CODATA's. V1 is the highest filled band and C1 the lowest empty one. Here a transition counts as allowed if f reaches 0.05 along some axis, as forbidden if it stays under 0.001, and as weak in between. These are the lowest at the points of the further run, among those from at most the 11 highest filled bands to at most the 7 lowest empty ones, with r²SCAN+rVV10's own energies.

At (0.071, 0.071, 0.25):

| ΔE (eV) | From | To | r² along x, y, z (Å²) | f along x | f along y | f along z | Kind |
| --- | --- | --- | --- | --- | --- | --- | --- |
| 1.706 | V1 (Se p 89%) | C1 (Se p 54%, Sn s 18% and Se s 16%) | 0.0761, 0.1060, 0.2067 | 0.0340 | 0.0474 | 0.0925 | allowed |
| 1.808 | V2 (Se p 89%) | C1 (Se p 54%, Sn s 18% and Se s 16%) | 0.2523, 0.4148, 0.3009 | 0.1197 | 0.1968 | 0.1427 | allowed |
| 1.942 | V3 (Se p 87%) | C1 (Se p 54%, Sn s 18% and Se s 16%) | 0.5753, 0.2592, 0.8022 | 0.2931 | 0.1321 | 0.4088 | allowed |
| 1.948 | V1 (Se p 89%) | C2 (Se p 59% and Sn s 20%) | 0.1869, 0.5042, 0.0644 | 0.0956 | 0.2578 | 0.0329 | allowed |
| 2.050 | V2 (Se p 89%) | C2 (Se p 59% and Sn s 20%) | 0.0174, 0.0024, 0.0037 | 0.0094 | 0.0013 | 0.0020 | weak |
| 2.145 | V4 (Se p 96%) | C1 (Se p 54%, Sn s 18% and Se s 16%) | 0.0955, 0.1297, 0.0367 | 0.0538 | 0.0730 | 0.0206 | allowed |
| 2.178 | V5 (Se p 94%) | C1 (Se p 54%, Sn s 18% and Se s 16%) | 0.0776, 1.3019, 0.0253 | 0.0444 | 0.7441 | 0.0144 | allowed |
| 2.184 | V3 (Se p 87%) | C2 (Se p 59% and Sn s 20%) | 0.1052, 0.1357, 0.0719 | 0.0603 | 0.0778 | 0.0412 | allowed |
| 2.206 | V6 (Se p 95%) | C1 (Se p 54%, Sn s 18% and Se s 16%) | 0.0909, 0.1215, 0.0055 | 0.0526 | 0.0704 | 0.0032 | allowed |
| 2.268 | V1 (Se p 89%) | C3 (Se p 50%, Hg s 17% and Se s 14%) | 0.2346, 0.8553, 0.0456 | 0.1397 | 0.5091 | 0.0271 | allowed |
| 2.308 | V7 (Se p 94%) | C1 (Se p 54%, Sn s 18% and Se s 16%) | 0.4362, 0.0521, 0.0537 | 0.2643 | 0.0315 | 0.0325 | allowed |
| 2.370 | V2 (Se p 89%) | C3 (Se p 50%, Hg s 17% and Se s 14%) | 0.2102, 0.2247, 0.0208 | 0.1308 | 0.1398 | 0.0129 | allowed |

At Γ:

| ΔE (eV) | From | To | r² along x, y, z (Å²) | f along x | f along y | f along z | Kind |
| --- | --- | --- | --- | --- | --- | --- | --- |
| 1.583 | V1 (Se p 89%) | C1 (Se p 50%, Se s 19% and Sn s 17%) | 0.0549, 0.0234, 0.1087 | 0.0228 | 0.0097 | 0.0452 | weak |
| 1.598 | V2 (Se p 89%) | C1 (Se p 50%, Se s 19% and Sn s 17%) | 0.7685, 1.1190, 0.3784 | 0.3223 | 0.4693 | 0.1587 | allowed |
| 1.802 | V3 (Se p 87%) | C1 (Se p 50%, Se s 19% and Sn s 17%) | 0.9051, 0.5173, 1.3514 | 0.4280 | 0.2446 | 0.6391 | allowed |
| 1.917 | V1 (Se p 89%) | C2 (Se p 58% and Sn s 21%) | 0.1506, 0.4513, 0.0081 | 0.0758 | 0.2271 | 0.0041 | allowed |
| 1.932 | V2 (Se p 89%) | C2 (Se p 58% and Sn s 21%) | 0.0943, 0.0286, 0.0419 | 0.0478 | 0.0145 | 0.0213 | weak |
| 1.991 | V4 (Se p 95%) | C1 (Se p 50%, Se s 19% and Sn s 17%) | 0.0816, 0.1598, 0.0714 | 0.0426 | 0.0835 | 0.0373 | allowed |
| 2.013 | V5 (Se p 94%) | C1 (Se p 50%, Se s 19% and Sn s 17%) | 0.0121, 2.2146, 0.0003 | 0.0064 | 1.1702 | 0.0001 | allowed |
| 2.076 | V6 (Se p 96%) | C1 (Se p 50%, Se s 19% and Sn s 17%) | 0.4282, 0.2330, 0.0593 | 0.2333 | 0.1270 | 0.0323 | allowed |
| 2.136 | V3 (Se p 87%) | C2 (Se p 58% and Sn s 21%) | 0.0340, 0.0056, 0.0681 | 0.0190 | 0.0031 | 0.0382 | weak |
| 2.147 | V7 (Se p 95%) | C1 (Se p 50%, Se s 19% and Sn s 17%) | 1.0849, 0.0623, 0.0257 | 0.6113 | 0.0351 | 0.0145 | allowed |
| 2.201 | V8 (Se p 92%) | C1 (Se p 50%, Se s 19% and Sn s 17%) | 2.0987, 0.0692, 0.2221 | 1.2123 | 0.0400 | 0.1283 | allowed |
| 2.217 | V9 (Se p 91%) | C1 (Se p 50%, Se s 19% and Sn s 17%) | 0.7036, 0.2676, 0.0360 | 0.4094 | 0.1557 | 0.0210 | allowed |

The lowest transition, at Γ, goes from Se p 89% to Se p 50%, Se s 19% and Sn s 17%. It is weak, with f = 0.045 along z. The lowest allowed one at the points listed lies 0.015 eV higher, at Γ.

#### The spectrum

These are rows of VASP's imaginary part, every 0.1 eV and then every 0.5, on the 7×7×2 mesh, from just under the gap, before any shift.

```
  frequency dependent IMAGINARY DIELECTRIC FUNCTION (independent particle, no local field effects) density-density
     E(ev)      X         Y         Z
    1.300000    0.000000    0.000000    0.000000
    1.400000    0.000002    0.000005    0.000004
    1.500000    0.000346    0.000956    0.000667
    1.600000    0.010090    0.028938    0.017179
    1.700000    0.063658    0.150429    0.083425
    1.800000    0.172293    0.254360    0.183903
    1.900000    0.338022    0.421493    0.378508
    2.000000    0.556280    0.762782    0.723101
    2.100000    0.843815    1.244083    1.444976
    2.200000    1.395557    1.949782    2.074238
    2.300000    2.407052    2.268735    2.643128
    2.400000    3.646991    3.204010    3.382058
    2.500000    4.840227    4.572973    4.053560
    2.600000    6.284160    5.782522    4.290884
    2.700000    6.594810    5.476071    4.122807
    2.800000    6.362822    5.226607    3.852768
    2.900000    5.814561    5.001039    3.743160
    3.000000    6.380772    5.273212    4.167930
    3.100000    6.630587    5.494003    4.418926
    3.200000    6.149282    5.161525    4.540623
    3.300000    6.174529    4.964965    4.401116
    3.400000    5.817180    4.864824    4.340088
    3.500000    5.837901    4.822719    4.720730
    3.600000    6.220052    5.476831    5.229522
    3.700000    6.647745    5.983345    5.468969
    3.800000    7.303769    6.339358    5.568705
    3.900000    7.924733    6.936787    5.778639
    4.000000    8.189608    7.782455    5.659662
    4.100000    8.398368    7.996817    5.466219
    4.200000    8.109065    7.652740    5.571339
    4.300000    7.292461    7.429833    5.778787
    4.400000    7.089506    7.144431    6.095343
    4.500000    6.925987    6.960460    6.478163
    4.600000    6.799817    7.378937    6.557692
    4.700000    7.051792    7.921471    6.526389
    4.800000    7.395860    8.006740    7.008215
    4.900000    7.487578    7.872850    7.082312
    5.000000    7.823608    7.934997    6.785097
    5.100000    8.055147    7.948138    6.872653
    5.200000    7.938146    7.918424    7.149775
    5.300000    7.938516    7.963897    7.213937
    5.400000    8.093788    8.174889    7.146220
    5.500000    8.349930    8.362533    7.049022
    5.600000    8.367344    8.229455    7.173435
    5.700000    8.399730    7.955713    7.543054
    5.800000    8.571047    7.854676    7.911773
    5.900000    8.507142    7.806531    8.087881
    6.000000    8.315430    7.865787    8.477073
    6.100000    8.103522    7.946808    8.930151
    6.200000    8.124983    7.975696    9.142600
    6.300000    8.410227    8.254551    9.355715
    6.400000    8.454191    8.531464    9.485810
    6.500000    8.125527    8.446735    9.648311
    6.600000    7.780854    8.466512    9.239126
    6.700000    7.665598    8.234338    8.543717
    6.800000    7.709966    7.824806    8.286751
    6.900000    7.671557    7.690320    8.264167
    7.000000    7.401729    7.325217    8.221033
    7.100000    7.150219    7.042824    7.952678
    7.200000    6.975871    6.741259    7.721639
    7.300000    6.839167    6.436586    7.630934
    7.400000    6.792535    6.281635    7.608573
    7.500000    6.584164    6.200999    7.288634
    7.600000    6.236417    6.037481    6.939813
    7.700000    5.774051    5.936941    6.904130
    7.800000    5.478908    5.908694    6.699954
    7.900000    5.249383    5.633364    6.415837
    8.000000    4.978053    5.445373    5.990321
    8.100000    4.822936    5.264542    5.501220
    8.200000    4.784051    4.986979    5.288148
    8.300000    4.713919    4.779010    5.206204
    8.400000    4.529903    4.591576    5.164047
    8.500000    4.401315    4.389752    4.962048
    8.600000    4.358234    4.373888    4.625050
    8.700000    4.329850    4.314309    4.518911
    8.800000    4.265551    4.187731    4.269470
    8.900000    4.244260    4.212757    4.113124
    9.000000    4.281363    4.239817    4.075365
    9.100000    4.242240    4.141225    3.906756
    9.200000    4.105677    3.960956    3.691718
    9.300000    3.863259    3.847638    3.548885
    9.400000    3.608684    3.776695    3.504733
    9.500000    3.480995    3.551692    3.438284
    9.600000    3.383188    3.489526    3.381786
    9.700000    3.297201    3.363370    3.243802
    9.800000    3.176895    3.234391    3.097564
    9.900000    3.048862    3.102619    2.999559
   10.000000    2.922315    2.948594    2.932923
   10.100000    2.846888    2.832447    2.813567
   10.200000    2.753607    2.826473    2.716367
   10.300000    2.690746    2.786704    2.608099
   10.400000    2.618077    2.699030    2.439848
   10.500000    2.578875    2.555396    2.373028
   10.600000    2.489041    2.431714    2.275320
   10.700000    2.348050    2.358190    2.174953
   10.800000    2.232247    2.257362    2.086268
   10.900000    2.159023    2.144180    2.020089
   11.000000    2.089123    2.025461    2.015862
   11.100000    1.991694    1.966536    1.996119
   11.200000    1.918263    1.929466    1.927763
   11.300000    1.900531    1.887738    1.835809
   11.400000    1.782329    1.803416    1.735427
   11.500000    1.705458    1.767332    1.652351
   12.000000    1.442732    1.524361    1.409175
   12.500000    1.195446    1.227139    1.226101
   13.000000    0.972720    0.991945    1.018326
   13.500000    0.804201    0.824002    0.863937
   14.000000    0.713110    0.714054    0.768694
   14.500000    0.652757    0.668388    0.675090
   15.000000    0.608967    0.643066    0.666264
   15.500000    0.576078    0.585595    0.598021
   16.000000    0.538724    0.548820    0.560139
   16.500000    0.482975    0.497029    0.497125
   17.000000    0.441419    0.451454    0.467942
   17.500000    0.413975    0.413333    0.431051
   18.000000    0.384458    0.385066    0.401803
   18.500000    0.376197    0.361405    0.375184
   19.000000    0.340295    0.329299    0.344713
   19.500000    0.309318    0.308239    0.321433
   20.000000    0.284484    0.287135    0.298688
   20.500000    0.263992    0.268582    0.277687
   21.000000    0.242786    0.252456    0.259534
   21.500000    0.232291    0.234205    0.242082
   22.000000    0.211051    0.216598    0.224614
   22.500000    0.197929    0.201867    0.208338
```

Every transition under 30 eV was moved up by the 0.513 eV that brings the gap to HSE06's, with its dipole kept, and ε₁ was found again. That takes the mean static permittivity from 7.39 to 6.76, with principal values from 6.42 to 7.12.

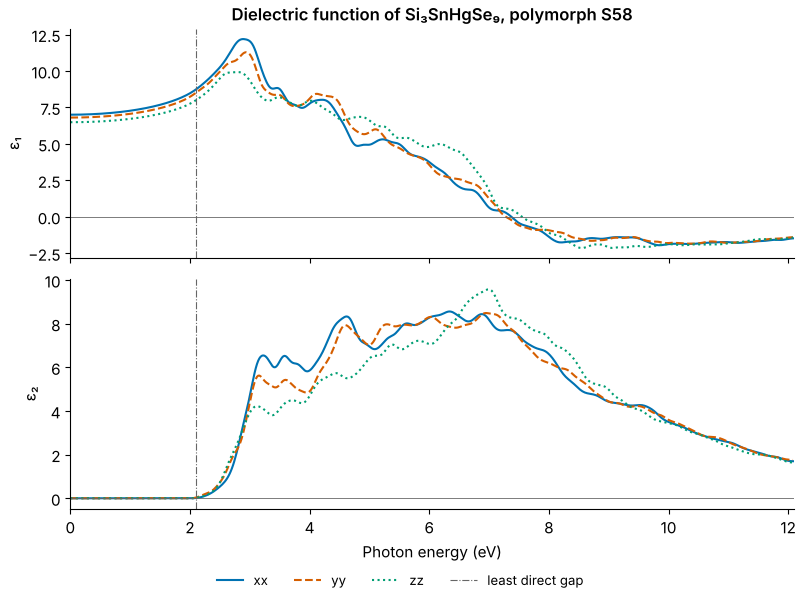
The real (top) and imaginary (bottom) diagonal parts of the dielectric tensor from independent transitions in r²SCAN+rVV10, moved up by 0.51 eV to HSE06's gap, smoothed by 0.05 eV.

The table gives the tensor that results, in the axes above, each value as a mean over 0.02 eV. The complex index is n + ik = √ε, the absorption coefficient is α = 4πk/λ, and the reflectance face on is |(√ε − 1)/(√ε + 1)|². In the table n, k and α are those of the mean of the tensor's diagonal, and R is the mean over its three principal polarisations.

| Energy (eV) | ε₁ xx | ε₁ yy | ε₁ zz | ε₁ xy | ε₁ xz | ε₁ yz | ε₂ xx | ε₂ yy | ε₂ zz | ε₂ xy | ε₂ xz | ε₂ yz | n | k | α (1/µm) | R (%) |
| --- | --- | --- | --- | --- | --- | --- | --- | --- | --- | --- | --- | --- | --- | --- | --- | --- |
| 0.0 | 7.00 | 6.81 | 6.49 | -0.12 | 0.20 | -0.07 | 0.00 | 0.00 | 0.00 | 0.00 | 0.00 | 0.00 | 2.601 | 0.000 | 0.00 | 19.8 |
| 0.5 | 7.07 | 6.87 | 6.54 | -0.12 | 0.20 | -0.07 | 0.00 | 0.00 | 0.00 | 0.00 | 0.00 | 0.00 | 2.612 | 0.000 | 0.00 | 19.9 |
| 1.0 | 7.27 | 7.06 | 6.72 | -0.13 | 0.21 | -0.07 | 0.00 | 0.00 | 0.00 | 0.00 | 0.00 | 0.00 | 2.649 | 0.000 | 0.00 | 20.4 |
| 1.1 | 7.34 | 7.12 | 6.77 | -0.13 | 0.21 | -0.07 | 0.00 | 0.00 | 0.00 | 0.00 | 0.00 | 0.00 | 2.660 | 0.000 | 0.00 | 20.6 |
| 1.2 | 7.41 | 7.19 | 6.83 | -0.13 | 0.21 | -0.08 | 0.00 | 0.00 | 0.00 | 0.00 | 0.00 | 0.00 | 2.672 | 0.000 | 0.00 | 20.7 |
| 1.3 | 7.49 | 7.26 | 6.90 | -0.13 | 0.21 | -0.08 | 0.00 | 0.00 | 0.00 | 0.00 | 0.00 | 0.00 | 2.686 | 0.000 | 0.00 | 20.9 |
| 1.4 | 7.58 | 7.35 | 6.98 | -0.14 | 0.22 | -0.08 | 0.00 | 0.00 | 0.00 | 0.00 | 0.00 | 0.00 | 2.702 | 0.000 | 0.00 | 21.1 |
| 1.5 | 7.68 | 7.45 | 7.06 | -0.14 | 0.22 | -0.08 | 0.00 | 0.00 | 0.00 | 0.00 | 0.00 | 0.00 | 2.720 | 0.000 | 0.00 | 21.4 |
| 1.6 | 7.80 | 7.56 | 7.16 | -0.14 | 0.22 | -0.08 | 0.00 | 0.00 | 0.00 | 0.00 | 0.00 | 0.00 | 2.740 | 0.000 | 0.00 | 21.6 |
| 1.7 | 7.93 | 7.69 | 7.28 | -0.15 | 0.23 | -0.09 | 0.00 | 0.00 | 0.00 | 0.00 | 0.00 | 0.00 | 2.762 | 0.000 | 0.00 | 21.9 |
| 1.8 | 8.08 | 7.83 | 7.41 | -0.15 | 0.23 | -0.09 | 0.00 | 0.00 | 0.00 | 0.00 | 0.00 | 0.00 | 2.788 | 0.000 | 0.00 | 22.3 |
| 1.9 | 8.26 | 8.01 | 7.56 | -0.15 | 0.23 | -0.10 | 0.00 | 0.00 | 0.00 | 0.00 | 0.00 | 0.00 | 2.818 | 0.000 | 0.00 | 22.7 |
| 2.0 | 8.47 | 8.22 | 7.75 | -0.15 | 0.23 | -0.11 | 0.00 | 0.00 | 0.00 | 0.00 | 0.00 | 0.00 | 2.854 | 0.000 | 0.00 | 23.1 |
| 2.1 | 8.73 | 8.50 | 7.99 | -0.13 | 0.22 | -0.13 | 0.01 | 0.02 | 0.01 | 0.01 | -0.01 | -0.01 | 2.900 | 0.003 | 0.06 | 23.7 |
| 2.2 | 9.05 | 8.81 | 8.28 | -0.13 | 0.22 | -0.15 | 0.06 | 0.14 | 0.08 | 0.07 | -0.03 | -0.06 | 2.952 | 0.015 | 0.34 | 24.4 |
| 2.3 | 9.41 | 9.10 | 8.60 | -0.22 | 0.22 | -0.09 | 0.16 | 0.25 | 0.17 | 0.13 | -0.07 | -0.12 | 3.006 | 0.032 | 0.74 | 25.1 |
| 2.4 | 9.81 | 9.53 | 9.02 | -0.32 | 0.28 | -0.04 | 0.31 | 0.39 | 0.34 | 0.04 | -0.14 | -0.05 | 3.075 | 0.057 | 1.38 | 25.9 |
| 2.5 | 10.24 | 9.95 | 9.50 | -0.25 | 0.39 | -0.14 | 0.53 | 0.72 | 0.67 | -0.02 | -0.11 | -0.07 | 3.148 | 0.102 | 2.57 | 26.8 |
| 2.6 | 10.78 | 10.42 | 9.89 | -0.24 | 0.42 | -0.05 | 0.80 | 1.15 | 1.35 | 0.05 | -0.11 | -0.22 | 3.224 | 0.171 | 4.50 | 27.8 |
| 2.7 | 11.47 | 10.64 | 9.89 | -0.23 | 0.56 | 0.16 | 1.30 | 1.88 | 1.99 | 0.15 | -0.06 | -0.16 | 3.277 | 0.263 | 7.19 | 28.6 |
| 2.8 | 12.10 | 10.77 | 9.95 | -0.52 | 0.59 | 0.21 | 2.27 | 2.23 | 2.55 | 0.32 | 0.06 | 0.05 | 3.326 | 0.353 | 10.03 | 29.3 |
| 2.9 | 12.21 | 11.32 | 9.84 | -0.87 | 0.60 | 0.10 | 3.51 | 3.04 | 3.29 | 0.13 | 0.19 | 0.16 | 3.370 | 0.487 | 14.30 | 30.2 |
| 3.0 | 12.13 | 11.25 | 9.38 | -1.10 | 0.49 | 0.02 | 4.64 | 4.39 | 3.97 | -0.32 | 0.24 | 0.17 | 3.366 | 0.643 | 19.56 | 30.7 |
| 3.1 | 11.40 | 10.25 | 8.67 | -0.83 | 0.58 | 0.05 | 6.10 | 5.65 | 4.27 | -0.90 | 0.29 | 0.13 | 3.282 | 0.813 | 25.55 | 30.7 |
| 3.2 | 10.03 | 8.90 | 8.16 | -0.27 | 0.36 | 0.12 | 6.59 | 5.55 | 4.16 | -0.93 | 0.53 | 0.38 | 3.128 | 0.869 | 28.17 | 29.5 |
| 3.3 | 8.99 | 8.58 | 7.90 | -0.14 | 0.14 | -0.25 | 6.46 | 5.25 | 3.92 | -0.68 | 0.26 | 0.55 | 3.038 | 0.858 | 28.70 | 28.7 |
| 3.4 | 8.73 | 8.30 | 8.09 | -0.18 | 0.33 | -0.51 | 5.87 | 5.06 | 3.74 | -0.71 | 0.13 | 0.30 | 3.006 | 0.813 | 28.03 | 28.0 |
| 3.5 | 8.91 | 8.45 | 8.25 | -0.03 | 0.44 | -0.44 | 6.29 | 5.18 | 4.11 | -0.82 | 0.25 | 0.08 | 3.044 | 0.853 | 30.25 | 28.7 |
| 3.6 | 8.06 | 7.95 | 8.01 | 0.20 | 0.41 | -0.41 | 6.63 | 5.51 | 4.40 | -0.77 | 0.39 | 0.17 | 2.977 | 0.926 | 33.79 | 28.6 |
| 3.7 | 7.73 | 7.58 | 7.77 | 0.34 | 0.28 | -0.64 | 6.15 | 5.22 | 4.52 | -0.65 | 0.50 | 0.06 | 2.918 | 0.907 | 34.03 | 27.9 |
| 3.8 | 7.59 | 7.60 | 7.56 | 0.45 | 0.01 | -0.59 | 6.22 | 4.98 | 4.42 | -0.46 | 0.43 | -0.22 | 2.897 | 0.899 | 34.61 | 27.6 |
| 3.9 | 7.41 | 7.71 | 7.75 | 0.39 | -0.04 | -0.45 | 5.85 | 4.87 | 4.32 | -0.24 | 0.12 | -0.32 | 2.894 | 0.866 | 34.24 | 27.3 |
| 4.0 | 7.79 | 8.10 | 8.00 | 0.30 | 0.20 | -0.34 | 5.81 | 4.81 | 4.67 | -0.23 | -0.06 | -0.33 | 2.952 | 0.863 | 34.99 | 27.9 |
| 4.1 | 7.99 | 8.51 | 7.87 | 0.38 | 0.40 | -0.23 | 6.17 | 5.40 | 5.19 | -0.17 | 0.04 | -0.40 | 2.998 | 0.932 | 38.71 | 28.8 |
| 4.2 | 8.04 | 8.33 | 7.53 | 0.29 | 0.42 | -0.05 | 6.58 | 5.93 | 5.44 | 0.18 | 0.11 | -0.24 | 2.994 | 0.999 | 42.54 | 29.3 |
| 4.3 | 7.97 | 8.29 | 7.28 | -0.27 | 0.49 | -0.16 | 7.21 | 6.28 | 5.56 | 0.14 | 0.11 | -0.07 | 2.995 | 1.060 | 46.21 | 29.8 |
| 4.4 | 7.48 | 8.23 | 7.05 | -0.34 | 0.58 | -0.33 | 7.86 | 6.83 | 5.74 | -0.40 | 0.18 | -0.04 | 2.982 | 1.142 | 50.94 | 30.4 |
| 4.5 | 6.80 | 7.84 | 6.65 | -0.10 | 0.65 | -0.52 | 8.15 | 7.66 | 5.71 | -0.63 | 0.29 | -0.28 | 2.931 | 1.223 | 55.79 | 30.7 |
| 4.6 | 6.14 | 6.82 | 6.64 | 0.22 | 0.67 | -0.24 | 8.37 | 8.02 | 5.47 | -0.75 | 0.42 | -0.55 | 2.857 | 1.276 | 59.48 | 30.7 |
| 4.7 | 5.16 | 6.12 | 6.78 | 0.54 | 0.66 | -0.02 | 8.20 | 7.71 | 5.54 | -0.56 | 0.53 | -0.28 | 2.772 | 1.289 | 61.43 | 30.4 |
| 4.8 | 4.79 | 5.83 | 6.86 | 0.58 | 0.65 | -0.26 | 7.39 | 7.47 | 5.75 | -0.31 | 0.63 | -0.18 | 2.723 | 1.261 | 61.35 | 29.7 |
| 4.9 | 4.99 | 5.62 | 6.86 | 0.59 | 0.68 | -0.28 | 7.12 | 7.20 | 6.07 | -0.18 | 0.77 | -0.35 | 2.717 | 1.250 | 62.08 | 29.4 |
| 5.0 | 4.89 | 5.78 | 6.63 | 0.56 | 0.54 | -0.23 | 6.96 | 6.96 | 6.44 | -0.05 | 1.05 | -0.34 | 2.709 | 1.253 | 63.48 | 29.3 |
| 5.1 | 5.15 | 6.09 | 6.26 | 0.53 | 0.22 | -0.29 | 6.78 | 7.30 | 6.55 | 0.07 | 1.08 | -0.37 | 2.725 | 1.262 | 65.23 | 29.5 |
| 5.2 | 5.34 | 5.75 | 6.20 | 0.40 | 0.09 | -0.33 | 7.01 | 7.89 | 6.51 | 0.15 | 0.91 | -0.48 | 2.733 | 1.306 | 68.84 | 30.0 |
| 5.3 | 5.26 | 5.20 | 6.15 | 0.35 | 0.15 | -0.29 | 7.36 | 8.01 | 6.93 | 0.14 | 0.86 | -0.67 | 2.721 | 1.366 | 73.37 | 30.7 |
| 5.4 | 5.08 | 4.85 | 5.57 | 0.34 | 0.17 | -0.07 | 7.45 | 7.86 | 7.10 | 0.15 | 0.94 | -0.80 | 2.669 | 1.399 | 76.58 | 30.7 |
| 5.5 | 5.03 | 4.74 | 5.35 | 0.36 | 0.09 | 0.18 | 7.76 | 7.92 | 6.82 | 0.24 | 1.08 | -0.74 | 2.653 | 1.413 | 78.77 | 30.7 |
| 5.6 | 4.61 | 4.43 | 5.45 | 0.30 | -0.09 | 0.28 | 8.05 | 7.97 | 6.85 | 0.37 | 1.15 | -0.54 | 2.632 | 1.448 | 82.19 | 31.1 |
| 5.7 | 4.22 | 4.23 | 5.34 | 0.06 | -0.27 | 0.19 | 7.95 | 7.91 | 7.11 | 0.50 | 1.16 | -0.44 | 2.601 | 1.472 | 85.04 | 31.3 |
| 5.8 | 4.16 | 4.13 | 5.06 | -0.17 | -0.49 | 0.19 | 7.94 | 7.96 | 7.24 | 0.31 | 1.08 | -0.50 | 2.584 | 1.492 | 87.73 | 31.5 |
| 5.9 | 4.03 | 3.96 | 4.80 | -0.16 | -0.62 | 0.28 | 8.09 | 8.13 | 7.18 | 0.14 | 0.87 | -0.45 | 2.564 | 1.521 | 90.95 | 31.8 |
| 6.0 | 3.76 | 3.58 | 4.77 | -0.11 | -0.55 | 0.29 | 8.30 | 8.34 | 7.05 | 0.10 | 0.68 | -0.33 | 2.540 | 1.554 | 94.50 | 32.2 |
| 6.1 | 3.42 | 3.07 | 4.96 | -0.15 | -0.49 | 0.11 | 8.36 | 8.27 | 7.13 | 0.06 | 0.72 | -0.28 | 2.511 | 1.577 | 97.50 | 32.4 |
| 6.2 | 3.18 | 2.83 | 5.01 | -0.10 | -0.57 | 0.08 | 8.41 | 7.98 | 7.48 | 0.00 | 0.70 | -0.49 | 2.493 | 1.596 | 100.28 | 32.6 |
| 6.3 | 2.86 | 2.74 | 4.83 | -0.11 | -0.57 | 0.27 | 8.57 | 7.89 | 7.88 | -0.01 | 0.63 | -0.55 | 2.480 | 1.635 | 104.42 | 33.1 |
| 6.4 | 2.36 | 2.62 | 4.58 | -0.08 | -0.55 | 0.31 | 8.54 | 7.82 | 8.08 | -0.05 | 0.67 | -0.43 | 2.443 | 1.667 | 108.14 | 33.5 |
| 6.5 | 2.04 | 2.60 | 4.51 | -0.10 | -0.69 | 0.26 | 8.33 | 7.82 | 8.38 | -0.02 | 0.73 | -0.45 | 2.427 | 1.685 | 111.01 | 33.7 |
| 6.6 | 1.86 | 2.44 | 4.12 | -0.19 | -0.87 | 0.27 | 8.13 | 7.96 | 8.89 | -0.14 | 0.63 | -0.55 | 2.408 | 1.729 | 115.66 | 34.3 |
| 6.7 | 1.88 | 2.30 | 3.61 | -0.04 | -0.92 | 0.42 | 8.09 | 7.98 | 9.14 | -0.31 | 0.40 | -0.66 | 2.387 | 1.761 | 119.56 | 34.6 |
| 6.8 | 1.68 | 2.19 | 3.08 | 0.16 | -0.83 | 0.65 | 8.36 | 8.21 | 9.34 | -0.25 | 0.34 | -0.60 | 2.373 | 1.820 | 125.43 | 35.5 |
| 6.9 | 1.14 | 1.76 | 2.54 | 0.22 | -0.93 | 0.66 | 8.48 | 8.51 | 9.47 | -0.11 | 0.32 | -0.51 | 2.326 | 1.896 | 132.61 | 36.7 |
| 7.0 | 0.58 | 1.23 | 1.86 | 0.20 | -0.99 | 0.90 | 8.19 | 8.46 | 9.63 | 0.02 | 0.10 | -0.57 | 2.244 | 1.953 | 138.53 | 37.6 |
| 7.1 | 0.43 | 0.83 | 0.90 | 0.04 | -0.84 | 1.14 | 7.79 | 8.45 | 9.32 | 0.09 | -0.09 | -0.23 | 2.152 | 1.979 | 142.39 | 38.1 |
| 7.2 | 0.43 | 0.25 | 0.59 | -0.04 | -0.68 | 1.02 | 7.67 | 8.28 | 8.61 | -0.07 | -0.12 | 0.02 | 2.076 | 1.972 | 143.88 | 38.0 |
| 7.3 | 0.25 | -0.06 | 0.57 | 0.09 | -0.57 | 1.00 | 7.72 | 7.88 | 8.32 | -0.12 | -0.07 | 0.15 | 2.028 | 1.965 | 145.42 | 38.0 |
| 7.4 | -0.09 | -0.28 | 0.46 | 0.12 | -0.56 | 0.91 | 7.69 | 7.72 | 8.26 | -0.05 | 0.01 | 0.33 | 1.990 | 1.983 | 148.70 | 38.5 |
| 7.5 | -0.46 | -0.63 | 0.17 | 0.11 | -0.58 | 0.80 | 7.44 | 7.36 | 8.21 | 0.00 | 0.05 | 0.40 | 1.920 | 1.998 | 151.88 | 39.0 |
| 7.6 | -0.60 | -0.70 | -0.18 | 0.01 | -0.71 | 0.78 | 7.16 | 7.05 | 8.00 | 0.01 | 0.08 | 0.46 | 1.861 | 1.989 | 153.20 | 39.0 |
| 7.7 | -0.73 | -0.87 | -0.33 | 0.00 | -0.77 | 0.70 | 7.00 | 6.79 | 7.76 | -0.11 | -0.07 | 0.63 | 1.813 | 1.982 | 154.66 | 39.1 |
| 7.8 | -0.85 | -0.91 | -0.49 | 0.06 | -0.75 | 0.54 | 6.85 | 6.47 | 7.63 | -0.14 | -0.15 | 0.73 | 1.771 | 1.972 | 155.88 | 39.1 |
| 7.9 | -1.04 | -0.87 | -0.73 | 0.15 | -0.75 | 0.35 | 6.80 | 6.28 | 7.59 | -0.20 | -0.22 | 0.80 | 1.742 | 1.979 | 158.42 | 39.3 |
| 8.0 | -1.39 | -0.91 | -1.13 | 0.28 | -0.76 | 0.11 | 6.63 | 6.21 | 7.35 | -0.12 | -0.34 | 0.71 | 1.686 | 1.996 | 161.88 | 40.0 |
| 8.1 | -1.67 | -1.03 | -1.23 | 0.28 | -0.70 | 0.09 | 6.28 | 6.07 | 6.98 | 0.04 | -0.47 | 0.57 | 1.623 | 1.985 | 162.98 | 40.3 |
| 8.2 | -1.78 | -1.06 | -1.33 | 0.19 | -0.63 | 0.05 | 5.83 | 5.95 | 6.92 | 0.06 | -0.58 | 0.55 | 1.580 | 1.972 | 163.90 | 40.4 |
| 8.3 | -1.71 | -1.22 | -1.65 | 0.20 | -0.48 | 0.04 | 5.50 | 5.93 | 6.73 | 0.03 | -0.74 | 0.47 | 1.536 | 1.971 | 165.78 | 40.8 |
| 8.4 | -1.69 | -1.44 | -1.89 | 0.26 | -0.19 | 0.06 | 5.30 | 5.68 | 6.46 | 0.07 | -0.78 | 0.54 | 1.479 | 1.965 | 167.33 | 41.1 |
| 8.5 | -1.67 | -1.48 | -2.14 | 0.26 | 0.01 | -0.10 | 5.02 | 5.46 | 6.05 | 0.19 | -0.60 | 0.57 | 1.418 | 1.943 | 167.37 | 41.1 |
| 8.6 | -1.52 | -1.58 | -2.14 | 0.16 | 0.04 | -0.23 | 4.83 | 5.29 | 5.56 | 0.30 | -0.44 | 0.43 | 1.372 | 1.906 | 166.10 | 40.7 |
| 8.7 | -1.45 | -1.66 | -1.94 | 0.01 | 0.01 | -0.18 | 4.78 | 5.02 | 5.30 | 0.29 | -0.38 | 0.29 | 1.346 | 1.869 | 164.83 | 40.1 |
| 8.8 | -1.49 | -1.62 | -1.88 | -0.04 | 0.06 | -0.13 | 4.72 | 4.79 | 5.21 | 0.22 | -0.33 | 0.29 | 1.327 | 1.850 | 165.00 | 39.9 |
| 8.9 | -1.52 | -1.61 | -1.91 | -0.08 | 0.04 | -0.15 | 4.55 | 4.61 | 5.16 | 0.20 | -0.24 | 0.30 | 1.300 | 1.836 | 165.62 | 39.9 |
| 9.0 | -1.44 | -1.52 | -2.12 | -0.12 | 0.03 | -0.20 | 4.42 | 4.41 | 5.01 | 0.17 | -0.24 | 0.25 | 1.269 | 1.818 | 165.85 | 39.8 |
| 9.1 | -1.39 | -1.41 | -2.12 | -0.17 | 0.06 | -0.17 | 4.37 | 4.38 | 4.65 | 0.13 | -0.19 | 0.19 | 1.248 | 1.789 | 165.00 | 39.4 |
| 9.2 | -1.40 | -1.46 | -2.08 | -0.20 | 0.05 | -0.17 | 4.34 | 4.34 | 4.54 | 0.04 | -0.13 | 0.19 | 1.236 | 1.782 | 166.14 | 39.4 |
| 9.3 | -1.42 | -1.44 | -2.12 | -0.17 | 0.00 | -0.15 | 4.27 | 4.20 | 4.31 | -0.06 | -0.09 | 0.14 | 1.206 | 1.764 | 166.32 | 39.5 |
| 9.4 | -1.41 | -1.36 | -2.01 | -0.10 | -0.03 | -0.11 | 4.24 | 4.20 | 4.13 | -0.12 | -0.08 | 0.17 | 1.202 | 1.743 | 166.04 | 39.1 |
| 9.5 | -1.46 | -1.46 | -1.99 | -0.02 | -0.06 | -0.17 | 4.28 | 4.25 | 4.09 | -0.13 | -0.08 | 0.18 | 1.199 | 1.753 | 168.83 | 39.4 |
| 9.6 | -1.64 | -1.61 | -2.07 | 0.06 | -0.09 | -0.21 | 4.25 | 4.16 | 3.93 | -0.10 | -0.10 | 0.13 | 1.163 | 1.768 | 172.07 | 40.4 |
| 9.7 | -1.80 | -1.70 | -2.06 | 0.10 | -0.08 | -0.19 | 4.12 | 3.99 | 3.71 | -0.01 | -0.13 | 0.04 | 1.119 | 1.762 | 173.25 | 41.1 |
| 9.8 | -1.96 | -1.69 | -1.95 | 0.02 | -0.07 | -0.11 | 3.90 | 3.85 | 3.56 | 0.05 | -0.11 | 0.04 | 1.083 | 1.742 | 173.08 | 41.3 |
| 9.9 | -1.94 | -1.78 | -1.89 | -0.01 | -0.08 | -0.08 | 3.63 | 3.80 | 3.51 | 0.01 | -0.11 | 0.07 | 1.055 | 1.728 | 173.35 | 41.5 |
| 10.0 | -1.87 | -1.81 | -1.87 | 0.00 | -0.09 | -0.11 | 3.49 | 3.57 | 3.44 | -0.02 | -0.10 | 0.11 | 1.027 | 1.704 | 172.69 | 41.4 |
| 10.1 | -1.85 | -1.77 | -1.90 | 0.01 | -0.11 | -0.13 | 3.40 | 3.50 | 3.40 | -0.01 | -0.14 | 0.08 | 1.014 | 1.693 | 173.33 | 41.5 |
| 10.2 | -1.84 | -1.82 | -1.95 | 0.02 | -0.07 | -0.13 | 3.31 | 3.38 | 3.27 | -0.02 | -0.17 | 0.07 | 0.985 | 1.686 | 174.28 | 41.9 |
| 10.3 | -1.88 | -1.84 | -1.95 | 0.03 | -0.04 | -0.14 | 3.20 | 3.25 | 3.11 | -0.01 | -0.15 | 0.07 | 0.953 | 1.673 | 174.64 | 42.4 |
| 10.4 | -1.86 | -1.84 | -1.89 | 0.02 | -0.03 | -0.17 | 3.06 | 3.12 | 3.00 | 0.00 | -0.13 | 0.04 | 0.928 | 1.650 | 173.94 | 42.4 |
| 10.5 | -1.84 | -1.83 | -1.89 | 0.01 | -0.07 | -0.16 | 2.94 | 2.97 | 2.95 | 0.00 | -0.08 | -0.02 | 0.903 | 1.634 | 173.87 | 42.6 |
| 10.6 | -1.78 | -1.75 | -1.91 | 0.02 | -0.13 | -0.09 | 2.86 | 2.84 | 2.83 | 0.00 | -0.14 | -0.03 | 0.883 | 1.610 | 172.93 | 42.5 |
| 10.7 | -1.78 | -1.68 | -1.88 | 0.03 | -0.08 | -0.09 | 2.77 | 2.82 | 2.72 | 0.00 | -0.20 | 0.01 | 0.870 | 1.593 | 172.71 | 42.4 |
| 10.8 | -1.74 | -1.71 | -1.90 | 0.02 | -0.04 | -0.10 | 2.70 | 2.80 | 2.63 | 0.02 | -0.19 | -0.01 | 0.854 | 1.585 | 173.49 | 42.7 |
| 10.9 | -1.73 | -1.76 | -1.87 | -0.02 | -0.02 | -0.08 | 2.63 | 2.72 | 2.46 | 0.02 | -0.20 | -0.02 | 0.827 | 1.573 | 173.82 | 43.2 |
| 11.0 | -1.73 | -1.80 | -1.80 | -0.02 | 0.02 | -0.07 | 2.59 | 2.58 | 2.38 | -0.04 | -0.18 | -0.02 | 0.807 | 1.558 | 173.72 | 43.4 |
| 11.1 | -1.78 | -1.76 | -1.78 | 0.03 | 0.03 | -0.06 | 2.50 | 2.44 | 2.29 | -0.06 | -0.16 | -0.03 | 0.781 | 1.544 | 173.74 | 43.9 |
| 11.2 | -1.79 | -1.73 | -1.74 | 0.07 | 0.03 | -0.03 | 2.36 | 2.37 | 2.19 | -0.04 | -0.14 | -0.02 | 0.756 | 1.525 | 173.06 | 44.1 |
| 11.3 | -1.74 | -1.72 | -1.68 | 0.07 | 0.03 | -0.03 | 2.24 | 2.27 | 2.10 | 0.00 | -0.13 | 0.02 | 0.734 | 1.501 | 171.88 | 44.2 |
| 11.4 | -1.70 | -1.71 | -1.60 | 0.06 | 0.03 | -0.07 | 2.17 | 2.16 | 2.02 | 0.02 | -0.12 | 0.02 | 0.717 | 1.477 | 170.68 | 44.1 |
| 11.5 | -1.67 | -1.65 | -1.53 | 0.05 | 0.02 | -0.07 | 2.10 | 2.04 | 2.01 | 0.02 | -0.12 | -0.01 | 0.705 | 1.453 | 169.40 | 43.8 |
| 11.6 | -1.66 | -1.57 | -1.54 | 0.05 | 0.04 | -0.05 | 2.01 | 1.97 | 2.00 | 0.03 | -0.13 | -0.01 | 0.693 | 1.438 | 169.11 | 43.8 |
| 11.7 | -1.59 | -1.52 | -1.55 | 0.03 | 0.05 | -0.06 | 1.92 | 1.93 | 1.94 | 0.04 | -0.12 | -0.02 | 0.680 | 1.420 | 168.38 | 43.8 |
| 11.8 | -1.57 | -1.50 | -1.55 | 0.01 | 0.06 | -0.04 | 1.91 | 1.90 | 1.85 | 0.04 | -0.10 | -0.03 | 0.669 | 1.410 | 168.66 | 44.0 |
| 11.9 | -1.60 | -1.48 | -1.53 | 0.01 | 0.05 | -0.03 | 1.80 | 1.81 | 1.75 | 0.01 | -0.08 | -0.01 | 0.641 | 1.395 | 168.30 | 44.7 |
| 12.0 | -1.51 | -1.41 | -1.47 | 0.03 | 0.05 | -0.04 | 1.70 | 1.77 | 1.66 | 0.01 | -0.09 | -0.01 | 0.628 | 1.363 | 165.79 | 44.3 |
| 12.5 | -1.36 | -1.31 | -1.28 | 0.00 | 0.01 | -0.01 | 1.45 | 1.52 | 1.41 | 0.04 | -0.02 | -0.05 | 0.570 | 1.281 | 162.32 | 44.5 |
| 13.0 | -1.21 | -1.24 | -1.10 | -0.01 | 0.01 | -0.01 | 1.20 | 1.24 | 1.23 | 0.01 | -0.08 | -0.04 | 0.509 | 1.202 | 158.34 | 45.3 |
| 13.5 | -1.01 | -1.01 | -0.93 | 0.01 | 0.04 | 0.00 | 0.97 | 1.00 | 1.02 | 0.00 | -0.03 | -0.01 | 0.456 | 1.092 | 149.42 | 44.9 |
| 14.0 | -0.81 | -0.84 | -0.79 | 0.01 | 0.03 | 0.01 | 0.80 | 0.83 | 0.87 | -0.01 | -0.04 | -0.02 | 0.419 | 0.995 | 141.14 | 44.3 |
| 14.5 | -0.64 | -0.66 | -0.62 | 0.02 | 0.03 | 0.01 | 0.71 | 0.72 | 0.77 | 0.01 | -0.02 | -0.01 | 0.408 | 0.898 | 132.02 | 41.5 |
| 15.0 | -0.49 | -0.49 | -0.47 | 0.00 | 0.03 | 0.00 | 0.65 | 0.67 | 0.67 | 0.01 | 0.00 | 0.00 | 0.411 | 0.808 | 122.84 | 37.8 |
| 15.5 | -0.41 | -0.43 | -0.42 | 0.00 | 0.02 | -0.01 | 0.61 | 0.65 | 0.67 | 0.00 | -0.01 | 0.00 | 0.417 | 0.771 | 121.13 | 35.9 |
| 16.0 | -0.31 | -0.32 | -0.32 | 0.00 | 0.02 | 0.00 | 0.58 | 0.59 | 0.60 | 0.00 | -0.01 | 0.01 | 0.419 | 0.700 | 113.52 | 33.0 |
| 16.5 | -0.25 | -0.24 | -0.23 | 0.01 | 0.02 | 0.00 | 0.54 | 0.55 | 0.56 | 0.01 | 0.00 | -0.01 | 0.425 | 0.648 | 108.35 | 30.7 |
| 17.0 | -0.19 | -0.19 | -0.18 | 0.00 | 0.01 | 0.00 | 0.49 | 0.50 | 0.50 | 0.01 | 0.00 | 0.01 | 0.414 | 0.598 | 102.97 | 29.8 |
| 17.5 | -0.11 | -0.12 | -0.11 | 0.00 | 0.02 | -0.01 | 0.44 | 0.45 | 0.47 | 0.00 | 0.00 | 0.00 | 0.421 | 0.539 | 95.68 | 27.1 |
| 18.0 | -0.05 | -0.06 | -0.05 | 0.01 | 0.01 | -0.01 | 0.41 | 0.41 | 0.43 | 0.00 | 0.00 | 0.00 | 0.431 | 0.488 | 89.03 | 24.6 |
| 18.5 | 0.00 | -0.01 | -0.01 | 0.01 | 0.01 | -0.01 | 0.39 | 0.39 | 0.40 | 0.00 | 0.01 | 0.00 | 0.439 | 0.446 | 83.65 | 22.7 |
| 19.0 | 0.04 | 0.04 | 0.05 | 0.01 | 0.00 | 0.00 | 0.38 | 0.36 | 0.38 | 0.01 | 0.01 | -0.01 | 0.459 | 0.405 | 78.05 | 20.0 |
| 19.5 | 0.08 | 0.08 | 0.09 | 0.00 | 0.00 | 0.00 | 0.34 | 0.33 | 0.35 | 0.01 | 0.01 | 0.00 | 0.465 | 0.364 | 71.84 | 18.3 |
| 20.0 | 0.12 | 0.13 | 0.12 | 0.01 | -0.01 | 0.00 | 0.31 | 0.31 | 0.32 | 0.01 | 0.00 | 0.00 | 0.480 | 0.327 | 66.28 | 16.4 |
| 20.5 | 0.16 | 0.17 | 0.16 | 0.00 | 0.00 | 0.00 | 0.29 | 0.29 | 0.30 | 0.01 | 0.00 | 0.00 | 0.496 | 0.293 | 60.92 | 14.6 |
| 21.0 | 0.19 | 0.20 | 0.20 | 0.00 | 0.00 | 0.00 | 0.27 | 0.27 | 0.28 | 0.01 | 0.00 | 0.00 | 0.514 | 0.263 | 56.06 | 13.0 |
| 21.5 | 0.22 | 0.23 | 0.23 | 0.00 | 0.00 | 0.00 | 0.24 | 0.25 | 0.26 | 0.00 | 0.00 | 0.00 | 0.533 | 0.237 | 51.55 | 11.4 |
| 22.0 | 0.26 | 0.26 | 0.26 | 0.00 | 0.00 | 0.00 | 0.23 | 0.23 | 0.24 | 0.00 | 0.00 | 0.00 | 0.551 | 0.214 | 47.80 | 10.1 |
| 22.5 | 0.28 | 0.29 | 0.28 | 0.00 | 0.00 | 0.00 | 0.21 | 0.22 | 0.23 | 0.00 | 0.00 | 0.00 | 0.565 | 0.193 | 44.07 | 9.1 |
| 23.0 | 0.31 | 0.31 | 0.31 | 0.00 | 0.00 | 0.00 | 0.20 | 0.20 | 0.21 | 0.01 | 0.00 | 0.00 | 0.584 | 0.174 | 40.52 | 8.0 |

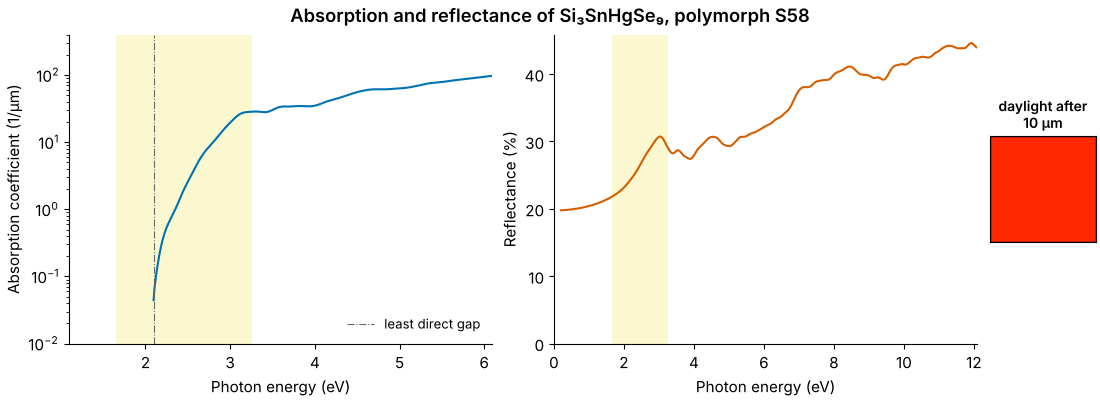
The absorption coefficient of the mean permittivity (left), and the reflectance face on as a mean over polarisations, smoothed by 0.05 eV (middle), moved up by 0.51 eV to HSE06's gap. Yellow marks the visible range. The square is the colour of daylight after 10 µm of the crystal, with no loss to reflection.

Daylight that has passed 10 µm of the crystal has the CIELAB coordinates L* 57, a* 78, b* 98, which is orange. With no shift it has L* 0, a* 0, b* 0, which is black. Daylight and the eye are the CIE's standards, D65 and the observer of 1931.

These are the most prominent peaks of the mean ε₂ between bands below 12 eV, after smoothing by 0.1 eV. The shares are those of the transitions within 0.25 eV of each, by the shells on which they start and end.

| Energy (eV) | ε₂ | Largest shares |
| --- | --- | --- |
| 6.92 | 8.72 | Se p → Se p 30%, Se p → Si p 14% and Se p → Se d 9% |

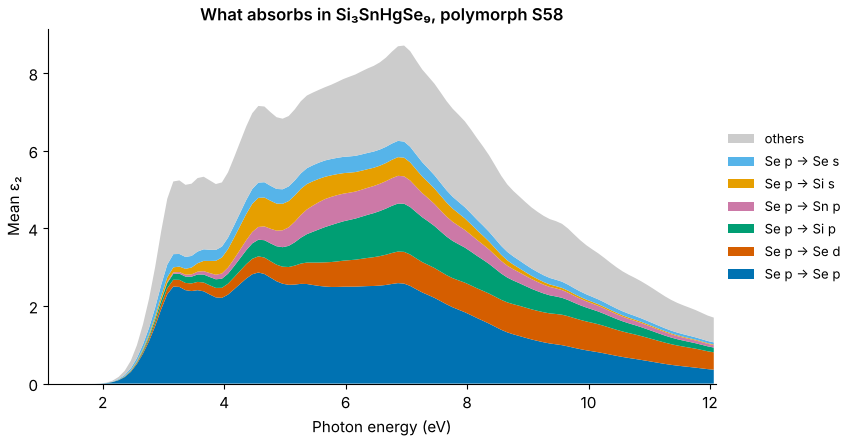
The mean ε₂, moved up by 0.51 eV to HSE06's gap, smoothed by 0.1 eV and split by the shells on which its transitions start and end. The shares are those at the coarser mesh's points, by the states' weights in the atoms' spheres.

#### Energy loss and films

A fast electron loses energy in proportion to −Im(1/ε), which peaks at a plasmon, where ε₁ passes through zero. A peak at which ε₁ stays far from zero comes from transitions between bands, and the main plasmon can lie above the range shown. Local fields, which are left out, move such peaks, and transitions above 30 eV count here only by their static part.

A free-standing film of thickness d passes the share |(1 − r²) e^(iδ) / (1 − r² e^(2iδ))|² of the light, with r = (√ε − 1)/(√ε + 1) and δ = 2π √ε d/λ. The table gives it in %, for the mean permittivity.

| Wavelength (nm) | 50 nm | 200 nm | 1000 nm |
| --- | --- | --- | --- |
| 193 | 0.3 | 0.0 | 0.0 |
| 248 | 2.6 | 0.0 | 0.0 |
| 355 | 13.7 | 0.1 | 0.0 |
| 405 | 17.7 | 0.5 | 0.0 |
| 486 | 34.6 | 22.1 | 1.8 |
| 589 | 37.9 | 96.6 | 70.0 |
| 656 | 41.0 | 52.2 | 41.4 |
| 1064 | 60.2 | 100.0 | 99.7 |
| 1550 | 75.3 | 52.4 | 46.9 |
| 2500 | 88.6 | 46.3 | 91.2 |

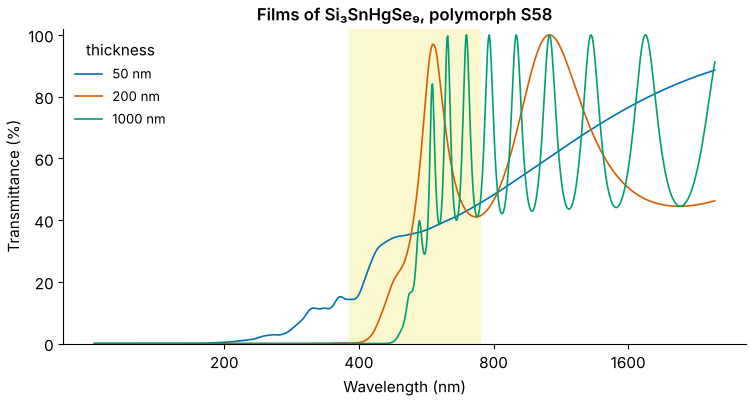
The transmittance of free-standing films of fine grains, with their interference fringes, moved up by 0.51 eV to HSE06's gap. Yellow marks the visible range.

#### Refractive index

Under the gap the principal indices are the roots of the tensor's eigenvalues, and the birefringence is the greatest less the least. The lattice's part, which lowers the index in the infrared, is left out.

| Wavelength (nm) | Least | Middle | Greatest | Mean | Birefringence |
| --- | --- | --- | --- | --- | --- |
| 656 | 2.733 | 2.814 | 2.895 | 2.814 | 0.162 |
| 1064 | 2.595 | 2.666 | 2.741 | 2.667 | 0.145 |
| 1550 | 2.561 | 2.629 | 2.701 | 2.630 | 0.140 |
| 2500 | 2.544 | 2.610 | 2.681 | 2.612 | 0.137 |
| 5000 | 2.536 | 2.601 | 2.672 | 2.603 | 0.136 |

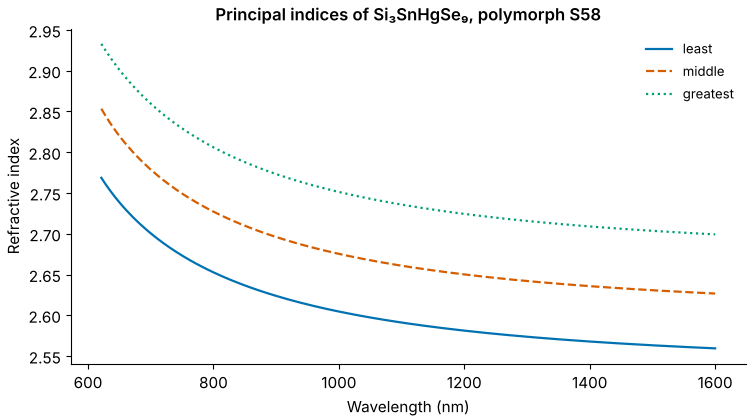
The three principal refractive indices where the crystal doesn't absorb by direct transitions, moved up by 0.51 eV to HSE06's gap. The lattice's part is left out.

Up to 1.57 eV the mean permittivity fits Sellmeier's form n² = 3.6585 + 3.1066 λ²/(λ² − 0.11547), with λ in µm, and misses by 2.4e-04 as a root mean square. From it come the group index, n − λ dn/dλ, and the dispersion of the group velocity, λ³/(2πc²) d²n/dλ². The lattice's part, which turns the dispersion negative in the infrared, is left out.

| Wavelength (nm) | Index | Group index | Dispersion (fs²/mm) |
| --- | --- | --- | --- |
| 1064 | 2.668 | 2.815 | 943 |
| 1550 | 2.631 | 2.694 | 546 |
| 2500 | 2.612 | 2.635 | 310 |

#### As a solar absorber

A film of thickness d with a mirror behind it absorbs the share 1 − exp(−2αd) of each energy in the standard spectrum AM1.5G (ASTM G173, 1000 W/m²), which gives its short-circuit current J. Its dark current is taken as the emission of a perfect absorber with its gap of 2.0957 eV, without spin–orbit coupling, at 300 K: J₀ = 2πq (kT)³ (x² + 2x + 2) exp(−x)/(h³c²) = 1.15e-29 mA/cm², with q the electron's charge and x the gap over kT. So a weak edge lowers the current, and isn't allowed to raise the open-circuit voltage, V = kT ln(J/J₀ + 1)/q. The efficiency is the greatest power on the diode's curve, J × V × the fill factor, over the sunlight's. All the sunlight above the gap would give 12.6 mA/cm² and 20.8%, which is Shockley and Queisser's limit. Defects, reflection and transport are left out.

| Thickness (nm) | J (mA/cm²) | Share of the light above the gap (%) | V (V) | Fill factor | Efficiency (%) |
| --- | --- | --- | --- | --- | --- |
| 50 | 4.46 | 35 | 1.761 | 0.924 | 7.3 |
| 100 | 5.93 | 47 | 1.769 | 0.925 | 9.7 |
| 200 | 7.37 | 59 | 1.774 | 0.925 | 12.1 |
| 500 | 9.15 | 73 | 1.780 | 0.925 | 15.1 |
| 1000 | 10.33 | 82 | 1.783 | 0.925 | 17.0 |
| 2000 | 11.27 | 90 | 1.785 | 0.925 | 18.6 |
| 5000 | 12.06 | 96 | 1.787 | 0.925 | 19.9 |

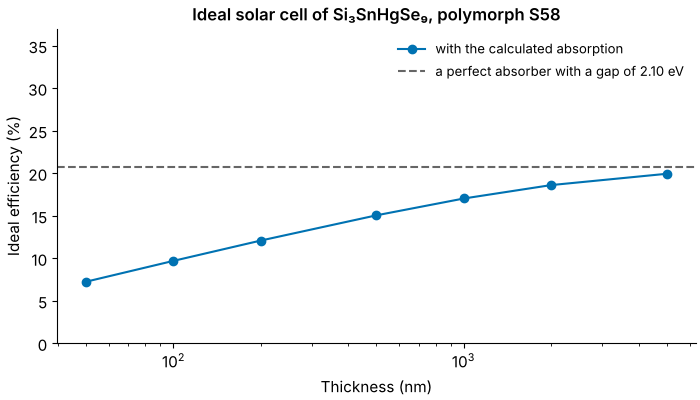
An ideal solar cell's efficiency against the film's thickness, with two passes of the light and a perfect absorber's dark current.

#### Error bars

Each value was found again from the coarser mesh's spectrum, and with the gap raised by its own error bar. Its error bar is the root of the sum of the two changes' squares. That covers the sampling of the Brillouin zone alone. The last column has each value with r²SCAN+rVV10's own gap, and so shows how much it hangs on the functional. Neither covers excitons, local fields or the lattice's motion.

|  | Finer mesh | Coarser mesh | Gap raised by its error bar | ± | With no shift |
| --- | --- | --- | --- | --- | --- |
| Mean electronic permittivity after the shift | 6.765 | 6.770 | 6.751 | 0.014 | 7.386 |
| Least principal permittivity | 6.418 | 6.439 | 6.405 | 0.025 | 6.985 |
| Greatest principal permittivity | 7.124 | 7.128 | 7.109 | 0.015 | 7.801 |
| Mean index at 1064 nm | 2.6673 | 2.6685 | 2.6641 | 0.0034 | 2.8208 |
| Birefringence at 1064 nm without local fields | 0.1453 | 0.1409 | 0.1449 | 0.0044 | 0.1633 |
| Energy at which absorption first reaches 1 per µm (eV) | 2.352 | 2.355 | 2.364 | 0.012 | 1.878 |
| Absorption 0.5 eV above the least direct gap (1/µm) | 4.39 | 4.01 | 4.42 | 0.38 | 3.48 |
| Absorption 1 eV above the least direct gap (1/µm) | 25.31 | 25.94 | 25.42 | 0.64 | 20.92 |
| Ideal solar efficiency of a 500 nm film (%) | 15.05 | 14.97 | 14.85 | 0.22 | 22.71 |
| Ideal solar efficiency of a 2 µm film (%) | 18.61 | 18.06 | 18.36 | 0.60 | 27.51 |
| Solar limit of a perfect absorber with the same gap (%) | 20.78 | 20.78 | 20.52 | 0.26 | 30.85 |
| Reflectance at 589 nm (%) | 23.74 | 23.77 | 23.65 | 0.10 | 28.47 |

The error bar of HSE06's gaps is the 0.0126 eV between its two meshes, and covers the mesh alone.

#### Limits

The shift rests on HSE06. Another hybrid can give another gap, which the error bars don't cover.

Local fields differ between the axes, so they can change the birefringence by far more than its error bar here. A self-consistent response to a field includes them, and this spectrum doesn't.

Gaussians at a few k-points give the absorption just above the edge as separate bumps, and what they spill under the least direct gap is cut from ε₂ but kept in ε₁. So the onset and any thin film's efficiency are rough.

```

with frozen cores the oscillator strengths can add up to more than the valence electrons, as the negative terms from the core's levels are missing
local fields are still left out, and the other values, tables and pictures keep the first bands
```

Further known sources of error: the limited number of empty bands.

## Carrier masses, polarons and mobility

The bands are VASP's, in r²SCAN, with a Hubbard U where the polymorph has one.

### Carrier masses, polarons and mobility of Si3SnHgSe9 (S58)

State S64 stands for the polymorph. Values are also given for S58, which has no share of its own.

### Ordering S64

#### The bands

The cell, in Å, is the one relaxed in r²SCAN+rVV10, with 28 atoms. Tensors below are in its Cartesian frame, directions in square brackets are the nearest short multiples of its vectors, within 8°, and k-points are fractions of its reciprocal vectors.

```
    6.7021     0.0015     0.0258
    3.3343     5.8407    -0.0037
    2.2768    -1.2542    19.4995
```

The density was found in r²SCAN without spin–orbit coupling, in VASP, with plane waves to 500 eV on a 5×5×2 mesh. rVV10, which serves the forces, is left out.

VASP printed these iterations, with the energy, its change and the residuals:

```
       N       E                     dE             d eps       ncg     rms          rms(c)
DAV:   1    -0.470477688832E+03   -0.47048E+03   -0.45653E+00 10136   0.111E+01    0.407E+00
DAV:   2    -0.470401426638E+03    0.76262E-01   -0.42879E-01 12648   0.526E+00    0.296E+00
DAV:   3    -0.470399257528E+03    0.21691E-02   -0.15409E-01 11992   0.171E+00    0.117E+00
DAV:   4    -0.470400454624E+03   -0.11971E-02   -0.17554E-02 12240   0.900E-01    0.285E-01
DAV:   5    -0.470400516767E+03   -0.62143E-04   -0.24094E-03 10864   0.208E-01    0.112E-01
DAV:   6    -0.470400336213E+03    0.18055E-03   -0.15985E-04  6560   0.154E-01    0.464E-02
DAV:   7    -0.470400339552E+03   -0.33385E-05   -0.67215E-05  5264   0.139E-01    0.192E-02
DAV:   8    -0.470400316834E+03    0.22718E-04   -0.53309E-05  4976   0.130E-01    0.755E-03
DAV:   9    -0.470400314149E+03    0.26846E-05   -0.37870E-05  4872   0.132E-01
   1 F= -.47040031E+03 E0= -.47040031E+03  d E =-.201840E-65
```

Transport needs the bands' slopes within a few kT of each edge, which a uniform mesh smooths over where a valley is narrow. So the levels were found on an 8×8×2 mesh, and its spacing was then halved, up to three times, wherever a band bends sharply near an edge. That gave 275 distinct k-points, 68 of them on the uniform mesh. 16 valence and 6 conduction bands come within 1.2 eV of the edges, and BoltzTraP2 fitted each by a Fourier series that reaches 172 Å in real space.

These are the levels in eV that VASP returned at the 160 k-points that come nearest to either edge, with the nearest first. V1 is the highest valence level and C1 the lowest conduction level.

| k | V3 | V2 | V1 | C1 | C2 | C3 |
| --- | --- | --- | --- | --- | --- | --- |
| (0, 0, 0) | 2.0141 | 2.2197 | 2.2355 | 3.8364 | 4.1593 | 4.4802 |
| (0, 0.031, 0) | 2.0079 | 2.1939 | 2.2453 | 3.8527 | 4.1686 | 4.4912 |
| (0, 0.031, −0.125) | 2.0074 | 2.1896 | 2.2451 | 3.8617 | 4.1639 | 4.4897 |
| (0, 0.031, 0.125) | 1.9977 | 2.1960 | 2.2436 | 3.8660 | 4.1593 | 4.4894 |
| (0.031, 0.031, 0) | 2.0117 | 2.1914 | 2.2436 | 3.8543 | 4.1684 | 4.4884 |
| (0, 0.031, −0.25) | 1.9967 | 2.1861 | 2.2434 | 3.8895 | 4.1462 | 4.4858 |
| (0.031, 0.031, −0.125) | 2.0025 | 2.1870 | 2.2432 | 3.8672 | 4.1600 | 4.4869 |
| (0.031, 0.031, 0.125) | 2.0094 | 2.1941 | 2.2425 | 3.8638 | 4.1632 | 4.4862 |
| (0.031, −0.031, 0) | 1.9838 | 2.1937 | 2.2422 | 3.8847 | 4.1853 | 4.5186 |
| (0.031, −0.031, 0.125) | 1.9908 | 2.1905 | 2.2422 | 3.8894 | 4.1847 | 4.5169 |
| (0, 0.062, 0) | 1.9884 | 2.1551 | 2.2420 | 3.8983 | 4.1944 | 4.5222 |
| (0.031, 0.031, −0.25) | 1.9877 | 2.1838 | 2.2417 | 3.8974 | 4.1399 | 4.4828 |
| (0, 0.031, −0.375) | 1.9833 | 2.1854 | 2.2413 | 3.9244 | 4.1210 | 4.4819 |
| (0, 0.031, 0.25) | 1.9838 | 2.1950 | 2.2411 | 3.8968 | 4.1385 | 4.4854 |
| (0.031, −0.031, 0.25) | 1.9861 | 2.1869 | 2.2405 | 3.9126 | 4.1709 | 4.5129 |
| (0.031, 0.031, 0.25) | 1.9983 | 2.1935 | 2.2404 | 3.8920 | 4.1452 | 4.4819 |
| (0.031, −0.031, −0.125) | 1.9688 | 2.1948 | 2.2401 | 3.9006 | 4.1731 | 4.5168 |
| (0.031, 0.031, −0.375) | 1.9777 | 2.1836 | 2.2400 | 3.9317 | 4.1155 | 4.4785 |
| (0, 0.031, 0.5) | 1.9747 | 2.1877 | 2.2398 | 3.9450 | 4.1041 | 4.4802 |
| (0, 0.031, 0.375) | 1.9747 | 2.1915 | 2.2396 | 3.9311 | 4.1139 | 4.4816 |
| (0.031, 0.031, 0.375) | 1.9855 | 2.1902 | 2.2390 | 3.9269 | 4.1203 | 4.4780 |
| (0.031, 0.031, 0.5) | 1.9773 | 2.1862 | 2.2390 | 3.9466 | 4.1047 | 4.4766 |
| (0, 0.062, 0.25) | 1.9643 | 2.1574 | 2.2383 | 3.9419 | 4.1629 | 4.5167 |
| (0.031, −0.031, 0.375) | 1.9732 | 2.1854 | 2.2382 | 3.9447 | 4.1476 | 4.5089 |
| (0.062, 0.031, 0) | 1.9928 | 2.1876 | 2.2381 | 3.8895 | 4.1848 | 4.5100 |
| (0.062, 0.062, 0) | 2.0045 | 2.1411 | 2.2379 | 3.9045 | 4.1937 | 4.5117 |
| (0.062, 0.031, 0.125) | 1.9984 | 2.1902 | 2.2376 | 3.8945 | 4.1842 | 4.5074 |
| (0.031, −0.031, −0.25) | 1.9557 | 2.1932 | 2.2374 | 3.9312 | 4.1516 | 4.5127 |
| (0.062, 0.031, −0.125) | 1.9772 | 2.1835 | 2.2374 | 3.9050 | 4.1732 | 4.5086 |
| (0, 0.062, −0.25) | 1.9873 | 2.1466 | 2.2369 | 3.9287 | 4.1767 | 4.5175 |
| (0.062, 0.062, 0.25) | 1.9965 | 2.1467 | 2.2369 | 3.9360 | 4.1761 | 4.5040 |
| (0.031, −0.031, 0.5) | 1.9597 | 2.1867 | 2.2364 | 3.9682 | 4.1275 | 4.5073 |
| (0.062, 0.031, 0.25) | 1.9924 | 2.1896 | 2.2362 | 3.9178 | 4.1708 | 4.5025 |
| (0.062, 0.031, −0.25) | 1.9625 | 2.1806 | 2.2362 | 3.9352 | 4.1528 | 4.5041 |
| (0, 0, 0.125) | 2.0082 | 2.2177 | 2.2356 | 3.8479 | 4.1523 | 4.4785 |
| (0.031, −0.031, −0.375) | 1.9525 | 2.1899 | 2.2359 | 3.9616 | 4.1302 | 4.5088 |
| (0, 0, 0.25) | 1.9947 | 2.2136 | 2.2354 | 3.8780 | 4.1326 | 4.4744 |
| (0, 0, 0.375) | 1.9824 | 2.2102 | 2.2351 | 3.9138 | 4.1070 | 4.4704 |
| (0.062, 0.031, −0.375) | 1.9588 | 2.1803 | 2.2351 | 3.9655 | 4.1322 | 4.4992 |
| (0, 0, 0.5) | 1.9777 | 2.2089 | 2.2349 | 3.9317 | 4.0932 | 4.4688 |
| (0.062, 0.031, 0.375) | 1.9795 | 2.1864 | 2.2349 | 3.9499 | 4.1483 | 4.4981 |
| (0.031, 0, 0.125) | 2.0052 | 2.2161 | 2.2346 | 3.8613 | 4.1652 | 4.4910 |
| (0.031, 0, 0.25) | 1.9967 | 2.2122 | 2.2345 | 3.8877 | 4.1490 | 4.4867 |
| (0.062, 0.031, 0.5) | 1.9662 | 2.1826 | 2.2345 | 3.9727 | 4.1291 | 4.4968 |
| (0.031, 0, 0) | 2.0025 | 2.2175 | 2.2342 | 3.8541 | 4.1681 | 4.4930 |
| (0.031, 0, 0.375) | 1.9828 | 2.2086 | 2.2340 | 3.9222 | 4.1244 | 4.4826 |
| (0.062, −0.031, 0.125) | 1.9621 | 2.1869 | 2.2339 | 3.9437 | 4.2186 | 4.5644 |
| (0, 0.062, 0.5) | 1.9640 | 2.1497 | 2.2338 | 3.9824 | 4.1346 | 4.5122 |
| (0.062, 0.062, −0.25) | 1.9784 | 2.1347 | 2.2338 | 3.9466 | 4.1648 | 4.5066 |
| (0.031, 0, −0.125) | 1.9891 | 2.2151 | 2.2338 | 3.8690 | 4.1574 | 4.4912 |
| (0.062, −0.031, 0) | 1.9509 | 2.1889 | 2.2336 | 3.9431 | 4.2154 | 4.5663 |
| (0.031, 0, 0.5) | 1.9710 | 2.2069 | 2.2335 | 3.9447 | 4.1058 | 4.4810 |
| (0.031, 0, −0.25) | 1.9739 | 2.2110 | 2.2335 | 3.9003 | 4.1362 | 4.4870 |
| (0.031, 0, −0.375) | 1.9670 | 2.2079 | 2.2333 | 3.9337 | 4.1127 | 4.4828 |
| (0.062, 0.062, 0.5) | 1.9747 | 2.1401 | 2.2327 | 3.9883 | 4.1365 | 4.4991 |
| (0.062, −0.031, 0.25) | 1.9622 | 2.1838 | 2.2323 | 3.9612 | 4.2094 | 4.5600 |
| (0.062, −0.031, −0.125) | 1.9351 | 2.1889 | 2.2314 | 3.9601 | 4.2014 | 4.5645 |
| (0.062, 0, 0.25) | 1.9800 | 2.2064 | 2.2302 | 3.9269 | 4.1826 | 4.5219 |
| (0.062, 0, 0.125) | 1.9829 | 2.2098 | 2.2302 | 3.9061 | 4.1939 | 4.5267 |
| (0.062, −0.031, 0.375) | 1.9518 | 2.1817 | 2.2299 | 3.9883 | 4.1900 | 4.5558 |
| (0.062, 0, 0) | 1.9736 | 2.2105 | 2.2296 | 3.9034 | 4.1925 | 4.5290 |
| (0.062, 0, 0.375) | 1.9677 | 2.2026 | 2.2296 | 3.9573 | 4.1612 | 4.5175 |
| (0.094, 0.031, 0.125) | 1.9710 | 2.1830 | 2.2293 | 3.9514 | 4.2181 | 4.5491 |
| (0.094, 0.031, 0) | 1.9602 | 2.1809 | 2.2291 | 3.9509 | 4.2142 | 4.5521 |
| (0.062, 0, 0.5) | 1.9530 | 2.2006 | 2.2289 | 3.9811 | 4.1408 | 4.5159 |
| (0.062, 0, −0.125) | 1.9566 | 2.2079 | 2.2288 | 3.9202 | 4.1793 | 4.5272 |
| (0.062, −0.031, −0.25) | 1.9253 | 2.1869 | 2.2287 | 3.9882 | 4.1811 | 4.5602 |
| (0.094, 0.031, 0.25) | 1.9698 | 2.1821 | 2.2286 | 3.9688 | 4.2101 | 4.5437 |
| (0.062, 0, −0.375) | 1.9432 | 2.2011 | 2.2284 | 3.9779 | 4.1399 | 4.5180 |
| (0.062, 0, −0.25) | 1.9439 | 2.2040 | 2.2283 | 3.9502 | 4.1584 | 4.5227 |
| (0.094, 0.031, −0.125) | 1.9428 | 2.1772 | 2.2282 | 3.9679 | 4.2004 | 4.5509 |
| (0.062, −0.031, 0.5) | 1.9372 | 2.1818 | 2.2280 | 4.0116 | 4.1695 | 4.5542 |
| (0.094, 0.031, 0.375) | 1.9589 | 2.1789 | 2.2276 | 3.9957 | 4.1919 | 4.5390 |
| (0.062, −0.031, −0.375) | 1.9265 | 2.1841 | 2.2274 | 4.0121 | 4.1653 | 4.5559 |
| (0.094, 0.031, −0.25) | 1.9314 | 2.1742 | 2.2273 | 3.9958 | 4.1813 | 4.5461 |
| (0.094, 0.031, 0.5) | 1.9443 | 2.1754 | 2.2269 | 4.0187 | 4.1718 | 4.5378 |
| (0.094, 0.031, −0.375) | 1.9329 | 2.1735 | 2.2268 | 4.0193 | 4.1669 | 4.5407 |
| (0.062, −0.062, 0) | 1.9276 | 2.1542 | 2.2263 | 4.0009 | 4.2495 | 4.6158 |
| (0.062, −0.062, 0.25) | 1.9409 | 2.1496 | 2.2219 | 4.0135 | 4.2466 | 4.6103 |
| (0.094, 0, 0.25) | 1.9524 | 2.1953 | 2.2217 | 3.9875 | 4.2269 | 4.5746 |
| (0.094, 0, 0.125) | 1.9512 | 2.1983 | 2.2216 | 3.9728 | 4.2331 | 4.5798 |
| (0.094, 0, 0.375) | 1.9428 | 2.1915 | 2.2212 | 4.0120 | 4.2102 | 4.5700 |
| (0.094, 0, 0) | 1.9388 | 2.1985 | 2.2207 | 3.9742 | 4.2277 | 4.5823 |
| (0.062, −0.062, −0.25) | 1.9070 | 2.1530 | 2.2204 | 4.0421 | 4.2166 | 4.6104 |
| (0.125, 0.062, 0.25) | 1.9558 | 2.1362 | 2.2203 | 4.0300 | 4.2482 | 4.5764 |
| (0.094, 0, 0.5) | 1.9281 | 2.1892 | 2.2203 | 4.0347 | 4.1902 | 4.5685 |
| (0.094, 0, −0.125) | 1.9226 | 2.1958 | 2.2198 | 3.9916 | 4.2131 | 4.5806 |
| (0.094, 0, −0.375) | 1.9163 | 2.1893 | 2.2195 | 4.0383 | 4.1825 | 4.5709 |
| (0.125, 0.062, 0) | 1.9448 | 2.1335 | 2.2194 | 4.0185 | 4.2458 | 4.5857 |
| (0.094, 0, −0.25) | 1.9136 | 2.1920 | 2.2193 | 4.0182 | 4.1943 | 4.5759 |
| (0.125, 0.062, 0.5) | 1.9322 | 2.1308 | 2.2169 | 4.0738 | 4.2148 | 4.5715 |
| (0.062, −0.062, 0.5) | 1.9197 | 2.1483 | 2.2167 | 4.0580 | 4.2101 | 4.6052 |
| (0.125, 0.062, −0.25) | 1.9176 | 2.1282 | 2.2162 | 4.0600 | 4.2148 | 4.5808 |
| (0.125, 0, 0.25) | 1.9215 | 2.1792 | 2.2091 | 4.0586 | 4.2744 | 4.6371 |
| (0.125, 0, 0) | 1.9051 | 2.1817 | 2.2077 | 4.0544 | 4.2675 | 4.6445 |
| (0.125, 0, 0.5) | 1.9002 | 2.1729 | 2.2074 | 4.0967 | 4.2446 | 4.6312 |
| (0.125, 0, −0.25) | 1.8844 | 2.1751 | 2.2061 | 4.0933 | 4.2370 | 4.6384 |
| (0, 0.125, 0) | 1.9205 | 2.0861 | 2.1951 | 4.0401 | 4.2748 | 4.6196 |
| (0.062, 0.125, 0.25) | 1.9499 | 2.0706 | 2.1945 | 4.0363 | 4.2291 | 4.5590 |
| (0.062, 0.125, 0) | 1.9613 | 2.0679 | 2.1927 | 4.0045 | 4.2497 | 4.5660 |
| (0.125, −0.062, 0) | 1.8758 | 2.1308 | 2.1921 | 4.1386 | 4.3223 | 4.7355 |
| (0.188, 0.062, 0.25) | 1.8891 | 2.1123 | 2.1918 | 4.1598 | 4.3285 | 4.6882 |
| (0, 0.125, 0.25) | 1.9070 | 2.0841 | 2.1917 | 4.0764 | 4.2459 | 4.6154 |
| (0.188, 0.062, 0) | 1.8740 | 2.1114 | 2.1896 | 4.1653 | 4.3112 | 4.6950 |
| (0.125, −0.062, 0.25) | 1.8904 | 2.1284 | 2.1894 | 4.1367 | 4.3299 | 4.7295 |
| (0.188, 0.062, 0.5) | 1.8682 | 2.1066 | 2.1893 | 4.1854 | 4.3104 | 4.6833 |
| (0.188, 0.062, −0.25) | 1.8514 | 2.1057 | 2.1873 | 4.1960 | 4.2879 | 4.6902 |
| (0.125, 0.125, 0) | 1.9756 | 2.0224 | 2.1854 | 4.0601 | 4.2696 | 4.5890 |
| (0.125, −0.062, −0.25) | 1.8615 | 2.1284 | 2.1849 | 4.1686 | 4.2956 | 4.7298 |
| (0.062, −0.125, 0) | 1.8876 | 2.0704 | 2.1847 | 4.1310 | 4.3275 | 4.7191 |
| (0, 0.125, −0.25) | 1.9294 | 2.0794 | 2.1838 | 4.0575 | 4.2647 | 4.6161 |
| (0.125, −0.062, 0.5) | 1.8752 | 2.1256 | 2.1826 | 4.1645 | 4.3055 | 4.7242 |
| (0.125, 0.125, 0.5) | 1.9543 | 2.0257 | 2.1824 | 4.1185 | 4.2333 | 4.5769 |
| (0, 0.125, 0.5) | 1.9158 | 2.0773 | 2.1809 | 4.1001 | 4.2293 | 4.6121 |
| (0.062, −0.125, 0.25) | 1.8961 | 2.0667 | 2.1763 | 4.1347 | 4.3279 | 4.7145 |
| (0.188, 0, 0.25) | 1.8644 | 2.1349 | 2.1744 | 4.1925 | 4.3526 | 4.7500 |
| (0.188, 0, 0) | 1.8450 | 2.1365 | 2.1725 | 4.2010 | 4.3373 | 4.7540 |
| (0.188, 0, 0.5) | 1.8481 | 2.1287 | 2.1721 | 4.2128 | 4.3367 | 4.7430 |
| (0.188, 0, −0.25) | 1.8288 | 2.1302 | 2.1703 | 4.2260 | 4.3165 | 4.7470 |
| (0.125, −0.125, 0) | 1.8602 | 2.0434 | 2.1581 | 4.2123 | 4.3723 | 4.7958 |
| (0.375, −0.312, 0.5) | 1.9103 | 1.9876 | 2.0458 | 3.9313 | 4.0330 | 4.2599 |
| (0.312, −0.375, 0.5) | 1.8875 | 1.9889 | 2.0504 | 3.9321 | 4.0424 | 4.2574 |
| (0.375, −0.312, 0.25) | 1.9142 | 1.9918 | 2.0487 | 3.9369 | 4.0317 | 4.2637 |
| (0.312, −0.312, 0.5) | 1.9051 | 1.9855 | 2.0577 | 3.9382 | 4.0382 | 4.2399 |
| (0.312, −0.375, 0.25) | 1.8950 | 1.9943 | 2.0501 | 3.9389 | 4.0402 | 4.2645 |
| (0.25, 0.125, 0) | 1.8462 | 2.0162 | 2.1442 | 4.2630 | 4.3493 | 4.7384 |
| (0.312, −0.312, 0.25) | 1.9128 | 1.9883 | 2.0599 | 3.9397 | 4.0408 | 4.2450 |
| (0.25, 0.125, 0.5) | 1.8349 | 2.0130 | 2.1441 | 4.2589 | 4.3719 | 4.7285 |
| (0.375, −0.375, 0.5) | 1.8826 | 1.9774 | 2.0295 | 3.9401 | 4.0581 | 4.3149 |
| (0, 0.188, 0) | 1.8599 | 2.0109 | 2.1427 | 4.1804 | 4.3525 | 4.7127 |
| (0.125, −0.125, 0.5) | 1.8549 | 2.0378 | 2.1424 | 4.2254 | 4.3573 | 4.7879 |
| (0.375, −0.375, 0.25) | 1.8860 | 1.9844 | 2.0308 | 3.9493 | 4.0539 | 4.3213 |
| (0.375, −0.312, −0.25) | 1.9030 | 1.9958 | 2.0384 | 3.9505 | 4.0188 | 4.2581 |
| (0.25, 0, 0) | 1.8021 | 2.0860 | 2.1314 | 4.2837 | 4.3676 | 4.7641 |
| (0.25, 0, 0.5) | 1.8144 | 2.0797 | 2.1310 | 4.2784 | 4.3755 | 4.7607 |
| (0.312, −0.375, −0.25) | 1.8837 | 1.9927 | 2.0449 | 3.9535 | 4.0244 | 4.2553 |
| (0, 0.188, −0.25) | 1.8611 | 2.0094 | 2.1291 | 4.1877 | 4.3469 | 4.7096 |
| (0.375, −0.312, 0) | 1.9073 | 1.9998 | 2.0412 | 3.9583 | 4.0153 | 4.2617 |
| (0.375, −0.375, −0.25) | 1.8797 | 1.9825 | 2.0223 | 3.9584 | 4.0442 | 4.3129 |
| (0.062, 0.188, 0.25) | 1.8641 | 2.0358 | 2.1251 | 4.1657 | 4.3029 | 4.6406 |
| (0.062, 0.188, 0) | 1.8652 | 2.0418 | 2.1241 | 4.1394 | 4.3216 | 4.6454 |
| (0.375, −0.25, 0.25) | 1.9280 | 1.9827 | 2.0559 | 3.9602 | 4.0420 | 4.2402 |
| (0.375, −0.25, 0.5) | 1.9237 | 1.9837 | 2.0489 | 3.9604 | 4.0384 | 4.2375 |
| (0.312, −0.312, −0.25) | 1.9010 | 1.9909 | 2.0509 | 3.9621 | 4.0171 | 4.2393 |
| (0.25, −0.375, 0.5) | 1.8616 | 1.9722 | 2.0687 | 3.9623 | 4.0748 | 4.2550 |
| (0.312, −0.312, 0) | 1.9092 | 1.9940 | 2.0527 | 3.9632 | 4.0203 | 4.2442 |
| (0.312, −0.375, 0) | 1.8914 | 1.9985 | 2.0442 | 3.9635 | 4.0189 | 4.2625 |
| (0.25, −0.375, 0.25) | 1.8720 | 1.9759 | 2.0681 | 3.9665 | 4.0755 | 4.2618 |
| (0.375, −0.375, 0) | 1.8829 | 1.9899 | 2.0231 | 3.9711 | 4.0364 | 4.3194 |
| (0.312, −0.438, 0.5) | 1.8689 | 1.9698 | 2.0254 | 3.9711 | 4.0877 | 4.3225 |
| (0, 0.25, 0) | 1.8237 | 1.9237 | 2.1115 | 4.2609 | 4.3914 | 4.7440 |
| (0.438, −0.312, 0.5) | 1.8864 | 1.9598 | 2.0303 | 3.9750 | 4.0938 | 4.3426 |
| (0.375, −0.438, 0.5) | 1.8556 | 1.9513 | 2.0021 | 3.9770 | 4.1029 | 4.3915 |
| (0.375, −0.25, 0) | 1.9223 | 1.9908 | 2.0485 | 3.9791 | 4.0285 | 4.2379 |
| (0.312, −0.438, 0.25) | 1.8764 | 1.9747 | 2.0264 | 3.9797 | 4.0848 | 4.3306 |
| (0.375, −0.25, −0.25) | 1.9181 | 1.9927 | 2.0406 | 3.9804 | 4.0236 | 4.2356 |
| (0, 0.5, 0) | 1.7272 | 1.8938 | 2.1007 | 4.1050 | 4.2170 | 4.3572 |
| (0.438, −0.312, 0.25) | 1.8863 | 1.9673 | 2.0321 | 3.9832 | 4.0894 | 4.3441 |
| (0.438, −0.25, 0.5) | 1.9144 | 1.9660 | 2.0442 | 3.9832 | 4.0735 | 4.2901 |
| (0.25, −0.375, −0.25) | 1.8598 | 1.9735 | 2.0639 | 3.9837 | 4.0533 | 4.2539 |

BoltzTraP2 returned 2.2474 eV for the valence band's top and 3.8364 eV for the conduction band's bottom. Their difference is a gap of 1.589 eV, against 1.582 eV in the run that relaxed the cell, which had rVV10 and other settings. A semilocal gap is too narrow, and a hybrid functional widens it by mixing in exact exchange. In separate runs in our DFT code, the dielectric-dependent hybrid of r²SCAN made this state's gap 0.816 eV wider than r²SCAN did, so for transport the two sides were moved that much further apart. That matters only for carriers that heat excites across it, and leaves the masses as they are.

A series can swing between its points, so 32 further k-points beside the edges were calculated and kept out of the fit:

| k | V1 calculated | V1 fitted | C1 calculated | C1 fitted |
| --- | --- | --- | --- | --- |
| (−0.009, −0.014, 0.014) | 2.2398 | 2.2384 | 3.8393 | 3.8393 |
| (−0.007, 0.008, −0.079) | 2.2378 | 2.2368 | 3.8427 | 3.8427 |
| (0.024, −0.012, −0.048) | 2.2372 | 2.2365 | 3.8567 | 3.8567 |
| (0.044, 0.073, −0.205) | 2.2326 | 2.2333 | 3.9297 | 3.9300 |
| (−0.009, −0.014, −0.486) | 2.2368 | 2.2364 | 3.9338 | 3.9338 |
| (−0.007, 0.008, 0.421) | 2.2352 | 2.2352 | 3.9276 | 3.9276 |
| (0.024, −0.012, 0.452) | 2.2359 | 2.2353 | 3.9388 | 3.9389 |
| (0.044, 0.073, 0.295) | 2.2345 | 2.2349 | 3.9517 | 3.9519 |
| (−0.009, 0.111, 0.014) | 2.2079 | 2.2080 | 4.0172 | 4.0173 |
| (−0.007, 0.133, −0.079) | 2.1850 | 2.1853 | 4.0656 | 4.0650 |
| (0.024, 0.114, −0.048) | 2.2048 | 2.2045 | 3.9890 | 3.9888 |
| (0.044, 0.198, −0.205) | 2.1105 | 2.1134 | 4.1767 | 4.1783 |
| (0.116, −0.014, 0.014) | 2.2100 | 2.2096 | 4.0475 | 4.0474 |
| (0.119, 0.008, −0.079) | 2.2121 | 2.2115 | 4.0390 | 4.0392 |
| (0.149, −0.012, −0.048) | 2.1915 | 2.1924 | 4.1325 | 4.1329 |
| (0.169, 0.073, −0.205) | 2.1958 | 2.1960 | 4.1508 | 4.1511 |
| (0.116, −0.014, −0.486) | 2.2076 | 2.2076 | 4.0941 | 4.0940 |
| (0.119, 0.008, 0.421) | 2.2131 | 2.2128 | 4.0649 | 4.0651 |
| (0.149, −0.012, 0.452) | 2.1913 | 2.1919 | 4.1478 | 4.1479 |
| (0.169, 0.073, 0.295) | 2.2002 | 2.2004 | 4.1260 | 4.1262 |
| (0.241, −0.389, −0.486) | 2.0693 | 2.0693 | 3.9707 | 3.9709 |
| (0.244, −0.367, 0.421) | 2.0715 | 2.0715 | 3.9655 | 3.9647 |
| (0.274, −0.387, 0.452) | 2.0605 | 2.0605 | 3.9487 | 3.9483 |
| (0.294, −0.302, 0.295) | 2.0630 | 2.0632 | 3.9539 | 3.9534 |
| (0.366, −0.389, −0.486) | 2.0267 | 2.0266 | 3.9434 | 3.9434 |
| (0.369, −0.367, 0.421) | 2.0360 | 2.0360 | 3.9341 | 3.9336 |
| (0.399, −0.387, 0.452) | 2.0174 | 2.0174 | 3.9579 | 3.9576 |
| (0.419, −0.302, 0.295) | 2.0407 | 2.0408 | 3.9618 | 3.9615 |
| (0.366, −0.264, −0.486) | 2.0490 | 2.0490 | 3.9517 | 3.9519 |
| (0.369, −0.242, 0.421) | 2.0527 | 2.0529 | 3.9645 | 3.9638 |
| (0.399, −0.262, 0.452) | 2.0486 | 2.0486 | 3.9550 | 3.9545 |
| (0.419, −0.177, 0.295) | 2.0608 | 2.0606 | 4.0113 | 4.0103 |

Over all the bands, weighted by how near each level is to its edge, the root mean square miss is 0.8 meV. The series overshoots the calculated edges by 2 meV at most.

#### Valleys and band edges

A valley is a minimum of a band's distance from the gap. Minima with a barrier of under 15 meV between them count as one valley, which is placed at a point of symmetry if it holds one, and its depth is that of its lowest point. These lie within 0.3 eV of their edge. Copies are those that symmetry makes, less any that are joined in that way, and more copies or bands hold more carriers at the same energy.

| Carriers | k | Depth (eV) | Copies | Bands |
| --- | --- | --- | --- | --- |
| holes | (0, 0, 0) | 0.000 | 1 | 1 |
| holes | (0, 0, 0) | 0.027 | 1 | 1 |
| holes | (0, 0, 0) | 0.233 | 1 | 1 |
| holes | (0.347, −0.333, −0.042) | 0.244 | 2 | 1 |
| electrons | (0, 0, 0) | 0.000 | 1 | 1 |
| electrons | (0.347, −0.333, 0.417) | 0.086 | 2 | 1 |
| electrons | (−0.347, 0.317, 0.125) | 0.169 | 2 | 1 |
| electrons | (0, 0, 0.5) | 0.257 | 1 | 1 |

The highest valence band is 0.30 eV wide among the calculated points, and the lowest conduction band 0.45 eV.

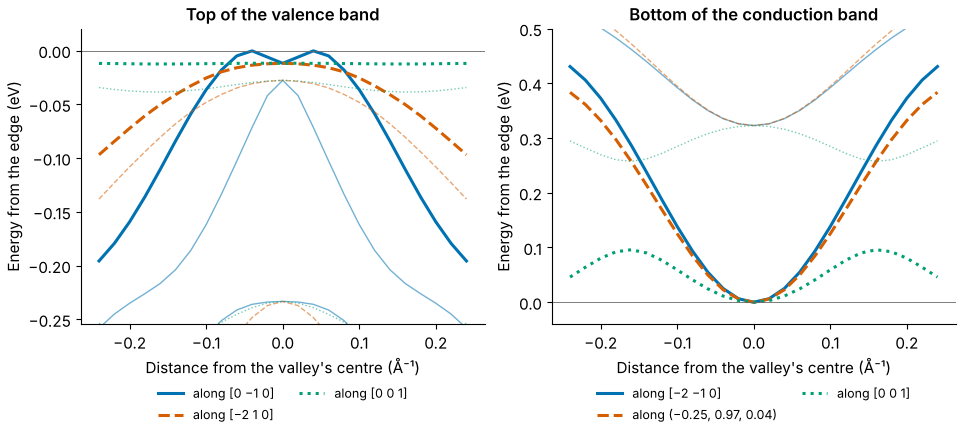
The interpolated bands of state S64 of Si3SnHgSe9 (S58) near each edge, in r²SCAN, along the three principal axes of that side's conductivity. Thick lines are the band at the edge, and thin ones any of the next three that come into view. The two panels have their own scales.

The band at the holes' edge, in eV from that edge, through k = (0, 0, 0):

| Distance (Å⁻¹) | Along [0 −1 0] | Along [−2 1 0] | Along [0 0 1] |
| --- | --- | --- | --- |
| −0.24 | −0.1957 | −0.0969 | −0.0120 |
| −0.22 | −0.1794 | −0.0845 | −0.0121 |
| −0.20 | −0.1593 | −0.0723 | −0.0123 |
| −0.18 | −0.1360 | −0.0607 | −0.0125 |
| −0.16 | −0.1105 | −0.0502 | −0.0125 |
| −0.14 | −0.0841 | −0.0410 | −0.0125 |
| −0.12 | −0.0588 | −0.0328 | −0.0124 |
| −0.10 | −0.0364 | −0.0255 | −0.0122 |
| −0.08 | −0.0180 | −0.0198 | −0.0121 |
| −0.06 | −0.0050 | −0.0160 | −0.0119 |
| −0.04 | −0.0003 | −0.0136 | −0.0119 |
| −0.02 | −0.0061 | −0.0123 | −0.0118 |
| 0.00 | −0.0119 | −0.0119 | −0.0119 |
| 0.02 | −0.0061 | −0.0123 | −0.0118 |
| 0.04 | −0.0003 | −0.0136 | −0.0119 |
| 0.06 | −0.0050 | −0.0160 | −0.0119 |
| 0.08 | −0.0180 | −0.0198 | −0.0121 |
| 0.10 | −0.0364 | −0.0255 | −0.0122 |
| 0.12 | −0.0588 | −0.0328 | −0.0124 |
| 0.14 | −0.0841 | −0.0410 | −0.0125 |
| 0.16 | −0.1105 | −0.0502 | −0.0125 |
| 0.18 | −0.1360 | −0.0607 | −0.0125 |
| 0.20 | −0.1593 | −0.0723 | −0.0123 |
| 0.22 | −0.1794 | −0.0845 | −0.0121 |
| 0.24 | −0.1957 | −0.0969 | −0.0120 |

Its rise is its mean move away from the gap at ±0.04 Å⁻¹, and a parabola has m/mₑ = 3.81 eV Å² × k² over that rise. These masses are the fitted series' at this one point, and the next section's average over all the warm carriers.

| Along | Rise (meV) | Mass (mₑ) |
| --- | --- | --- |
| [0 −1 0] | −11.60 | bends towards the gap |
| [−2 1 0] | 1.70 | 3.6 |
| [0 0 1] | 0.00 | flat |

The band at the electrons' edge, in eV from that edge, through k = (0, 0, 0):

| Distance (Å⁻¹) | Along [−2 −1 0] | Along (−0.25, 0.97, 0.04) | Along [0 0 1] |
| --- | --- | --- | --- |
| −0.24 | 0.4307 | 0.3836 | 0.0459 |
| −0.22 | 0.4060 | 0.3614 | 0.0639 |
| −0.20 | 0.3729 | 0.3323 | 0.0804 |
| −0.18 | 0.3326 | 0.2972 | 0.0922 |
| −0.16 | 0.2868 | 0.2572 | 0.0959 |
| −0.14 | 0.2375 | 0.2138 | 0.0900 |
| −0.12 | 0.1873 | 0.1691 | 0.0766 |
| −0.10 | 0.1384 | 0.1252 | 0.0591 |
| −0.08 | 0.0935 | 0.0847 | 0.0409 |
| −0.06 | 0.0549 | 0.0498 | 0.0244 |
| −0.04 | 0.0251 | 0.0228 | 0.0113 |
| −0.02 | 0.0064 | 0.0058 | 0.0029 |
| 0.00 | 0.0000 | 0.0000 | 0.0000 |
| 0.02 | 0.0064 | 0.0058 | 0.0029 |
| 0.04 | 0.0251 | 0.0228 | 0.0113 |
| 0.06 | 0.0549 | 0.0498 | 0.0244 |
| 0.08 | 0.0935 | 0.0847 | 0.0409 |
| 0.10 | 0.1384 | 0.1252 | 0.0591 |
| 0.12 | 0.1873 | 0.1691 | 0.0766 |
| 0.14 | 0.2375 | 0.2138 | 0.0900 |
| 0.16 | 0.2868 | 0.2572 | 0.0959 |
| 0.18 | 0.3326 | 0.2972 | 0.0922 |
| 0.20 | 0.3729 | 0.3323 | 0.0804 |
| 0.22 | 0.4060 | 0.3614 | 0.0639 |
| 0.24 | 0.4307 | 0.3836 | 0.0459 |

Its rises and masses are found in the same way.

| Along | Rise (meV) | Mass (mₑ) |
| --- | --- | --- |
| [−2 −1 0] | 25.10 | 0.24 |
| (−0.25, 0.97, 0.04) | 22.80 | 0.27 |
| [0 0 1] | 11.30 | 0.54 |

#### Effective masses

The mass that counts for conduction averages over every valley and band that the carriers occupy. With one time τ between collisions, σ = ne²τ/m, so the calculated σ/τ and n give the tensor 1/m without any knowledge of τ.

For holes at 300 K, BoltzTraP2 returned these densities and conductivities, with σ/τ in 10¹⁶ S/(m s):

| Fermi level into the band (eV) | Holes per cm³ | xx | xy | xz | yy | yz | zz |
| --- | --- | --- | --- | --- | --- | --- | --- |
| −0.230 | 1.26×10¹⁶ | 0.0252 | 0.0168 | −0.0002 | 0.0412 | −0.0003 | 0.0006 |
| −0.210 | 2.74×10¹⁶ | 0.0546 | 0.0364 | −0.0004 | 0.0892 | −0.0007 | 0.0013 |
| −0.190 | 5.93×10¹⁶ | 0.1183 | 0.0789 | −0.0008 | 0.1934 | −0.0015 | 0.0028 |
| −0.170 | 1.29×10¹⁷ | 0.2563 | 0.1709 | −0.0018 | 0.4190 | −0.0033 | 0.0061 |
| −0.150 | 2.78×10¹⁷ | 0.5551 | 0.3702 | −0.0039 | 0.9076 | −0.0070 | 0.0131 |
| −0.130 | 6.03×10¹⁷ | 1.2013 | 0.8012 | −0.0084 | 1.9643 | −0.0152 | 0.0284 |
| −0.110 | 1.30×10¹⁸ | 2.5953 | 1.7313 | −0.0180 | 4.2435 | −0.0328 | 0.0613 |
| −0.090 | 2.80×10¹⁸ | 5.5852 | 3.7273 | −0.0385 | 9.1325 | −0.0703 | 0.1315 |
| −0.070 | 6.00×10¹⁸ | 11.9221 | 7.9637 | −0.0810 | 19.4961 | −0.1482 | 0.2790 |
| −0.050 | 1.26×10¹⁹ | 25.0308 | 16.7538 | −0.1654 | 40.9417 | −0.3039 | 0.5789 |
| −0.030 | 2.58×10¹⁹ | 50.9137 | 34.2260 | −0.3184 | 83.3227 | −0.5902 | 1.1520 |
| −0.010 | 5.01×10¹⁹ | 98.0915 | 66.5181 | −0.5556 | 160.7200 | −1.0477 | 2.1434 |
| +0.010 | 9.07×10¹⁹ | 174.6800 | 120.2280 | −0.8442 | 286.6920 | −1.6404 | 3.6509 |

Between those rows, the 1.0×10¹⁷ holes per cm³ of a net doping of 10¹⁷ have this σ/τ, in the same unit:

```
    0.1993     0.1329    -0.0014
    0.1329     0.3259    -0.0025
   -0.0014    -0.0025     0.0047
```

Dividing by ne²/mₑ = 0.2818, also in that unit, gives 1/m in 1/mₑ:

```
    0.707     0.472    -0.005
    0.472     1.157    -0.009
   -0.005    -0.009     0.017
```

Its principal masses are 0.69 along [0 1 0], 2.4 along [2 −1 0] and over 30 along [0 0 1]. The conductivity mass of grains side by side is their harmonic mean, 1.60 mₑ. The Fermi level lies 0.176 eV from the edge, inside the gap, where one parabolic band of free electrons would hold 2.72×10¹⁶ per cm³. The density-of-states mass is therefore (1.00×10¹⁷/2.72×10¹⁶)^(2/3) = 2.38 mₑ.

With four different tenths of the k-points left out of the fit, though never the two at the edges, the conductivity mass is 1.604, 1.599, 1.609 and 1.604. Its largest change, 0.014 mₑ, is taken as the error from the sampling.

For electrons at 300 K, BoltzTraP2 returned these densities and conductivities, with σ/τ in 10¹⁶ S/(m s):

| Fermi level into the band (eV) | Electrons per cm³ | xx | xy | xz | yy | yz | zz |
| --- | --- | --- | --- | --- | --- | --- | --- |
| −0.165 | 1.24×10¹⁶ | 0.1052 | 0.0034 | −0.0017 | 0.0931 | 0.0019 | 0.0346 |
| −0.145 | 2.69×10¹⁶ | 0.2279 | 0.0074 | −0.0037 | 0.2017 | 0.0040 | 0.0750 |
| −0.125 | 5.82×10¹⁶ | 0.4933 | 0.0160 | −0.0080 | 0.4366 | 0.0087 | 0.1623 |
| −0.105 | 1.26×10¹⁷ | 1.0662 | 0.0346 | −0.0172 | 0.9437 | 0.0188 | 0.3505 |
| −0.085 | 2.72×10¹⁷ | 2.2971 | 0.0748 | −0.0371 | 2.0328 | 0.0404 | 0.7539 |
| −0.065 | 5.83×10¹⁷ | 4.9155 | 0.1613 | −0.0790 | 4.3488 | 0.0861 | 1.6075 |
| −0.045 | 1.24×10¹⁸ | 10.3750 | 0.3452 | −0.1652 | 9.1740 | 0.1807 | 3.3685 |
| −0.025 | 2.58×10¹⁸ | 21.3414 | 0.7301 | −0.3332 | 18.8501 | 0.3672 | 6.8285 |
| −0.005 | 5.20×10¹⁸ | 42.0676 | 1.5130 | −0.6315 | 37.0785 | 0.7078 | 13.0921 |
| +0.015 | 1.01×10¹⁹ | 78.1996 | 3.0472 | −1.0894 | 68.6701 | 1.2655 | 23.1880 |
| +0.035 | 1.86×10¹⁹ | 136.2970 | 5.9382 | −1.6634 | 118.9790 | 2.0743 | 37.4356 |
| +0.055 | 3.31×10¹⁹ | 224.3550 | 11.1749 | −2.1992 | 194.1600 | 3.1175 | 55.1860 |
| +0.075 | 5.69×10¹⁹ | 352.9650 | 20.1686 | −2.4499 | 301.9730 | 4.3139 | 75.0739 |
| +0.095 | 9.47×10¹⁹ | 533.9290 | 34.3723 | −2.1782 | 450.5110 | 5.4777 | 95.1808 |

Between those rows, the 1.0×10¹⁷ electrons per cm³ of a net doping of 10¹⁷ have this σ/τ, in the same unit:

```
    0.8474     0.0275    -0.0137
    0.0275     0.7500     0.0149
   -0.0137     0.0149     0.2786
```

Dividing by ne²/mₑ = 0.2818, also in that unit, gives 1/m in 1/mₑ:

```
    3.007     0.098    -0.049
    0.098     2.662     0.053
   -0.049     0.053     0.989
```

Its principal masses are 0.33 along [2 1 0], 0.38 along (−0.25, 0.97, 0.04) and 1.0 along [0 0 1]. The conductivity mass of grains side by side is their harmonic mean, 0.451 mₑ. The Fermi level lies 0.111 eV from the edge, inside the gap, where one parabolic band of free electrons would hold 3.42×10¹⁷ per cm³. The density-of-states mass is therefore (1.00×10¹⁷/3.42×10¹⁷)^(2/3) = 0.440 mₑ.

With four different tenths of the k-points left out of the fit, though never the two at the edges, the conductivity mass is 0.4504, 0.4507, 0.4506 and 0.4506. Its largest change, 1.7×10⁻⁴ mₑ, is taken as the error from the sampling. BoltzTraP2's four fits and sums, for both carriers, took 36 s on 4 CPUs (AMD EPYC).

Hotter carriers reach further from the edge, where a band is no longer a parabola and other valleys begin:

| Carriers | T (K) | Lightest | Middle | Heaviest | Conductivity mass | Density-of-states mass |
| --- | --- | --- | --- | --- | --- | --- |
| holes | 300 | 0.688 | 2.44 | over 30 | 1.60 | 2.38 |
| holes | 600 | 1.00 | 3.66 | over 30 | 2.34 | 2.46 |
| holes | 900 | 1.53 | 5.19 | over 30 | 3.50 | 2.66 |
| electrons | 300 | 0.330 | 0.379 | 1.01 | 0.451 | 0.440 |
| electrons | 600 | 0.573 | 0.715 | 3.35 | 0.871 | 0.834 |
| electrons | 900 | 0.803 | 1.03 | 7.16 | 1.27 | 1.17 |

#### Polarons

A carrier in a polar crystal polarises the ions round it, and drags that cloud along. The coupling comes from the gap between the electronic permittivity ε∞ and the static one ε₀, which were calculated with the infrared response:

```
    6.963    -0.102     0.293
   -0.102     6.722    -0.175
    0.293    -0.175     5.930
```

```
   10.118     0.901     0.416
    0.901    10.751    -0.607
    0.416    -0.607     8.361
```

For long waves along x, y and z the longitudinal modes are the zeros of ε(ω), and each contributes a part of 1/ε∞ − 1/ε₀, here divided by three for the mean over the directions. The strongest are:

| Wave along | Energy (meV) | Frequency (THz) | Part of 1/ε∞ − 1/ε₀ |
| --- | --- | --- | --- |
| z | 9.7 | 2.35 | 0.0026 |
| x | 54.4 | 13.15 | 0.0016 |
| y | 2.8 | 0.68 | 0.0014 |
| x | 51.2 | 12.37 | 0.0014 |
| y | 28.7 | 6.95 | 0.0012 |
| x | 28.8 | 6.96 | 0.0012 |
| y | 8.5 | 2.05 | 0.0011 |
| z | 10.7 | 2.58 | 0.0011 |
| z | 50.8 | 12.29 | 0.0011 |
| z | 49.5 | 11.98 | 0.0010 |
| x | 56.2 | 13.60 | 0.0010 |
| y | 53.8 | 13.01 | 0.0010 |
| z | 50.0 | 12.08 | 0.0010 |
| y | 6.0 | 1.46 | 0.0009 |
| y | 8.5 | 2.06 | 0.0009 |
| z | 5.0 | 1.21 | 0.0009 |
| z | 6.3 | 1.52 | 0.0009 |
| x | 8.4 | 2.02 | 0.0009 |
| y | 13.2 | 3.18 | 0.0008 |
| y | 56.8 | 13.74 | 0.0008 |
| y | 5.6 | 1.36 | 0.0007 |
| x | 5.0 | 1.20 | 0.0007 |
| y | 53.4 | 12.91 | 0.0007 |
| z | 5.0 | 1.21 | 0.0007 |
| y | 58.7 | 14.20 | 0.0006 |
| y | 49.2 | 11.90 | 0.0006 |
| y | 56.2 | 13.59 | 0.0006 |
| y | 6.2 | 1.51 | 0.0006 |
| z | 30.5 | 7.38 | 0.0005 |
| x | 25.0 | 6.05 | 0.0005 |

All of them add up to 0.0499. They are replaced by the one phonon that a slow carrier would absorb as often, which is 13.9 meV at 300 K.

For holes, with their conductivity mass at 300 K, Fröhlich's coupling is α = (1/ε∞ − 1/ε₀) √(m Ry/ħω) = 0.0499 × √(1.60 × 13.606/0.0139) = 1.97. Feynman's model ties the carrier by a spring to a second particle that stands for the cloud, and chooses its two frequencies v and w, in units of ω, to make the energy least. At 0 K they are 3.24 and 2.73, which binds the polaron by 28.2 meV. At 300 K the free energy is least for 13.36 and 11.41. The length √(ħ/mω) is 18.5 Å, so the radius is 18.5 × √(3v/(2(v² − w²))) = 12 Å. That spans many atoms, so the continuum applies. The mass rises by a factor of about (v/w)² = 1.37, and Hellwarth and Biaggio's formula gives a mobility of 11 cm²/(V s).

For electrons, with their conductivity mass at 300 K, Fröhlich's coupling is α = (1/ε∞ − 1/ε₀) √(m Ry/ħω) = 0.0499 × √(0.451 × 13.606/0.0139) = 1.05. Feynman's model ties the carrier by a spring to a second particle that stands for the cloud, and chooses its two frequencies v and w, in units of ω, to make the energy least. At 0 K they are 3.12 and 2.86, which binds the polaron by 14.8 meV. At 300 K the free energy is least for 12.78 and 11.78. The length √(ħ/mω) is 34.8 Å, so the radius is 34.8 × √(3v/(2(v² − w²))) = 31 Å. That spans many atoms, so the continuum applies. The mass rises by a factor of about (v/w)² = 1.18, and Hellwarth and Biaggio's formula gives a mobility of 81 cm²/(V s).

| Carriers | T (K) | Phonon (meV) | α | v | w | Radius (Å) | Mobility (cm²/(V s)) |
| --- | --- | --- | --- | --- | --- | --- | --- |
| holes | 300 | 13.9 | 1.97 | 13.36 | 11.41 | 12 | 11 |
| holes | 600 | 14.0 | 1.96 | 25.63 | 22.96 | 10 | 7.7 |
| holes | 900 | 13.9 | 1.97 | 38.17 | 34.90 | 9.1 | 6.4 |
| electrons | 300 | 13.9 | 1.05 | 12.78 | 11.78 | 31 | 81 |
| electrons | 600 | 14.0 | 1.04 | 24.85 | 23.46 | 26 | 56 |
| electrons | 900 | 13.9 | 1.05 | 37.22 | 35.52 | 23 | 46 |

The model takes one round, parabolic band, with its mass at 300 K in every row, and one phonon, and leaves out the short-range pull of the lattice, which can trap a carrier even where the radius is large. Unlike the Boltzmann solver below, it allows for a collision that only deflects a carrier slightly, and doesn't follow hot carriers into other parts of the bands.

#### Deformation potentials

A sound wave scatters a carrier by moving its level. So the cell was stretched and sheared by 1% in each of the six ways, which takes 6 distinct runs, and every level was followed on a 4×4×3 mesh, without spin–orbit coupling. The atoms shift with each strain, as they would in a sound wave, by the linear response of the potential PET-MAD, at most 0.035 Å here. Without rVV10 the cell isn't quite at rest, so a strain can lower the energy. A periodic cell has no vacuum to measure from, so levels are measured from the mean electrostatic potential at the atoms' cores. The table has the highest valence and lowest conduction levels on that mesh.

For the unstrained cell VASP printed:

```
       N       E                     dE             d eps       ncg     rms          rms(c)
DAV:   1    -0.470477248081E+03   -0.47048E+03   -0.45885E+00 10264   0.112E+01    0.409E+00
DAV:   2    -0.470398221484E+03    0.79027E-01   -0.41054E-01 12632   0.516E+00    0.294E+00
DAV:   3    -0.470396278523E+03    0.19430E-02   -0.15560E-01 11872   0.170E+00    0.115E+00
DAV:   4    -0.470397364683E+03   -0.10862E-02   -0.17809E-02 12240   0.911E-01    0.277E-01
DAV:   5    -0.470397414592E+03   -0.49909E-04   -0.24478E-03 10920   0.209E-01    0.112E-01
DAV:   6    -0.470397235113E+03    0.17948E-03   -0.15217E-04  6440   0.152E-01    0.466E-02
DAV:   7    -0.470397239307E+03   -0.41934E-05   -0.63544E-05  5234   0.138E-01    0.188E-02
DAV:   8    -0.470397216681E+03    0.22625E-04   -0.50986E-05  4968   0.125E-01    0.746E-03
DAV:   9    -0.470397213735E+03    0.29461E-05   -0.36624E-05  4866   0.131E-01
   1 F= -.47039721E+03 E0= -.47039721E+03  d E =-.786269E-63
```

Its potentials at the cores, in eV, are Si −90.7229, Si −90.7230, Si −90.7883, Si −90.7130, Si −90.5696, Si −90.4932, Se −59.8307, Se −59.7712, Se −59.7484, Se −59.7826, Se −59.7472, Se −59.6161, Se −59.7936, Se −59.7797, Se −59.8123, Se −59.8040, Se −59.3117, Se −60.1106, Se −59.8060, Se −59.5816, Se −59.7301, Se −59.2702, Se −59.9797, Se −59.7137, Sn −84.2473, Sn −84.2810, Hg −98.0514 and Hg −98.1379. A shift in the table is the change in a level less the change in their mean.

| Strain | Energy change (meV) | Core potential (eV) | Valence top (eV) | Conduction bottom (eV) | Top's shift (meV) | Bottom's shift (meV) |
| --- | --- | --- | --- | --- | --- | --- |
| none | 0.0 | −70.8542 | 2.2356 | 3.8364 | 0.0 | 0.0 |
| +xx | −27.8 | −70.9366 | 2.1408 | 3.7300 | −12.4 | −24.0 |
| +yy | −29.0 | −70.9371 | 2.1132 | 3.7330 | −39.5 | −20.5 |
| +zz | −33.8 | −70.9363 | 2.1573 | 3.7576 | +3.8 | +3.3 |
| +yz | 1.7 | −70.8538 | 2.2352 | 3.8339 | −0.8 | −2.9 |
| +xz | 3.6 | −70.8538 | 2.2406 | 3.8343 | +4.6 | −2.5 |
| +xy | 4.2 | −70.8540 | 2.2241 | 3.8345 | −11.7 | −2.1 |

A deformation potential is the size of a level's shift over the strain. AMSET takes each level's own. To sum them up, each level counts by exp(−ΔE/30 meV), where ΔE is its distance from the edge. These levels have 97% of the weight at the holes' edge, with their potentials in eV:

| Level | k | ΔE (meV) | Weight | xx | yy | zz | yz | xz | xy |
| --- | --- | --- | --- | --- | --- | --- | --- | --- | --- |
| V1 | (0, 0, 0) | 0 | 0.206 | 1.24 | 3.95 | 0.38 | 0.08 | 0.46 | 1.17 |
| V1 | (0, 0, 0.333) | 0 | 0.205 | 1.22 | 4.19 | 0.29 | 0.10 | 0.46 | 1.19 |
| V1 | (0, 0, −0.333) | 0 | 0.205 | 1.22 | 4.19 | 0.29 | 0.10 | 0.46 | 1.19 |
| V2 | (0, 0, 0) | 16 | 0.122 | 2.76 | 2.73 | 0.48 | 0.24 | 0.27 | 1.69 |
| V2 | (0, 0, 0.333) | 24 | 0.092 | 2.64 | 2.69 | 0.22 | 0.30 | 0.17 | 1.73 |
| V2 | (0, 0, −0.333) | 24 | 0.092 | 2.64 | 2.69 | 0.22 | 0.30 | 0.17 | 1.73 |
| V1 | (0.25, 0, 0.333) | 102 | 0.007 | 0.62 | 2.86 | 0.42 | 0.08 | 0.57 | 0.97 |
| V1 | (−0.25, 0, −0.333) | 102 | 0.007 | 0.62 | 2.86 | 0.42 | 0.08 | 0.57 | 0.97 |
| V1 | (0.25, 0, 0) | 104 | 0.006 | 0.65 | 2.86 | 0.38 | 0.10 | 0.61 | 0.96 |
| V1 | (−0.25, 0, 0) | 104 | 0.006 | 0.65 | 2.86 | 0.38 | 0.10 | 0.61 | 0.96 |
| V1 | (0.25, 0, −0.333) | 107 | 0.006 | 0.57 | 2.87 | 0.31 | 0.03 | 0.57 | 0.95 |
| V1 | (−0.25, 0, 0.333) | 107 | 0.006 | 0.57 | 2.87 | 0.31 | 0.03 | 0.57 | 0.95 |
| V1 | (0, 0.25, 0) | 124 | 0.003 | 1.73 | 0.85 | 0.98 | 0.18 | 0.42 | 0.30 |
| V1 | (0, −0.25, 0) | 124 | 0.003 | 1.73 | 0.85 | 0.98 | 0.18 | 0.42 | 0.30 |
| V1 | (0, 0.5, 0) | 135 | 0.002 | 0.19 | 1.24 | 0.78 | 0.31 | 0.27 | 0.05 |
| V1 | (0, 0.5, 0.333) | 138 | 0.002 | 0.09 | 1.24 | 0.76 | 0.32 | 0.18 | 0.01 |

The mean over all the levels is:

```
    1.65     1.30     0.38
    1.30     3.52     0.15
    0.38     0.15     0.34
```

These levels have 99% of the weight at the electrons' edge, with their potentials in eV:

| Level | k | ΔE (meV) | Weight | xx | yy | zz | yz | xz | xy |
| --- | --- | --- | --- | --- | --- | --- | --- | --- | --- |
| C1 | (0, 0, 0) | 0 | 0.809 | 2.40 | 2.05 | 0.33 | 0.29 | 0.25 | 0.21 |
| C1 | (0, 0, 0.333) | 66 | 0.089 | 2.39 | 2.04 | 0.12 | 0.45 | 0.17 | 0.18 |
| C1 | (0, 0, −0.333) | 66 | 0.089 | 2.39 | 2.04 | 0.12 | 0.45 | 0.17 | 0.18 |

The mean over all the levels is:

```
    2.38     0.21     0.23
    0.21     2.03     0.32
    0.23     0.32     0.30
```

#### Mobility from the Boltzmann equation

AMSET 0.6.0 sums each state's rate of scattering into all the others, weighted by the overlaps of their orbitals (from the strained runs' mesh, without spin–orbit coupling), and then solves the Boltzmann equation with each state's own time. It counts polar optical phonons, from the permittivities and the one effective phonon above; sound waves, from the deformation potentials and the elastic constants; their piezoelectric fields; and ionised dopants, screened by the carriers. The carriers aren't allowed to screen the phonons' fields. To shorten its table of energies, AMSET is given a gap of 25 kT at most, which shows in the Fermi levels that it prints and lets heat excite too many carriers. That can spoil the conductivity and the Seebeck coefficient of the lightest doping, of which only the mobility is used. The elastic constants from the calculation of the elasticity, in GPa, were:

```
   54.5    18.1     6.0    -1.1     3.5    -2.8
   18.1    49.0     6.5    -0.5     0.3     1.3
    6.0     6.5    33.2    -2.8     2.8     0.2
   -1.1    -0.5    -2.8     9.2    -0.9     0.4
    3.5     0.3     2.8    -0.9     7.9    -1.1
   -2.8     1.3     0.2     0.4    -1.1    18.1
```

The piezoelectric constants from the calculation of the infrared response, in C/m², with rows for x, y and z and columns for the strains xx, yy, zz, yz, xz and xy, were:

```
   -0.159    -0.070    -0.015    -0.020    -0.007    -0.036
   -0.220    -0.150    -0.069    -0.037     0.001     0.015
    0.024    -0.016    -0.038     0.010    -0.026     0.029
```

For holes at 300 K the rates were summed on a 21×21×7 mesh. Its first doping is so light that it stands for the pure crystal, and a negative one means electrons. AMSET printed:

```
DOS parameters:
  ├── emin: -0.59 eV
  ├── emax: 1.08 eV
  ├── dos weight: 2
  └── n points: 387
Generating tetrahedral DOS:
  └── time: 0.6662 s
Intrinsic DOS Fermi level: 0.3231 eV
Calculated Fermi levels:
  conc [cm⁻³]    temp [K]    E_fermi [eV]
-------------  ----------  --------------
     1.00e+15         300          0.2939
     3.00e+17         300          0.1466
     1.00e+18         300          0.1154
     3.00e+18         300          0.0868
     1.00e+19         300          0.0549
     3.00e+19         300          0.0242
     1.00e+20         300         -0.0150
     3.00e+20         300         -0.0644
     1.00e+21         300         -0.1399
Calculated Fermi–Dirac cut-offs:
  ├── min: -0.370 eV
  └── max: 0.777 eV
Scattering mechanisms to be calculated: ADP, IMP, PIE, POP
Initializing deformation potential interpolator
Inverse screening length (β) and impurity concentration (Nᵢᵢ):
  conc [cm⁻³]    temp [K]    β² [a₀⁻²]    Nᵢᵢ [cm⁻³]
-------------  ----------  -----------  ------------
     1.00e+15         300     2.04e-07      1.00e+15
     3.00e+17         300     6.03e-05      3.00e+17
     1.00e+18         300     2.00e-04      1.00e+18
     3.00e+18         300     5.96e-04      3.00e+18
     1.00e+19         300     1.93e-03      1.00e+19
     3.00e+19         300     5.32e-03      3.00e+19
     1.00e+20         300     1.40e-02      1.00e+20
     3.00e+20         300     2.88e-02      3.00e+20
     1.00e+21         300     7.52e-02      1.00e+21
Initializing POP scattering
  ├── average N_po: 1.4044
  ├── ω_po: 21.12 2π THz
  └── ħω: 0.0139 eV
Forking 16 processes to calculate scattering
  └── time: 1.2581 s
Scattering information:
  └── # ir k-points: 1544
Calculating rates for spin-up band 1
  ├── # k-points within Fermi–Dirac cut-offs: 0
  └── time: 0.0015 s
Calculating rates for spin-up band 2
  ├── # k-points within Fermi–Dirac cut-offs: 0
  └── time: 0.0011 s
Calculating rates for spin-up band 3
  ├── # k-points within Fermi–Dirac cut-offs: 0
  └── time: 0.0010 s
Calculating rates for spin-up band 4
  ├── # k-points within Fermi–Dirac cut-offs: 0
  └── time: 0.0010 s
Calculating rates for spin-up band 5
  ├── # k-points within Fermi–Dirac cut-offs: 0
  └── time: 0.0009 s
Calculating rates for spin-up band 6
  ├── # k-points within Fermi–Dirac cut-offs: 178
  └── time: 61.9830 s
Calculating rates for spin-up band 7
  ├── # k-points within Fermi–Dirac cut-offs: 1841
  └── time: 422.8438 s
Calculating rates for spin-up band 8
  ├── # k-points within Fermi–Dirac cut-offs: 3087
  └── time: 514.4465 s
Calculating rates for spin-up band 9
  ├── # k-points within Fermi–Dirac cut-offs: 3087
  └── time: 496.4524 s
Calculating rates for spin-up band 10
  ├── # k-points within Fermi–Dirac cut-offs: 451
  └── time: 42.1306 s
Interpolating missing scattering rates
  └── time: 0.1452 s
Filling scattering rates [s⁻¹] outside FD cutoffs with:
  conc [cm⁻³]    temp [K]       ADP       IMP       PIE       POP
-------------  ----------  --------  --------  --------  --------
     1.00e+15         300  1.39e+13  4.30e+11  1.78e+12  2.72e+14
     3.00e+17         300  1.39e+13  7.30e+12  1.78e+12  2.72e+14
     1.00e+18         300  1.39e+13  1.32e+13  1.78e+12  2.72e+14
     3.00e+18         300  1.39e+13  2.22e+13  1.78e+12  2.72e+14
     1.00e+19         300  1.39e+13  3.72e+13  1.78e+12  2.72e+14
     3.00e+19         300  1.39e+13  5.50e+13  1.78e+12  2.72e+14
     1.00e+20         300  1.39e+13  8.06e+13  1.78e+12  2.72e+14
     3.00e+20         300  1.39e+13  1.16e+14  1.78e+12  2.72e+14
     1.00e+21         300  1.39e+13  1.22e+14  1.78e+12  2.71e+14
Calculating conductivity, Seebeck, and electronic thermal conductivity
  └── time: 0.4783 s
Calculating overall mobility
  └── time: 0.4494 s
Average conductivity (σ), Seebeck (S) and mobility (μ) results:
  conc [cm⁻³]    temp [K]    σ [S/m]    S [µV/K]    μ [cm²/Vs]
-------------  ----------  ---------  ----------  ------------
     1.00e+15         300   7.59e-02    6.66e+02           4.5
     3.00e+17         300   2.07e+01    6.63e+02           4.3
     1.00e+18         300   6.74e+01    5.62e+02           4.2
     3.00e+18         300   1.95e+02    4.69e+02           4.1
     1.00e+19         300   6.19e+02    3.67e+02           3.9
     3.00e+19         300   1.77e+03    2.75e+02           3.7
     1.00e+20         300   5.59e+03    1.76e+02           3.5
     3.00e+20         300   1.43e+04    9.11e+01           3.0
     1.00e+21         300   2.35e+04    3.15e+01           1.5
```

Without the dopants' scattering, the mobility that it returned for the pure crystal is, in cm²/(V s):

```
    5.39     3.02    -0.05
    3.02     7.86    -0.09
   -0.05    -0.09     0.14
```

Its mean is 4.46, and a coarser mesh of 17×15×5 gives 5.21. Single entries are less sure, and any that symmetry forbids come from the mesh. By how much the mobility falls as each cause's rates rise, the scattering is 93% by polar optical phonons, 6% by sound waves' deformation of the bands and 1% by sound waves' piezoelectric fields. With a mass of 1.60 mₑ the time between collisions is τ = μm/e = 4.0 fs. The thermal speed √(3kT/m) is 0.92 Å/fs, so the free path is 3.7 Å. That is only a few atomic spacings, so band transport is doubtful here. AMSET's two meshes together took 2012 s on 16 CPUs (AMD EPYC).

| Holes per cm³ | Fermi level into the band (eV) | μ xx | μ yy | μ zz | Mean μ | Mean without the dopants' scattering |
| --- | --- | --- | --- | --- | --- | --- |
| 3×10¹⁷ | −0.147 | 5.15 | 7.66 | 0.128 | 4.31 | 4.46 |
| 10¹⁸ | −0.115 | 5.00 | 7.50 | 0.123 | 4.21 | 4.46 |
| 3×10¹⁸ | −0.087 | 4.81 | 7.27 | 0.117 | 4.06 | 4.46 |
| 10¹⁹ | −0.055 | 4.55 | 6.92 | 0.109 | 3.86 | 4.46 |
| 3×10¹⁹ | −0.024 | 4.32 | 6.62 | 0.0996 | 3.68 | 4.45 |
| 10²⁰ | +0.015 | 4.05 | 6.34 | 0.0849 | 3.49 | 4.43 |
| 3×10²⁰ | +0.064 | 3.43 | 5.44 | 0.0649 | 2.98 | 4.05 |
| 10²¹ | +0.140 | 1.69 | 2.67 | 0.0363 | 1.47 | 2.06 |

For holes at 600 K the rates were summed on a 17×17×5 mesh. Its first doping is so light that it stands for the pure crystal, and a negative one means electrons. AMSET printed:

```
Average conductivity (σ), Seebeck (S) and mobility (μ) results:
  conc [cm⁻³]    temp [K]    σ [S/m]    S [µV/K]    μ [cm²/Vs]
-------------  ----------  ---------  ----------  ------------
     1.00e+15         600   4.74e-02   -1.87e+02           1.6
     3.00e+17         600   7.57e+00    7.41e+02           1.6
     1.00e+18         600   2.49e+01    6.38e+02           1.6
     3.00e+18         600   7.30e+01    5.44e+02           1.5
     1.00e+19         600   2.34e+02    4.42e+02           1.5
     3.00e+19         600   6.63e+02    3.49e+02           1.4
     1.00e+20         600   2.02e+03    2.49e+02           1.3
     3.00e+20         600   5.14e+03    1.65e+02           1.1
     1.00e+21         600   1.10e+04    9.52e+01           0.7
```

Without the dopants' scattering, the mobility that it returned for the pure crystal is, in cm²/(V s):

```
    1.83     1.26    -0.01
    1.26     2.93    -0.02
   -0.01    -0.02     0.05
```

Its mean is 1.61, and a coarser mesh of 13×13×5 gives 1.65. By how much the mobility falls as each cause's rates rise, the scattering is 92% by polar optical phonons, 7% by sound waves' deformation of the bands and 1% by sound waves' piezoelectric fields. With a mass of 2.34 mₑ the time between collisions is τ = μm/e = 2.1 fs. The thermal speed √(3kT/m) is 1.1 Å/fs, so the free path is 2.3 Å. That is no more than an atomic spacing, so the Boltzmann equation has failed here, and the value shows only that the mobility is low. AMSET's two meshes together took 1490 s on 16 CPUs (AMD EPYC).

| Holes per cm³ | Fermi level into the band (eV) | μ xx | μ yy | μ zz | Mean μ | Mean without the dopants' scattering |
| --- | --- | --- | --- | --- | --- | --- |
| 3×10¹⁷ | −0.353 | 1.79 | 2.89 | 0.0463 | 1.57 | 1.60 |
| 10¹⁸ | −0.291 | 1.76 | 2.85 | 0.0451 | 1.55 | 1.60 |
| 3×10¹⁸ | −0.234 | 1.73 | 2.79 | 0.0436 | 1.52 | 1.60 |
| 10¹⁹ | −0.171 | 1.66 | 2.68 | 0.0414 | 1.46 | 1.59 |
| 3×10¹⁹ | −0.113 | 1.57 | 2.53 | 0.0386 | 1.38 | 1.57 |
| 10²⁰ | −0.047 | 1.44 | 2.30 | 0.0342 | 1.26 | 1.50 |
| 3×10²⁰ | +0.021 | 1.22 | 1.97 | 0.0277 | 1.07 | 1.31 |
| 10²¹ | +0.112 | 0.766 | 1.28 | 0.0189 | 0.689 | 0.870 |

For holes at 900 K the rates were summed on a 15×15×5 mesh. Its first doping is so light that it stands for the pure crystal, and a negative one means electrons. AMSET printed:

```
Average conductivity (σ), Seebeck (S) and mobility (μ) results:
  conc [cm⁻³]    temp [K]    σ [S/m]    S [µV/K]    μ [cm²/Vs]
-------------  ----------  ---------  ----------  ------------
     1.00e+15         900   5.10e-02   -6.15e+02           0.7
     3.00e+17         900   3.13e+00    8.14e+02           0.7
     1.00e+18         900   1.03e+01    7.11e+02           0.6
     3.00e+18         900   3.03e+01    6.17e+02           0.6
     1.00e+19         900   9.77e+01    5.14e+02           0.6
     3.00e+19         900   2.80e+02    4.21e+02           0.6
     1.00e+20         900   8.65e+02    3.20e+02           0.5
     3.00e+20         900   2.32e+03    2.31e+02           0.5
     1.00e+21         900   5.82e+03    1.48e+02           0.4
```

Without the dopants' scattering, the mobility that it returned for the pure crystal is, in cm²/(V s):

```
    0.75     0.51     0.00
    0.51     1.21    -0.01
    0.00    -0.01     0.02
```

Its mean is 0.663, and a coarser mesh of 13×13×5 gives 0.699. By how much the mobility falls as each cause's rates rise, the scattering is 91% by polar optical phonons, 8% by sound waves' deformation of the bands and 1% by sound waves' piezoelectric fields. With a mass of 3.50 mₑ the time between collisions is τ = μm/e = 1.3 fs. The thermal speed √(3kT/m) is 1.1 Å/fs, so the free path is 1.4 Å. That is no more than an atomic spacing, so the Boltzmann equation has failed here, and the value shows only that the mobility is low. AMSET's two meshes together took 1164 s on 16 CPUs (AMD EPYC).

| Holes per cm³ | Fermi level into the band (eV) | μ xx | μ yy | μ zz | Mean μ | Mean without the dopants' scattering |
| --- | --- | --- | --- | --- | --- | --- |
| 3×10¹⁷ | −0.594 | 0.739 | 1.19 | 0.0207 | 0.651 | 0.663 |
| 10¹⁸ | −0.501 | 0.729 | 1.18 | 0.0202 | 0.642 | 0.662 |
| 3×10¹⁸ | −0.415 | 0.715 | 1.16 | 0.0195 | 0.630 | 0.662 |
| 10¹⁹ | −0.322 | 0.692 | 1.12 | 0.0185 | 0.610 | 0.660 |
| 3×10¹⁹ | −0.236 | 0.661 | 1.07 | 0.0176 | 0.582 | 0.654 |
| 10²⁰ | −0.140 | 0.614 | 0.989 | 0.0164 | 0.540 | 0.634 |
| 3×10²⁰ | −0.047 | 0.547 | 0.884 | 0.0150 | 0.482 | 0.583 |
| 10²¹ | +0.071 | 0.407 | 0.670 | 0.0127 | 0.363 | 0.448 |

For electrons at 300 K the rates were summed on a 21×21×7 mesh. Its first doping is so light that it stands for the pure crystal, and a negative one means electrons. AMSET printed:

```
DOS parameters:
  ├── emin: -0.30 eV
  ├── emax: 1.32 eV
  ├── dos weight: 2
  └── n points: 376
Generating tetrahedral DOS:
  └── time: 0.3301 s
Intrinsic DOS Fermi level: 0.3231 eV
Calculated Fermi levels:
  conc [cm⁻³]    temp [K]    E_fermi [eV]
-------------  ----------  --------------
    -1.00e+15         300          0.4245
    -3.00e+17         300          0.5720
    -1.00e+18         300          0.6036
    -3.00e+18         300          0.6332
    -1.00e+19         300          0.6679
    -3.00e+19         300          0.7032
    -1.00e+20         300          0.7474
    -3.00e+20         300          0.7988
    -1.00e+21         300          0.8813
Calculated Fermi–Dirac cut-offs:
  ├── min: 0.642 eV
  └── max: 1.102 eV
Scattering mechanisms to be calculated: ADP, IMP, PIE, POP
Initializing deformation potential interpolator
Inverse screening length (β) and impurity concentration (Nᵢᵢ):
  conc [cm⁻³]    temp [K]    β² [a₀⁻²]    Nᵢᵢ [cm⁻³]
-------------  ----------  -----------  ------------
    -1.00e+15         300     2.04e-07      1.00e+15
    -3.00e+17         300     5.99e-05      3.00e+17
    -1.00e+18         300     1.96e-04      1.00e+18
    -3.00e+18         300     5.66e-04      3.00e+18
    -1.00e+19         300     1.72e-03      1.00e+19
    -3.00e+19         300     4.59e-03      3.00e+19
    -1.00e+20         300     1.29e-02      1.00e+20
    -3.00e+20         300     2.84e-02      3.00e+20
    -1.00e+21         300     5.88e-02      1.00e+21
Initializing POP scattering
  ├── average N_po: 1.4044
  ├── ω_po: 21.12 2π THz
  └── ħω: 0.0139 eV
Forking 16 processes to calculate scattering
  └── time: 0.8424 s
Scattering information:
  └── # ir k-points: 1544
Calculating rates for spin-up band 1
  ├── # k-points within Fermi–Dirac cut-offs: 0
  └── time: 0.0009 s
Calculating rates for spin-up band 2
  ├── # k-points within Fermi–Dirac cut-offs: 3087
  └── time: 789.2730 s
Calculating rates for spin-up band 3
  ├── # k-points within Fermi–Dirac cut-offs: 2353
  └── time: 680.1049 s
Calculating rates for spin-up band 4
  ├── # k-points within Fermi–Dirac cut-offs: 590
  └── time: 151.9659 s
Calculating rates for spin-up band 5
  ├── # k-points within Fermi–Dirac cut-offs: 0
  └── time: 0.0009 s
Interpolating missing scattering rates
  └── time: 0.0588 s
Filling scattering rates [s⁻¹] outside FD cutoffs with:
  conc [cm⁻³]    temp [K]       ADP       IMP       PIE       POP
-------------  ----------  --------  --------  --------  --------
    -1.00e+15         300  1.97e+13  2.01e+11  1.28e+12  2.13e+14
    -3.00e+17         300  1.97e+13  3.74e+12  1.28e+12  2.13e+14
    -1.00e+18         300  1.97e+13  7.25e+12  1.28e+12  2.13e+14
    -3.00e+18         300  1.97e+13  1.35e+13  1.28e+12  2.13e+14
    -1.00e+19         300  1.97e+13  2.60e+13  1.28e+12  2.13e+14
    -3.00e+19         300  1.97e+13  4.32e+13  1.28e+12  2.13e+14
    -1.00e+20         300  1.97e+13  6.46e+13  1.28e+12  2.13e+14
    -3.00e+20         300  1.97e+13  8.99e+13  1.28e+12  2.13e+14
    -1.00e+21         300  1.97e+13  1.30e+14  1.28e+12  2.13e+14
Calculating conductivity, Seebeck, and electronic thermal conductivity
  └── time: 0.2479 s
Calculating overall mobility
  └── time: 0.2011 s
Average conductivity (σ), Seebeck (S) and mobility (μ) results:
  conc [cm⁻³]    temp [K]    σ [S/m]    S [µV/K]    μ [cm²/Vs]
-------------  ----------  ---------  ----------  ------------
    -1.00e+15         300   6.87e-01   -9.65e+02          42.6
    -3.00e+17         300   1.89e+02   -4.79e+02          39.3
    -1.00e+18         300   5.92e+02   -3.79e+02          37.0
    -3.00e+18         300   1.62e+03   -2.92e+02          33.7
    -1.00e+19         300   4.51e+03   -2.05e+02          28.1
    -3.00e+19         300   1.02e+04   -1.43e+02          21.2
    -1.00e+20         300   2.18e+04   -9.20e+01          13.6
    -3.00e+20         300   3.92e+04   -5.33e+01           8.1
    -1.00e+21         300   6.59e+04   -2.58e+01           4.1
```

Without the dopants' scattering, the mobility that it returned for the pure crystal is, in cm²/(V s):

```
   58.73     0.85    -3.74
    0.85    51.01     0.18
   -3.74     0.18    18.75
```

Its mean is 42.8, and a coarser mesh of 17×15×5 gives 44.0. By how much the mobility falls as each cause's rates rise, the scattering is 96% by polar optical phonons, 3% by sound waves' deformation of the bands and 1% by sound waves' piezoelectric fields. With a mass of 0.451 mₑ the time between collisions is τ = μm/e = 11 fs. The thermal speed √(3kT/m) is 1.7 Å/fs, so the free path is 19 Å. AMSET's two meshes together took 2017 s on 16 CPUs (AMD EPYC).

| Electrons per cm³ | Fermi level into the band (eV) | μ xx | μ yy | μ zz | Mean μ | Mean without the dopants' scattering |
| --- | --- | --- | --- | --- | --- | --- |
| 3×10¹⁷ | −0.074 | 54.1 | 46.9 | 17.0 | 39.3 | 42.5 |
| 10¹⁸ | −0.043 | 50.9 | 44.2 | 15.8 | 37.0 | 41.7 |
| 3×10¹⁸ | −0.013 | 46.5 | 40.4 | 14.1 | 33.7 | 39.7 |
| 10¹⁹ | +0.022 | 39.1 | 34.2 | 11.1 | 28.1 | 34.2 |
| 3×10¹⁹ | +0.057 | 29.9 | 26.1 | 7.50 | 21.2 | 25.8 |
| 10²⁰ | +0.101 | 19.9 | 17.2 | 3.68 | 13.6 | 16.7 |
| 3×10²⁰ | +0.152 | 12.6 | 10.5 | 1.42 | 8.15 | 10.6 |
| 10²¹ | +0.235 | 6.87 | 5.10 | 0.366 | 4.11 | 6.30 |

For electrons at 600 K the rates were summed on a 19×19×7 mesh. Its first doping is so light that it stands for the pure crystal, and a negative one means electrons. AMSET printed:

```
Average conductivity (σ), Seebeck (S) and mobility (μ) results:
  conc [cm⁻³]    temp [K]    σ [S/m]    S [µV/K]    μ [cm²/Vs]
-------------  ----------  ---------  ----------  ------------
    -1.00e+15         600   1.34e-01   -1.09e+03           7.2
    -3.00e+17         600   3.36e+01   -6.52e+02           7.0
    -1.00e+18         600   1.09e+02   -5.50e+02           6.8
    -3.00e+18         600   3.17e+02   -4.58e+02           6.6
    -1.00e+19         600   9.93e+02   -3.57e+02           6.2
    -3.00e+19         600   2.72e+03   -2.69e+02           5.7
    -1.00e+20         600   7.51e+03   -1.80e+02           4.7
    -3.00e+20         600   1.67e+04   -1.12e+02           3.5
    -1.00e+21         600   3.33e+04   -4.73e+01           2.1
```

Without the dopants' scattering, the mobility that it returned for the pure crystal is, in cm²/(V s):

```
   10.69     0.40    -0.24
    0.40     8.94     0.05
   -0.24     0.05     2.08
```

Its mean is 7.24, and a coarser mesh of 15×15×5 gives 7.29. By how much the mobility falls as each cause's rates rise, the scattering is 93% by polar optical phonons, 7% by sound waves' deformation of the bands and 1% by sound waves' piezoelectric fields. With a mass of 0.871 mₑ the time between collisions is τ = μm/e = 3.6 fs. The thermal speed √(3kT/m) is 1.8 Å/fs, so the free path is 6.3 Å. That is only a few atomic spacings, so band transport is doubtful here. AMSET's two meshes together took 2791 s on 16 CPUs (Intel Xeon @ 2.80GHz).

| Electrons per cm³ | Fermi level into the band (eV) | μ xx | μ yy | μ zz | Mean μ | Mean without the dopants' scattering |
| --- | --- | --- | --- | --- | --- | --- |
| 3×10¹⁷ | −0.264 | 10.4 | 8.65 | 1.98 | 7.00 | 7.23 |
| 10¹⁸ | −0.201 | 10.1 | 8.45 | 1.92 | 6.83 | 7.21 |
| 3×10¹⁸ | −0.144 | 9.80 | 8.16 | 1.83 | 6.59 | 7.15 |
| 10¹⁹ | −0.081 | 9.23 | 7.69 | 1.68 | 6.20 | 6.96 |
| 3×10¹⁹ | −0.023 | 8.46 | 7.04 | 1.46 | 5.65 | 6.51 |
| 10²⁰ | +0.046 | 7.14 | 5.88 | 1.05 | 4.69 | 5.48 |
| 3×10²⁰ | +0.117 | 5.46 | 4.37 | 0.585 | 3.47 | 4.18 |
| 10²¹ | +0.219 | 3.45 | 2.58 | 0.202 | 2.08 | 2.73 |

For electrons at 900 K the rates were summed on a 17×17×5 mesh. Its first doping is so light that it stands for the pure crystal, and a negative one means electrons. AMSET printed:

```
Average conductivity (σ), Seebeck (S) and mobility (μ) results:
  conc [cm⁻³]    temp [K]    σ [S/m]    S [µV/K]    μ [cm²/Vs]
-------------  ----------  ---------  ----------  ------------
    -1.00e+15         900   7.65e-02   -1.07e+03           2.8
    -3.00e+17         900   1.32e+01   -7.31e+02           2.7
    -1.00e+18         900   4.33e+01   -6.29e+02           2.7
    -3.00e+18         900   1.27e+02   -5.35e+02           2.6
    -1.00e+19         900   4.08e+02   -4.33e+02           2.5
    -3.00e+19         900   1.16e+03   -3.40e+02           2.4
    -1.00e+20         900   3.50e+03   -2.40e+02           2.2
    -3.00e+20         900   8.73e+03   -1.55e+02           1.8
    -1.00e+21         900   1.96e+04   -7.15e+01           1.2
```

Without the dopants' scattering, the mobility that it returned for the pure crystal is, in cm²/(V s):

```
    4.34     0.13    -0.05
    0.13     3.48     0.02
   -0.05     0.02     0.58
```

Its mean is 2.80, and a coarser mesh of 13×13×5 gives 2.82. By how much the mobility falls as each cause's rates rise, the scattering is 91% by polar optical phonons, 8% by sound waves' deformation of the bands and 1% by sound waves' piezoelectric fields. With a mass of 1.27 mₑ the time between collisions is τ = μm/e = 2.0 fs. The thermal speed √(3kT/m) is 1.8 Å/fs, so the free path is 3.6 Å. That is only a few atomic spacings, so band transport is doubtful here. AMSET's two meshes together took 1439 s on 16 CPUs (AMD EPYC).

| Electrons per cm³ | Fermi level into the band (eV) | μ xx | μ yy | μ zz | Mean μ | Mean without the dopants' scattering |
| --- | --- | --- | --- | --- | --- | --- |
| 3×10¹⁷ | −0.485 | 4.26 | 3.41 | 0.562 | 2.75 | 2.80 |
| 10¹⁸ | −0.392 | 4.20 | 3.36 | 0.549 | 2.71 | 2.80 |
| 3×10¹⁸ | −0.306 | 4.12 | 3.29 | 0.531 | 2.65 | 2.79 |
| 10¹⁹ | −0.213 | 3.97 | 3.17 | 0.502 | 2.55 | 2.77 |
| 3×10¹⁹ | −0.126 | 3.77 | 3.01 | 0.465 | 2.41 | 2.70 |
| 10²⁰ | −0.029 | 3.43 | 2.73 | 0.393 | 2.18 | 2.51 |
| 3×10²⁰ | +0.067 | 2.90 | 2.28 | 0.275 | 1.82 | 2.14 |
| 10²¹ | +0.194 | 2.02 | 1.53 | 0.123 | 1.22 | 1.53 |

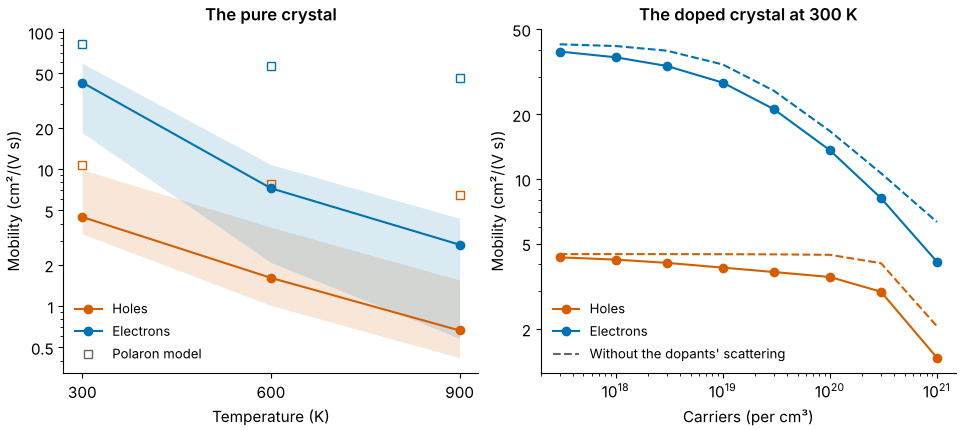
The mobility of holes and electrons in state S64 of Si3SnHgSe9 (S58), from the Boltzmann equation with calculated scattering rates. Lines are means over the three directions, and the shading on the left runs from the worst direction to the best, leaving out any along which the mass is over 3 at 300 K. Open squares are the polaron model's values, which count polar phonons alone and keep the mass at 300 K. On the right each carrier comes from one singly charged dopant. The free path is too short for the Boltzmann equation for holes at 600 and 900 K.

#### Rates of scattering

A carrier can emit a polar phonon only once it has that much energy, so that rate steps up there. Dopants scatter slow carriers most.

At 300 K AMSET returned these rates for holes, per ps, averaged over the states in each range of energy. The dopants' are for 10¹⁹ per cm³.

| Energy from the edge (eV) | States | Deformation | Dopants | Piezoelectric | Polar phonons |
| --- | --- | --- | --- | --- | --- |
| 0.005 | 32 | 11.1 | 102 | 2.29 | 148 |
| 0.015 | 45 | 13.6 | 156 | 2.78 | 119 |
| 0.026 | 31 | 13.1 | 42.5 | 1.20 | 334 |
| 0.035 | 72 | 10.9 | 32.4 | 1.07 | 238 |
| 0.044 | 38 | 11.3 | 30.2 | 1.02 | 226 |
| 0.052 | 22 | 8.78 | 28.7 | 0.675 | 192 |
| 0.062 | 50 | 10.8 | 17.6 | 0.842 | 229 |
| 0.074 | 66 | 14.2 | 29.8 | 1.07 | 220 |
| 0.083 | 98 | 13.7 | 26.6 | 1.07 | 217 |
| 0.091 | 84 | 13.1 | 18.6 | 0.874 | 224 |
| 0.102 | 34 | 14.5 | 19.3 | 0.916 | 222 |
| 0.112 | 82 | 12.3 | 14.7 | 0.780 | 225 |
| 0.122 | 82 | 14.2 | 13.1 | 0.792 | 234 |
| 0.131 | 84 | 17.6 | 16.0 | 0.874 | 232 |
| 0.140 | 134 | 16.9 | 16.2 | 0.818 | 278 |
| 0.151 | 234 | 26.8 | 181 | 6.62 | 297 |
| 0.160 | 304 | 30.6 | 135 | 5.55 | 313 |
| 0.170 | 238 | 28.4 | 54.9 | 2.70 | 491 |
| 0.180 | 374 | 40.5 | 229 | 7.86 | 367 |
| 0.189 | 362 | 34.6 | 141 | 5.50 | 315 |
| 0.199 | 212 | 17.1 | 69.5 | 2.54 | 423 |
| 0.208 | 214 | 10.8 | 34.0 | 1.52 | 334 |
| 0.218 | 90 | 12.1 | 21.6 | 0.841 | 269 |
| 0.227 | 181 | 9.85 | 18.5 | 1.14 | 273 |

At 300 K AMSET returned these rates for electrons, per ps, averaged over the states in each range of energy. The dopants' are for 10¹⁹ per cm³.

| Energy from the edge (eV) | States | Deformation | Dopants | Piezoelectric | Polar phonons |
| --- | --- | --- | --- | --- | --- |
| 0.000 | 1 | 0.694 | 33.8 | 0.718 | 52.5 |
| 0.015 | 2 | 0.0523 | 12.8 | 0.155 | 58.2 |
| 0.037 | 2 | 0.669 | 29.8 | 0.824 | 79.7 |
| 0.044 | 8 | 0.740 | 28.0 | 0.679 | 85.6 |
| 0.054 | 8 | 0.861 | 21.0 | 0.525 | 95.8 |
| 0.060 | 2 | 0.873 | 23.6 | 0.488 | 95.1 |
| 0.078 | 2 | 0.976 | 20.1 | 0.414 | 96.5 |
| 0.084 | 6 | 0.941 | 12.8 | 0.399 | 109 |
| 0.093 | 16 | 2.11 | 40.5 | 1.09 | 106 |
| 0.103 | 24 | 3.83 | 58.0 | 1.55 | 109 |
| 0.111 | 36 | 4.82 | 49.9 | 1.21 | 154 |
| 0.121 | 44 | 8.52 | 52.1 | 1.35 | 154 |
| 0.131 | 46 | 7.07 | 44.6 | 1.30 | 183 |
| 0.140 | 60 | 7.45 | 33.1 | 1.05 | 194 |
| 0.150 | 56 | 7.99 | 27.6 | 0.977 | 190 |
| 0.160 | 56 | 8.41 | 22.0 | 0.846 | 185 |
| 0.170 | 50 | 7.81 | 19.1 | 0.803 | 189 |
| 0.180 | 70 | 9.67 | 27.9 | 1.03 | 177 |
| 0.189 | 104 | 9.59 | 36.5 | 1.29 | 188 |
| 0.198 | 118 | 10.9 | 47.3 | 1.51 | 204 |
| 0.208 | 132 | 13.3 | 41.6 | 1.41 | 215 |
| 0.219 | 136 | 15.8 | 36.7 | 1.39 | 221 |
| 0.228 | 136 | 18.3 | 45.9 | 1.65 | 214 |

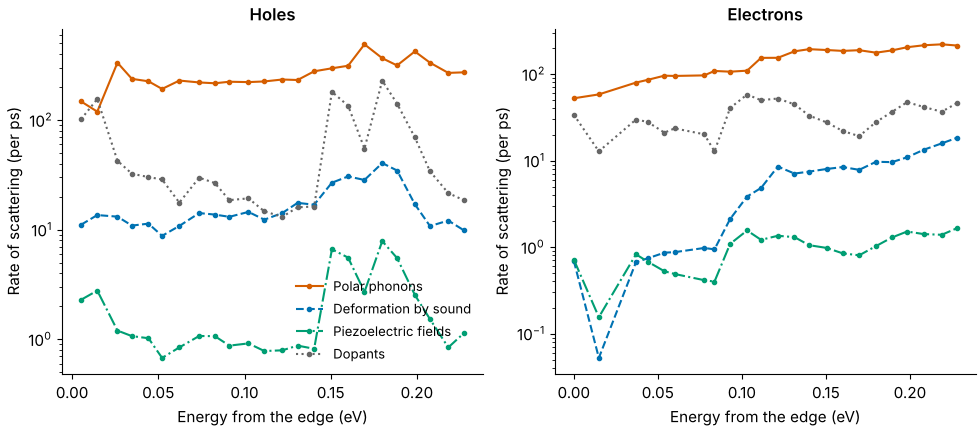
The rates at which holes and electrons in state S64 of Si3SnHgSe9 (S58) are scattered at 300 K, by cause, averaged over the states at each energy. The dopants' rate is for the doping that the table gives.

#### The undoped crystal, and its dopants

A band holds carriers as N = 2(m kT/2πħ²)^(3/2) levels at its edge would, with m the density-of-states mass above. Heat then excites nᵢ = √(N_c N_v) exp(−E_g/2kT) of each kind. The gap is 1.589 + 0.816 = 2.405 eV, with the correction from the dielectric-dependent hybrid of r²SCAN, and is kept at its value for atoms at rest. The conductivity is nᵢe times the sum of the two mobilities. Hybrids differ in how much exact exchange they mix in, and so in the gap. In the calculation of this polymorph's optics, HSE06 widens it by 2.096 − 1.583 = 0.513 eV. That would multiply nᵢ at 300 K by exp((0.816 − 0.513) eV/2kT), which is about 350, and shows how uncertain nᵢ is.

| T (K) | N_c (per cm³) | N_v (per cm³) | E_g/2kT | nᵢ (per cm³) | Fermi level above the valence top (eV) | Conductivity (S/cm) |
| --- | --- | --- | --- | --- | --- | --- |
| 300 | 7.33×10¹⁸ | 9.23×10¹⁹ | 46.51 | 0.164 | 1.235 | 1.24×10⁻¹⁸ |
| 600 | 5.41×10¹⁹ | 2.74×10²⁰ | 23.26 | 9.65×10⁹ | 1.244 | 1.37×10⁻⁸ |
| 900 | 1.66×10²⁰ | 5.64×10²⁰ | 15.50 | 5.65×10¹³ | 1.250 | 3.14×10⁻⁵ |

A singly charged acceptor that kept the band's shape would hold one of its holes as a hydrogen atom does. With the mean static permittivity of 9.743, it is bound by 13.606 eV × 1.60/9.743² = 229 meV, at a radius of 0.529 Å × 9.743/1.60 = 3.2 Å. That is under 5 Å, too small for this picture, so the real level depends on the dopant and is likely to be deep.

A singly charged donor that kept the band's shape would hold one of its electrons as a hydrogen atom does. With the mean static permittivity of 9.743, it is bound by 13.606 eV × 0.451/9.743² = 64.6 meV, at a radius of 0.529 Å × 9.743/0.451 = 11 Å.

Doping fills the band, which moves the absorption edge up once the Fermi level is inside it, and the free carriers reflect light below their plasma energy ħ√((σ/τ)/(ε_vac ε∞)), where ε_vac is the vacuum's permittivity. Carriers with a mass over 3 are left out. With a mean ε∞ of 6.54, at 300 K:

| Carriers | Per cm³ | Fermi level into the band (eV) | Mean σ/τ (10¹⁶ S/(m s)) | Plasma energy (eV) |
| --- | --- | --- | --- | --- |
| holes | 10¹⁸ | −0.117 | 1.77 | 0.0115 |
| holes | 10¹⁹ | −0.056 | 17.6 | 0.0363 |
| holes | 10²⁰ | +0.014 | 170 | 0.113 |
| holes | 10²¹ | +0.140 | 854 | 0.253 |
| electrons | 10¹⁸ | −0.051 | 6.19 | 0.0215 |
| electrons | 10¹⁹ | +0.015 | 56.4 | 0.0650 |
| electrons | 10²⁰ | +0.097 | 375 | 0.168 |
| electrons | 10²¹ | +0.233 | 2010 | 0.388 |

#### The Hall effect

With one kind of carrier alone, a Hall measurement gives n/r in place of the carriers' density n. With one time between collisions, the factor r is 1 for a single parabolic band, and departs from it where bands are warped or where light and heavy carriers conduct together. The sums were taken on a mesh of 99×99×25. For each carrier, S is the sum of v²(−∂f/∂E) along an axis, in 1/mₑ, and A is that of the slopes times the band's curvature in the plane of two axes, in 1/mₑ². For a field along axis 3, r₃ = A₁₂/(S₁S₂), and likewise for the others. None is given where the carriers would have to move along an axis with a mass over 3, since they would hop. A time that changes with energy would raise r.

For holes, axes 1, 2 and 3 lie along [0 −1 0], [−2 1 0] and [0 0 1].

| T (K) | Per cm³ | S₁ | S₂ | S₃ | A₂₃ | A₁₃ | A₁₂ | r₃ |
| --- | --- | --- | --- | --- | --- | --- | --- | --- |
| 300 | 10¹⁷ | 1.454 | 0.4095 | 0.01667 | 0.007014 | 0.02576 | 0.6188 | 1.04 |
| 300 | 10¹⁹ | 1.450 | 0.4068 | 0.01631 | 0.006773 | 0.02460 | 0.6123 | 1.04 |
| 300 | 10²⁰ | 1.418 | 0.3811 | 0.01409 | 0.005252 | 0.01676 | 0.5593 | 1.03 |
| 600 | 10¹⁷ | 0.9968 | 0.2734 | 0.01119 | 0.004033 | 0.008089 | 0.3324 | 1.22 |
| 600 | 10¹⁹ | 0.9912 | 0.2717 | 0.01112 | 0.003997 | 0.007876 | 0.3290 | 1.22 |
| 600 | 10²⁰ | 0.9406 | 0.2572 | 0.01059 | 0.003721 | 0.006191 | 0.2985 | 1.23 |
| 900 | 10¹⁷ | 0.6550 | 0.1928 | 0.008907 | 0.003052 | 0.003570 | 0.1789 | 1.42 |
| 900 | 10¹⁹ | 0.6520 | 0.1921 | 0.008884 | 0.003041 | 0.003516 | 0.1774 | 1.42 |
| 900 | 10²⁰ | 0.6251 | 0.1855 | 0.008687 | 0.002956 | 0.003071 | 0.1644 | 1.42 |

For electrons, axes 1, 2 and 3 lie along [−2 −1 0], (−0.25, 0.97, 0.04) and [0 0 1].

| T (K) | Per cm³ | S₁ | S₂ | S₃ | A₂₃ | A₁₃ | A₁₂ | r₁ | r₂ | r₃ |
| --- | --- | --- | --- | --- | --- | --- | --- | --- | --- | --- |
| 300 | 10¹⁷ | 3.034 | 2.639 | 0.9857 | 3.193 | 3.584 | 9.083 | 1.23 | 1.20 | 1.13 |
| 300 | 10¹⁹ | 2.792 | 2.396 | 0.8171 | 2.516 | 2.844 | 7.780 | 1.29 | 1.25 | 1.16 |
| 300 | 10²⁰ | 2.023 | 1.625 | 0.3461 | 0.8080 | 0.9586 | 3.967 | 1.44 | 1.37 | 1.21 |
| 600 | 10¹⁷ | 1.745 | 1.399 | 0.2992 | 0.7853 | 0.9076 | 3.173 | 1.88 | 1.74 | 1.30 |
| 600 | 10¹⁹ | 1.715 | 1.370 | 0.2833 | 0.7299 | 0.8458 | 3.035 | 1.88 | 1.74 | 1.29 |
| 600 | 10²⁰ | 1.535 | 1.200 | 0.1968 | 0.4431 | 0.5245 | 2.256 | 1.88 | 1.74 | 1.22 |
| 900 | 10¹⁷ | 1.241 | 0.9744 | 0.1407 | 0.3142 | 0.3693 | 1.548 | 2.30 | 2.12 | 1.28 |
| 900 | 10¹⁹ | 1.233 | 0.9674 | 0.1377 | 0.3047 | 0.3585 | 1.519 | 2.30 | 2.12 | 1.27 |
| 900 | 10²⁰ | 1.171 | 0.9134 | 0.1158 | 0.2380 | 0.2827 | 1.301 | 2.27 | 2.09 | 1.22 |

### Ordering S58

#### The bands

The cell, in Å, is the one relaxed in r²SCAN+rVV10, with 28 atoms. Tensors below are in its Cartesian frame, directions in square brackets are the nearest short multiples of its vectors, within 8°, and k-points are fractions of its reciprocal vectors.

```
    6.6910    -0.0048    -0.0220
   -3.3128     5.8506     0.0006
   -1.9526    -1.8712    19.5125
```

The density was found in r²SCAN without spin–orbit coupling, in VASP, with plane waves to 500 eV on a 5×5×2 mesh. rVV10, which serves the forces, is left out.

VASP printed these iterations, with the energy, its change and the residuals:

```
       N       E                     dE             d eps       ncg     rms          rms(c)
DAV:   1    -0.470482958986E+03   -0.47048E+03   -0.45821E+00 10240   0.112E+01    0.407E+00
DAV:   2    -0.470405782809E+03    0.77176E-01   -0.42194E-01 12696   0.512E+00    0.295E+00
DAV:   3    -0.470404126151E+03    0.16567E-02   -0.15351E-01 12008   0.169E+00    0.116E+00
DAV:   4    -0.470405218048E+03   -0.10919E-02   -0.17494E-02 12256   0.898E-01    0.282E-01
DAV:   5    -0.470405281996E+03   -0.63948E-04   -0.24331E-03 11024   0.206E-01    0.111E-01
DAV:   6    -0.470405101409E+03    0.18059E-03   -0.15806E-04  6664   0.152E-01    0.477E-02
DAV:   7    -0.470405105690E+03   -0.42814E-05   -0.63022E-05  5144   0.138E-01    0.192E-02
DAV:   8    -0.470405081849E+03    0.23841E-04   -0.51825E-05  4976   0.127E-01    0.758E-03
DAV:   9    -0.470405078518E+03    0.33313E-05   -0.37239E-05  4818   0.131E-01
   1 F= -.47040508E+03 E0= -.47040508E+03  d E =-.197140E-83
```

Transport needs the bands' slopes within a few kT of each edge, which a uniform mesh smooths over where a valley is narrow. So the levels were found on an 8×8×2 mesh, and its spacing was then halved, up to three times, wherever a band bends sharply near an edge. That gave 394 distinct k-points, 68 of them on the uniform mesh. 16 valence and 6 conduction bands come within 1.2 eV of the edges, and BoltzTraP2 fitted each by a Fourier series that reaches 172 Å in real space.

These are the levels in eV that VASP returned at the 160 k-points that come nearest to either edge, with the nearest first. V1 is the highest valence level and C1 the lowest conduction level.

| k | V3 | V2 | V1 | C1 | C2 | C3 |
| --- | --- | --- | --- | --- | --- | --- |
| (0, 0, 0) | 2.0203 | 2.2418 | 2.2429 | 3.7995 | 4.1791 | 4.4448 |
| (0, 0.031, −0.125) | 2.0132 | 2.2048 | 2.2608 | 3.8256 | 4.1831 | 4.4572 |
| (0, 0.031, 0) | 2.0112 | 2.2077 | 2.2607 | 3.8167 | 4.1893 | 4.4569 |
| (0, 0.031, −0.25) | 2.0021 | 2.2030 | 2.2602 | 3.8518 | 4.1627 | 4.4578 |
| (0, 0.062, 0) | 1.9837 | 2.1658 | 2.2598 | 3.8644 | 4.2178 | 4.4911 |
| (0, 0.031, −0.375) | 1.9848 | 2.2034 | 2.2594 | 3.8831 | 4.1368 | 4.4584 |
| (0, 0.031, 0.125) | 1.9967 | 2.2100 | 2.2593 | 3.8286 | 4.1794 | 4.4571 |
| (0.031, −0.031, 0) | 2.0184 | 2.2043 | 2.2586 | 3.8165 | 4.1877 | 4.4550 |
| (0.031, −0.031, 0.125) | 2.0116 | 2.2010 | 2.2585 | 3.8274 | 4.1813 | 4.4539 |
| (0, 0.031, 0.5) | 1.9710 | 2.2058 | 2.2584 | 3.8998 | 4.1221 | 4.4585 |
| (0.031, −0.031, 0.25) | 1.9958 | 2.1993 | 2.2583 | 3.8544 | 4.1609 | 4.4540 |
| (0.031, −0.031, 0.375) | 1.9810 | 2.2001 | 2.2582 | 3.8849 | 4.1351 | 4.4551 |
| (0.031, −0.031, −0.125) | 2.0121 | 2.2072 | 2.2580 | 3.8265 | 4.1780 | 4.4566 |
| (0, 0.031, 0.25) | 1.9783 | 2.2104 | 2.2577 | 3.8567 | 4.1568 | 4.4577 |
| (0.031, −0.031, 0.5) | 1.9755 | 2.2028 | 2.2577 | 3.8993 | 4.1211 | 4.4564 |
| (0.031, 0.031, −0.125) | 1.9943 | 2.2061 | 2.2575 | 3.8554 | 4.2026 | 4.4848 |
| (0, 0.031, 0.375) | 1.9678 | 2.2087 | 2.2574 | 3.8872 | 4.1320 | 4.4582 |
| (0.031, 0.031, 0) | 1.9842 | 2.2078 | 2.2571 | 3.8488 | 4.2083 | 4.4834 |
| (0.031, −0.031, −0.375) | 1.9817 | 2.2061 | 2.2571 | 3.8845 | 4.1315 | 4.4575 |
| (0.031, −0.031, −0.25) | 1.9967 | 2.2079 | 2.2571 | 3.8534 | 4.1560 | 4.4576 |
| (0, 0.062, 0.25) | 1.9495 | 2.1688 | 2.2570 | 3.9026 | 4.1851 | 4.4908 |
| (0.031, 0.031, −0.25) | 1.9893 | 2.2049 | 2.2566 | 3.8787 | 4.1838 | 4.4857 |
| (0, 0.062, −0.25) | 1.9913 | 2.1602 | 2.2565 | 3.8943 | 4.1952 | 4.4917 |
| (0.031, 0.031, −0.375) | 1.9728 | 2.2050 | 2.2553 | 3.9078 | 4.1601 | 4.4854 |
| (0, 0, 0.125) | 2.0134 | 2.2396 | 2.2443 | 3.8103 | 4.1708 | 4.4451 |
| (0.031, 0.031, 0.125) | 1.9638 | 2.2092 | 2.2551 | 3.8615 | 4.1989 | 4.4823 |
| (0, 0.062, 0.5) | 1.9589 | 2.1640 | 2.2547 | 3.9397 | 4.1552 | 4.4912 |
| (0.062, −0.062, −0.25) | 1.9938 | 2.1549 | 2.2546 | 3.8966 | 4.1806 | 4.4868 |
| (0.031, 0.031, 0.5) | 1.9537 | 2.2066 | 2.2538 | 3.9248 | 4.1462 | 4.4842 |
| (0.062, −0.062, 0) | 2.0122 | 2.1489 | 2.2537 | 3.8638 | 4.2114 | 4.4840 |
| (0.031, 0.031, 0.25) | 1.9455 | 2.2097 | 2.2530 | 3.8881 | 4.1778 | 4.4820 |
| (0.062, −0.062, 0.5) | 1.9747 | 2.1503 | 2.2529 | 3.9378 | 4.1515 | 4.4835 |
| (0.031, 0.031, 0.375) | 1.9419 | 2.2086 | 2.2527 | 3.9154 | 4.1548 | 4.4828 |
| (0.062, −0.031, 0.5) | 1.9652 | 2.1984 | 2.2524 | 3.9234 | 4.1433 | 4.4780 |
| (0.062, −0.031, −0.375) | 1.9779 | 2.2014 | 2.2523 | 3.9080 | 4.1532 | 4.4801 |
| (0.062, −0.031, −0.125) | 2.0048 | 2.2019 | 2.2523 | 3.8556 | 4.1949 | 4.4800 |
| (0.062, −0.031, 0.375) | 1.9628 | 2.1957 | 2.2522 | 3.9127 | 4.1550 | 4.4759 |
| (0.062, −0.031, −0.25) | 1.9941 | 2.2029 | 2.2522 | 3.8793 | 4.1753 | 4.4810 |
| (0.062, −0.031, 0) | 2.0033 | 2.1990 | 2.2520 | 3.8484 | 4.2033 | 4.4776 |
| (0.062, −0.062, 0.25) | 1.9918 | 2.1440 | 2.2518 | 3.8981 | 4.1894 | 4.4807 |
| (0.062, −0.031, 0.25) | 1.9725 | 2.1946 | 2.2517 | 3.8858 | 4.1782 | 4.4748 |
| (0.062, −0.031, 0.125) | 1.9897 | 2.1960 | 2.2516 | 3.8602 | 4.1971 | 4.4755 |
| (0, 0, 0.5) | 1.9750 | 2.2317 | 2.2493 | 3.8855 | 4.1102 | 4.4469 |
| (0.031, 0, 0) | 2.0090 | 2.2398 | 2.2407 | 3.8164 | 4.1883 | 4.4576 |
| (0, 0, 0.375) | 1.9812 | 2.2328 | 2.2485 | 3.8704 | 4.1229 | 4.4466 |
| (0.062, 0.031, −0.125) | 1.9636 | 2.2026 | 2.2479 | 3.9105 | 4.2361 | 4.5320 |
| (0.062, 0.031, 0) | 1.9484 | 2.2030 | 2.2473 | 3.9063 | 4.2409 | 4.5301 |
| (0.062, 0.031, −0.25) | 1.9639 | 2.2023 | 2.2469 | 3.9296 | 4.2202 | 4.5326 |
| (0.031, 0, 0.5) | 1.9678 | 2.2306 | 2.2467 | 3.8985 | 4.1224 | 4.4592 |
| (0, 0, 0.25) | 1.9970 | 2.2359 | 2.2464 | 3.8384 | 4.1489 | 4.4459 |
| (0.031, 0, −0.375) | 1.9818 | 2.2324 | 2.2461 | 3.8818 | 4.1351 | 4.4602 |
| (0.031, 0, 0.375) | 1.9649 | 2.2311 | 2.2457 | 3.8864 | 4.1338 | 4.4578 |
| (0.062, 0.031, −0.375) | 1.9501 | 2.2024 | 2.2452 | 3.9545 | 4.2001 | 4.5315 |
| (0.062, 0.031, 0.125) | 1.9259 | 2.2037 | 2.2450 | 3.9183 | 4.2325 | 4.5281 |
| (0.031, 0, −0.25) | 1.9993 | 2.2357 | 2.2442 | 3.8507 | 4.1598 | 4.4602 |
| (0.062, 0.062, 0) | 1.9114 | 2.1640 | 2.2441 | 3.9680 | 4.2795 | 4.5814 |
| (0.094, −0.031, −0.375) | 1.9596 | 2.1929 | 2.2436 | 3.9533 | 4.1918 | 4.5218 |
| (0.031, 0, 0.25) | 1.9755 | 2.2336 | 2.2435 | 3.8565 | 4.1587 | 4.4567 |
| (0.062, 0.031, 0.5) | 1.9295 | 2.2031 | 2.2435 | 3.9700 | 4.1883 | 4.5295 |
| (0.094, −0.031, −0.25) | 1.9746 | 2.1939 | 2.2433 | 3.9290 | 4.2101 | 4.5232 |
| (0.094, −0.031, 0.5) | 1.9443 | 2.1905 | 2.2432 | 3.9677 | 4.1829 | 4.5193 |
| (0.062, 0.031, 0.25) | 1.9108 | 2.2042 | 2.2427 | 3.9414 | 4.2142 | 4.5271 |
| (0.094, −0.031, −0.125) | 1.9806 | 2.1928 | 2.2426 | 3.9101 | 4.2262 | 4.5225 |
| (0.062, 0.031, 0.375) | 1.9129 | 2.2039 | 2.2422 | 3.9637 | 4.1950 | 4.5276 |
| (0.094, −0.031, 0.375) | 1.9371 | 2.1881 | 2.2422 | 3.9610 | 4.1916 | 4.5170 |
| (0.031, 0, −0.125) | 2.0108 | 2.2388 | 2.2421 | 3.8249 | 4.1806 | 4.4591 |
| (0.094, −0.031, 0) | 1.9736 | 2.1903 | 2.2415 | 3.9056 | 4.2326 | 4.5201 |
| (0.031, 0, 0.125) | 1.9943 | 2.2373 | 2.2414 | 3.8288 | 4.1801 | 4.4566 |
| (0.094, −0.031, 0.25) | 1.9418 | 2.1870 | 2.2411 | 3.9394 | 4.2104 | 4.5163 |
| (0.062, 0.062, −0.25) | 1.9379 | 2.1635 | 2.2410 | 3.9873 | 4.2622 | 4.5830 |
| (0.094, −0.031, 0.125) | 1.9570 | 2.1878 | 2.2408 | 3.9172 | 4.2267 | 4.5175 |
| (0.062, 0, 0.5) | 1.9492 | 2.2260 | 2.2394 | 3.9349 | 4.1563 | 4.4939 |
| (0.062, 0, −0.375) | 1.9670 | 2.2282 | 2.2389 | 3.9187 | 4.1678 | 4.4960 |
| (0.062, 0.062, 0.25) | 1.8786 | 2.1652 | 2.2386 | 3.9985 | 4.2549 | 4.5779 |
| (0.062, 0, 0.375) | 1.9396 | 2.2256 | 2.2381 | 3.9265 | 4.1653 | 4.4919 |
| (0.062, 0, −0.25) | 1.9834 | 2.2313 | 2.2371 | 3.8910 | 4.1893 | 4.4968 |
| (0.062, 0.062, 0.5) | 1.9089 | 2.1646 | 2.2364 | 4.0220 | 4.2333 | 4.5794 |
| (0.125, −0.062, −0.25) | 1.9623 | 2.1391 | 2.2360 | 3.9854 | 4.2413 | 4.5609 |
| (0.062, 0, 0.25) | 1.9441 | 2.2273 | 2.2359 | 3.9013 | 4.1869 | 4.4909 |
| (0.062, 0, −0.125) | 1.9893 | 2.2328 | 2.2358 | 3.8693 | 4.2073 | 4.4958 |
| (0.062, 0, 0) | 1.9806 | 2.2318 | 2.2352 | 3.8636 | 4.2137 | 4.4936 |
| (0.125, −0.062, 0.5) | 1.9359 | 2.1376 | 2.2348 | 4.0173 | 4.2205 | 4.5564 |
| (0.062, 0, 0.125) | 1.9615 | 2.2302 | 2.2345 | 3.8761 | 4.2061 | 4.4916 |
| (0.125, −0.062, 0) | 1.9624 | 2.1347 | 2.2321 | 3.9669 | 4.2604 | 4.5587 |
| (0.094, 0.031, −0.125) | 1.9293 | 2.1936 | 2.2321 | 3.9808 | 4.2773 | 4.5906 |
| (0.094, 0.031, 0) | 1.9122 | 2.1930 | 2.2313 | 3.9784 | 4.2807 | 4.5890 |
| (0.125, −0.031, −0.375) | 1.9336 | 2.1788 | 2.2312 | 4.0127 | 4.2391 | 4.5750 |
| (0.125, −0.062, 0.25) | 1.9347 | 2.1333 | 2.2311 | 3.9952 | 4.2432 | 4.5543 |
| (0.094, 0.031, −0.25) | 1.9332 | 2.1942 | 2.2310 | 3.9953 | 4.2648 | 4.5906 |
| (0.125, −0.031, −0.25) | 1.9464 | 2.1794 | 2.2307 | 3.9938 | 4.2533 | 4.5765 |
| (0.125, −0.031, 0.5) | 1.9182 | 2.1770 | 2.2304 | 4.0251 | 4.2316 | 4.5727 |
| (0.094, 0.031, −0.375) | 1.9225 | 2.1943 | 2.2293 | 4.0150 | 4.2490 | 4.5892 |
| (0.125, −0.031, −0.125) | 1.9489 | 2.1785 | 2.2292 | 3.9799 | 4.2652 | 4.5764 |
| (0.094, 0.031, 0.125) | 1.8914 | 2.1930 | 2.2289 | 3.9889 | 4.2736 | 4.5870 |
| (0.125, −0.031, 0.375) | 1.9091 | 2.1750 | 2.2287 | 4.0218 | 4.2369 | 4.5711 |
| (0.094, 0, 0.5) | 1.9245 | 2.2148 | 2.2285 | 3.9885 | 4.2041 | 4.5453 |
| (0.094, 0, −0.375) | 1.9428 | 2.2171 | 2.2284 | 3.9742 | 4.2138 | 4.5476 |
| (0.094, 0.031, 0.5) | 1.9027 | 2.1942 | 2.2274 | 4.0278 | 4.2395 | 4.5870 |
| (0.125, −0.031, 0) | 1.9392 | 2.1765 | 2.2272 | 3.9779 | 4.2693 | 4.5747 |
| (0.094, 0, −0.25) | 1.9567 | 2.2194 | 2.2271 | 3.9517 | 4.2312 | 4.5490 |
| (0.094, 0, 0.375) | 1.9121 | 2.2139 | 2.2270 | 3.9836 | 4.2104 | 4.5433 |
| (0.125, −0.031, 0.25) | 1.9107 | 2.1741 | 2.2269 | 4.0060 | 4.2508 | 4.5710 |
| (0.094, 0.031, 0.25) | 1.8802 | 2.1936 | 2.2267 | 4.0074 | 4.2590 | 4.5855 |
| (0.094, 0.031, 0.375) | 1.8850 | 2.1941 | 2.2262 | 4.0242 | 4.2442 | 4.5855 |
| (0.125, −0.031, 0.125) | 1.9229 | 2.1746 | 2.2262 | 3.9882 | 4.2637 | 4.5725 |
| (0.094, 0, −0.125) | 1.9581 | 2.2197 | 2.2261 | 3.9348 | 4.2456 | 4.5484 |
| (0.094, 0, 0) | 1.9456 | 2.2183 | 2.2250 | 3.9316 | 4.2502 | 4.5464 |
| (0.094, 0, 0.25) | 1.9123 | 2.2148 | 2.2249 | 3.9641 | 4.2274 | 4.5429 |
| (0.094, 0, 0.125) | 1.9261 | 2.2166 | 2.2240 | 3.9431 | 4.2433 | 4.5441 |
| (0, 0.125, 0) | 1.8973 | 2.0880 | 2.2172 | 4.0110 | 4.3053 | 4.5994 |
| (0.156, −0.031, −0.375) | 1.9051 | 2.1588 | 2.2154 | 4.0776 | 4.2867 | 4.6300 |
| (0.125, 0, −0.375) | 1.9148 | 2.1986 | 2.2147 | 4.0396 | 4.2644 | 4.6063 |
| (0.156, −0.031, −0.25) | 1.9156 | 2.1593 | 2.2145 | 4.0639 | 4.2969 | 4.6317 |
| (0.125, 0, 0.5) | 1.8977 | 2.1965 | 2.2144 | 4.0512 | 4.2567 | 4.6044 |
| (0.156, −0.031, 0.5) | 1.8908 | 2.1575 | 2.2144 | 4.0874 | 4.2806 | 4.6285 |
| (0.125, 0, −0.25) | 1.9258 | 2.2004 | 2.2135 | 4.0226 | 4.2776 | 4.6078 |
| (0, 0.125, 0.25) | 1.8863 | 2.0858 | 2.2127 | 4.0403 | 4.2771 | 4.5962 |
| (0.062, −0.125, −0.25) | 1.9387 | 2.0703 | 2.2127 | 3.9992 | 4.2397 | 4.5509 |
| (0.125, 0, 0.375) | 1.8848 | 2.1955 | 2.2125 | 4.0490 | 4.2604 | 4.6032 |
| (0.156, −0.031, −0.125) | 1.9157 | 2.1587 | 2.2121 | 4.0547 | 4.3049 | 4.6325 |
| (0.156, −0.031, 0.375) | 1.8814 | 2.1561 | 2.2119 | 4.0866 | 4.2831 | 4.6282 |
| (0.125, 0, −0.125) | 1.9241 | 2.2008 | 2.2117 | 4.0105 | 4.2881 | 4.6080 |
| (0.062, −0.125, 0) | 1.9494 | 2.0735 | 2.2107 | 3.9679 | 4.2715 | 4.5515 |
| (0.125, 0.031, −0.125) | 1.8952 | 2.1796 | 2.2107 | 4.0555 | 4.3188 | 4.6508 |
| (0.125, 0, 0.25) | 1.8829 | 2.1960 | 2.2102 | 4.0351 | 4.2725 | 4.6036 |
| (0.125, 0, 0) | 1.9105 | 2.1995 | 2.2100 | 4.0092 | 4.2909 | 4.6069 |
| (0.125, 0.031, 0) | 1.8783 | 2.1782 | 2.2099 | 4.0544 | 4.3209 | 4.6504 |
| (0.125, 0.031, −0.25) | 1.9016 | 2.1808 | 2.2097 | 4.0659 | 4.3097 | 4.6500 |
| (0.156, −0.031, 0) | 1.9051 | 2.1573 | 2.2095 | 4.0544 | 4.3068 | 4.6322 |
| (0.156, −0.031, 0.25) | 1.8813 | 2.1554 | 2.2094 | 4.0761 | 4.2922 | 4.6291 |
| (0.125, 0, 0.125) | 1.8931 | 2.1976 | 2.2092 | 4.0189 | 4.2848 | 4.6050 |
| (0.156, −0.031, 0.125) | 1.8906 | 2.1559 | 2.2084 | 4.0630 | 4.3018 | 4.6308 |
| (0.125, 0.031, −0.375) | 1.8939 | 2.1809 | 2.2080 | 4.0803 | 4.2980 | 4.6484 |
| (0.062, 0.125, 0) | 1.8491 | 2.0703 | 2.2079 | 4.1065 | 4.3642 | 4.6941 |
| (0.125, 0.031, 0.125) | 1.8609 | 2.1778 | 2.2077 | 4.0628 | 4.3151 | 4.6491 |
| (0, 0.125, −0.25) | 1.9268 | 2.0844 | 2.2075 | 4.0300 | 4.2900 | 4.5998 |
| (0.062, −0.125, 0.5) | 1.9509 | 2.0577 | 2.2064 | 4.0283 | 4.2197 | 4.5477 |
| (0.125, 0.031, 0.5) | 1.8764 | 2.1803 | 2.2063 | 4.0901 | 4.2908 | 4.6469 |
| (0.125, 0.062, 0) | 1.8468 | 2.1398 | 2.2061 | 4.1052 | 4.3538 | 4.6977 |
| (0.125, 0.031, 0.25) | 1.8536 | 2.1784 | 2.2055 | 4.0766 | 4.3042 | 4.6475 |
| (0.125, 0.031, 0.375) | 1.8595 | 2.1794 | 2.2051 | 4.0884 | 4.2937 | 4.6465 |
| (0.125, −0.125, −0.25) | 1.9700 | 2.0268 | 2.2046 | 4.0328 | 4.2591 | 4.5776 |
| (0.188, −0.062, −0.25) | 1.9023 | 2.1076 | 2.2043 | 4.1119 | 4.3176 | 4.6586 |
| (0.062, −0.125, 0.25) | 1.9638 | 2.0583 | 2.2041 | 3.9913 | 4.2573 | 4.5480 |
| (0, 0.125, 0.5) | 1.9153 | 2.0819 | 2.2040 | 4.0639 | 4.2572 | 4.5967 |
| (0.125, 0.062, −0.25) | 1.8760 | 2.1422 | 2.2039 | 4.1151 | 4.3438 | 4.6959 |
| (0.188, −0.062, 0.5) | 1.8802 | 2.1076 | 2.2038 | 4.1297 | 4.3060 | 4.6556 |
| (0.125, −0.125, 0.5) | 1.9575 | 2.0208 | 2.2016 | 4.0588 | 4.2443 | 4.5718 |
| (0.062, 0.125, −0.25) | 1.8821 | 2.0703 | 2.2010 | 4.1192 | 4.3517 | 4.6946 |
| (0.125, 0.062, 0.25) | 1.8285 | 2.1408 | 2.1995 | 4.1229 | 4.3395 | 4.6956 |
| (0.125, −0.125, 0) | 1.9792 | 2.0218 | 2.1994 | 4.0104 | 4.2831 | 4.5769 |
| (0.062, 0.125, 0.25) | 1.8408 | 2.0715 | 2.1989 | 4.1254 | 4.3461 | 4.6916 |
| (0.188, −0.062, 0) | 1.8957 | 2.1056 | 2.1979 | 4.1060 | 4.3241 | 4.6612 |
| (0.125, 0.062, 0.5) | 1.8578 | 2.1429 | 2.1978 | 4.1345 | 4.3278 | 4.6937 |
| (0.188, −0.062, 0.25) | 1.8746 | 2.1054 | 2.1976 | 4.1228 | 4.3135 | 4.6582 |
| (0.156, 0, −0.375) | 1.8866 | 2.1745 | 2.1974 | 4.1061 | 4.3115 | 4.6615 |
| (0.125, −0.125, 0.25) | 1.9666 | 2.0139 | 2.1969 | 4.0327 | 4.2721 | 4.5710 |
| (0.156, 0, 0.5) | 1.8717 | 2.1726 | 2.1969 | 4.1148 | 4.3056 | 4.6605 |
| (0.156, 0, −0.25) | 1.8947 | 2.1763 | 2.1960 | 4.0942 | 4.3209 | 4.6633 |
| (0.156, 0, 0.375) | 1.8595 | 2.1718 | 2.1946 | 4.1144 | 4.3072 | 4.6610 |

BoltzTraP2 returned 2.2661 eV for the valence band's top and 3.7995 eV for the conduction band's bottom. Their difference is a gap of 1.533 eV, against 1.532 eV in the run that relaxed the cell, which had rVV10 and other settings. A semilocal gap is too narrow, and a hybrid functional widens it by mixing in exact exchange. In separate runs in our DFT code, the dielectric-dependent hybrid of r²SCAN made this state's gap 0.814 eV wider than r²SCAN did, so for transport the two sides were moved that much further apart. That matters only for carriers that heat excites across it, and leaves the masses as they are.

A series can swing between its points, so 32 further k-points beside the edges were calculated and kept out of the fit:

| k | V1 calculated | V1 fitted | C1 calculated | C1 fitted |
| --- | --- | --- | --- | --- |
| (−0.009, 0.003, 0.014) | 2.2450 | 2.2431 | 3.8006 | 3.8007 |
| (−0.007, 0.021, −0.079) | 2.2569 | 2.2534 | 3.8094 | 3.8094 |
| (0.024, −0.059, −0.048) | 2.2607 | 2.2634 | 3.8468 | 3.8469 |
| (0.044, −0.016, −0.205) | 2.2485 | 2.2463 | 3.8480 | 3.8480 |
| (−0.009, 0.003, −0.486) | 2.2496 | 2.2493 | 3.8862 | 3.8861 |
| (−0.007, 0.021, 0.421) | 2.2549 | 2.2541 | 3.8849 | 3.8849 |
| (0.024, −0.059, 0.452) | 2.2572 | 2.2587 | 3.9204 | 3.9205 |
| (0.044, −0.016, 0.295) | 2.2503 | 2.2476 | 3.8756 | 3.8756 |
| (−0.009, 0.129, 0.014) | 2.2139 | 2.2140 | 4.0096 | 4.0096 |
| (−0.007, 0.146, −0.079) | 2.1952 | 2.1957 | 4.0547 | 4.0544 |
| (0.024, 0.066, −0.048) | 2.2553 | 2.2575 | 3.9017 | 3.9017 |
| (0.044, 0.109, −0.205) | 2.2195 | 2.2190 | 4.0506 | 4.0506 |
| (0.116, 0.003, 0.014) | 2.2130 | 2.2139 | 3.9919 | 3.9920 |
| (0.119, 0.021, −0.079) | 2.2145 | 2.2143 | 4.0214 | 4.0214 |
| (0.149, −0.059, −0.048) | 2.2213 | 2.2235 | 4.0200 | 4.0201 |
| (0.169, −0.016, −0.205) | 2.1977 | 2.1951 | 4.1026 | 4.1026 |
| (0.116, 0.003, −0.486) | 2.2171 | 2.2178 | 4.0360 | 4.0360 |
| (0.119, 0.021, 0.421) | 2.2109 | 2.2118 | 4.0629 | 4.0630 |
| (0.149, −0.059, 0.452) | 2.2234 | 2.2247 | 4.0609 | 4.0609 |
| (0.169, −0.016, 0.295) | 2.1945 | 2.1925 | 4.1207 | 4.1207 |
| (0.241, 0.379, 0.014) | 2.0498 | 2.0497 | 3.9033 | 3.9034 |
| (0.244, 0.396, −0.079) | 2.0464 | 2.0464 | 3.9053 | 3.9051 |
| (0.274, 0.316, −0.048) | 2.0485 | 2.0484 | 3.9087 | 3.9088 |
| (0.294, 0.359, −0.205) | 2.0400 | 2.0402 | 3.8791 | 3.8790 |
| (0.241, 0.379, −0.486) | 2.0548 | 2.0548 | 3.8879 | 3.8879 |
| (0.244, 0.396, 0.421) | 2.0488 | 2.0486 | 3.8873 | 3.8873 |
| (0.274, 0.316, 0.452) | 2.0476 | 2.0475 | 3.8939 | 3.8940 |
| (0.294, 0.359, 0.295) | 2.0336 | 2.0337 | 3.8706 | 3.8705 |
| (0.366, 0.254, −0.486) | 2.0224 | 2.0224 | 3.8969 | 3.8968 |
| (0.369, 0.271, 0.421) | 2.0229 | 2.0221 | 3.8881 | 3.8882 |
| (0.399, 0.191, 0.452) | 2.0187 | 2.0194 | 3.9490 | 3.9494 |
| (0.419, 0.234, 0.295) | 2.0209 | 2.0207 | 3.9389 | 3.9391 |

Over all the bands, weighted by how near each level is to its edge, the root mean square miss is 1.4 meV. The series overshoots the calculated edges by 5 meV at most.

#### Valleys and band edges

A valley is a minimum of a band's distance from the gap. Minima with a barrier of under 15 meV between them count as one valley, which is placed at a point of symmetry if it holds one, and its depth is that of its lowest point. These lie within 0.3 eV of their edge. Copies are those that symmetry makes, less any that are joined in that way, and more copies or bands hold more carriers at the same energy.

| Carriers | k | Depth (eV) | Copies | Bands |
| --- | --- | --- | --- | --- |
| holes | (0.014, −0.05, 0.083) | 0.000 | 2 | 1 |
| holes | (0, 0, 0) | 0.024 | 1 | 1 |
| holes | (0, 0, 0) | 0.246 | 1 | 1 |
| holes | (−0.306, −0.333, −0.083) | 0.269 | 2 | 1 |
| electrons | (0, 0, 0) | 0.000 | 1 | 1 |
| electrons | (0.319, 0.333, 0.5) | 0.064 | 2 | 1 |
| electrons | (0.333, 0.333, 0) | 0.202 | 2 | 1 |

The highest valence band is 0.29 eV wide among the calculated points, and the lowest conduction band 0.46 eV.

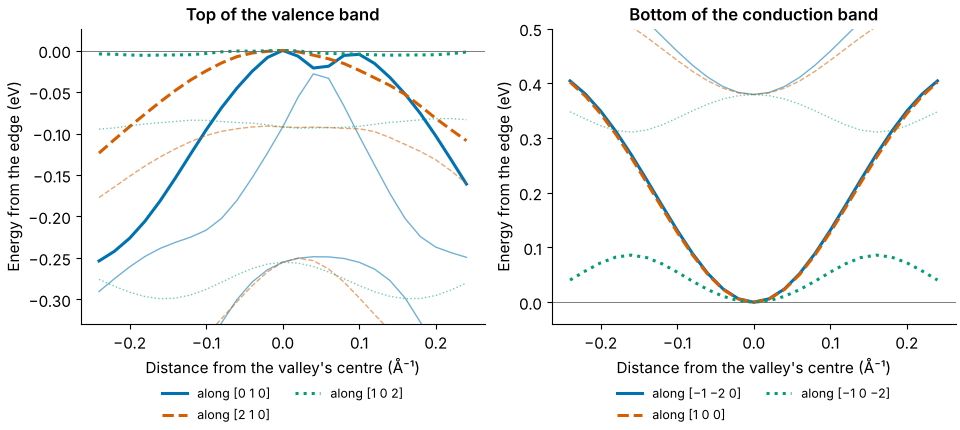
The interpolated bands of state S58 of Si3SnHgSe9 near each edge, in r²SCAN, along the three principal axes of that side's conductivity. Thick lines are the band at the edge, and thin ones any of the next three that come into view. The two panels have their own scales.

The band at the holes' edge, in eV from that edge, through k = (0.014, −0.05, 0.083):

| Distance (Å⁻¹) | Along [0 1 0] | Along [2 1 0] | Along [1 0 2] |
| --- | --- | --- | --- |
| −0.24 | −0.2536 | −0.1236 | −0.0041 |
| −0.22 | −0.2420 | −0.1074 | −0.0045 |
| −0.20 | −0.2262 | −0.0917 | −0.0054 |
| −0.18 | −0.2057 | −0.0766 | −0.0058 |
| −0.16 | −0.1810 | −0.0618 | −0.0055 |
| −0.14 | −0.1533 | −0.0479 | −0.0053 |
| −0.12 | −0.1242 | −0.0353 | −0.0050 |
| −0.10 | −0.0956 | −0.0245 | −0.0036 |
| −0.08 | −0.0690 | −0.0150 | −0.0016 |
| −0.06 | −0.0455 | −0.0074 | −0.0006 |
| −0.04 | −0.0251 | −0.0030 | −0.0008 |
| −0.02 | −0.0084 | −0.0009 | −0.0004 |
| 0.00 | 0.0001 | 0.0001 | 0.0001 |
| 0.02 | −0.0068 | −0.0015 | −0.0005 |
| 0.04 | −0.0211 | −0.0056 | −0.0025 |
| 0.06 | −0.0189 | −0.0100 | −0.0036 |
| 0.08 | −0.0059 | −0.0157 | −0.0039 |
| 0.10 | −0.0046 | −0.0239 | −0.0043 |
| 0.12 | −0.0156 | −0.0329 | −0.0052 |
| 0.14 | −0.0324 | −0.0420 | −0.0056 |
| 0.16 | −0.0526 | −0.0530 | −0.0054 |
| 0.18 | −0.0761 | −0.0670 | −0.0053 |
| 0.20 | −0.1029 | −0.0818 | −0.0051 |
| 0.22 | −0.1316 | −0.0955 | −0.0038 |
| 0.24 | −0.1609 | −0.1086 | −0.0018 |

Its rise is its mean move away from the gap at ±0.04 Å⁻¹, and a parabola has m/mₑ = 3.81 eV Å² × k² over that rise. These masses are the fitted series' at this one point, and the next section's average over all the warm carriers.

| Along | Rise (meV) | Mass (mₑ) |
| --- | --- | --- |
| [0 1 0] | 23.20 | 0.26 |
| [2 1 0] | 4.40 | 1.4 |
| [1 0 2] | 1.75 | 3.5 |

The band at the electrons' edge, in eV from that edge, through k = (0, 0, 0):

| Distance (Å⁻¹) | Along [−1 −2 0] | Along [1 0 0] | Along [−1 0 −2] |
| --- | --- | --- | --- |
| −0.24 | 0.4045 | 0.4023 | 0.0405 |
| −0.22 | 0.3805 | 0.3767 | 0.0571 |
| −0.20 | 0.3493 | 0.3444 | 0.0720 |
| −0.18 | 0.3119 | 0.3065 | 0.0825 |
| −0.16 | 0.2696 | 0.2642 | 0.0861 |
| −0.14 | 0.2241 | 0.2190 | 0.0816 |
| −0.12 | 0.1773 | 0.1729 | 0.0703 |
| −0.10 | 0.1315 | 0.1279 | 0.0550 |
| −0.08 | 0.0890 | 0.0864 | 0.0384 |
| −0.06 | 0.0524 | 0.0508 | 0.0230 |
| −0.04 | 0.0241 | 0.0233 | 0.0107 |
| −0.02 | 0.0062 | 0.0059 | 0.0027 |
| 0.00 | 0.0000 | 0.0000 | 0.0000 |
| 0.02 | 0.0062 | 0.0059 | 0.0027 |
| 0.04 | 0.0241 | 0.0233 | 0.0107 |
| 0.06 | 0.0524 | 0.0508 | 0.0230 |
| 0.08 | 0.0890 | 0.0864 | 0.0384 |
| 0.10 | 0.1315 | 0.1279 | 0.0550 |
| 0.12 | 0.1773 | 0.1729 | 0.0703 |
| 0.14 | 0.2241 | 0.2190 | 0.0816 |
| 0.16 | 0.2696 | 0.2642 | 0.0861 |
| 0.18 | 0.3119 | 0.3065 | 0.0825 |
| 0.20 | 0.3493 | 0.3444 | 0.0720 |
| 0.22 | 0.3805 | 0.3767 | 0.0571 |
| 0.24 | 0.4045 | 0.4023 | 0.0405 |

Its rises and masses are found in the same way.

| Along | Rise (meV) | Mass (mₑ) |
| --- | --- | --- |
| [−1 −2 0] | 24.10 | 0.25 |
| [1 0 0] | 23.30 | 0.26 |
| [−1 0 −2] | 10.70 | 0.57 |

#### Effective masses

The mass that counts for conduction averages over every valley and band that the carriers occupy. With one time τ between collisions, σ = ne²τ/m, so the calculated σ/τ and n give the tensor 1/m without any knowledge of τ.

For holes at 300 K, BoltzTraP2 returned these densities and conductivities, with σ/τ in 10¹⁶ S/(m s):

| Fermi level into the band (eV) | Holes per cm³ | xx | xy | xz | yy | yz | zz |
| --- | --- | --- | --- | --- | --- | --- | --- |
| −0.230 | 1.14×10¹⁶ | 0.0309 | −0.0230 | 0.0001 | 0.0491 | −0.0002 | 0.0006 |
| −0.210 | 2.47×10¹⁶ | 0.0670 | −0.0498 | 0.0002 | 0.1063 | −0.0004 | 0.0012 |
| −0.190 | 5.35×10¹⁶ | 0.1451 | −0.1079 | 0.0005 | 0.2305 | −0.0010 | 0.0026 |
| −0.170 | 1.16×10¹⁷ | 0.3144 | −0.2338 | 0.0011 | 0.4994 | −0.0021 | 0.0056 |
| −0.150 | 2.51×10¹⁷ | 0.6811 | −0.5064 | 0.0024 | 1.0816 | −0.0046 | 0.0122 |
| −0.130 | 5.43×10¹⁷ | 1.4740 | −1.0957 | 0.0051 | 2.3404 | −0.0099 | 0.0264 |
| −0.110 | 1.17×10¹⁸ | 3.1839 | −2.3664 | 0.0110 | 5.0543 | −0.0213 | 0.0570 |
| −0.090 | 2.53×10¹⁸ | 6.8504 | −5.0887 | 0.0235 | 10.8686 | −0.0454 | 0.1222 |
| −0.070 | 5.41×10¹⁸ | 14.6159 | −10.8456 | 0.0493 | 23.1626 | −0.0955 | 0.2593 |
| −0.050 | 1.14×10¹⁹ | 30.6569 | −22.7000 | 0.0999 | 48.4697 | −0.1943 | 0.5375 |
| −0.030 | 2.33×10¹⁹ | 62.2374 | −45.9047 | 0.1897 | 97.9610 | −0.3710 | 1.0680 |
| −0.010 | 4.55×10¹⁹ | 119.4830 | −87.5923 | 0.3213 | 186.6340 | −0.6358 | 1.9822 |
| +0.010 | 8.25×10¹⁹ | 211.5480 | −153.8890 | 0.4574 | 326.7120 | −0.9306 | 3.3677 |

Between those rows, the 1.0×10¹⁷ holes per cm³ of a net doping of 10¹⁷ have this σ/τ, in the same unit:

```
    0.2714    -0.2018     0.0009
   -0.2018     0.4311    -0.0018
    0.0009    -0.0018     0.0049
```

Dividing by ne²/mₑ = 0.2818, also in that unit, gives 1/m in 1/mₑ:

```
    0.963    -0.716     0.003
   -0.716     1.530    -0.006
    0.003    -0.006     0.017
```

Its principal masses are 0.50 along [0 1 0], 2.1 along [2 1 0] and over 30 along [1 0 2]. The conductivity mass of grains side by side is their harmonic mean, 1.20 mₑ. The Fermi level lies 0.174 eV from the edge, inside the gap, where one parabolic band of free electrons would hold 3.02×10¹⁶ per cm³. The density-of-states mass is therefore (1.00×10¹⁷/3.02×10¹⁶)^(2/3) = 2.22 mₑ.

With four different tenths of the k-points left out of the fit, though never the two at the edges, the conductivity mass is 1.213, 1.173, 1.202 and 1.189. Its largest change, 0.023 mₑ, is taken as the error from the sampling.

For electrons at 300 K, BoltzTraP2 returned these densities and conductivities, with σ/τ in 10¹⁶ S/(m s):

| Fermi level into the band (eV) | Electrons per cm³ | xx | xy | xz | yy | yz | zz |
| --- | --- | --- | --- | --- | --- | --- | --- |
| −0.177 | 1.13×10¹⁶ | 0.0718 | −0.0005 | −0.0010 | 0.0807 | −0.0002 | 0.0196 |
| −0.157 | 2.44×10¹⁶ | 0.1556 | −0.0010 | −0.0021 | 0.1749 | −0.0005 | 0.0424 |
| −0.137 | 5.29×10¹⁶ | 0.3370 | −0.0022 | −0.0045 | 0.3788 | −0.0010 | 0.0919 |
| −0.117 | 1.15×10¹⁷ | 0.7294 | −0.0048 | −0.0097 | 0.8199 | −0.0022 | 0.1987 |
| −0.097 | 2.48×10¹⁷ | 1.5756 | −0.0103 | −0.0209 | 1.7716 | −0.0047 | 0.4286 |
| −0.077 | 5.35×10¹⁷ | 3.3908 | −0.0223 | −0.0450 | 3.8145 | −0.0100 | 0.9192 |
| −0.057 | 1.15×10¹⁸ | 7.2393 | −0.0482 | −0.0961 | 8.1524 | −0.0213 | 1.9477 |
| −0.037 | 2.44×10¹⁸ | 15.2157 | −0.1038 | −0.2025 | 17.1718 | −0.0441 | 4.0303 |
| −0.017 | 5.08×10¹⁸ | 31.0904 | −0.2225 | −0.4151 | 35.2354 | −0.0881 | 7.9858 |
| +0.003 | 1.03×10¹⁹ | 60.7948 | −0.4729 | −0.8144 | 69.4212 | −0.1652 | 14.7587 |
| +0.023 | 2.01×10¹⁹ | 112.3280 | −0.9919 | −1.5021 | 129.8130 | −0.2860 | 24.8268 |
| +0.043 | 3.75×10¹⁹ | 195.1860 | −2.0463 | −2.5640 | 229.3320 | −0.4580 | 37.5270 |
| +0.063 | 6.63×10¹⁹ | 318.7350 | −4.1171 | −3.9860 | 382.0160 | −0.6927 | 50.9446 |

Between those rows, the 1.0×10¹⁷ electrons per cm³ of a net doping of 10¹⁷ have this σ/τ, in the same unit:

```
    0.6365    -0.0041    -0.0084
   -0.0041     0.7155    -0.0019
   -0.0084    -0.0019     0.1735
```

Dividing by ne²/mₑ = 0.2818, also in that unit, gives 1/m in 1/mₑ:

```
    2.259    -0.015    -0.030
   -0.015     2.539    -0.007
   -0.030    -0.007     0.616
```

Its principal masses are 0.39 along [1 2 0], 0.44 along [1 0 0] and 1.6 along [1 0 2]. The conductivity mass of grains side by side is their harmonic mean, 0.554 mₑ. The Fermi level lies 0.121 eV from the edge, inside the gap, where one parabolic band of free electrons would hold 2.32×10¹⁷ per cm³. The density-of-states mass is therefore (1.00×10¹⁷/2.32×10¹⁷)^(2/3) = 0.570 mₑ.

With four different tenths of the k-points left out of the fit, though never the two at the edges, the conductivity mass is 0.5544, 0.5541, 0.5541 and 0.5541. Its largest change, 2.0×10⁻⁴ mₑ, is taken as the error from the sampling. BoltzTraP2's four fits and sums, for both carriers, took 46 s on 4 CPUs (Intel Xeon).

Hotter carriers reach further from the edge, where a band is no longer a parabola and other valleys begin:

| Carriers | T (K) | Lightest | Middle | Heaviest | Conductivity mass | Density-of-states mass |
| --- | --- | --- | --- | --- | --- | --- |
| holes | 300 | 0.496 | 2.10 | over 30 | 1.20 | 2.22 |
| holes | 600 | 0.752 | 2.89 | over 30 | 1.78 | 2.24 |
| holes | 900 | 1.17 | 3.93 | over 30 | 2.67 | 2.40 |
| electrons | 300 | 0.394 | 0.443 | 1.63 | 0.554 | 0.570 |
| electrons | 600 | 0.589 | 0.724 | 5.40 | 0.919 | 0.978 |
| electrons | 900 | 0.776 | 0.969 | 11.0 | 1.24 | 1.25 |

#### Deformation potentials

A sound wave scatters a carrier by moving its level. So the cell was stretched and sheared by 1% in each of the six ways, which takes 6 distinct runs, and every level was followed on a 4×4×3 mesh, without spin–orbit coupling. The atoms shift with each strain, as they would in a sound wave, by the linear response of the potential PET-MAD, at most 0.036 Å here. Without rVV10 the cell isn't quite at rest, so a strain can lower the energy. A periodic cell has no vacuum to measure from, so levels are measured from the mean electrostatic potential at the atoms' cores. The table has the highest valence and lowest conduction levels on that mesh.

For the unstrained cell VASP printed:

```
       N       E                     dE             d eps       ncg     rms          rms(c)
DAV:   1    -0.470484843193E+03   -0.47048E+03   -0.45995E+00 10240   0.112E+01    0.408E+00
DAV:   2    -0.470403297953E+03    0.81545E-01   -0.42557E-01 12608   0.527E+00    0.294E+00
DAV:   3    -0.470400849977E+03    0.24480E-02   -0.15612E-01 11896   0.172E+00    0.118E+00
DAV:   4    -0.470402237461E+03   -0.13875E-02   -0.17438E-02 12200   0.899E-01    0.266E-01
DAV:   5    -0.470402261546E+03   -0.24085E-04   -0.23877E-03 10992   0.206E-01    0.110E-01
DAV:   6    -0.470402084287E+03    0.17726E-03   -0.14145E-04  6512   0.145E-01    0.464E-02
DAV:   7    -0.470402089698E+03   -0.54112E-05   -0.54317E-05  5240   0.135E-01
   1 F= -.47040209E+03 E0= -.47040209E+03  d E =-.185286E-80
```

Its potentials at the cores, in eV, are Si −90.7072, Si −90.5281, Si −90.5192, Si −90.7322, Si −90.7598, Si −90.7823, Se −59.3114, Se −59.7288, Se −60.0241, Se −59.8081, Se −59.5895, Se −59.7405, Se −59.7270, Se −60.0987, Se −59.2417, Se −59.8514, Se −59.8176, Se −59.7936, Se −59.7914, Se −59.7567, Se −59.6024, Se −59.7889, Se −59.7791, Se −59.8243, Sn −84.2523, Sn −84.3141, Hg −98.0951 and Hg −98.0658. A shift in the table is the change in a level less the change in their mean.

| Strain | Energy change (meV) | Core potential (eV) | Valence top (eV) | Conduction bottom (eV) | Top's shift (meV) | Bottom's shift (meV) |
| --- | --- | --- | --- | --- | --- | --- |
| none | 0.0 | −70.8583 | 2.2482 | 3.7998 | 0.0 | 0.0 |
| +xx | −27.7 | −70.9415 | 2.1508 | 3.6947 | −14.2 | −21.9 |
| +yy | −28.9 | −70.9415 | 2.1363 | 3.6920 | −28.6 | −24.5 |
| +zz | −31.7 | −70.9407 | 2.1680 | 3.7231 | +2.2 | +5.7 |
| +yz | 1.8 | −70.8585 | 2.2475 | 3.8022 | −0.5 | +2.6 |
| +xz | 1.5 | −70.8587 | 2.2454 | 3.7976 | −2.3 | −1.7 |
| +xy | 5.0 | −70.8582 | 2.2656 | 3.8009 | +17.4 | +1.1 |

A deformation potential is the size of a level's shift over the strain. AMSET takes each level's own. To sum them up, each level counts by exp(−ΔE/30 meV), where ΔE is its distance from the edge. These levels have 98% of the weight at the holes' edge, with their potentials in eV:

| Level | k | ΔE (meV) | Weight | xx | yy | zz | yz | xz | xy |
| --- | --- | --- | --- | --- | --- | --- | --- | --- | --- |
| V1 | (0, 0, 0.333) | 0 | 0.194 | 1.42 | 3.37 | 0.22 | 0.05 | 0.23 | 1.74 |
| V1 | (0, 0, −0.333) | 0 | 0.194 | 1.42 | 3.37 | 0.22 | 0.05 | 0.23 | 1.74 |
| V1 | (0, 0, 0) | 5 | 0.165 | 1.44 | 2.37 | 0.30 | 0.13 | 0.02 | 2.02 |
| V2 | (0, 0, 0) | 6 | 0.158 | 2.98 | 4.08 | 0.08 | 0.27 | 0.24 | 1.18 |
| V2 | (0, 0, 0.333) | 14 | 0.120 | 2.86 | 3.19 | 0.27 | 0.34 | 0.03 | 1.51 |
| V2 | (0, 0, −0.333) | 14 | 0.120 | 2.86 | 3.19 | 0.27 | 0.34 | 0.03 | 1.51 |
| V1 | (0.25, 0, −0.333) | 117 | 0.004 | 0.73 | 2.36 | 0.23 | 0.10 | 0.14 | 1.15 |
| V1 | (−0.25, 0, 0.333) | 117 | 0.004 | 0.73 | 2.36 | 0.23 | 0.10 | 0.14 | 1.15 |
| V1 | (0.25, 0, 0.333) | 122 | 0.003 | 0.70 | 2.40 | 0.11 | 0.11 | 0.18 | 1.13 |
| V1 | (−0.25, 0, −0.333) | 122 | 0.003 | 0.70 | 2.40 | 0.11 | 0.11 | 0.18 | 1.13 |
| V1 | (0, 0.25, 0) | 125 | 0.003 | 2.02 | 0.84 | 0.78 | 0.07 | 0.16 | 0.38 |
| V1 | (0, −0.25, 0) | 125 | 0.003 | 2.02 | 0.84 | 0.78 | 0.07 | 0.16 | 0.38 |
| V1 | (0.25, 0, 0) | 126 | 0.003 | 0.69 | 2.36 | 0.05 | 0.09 | 0.16 | 1.16 |
| V1 | (−0.25, 0, 0) | 126 | 0.003 | 0.69 | 2.36 | 0.05 | 0.09 | 0.16 | 1.16 |
| V1 | (0, 0.25, −0.333) | 137 | 0.002 | 1.94 | 0.76 | 0.57 | 0.12 | 0.00 | 0.39 |
| V1 | (0, −0.25, 0.333) | 137 | 0.002 | 1.94 | 0.76 | 0.57 | 0.12 | 0.00 | 0.39 |

The mean over all the levels is:

```
    2.00     1.59     0.15
    1.59     3.20     0.17
    0.15     0.17     0.23
```

These levels have 98% of the weight at the electrons' edge, with their potentials in eV:

| Level | k | ΔE (meV) | Weight | xx | yy | zz | yz | xz | xy |
| --- | --- | --- | --- | --- | --- | --- | --- | --- | --- |
| C1 | (0, 0, 0) | 0 | 0.779 | 2.19 | 2.45 | 0.57 | 0.26 | 0.17 | 0.11 |
| C1 | (0, 0, 0.333) | 61 | 0.102 | 2.22 | 2.46 | 0.54 | 0.16 | 0.37 | 0.04 |
| C1 | (0, 0, −0.333) | 61 | 0.102 | 2.22 | 2.46 | 0.54 | 0.16 | 0.37 | 0.04 |

The mean over all the levels is:

```
    2.19     0.10     0.22
    0.10     2.44     0.24
    0.22     0.24     0.57
```

#### The undoped crystal

A band holds carriers as N = 2(m kT/2πħ²)^(3/2) levels at its edge would, with m the density-of-states mass above. Heat then excites nᵢ = √(N_c N_v) exp(−E_g/2kT) of each kind. The gap is 1.533 + 0.814 = 2.347 eV, with the correction from the dielectric-dependent hybrid of r²SCAN, and is kept at its value for atoms at rest. Hybrids differ in how much exact exchange they mix in, and so in the gap. In the calculation of this polymorph's optics, HSE06 widens it by 2.096 − 1.583 = 0.513 eV. That would multiply nᵢ at 300 K by exp((0.814 − 0.513) eV/2kT), which is about 340, and shows how uncertain nᵢ is.

| T (K) | N_c (per cm³) | N_v (per cm³) | E_g/2kT | nᵢ (per cm³) | Fermi level above the valence top (eV) |
| --- | --- | --- | --- | --- | --- |
| 300 | 1.08×10¹⁹ | 8.32×10¹⁹ | 45.40 | 0.574 | 1.200 |
| 600 | 6.87×10¹⁹ | 2.37×10²⁰ | 22.70 | 1.77×10¹⁰ | 1.206 |
| 900 | 1.82×10²⁰ | 4.86×10²⁰ | 15.13 | 7.95×10¹³ | 1.212 |

#### The Hall effect

With one kind of carrier alone, a Hall measurement gives n/r in place of the carriers' density n. With one time between collisions, the factor r is 1 for a single parabolic band, and departs from it where bands are warped or where light and heavy carriers conduct together. The sums were taken on a mesh of 99×99×25. For each carrier, S is the sum of v²(−∂f/∂E) along an axis, in 1/mₑ, and A is that of the slopes times the band's curvature in the plane of two axes, in 1/mₑ². For a field along axis 3, r₃ = A₁₂/(S₁S₂), and likewise for the others. None is given where the carriers would have to move along an axis with a mass over 3, since they would hop. A time that changes with energy would raise r.

For holes, axes 1, 2 and 3 lie along [0 1 0], [2 1 0] and [1 0 2].

| T (K) | Per cm³ | S₁ | S₂ | S₃ | A₂₃ | A₁₃ | A₁₂ | r₃ |
| --- | --- | --- | --- | --- | --- | --- | --- | --- |
| 300 | 10¹⁷ | 2.016 | 0.4763 | 0.01724 | 0.006012 | 0.03130 | 0.9877 | 1.03 |
| 300 | 10¹⁹ | 1.995 | 0.4733 | 0.01678 | 0.005757 | 0.02930 | 0.9694 | 1.03 |
| 300 | 10²⁰ | 1.839 | 0.4460 | 0.01413 | 0.004230 | 0.01664 | 0.8325 | 1.02 |
| 600 | 10¹⁷ | 1.329 | 0.3468 | 0.01176 | 0.003392 | 0.009623 | 0.5210 | 1.13 |
| 600 | 10¹⁹ | 1.319 | 0.3449 | 0.01168 | 0.003354 | 0.009312 | 0.5142 | 1.13 |
| 600 | 10²⁰ | 1.232 | 0.3283 | 0.01107 | 0.003074 | 0.006984 | 0.4567 | 1.13 |
| 900 | 10¹⁷ | 0.8570 | 0.2551 | 0.009513 | 0.002679 | 0.004321 | 0.2823 | 1.29 |
| 900 | 10¹⁹ | 0.8521 | 0.2541 | 0.009486 | 0.002669 | 0.004246 | 0.2796 | 1.29 |
| 900 | 10²⁰ | 0.8084 | 0.2457 | 0.009258 | 0.002594 | 0.003648 | 0.2560 | 1.29 |

For electrons, axes 1, 2 and 3 lie along [−1 −2 0], [1 0 0] and [−1 0 −2].

| T (K) | Per cm³ | S₁ | S₂ | S₃ | A₂₃ | A₁₃ | A₁₂ | r₁ | r₂ | r₃ |
| --- | --- | --- | --- | --- | --- | --- | --- | --- | --- | --- |
| 300 | 10¹⁷ | 2.540 | 2.259 | 0.6151 | 2.064 | 2.146 | 6.742 | 1.49 | 1.37 | 1.18 |
| 300 | 10¹⁹ | 2.396 | 2.099 | 0.5105 | 1.665 | 1.733 | 5.933 | 1.55 | 1.42 | 1.18 |
| 300 | 10²⁰ | 1.950 | 1.597 | 0.2145 | 0.6087 | 0.6347 | 3.534 | 1.78 | 1.52 | 1.14 |
| 600 | 10¹⁷ | 1.699 | 1.382 | 0.1852 | 0.5494 | 0.5682 | 2.751 | 2.15 | 1.81 | 1.17 |
| 600 | 10¹⁹ | 1.680 | 1.363 | 0.1760 | 0.5171 | 0.5345 | 2.665 | 2.16 | 1.81 | 1.16 |
| 600 | 10²⁰ | 1.557 | 1.238 | 0.1222 | 0.3338 | 0.3430 | 2.118 | 2.21 | 1.80 | 1.10 |
| 900 | 10¹⁷ | 1.288 | 1.032 | 0.09135 | 0.2470 | 0.2498 | 1.509 | 2.62 | 2.12 | 1.14 |
| 900 | 10¹⁹ | 1.281 | 1.026 | 0.08928 | 0.2402 | 0.2426 | 1.484 | 2.63 | 2.12 | 1.13 |
| 900 | 10²⁰ | 1.224 | 0.9748 | 0.07408 | 0.1907 | 0.1906 | 1.294 | 2.64 | 2.10 | 1.08 |

#### Limits

A mass's error bar is its largest change when a tenth of the k-points is left out of the fit. An error bar on a value with calculated scattering is its change on a coarser mesh. That covers the sampling alone, and not the functional or the model. The holes' coupling to polar phonons is α = 2.0, and AMSET's rates are only of the first order in it, so their mobility from the Boltzmann equation is rough. Along [0 0 1] the holes' mass is over 3, so their motion that way would be by hopping, and band transport's values along it aren't to be believed. At 600 and 900 K the holes' free path is no more than an atomic spacing, so the Boltzmann equation fails there, with all that rests on it. Spin–orbit coupling is left out of S64 and S58, though heavy elements make up much of a band edge in the run that relaxed the cell, so that side's mass is uncertain. No Boltzmann mobility of S58 is given. It would need the static permittivity and the elastic constants of this cell from DFT. Scattering by optical phonons' short-range forces, by other defects and by grain boundaries is left out, which makes a mobility too high. AMSET counts each collision with a polar phonon in full, though most only deflect a carrier slightly, which makes it too low. These mobilities are of carriers that stay in their bands. One that traps itself on a site hops in every direction, and its band's mobility then doesn't apply. AMSET can't tell whether that happens. Whether the crystal can be doped is a question for its defects.

Further known sources of error: the mesh of k-points or wave vectors; a numerical error that none of the above covers.

## The gap against temperature of Si3SnHgSe9 in polymorph S58

Structure: S64 (P1), 28 atoms

Atoms move even at 0 K, and that moves the band edges. The shift is found here by freezing the motion. In a supercell every phonon is given its root mean square amplitude at a temperature, with a random sign, and DFT gives the levels of that one arrangement. Each pattern of signs is calculated forward and reversed, which cancels every term that is odd in the displacements, and several patterns show how much is left of the cross terms between modes. The same signs serve at every temperature. Freezing the atoms is sound between levels that lie far more than a phonon's energy apart, and is rough for closer ones.

The levels are from VASP with r²SCAN+rVV10 at a cutoff of 500 eV. The density is summed at the one wave vector (¼, ¼, ¼) of the supercell, which can split degenerate levels a little, and the wave vectors of the band edges are added with no weight. The weighted point alone sets the Fermi level, so the occupations that VASP prints at the others mean nothing, and the edges are found by counting bands. Only differences from the same supercell at rest are used. A single edge's shift is measured from the cell's mean electrostatic potential, and only the gap's is free of that reference.

### The supercells and their phonons

A displaced supercell samples only the phonons whose waves fit it, so it should be wide in every direction. Among the multiples of the cell of its size, the roundest was taken, and a smaller one to show how much the size matters.

| Supercell | Atoms | Rows, in the cell's vectors | Lengths (Å) | Volume (Å³) |
| --- | --- | --- | --- | --- |
| Main | 84 | −1 −1 0; −2 1 0; 0 0 −1 | 11.61, 11.64, 19.67 | 2288 |
| Small | 28 | 1 0 0; 0 1 0; 0 0 1 | 6.70, 6.73, 19.67 | 763 |

The phonons come from PET-MAD, a potential learned from r²SCAN, which is the one meant here unless another is named, by displacements of 0.02 Å at DFT's lattice. Its atoms were first relaxed, and moved by at most 0.072 Å. The modes are then laid on DFT's own positions. The main supercell has 249 modes besides the translations, all real. Their frequencies in THz are:

```
0.55 0.59 0.62 0.67 0.67 0.73 0.77 0.77 0.85 0.87 0.87 0.89 1.00 1.00 1.07 1.10
1.16 1.18 1.18 1.20 1.20 1.20 1.27 1.27 1.30 1.30 1.35 1.38 1.38 1.42 1.44 1.44
1.47 1.50 1.50 1.57 1.57 1.59 1.59 1.63 1.64 1.64 1.71 1.71 1.77 1.77 1.79 1.80
1.83 1.83 1.95 1.95 1.96 1.98 1.98 2.02 2.02 2.05 2.05 2.05 2.10 2.13 2.13 2.21
2.21 2.24 2.27 2.29 2.29 2.32 2.36 2.36 2.38 2.41 2.41 2.45 2.46 2.46 2.53 2.59
2.59 2.77 2.78 2.78 2.82 2.82 2.82 2.87 2.87 2.88 2.96 2.96 3.09 3.11 3.11 3.14
3.16 3.16 3.19 3.30 3.31 3.31 3.34 3.35 3.35 3.42 3.42 3.43 3.58 3.59 3.59 3.73
3.73 3.75 3.78 3.78 3.84 3.84 3.88 3.90 3.90 3.95 3.96 3.96 4.00 4.00 4.02 4.05
4.08 4.14 4.14 4.18 4.20 4.20 4.22 4.83 4.88 4.88 4.96 4.96 4.96 5.33 5.33 5.40
5.40 5.42 5.46 5.68 5.71 5.71 5.71 5.75 5.75 5.87 5.87 5.93 5.93 6.13 6.23 6.23
6.24 6.27 6.27 6.41 6.42 6.47 6.51 6.51 6.52 6.55 6.58 6.58 6.60 6.68 6.68 6.72
6.72 6.79 6.82 6.93 6.93 6.93 6.96 6.96 6.96 7.05 7.05 7.12 7.12 7.17 7.17 7.27
7.32 7.32 7.41 10.15 10.18 10.18 10.24 10.25 10.25 11.43 11.43 11.54 11.56 11.56 11.59 11.66
11.88 11.88 11.93 12.00 12.01 12.01 12.03 12.09 12.09 12.11 12.13 12.13 12.21 12.48 12.48 12.62
12.62 12.71 12.81 12.84 12.84 12.97 13.02 13.02 13.22 13.22 13.44 13.54 13.59 13.59 13.65 13.65
13.72 13.83 13.83 14.05 14.06 14.25 14.25 14.31 14.31
```

A mode of angular frequency ω has the mean square amplitude σ² = (ħ/2ω) coth(ħω/2kT), in coordinates weighted by the square root of the mass. Summed over the modes, that gives each element's root mean square displacement along one axis, in pm:

| T (K) | Si | Se | Sn | Hg |
| --- | --- | --- | --- | --- |
| 0 | 5.0 | 4.8 | 4.0 | 4.7 |
| 75 | 6.3 | 6.8 | 6.0 | 8.9 |
| 150 | 8.0 | 9.1 | 8.1 | 12.4 |
| 300 | 10.8 | 12.7 | 11.3 | 17.5 |
| 600 | 15.0 | 17.9 | 16.0 | 24.8 |

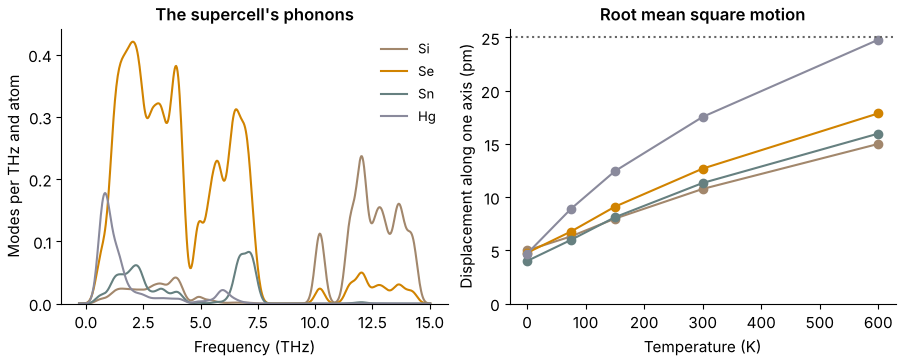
The phonons from which the supercell of 84 atoms is displaced, divided among the elements by their shares of each mode's kinetic energy (left), and each element's harmonic motion (right). Temperatures at which any element passes the dotted line aren't used.

Harmonic motion is taken as a guide only up to 25 pm, and the supercells are displaced as at 0, 300 and 600 K.

### The main supercell, of 84 atoms

At rest its 600 electrons fill 300 bands. VASP's settings, its cycles and its levels round the gap were:

```
ENCUT = 500
EDIFF = 2.52e-05
NBANDS = 376
ISMEAR = 0
SIGMA = 0.02
METAGGA = R2SCAN
LUSE_VDW = True
BPARAM = 11.95
CPARAM = 0.0093
ISYM = -1
```

```
       N       E                     dE             d eps       ncg     rms          rms(c)
DAV:   1    -0.139335669607E+04   -0.13934E+04   -0.12448E+01  2520   0.106E+01    0.650E+00
DAV:   2    -0.139324993556E+04    0.10676E+00   -0.14152E+00  3120   0.597E+00    0.524E+00
DAV:   3    -0.139325902755E+04   -0.90920E-02   -0.38446E-01  3045   0.164E+00    0.231E+00
DAV:   4    -0.139326363514E+04   -0.46076E-02   -0.52129E-02  3000   0.950E-01    0.919E-01
DAV:   5    -0.139326343622E+04    0.19892E-03   -0.79649E-03  3105   0.341E-01    0.284E-01
DAV:   6    -0.139326248300E+04    0.95322E-03   -0.29033E-03  2895   0.207E-01    0.826E-02
DAV:   7    -0.139326250921E+04   -0.26214E-04   -0.74178E-04  2775   0.671E-02    0.907E-02
DAV:   8    -0.139326235487E+04    0.15434E-03   -0.38390E-05  1485   0.416E-02    0.268E-02
DAV:   9    -0.139326236249E+04   -0.76164E-05   -0.13648E-05  1320   0.442E-02    0.121E-02
DAV:  10    -0.139326235277E+04    0.97233E-05   -0.15106E-05  1230   0.336E-02    0.886E-03
DAV:  11    -0.139326236203E+04   -0.92616E-05   -0.14181E-05  1185   0.436E-02    0.820E-03
DAV:  12    -0.139326236210E+04   -0.72367E-07   -0.95505E-06  1140   0.307E-02
   1 F= -.13932624E+04 E0= -.13932624E+04  d E =-.119739E-79
```

```
 k-point     2 :       0.0000    0.0000    0.0000
  band No.  band energies     occupation
    295       2.0027      2.00000
    296       2.0138      2.00000
    297       2.0487      2.00000
    298       2.0487      2.00000
    299       2.2197      2.00000
    300       2.2350      2.00000
    301       3.8162      0.00000
    302       3.9419      0.00000
    303       3.9419      0.00000
    304       3.9999      0.00000
    305       3.9999      0.00000
    306       4.1504      0.00000
```

In the supercell's zone the valence edge lies at Γ, and the conduction edge at Γ. The gap at rest is 3.8162 − 2.2350 = 1.5812 eV, the energy is −1393.2624 eV, and the root mean square force 0.052 eV/Å.

Vibrations mix levels that are closer than a phonon's energy, which here reaches 59 meV. So each edge is followed as the mean of a group of levels, cut off at the widest spacing that starts within 59 meV of the edge and ends beyond 35 meV. That is the mean of 2 levels within 0.015 eV for the valence edge, at 2.2273 eV, and one level for the conduction edge, at 3.8162 eV. Their separation at rest is 1.5888 eV, and its change is taken as the gap's shift.

#### Main supercell at 0 K

Pattern 1, forward: 12 cycles, energy −1391.8431 eV, root mean square force 0.439 eV/Å.

```
 k-point     2 :       0.0000    0.0000    0.0000
  band No.  band energies     occupation
    295       2.0074      2.00000
    296       2.0442      2.00000
    297       2.0857      2.00000
    298       2.1026      2.00000
    299       2.1947      2.00000
    300       2.2180      2.00000
    301       3.7444      0.00000
    302       3.8206      0.00000
    303       3.8726      0.00000
    304       3.9167      0.00000
    305       4.0284      0.00000
    306       4.1283      0.00000
```

Pattern 1, reversed: 12 cycles, energy −1391.8097 eV, root mean square force 0.450 eV/Å.

```
 k-point     2 :       0.0000    0.0000    0.0000
  band No.  band energies     occupation
    295       2.0145      2.00000
    296       2.0568      2.00000
    297       2.0660      2.00000
    298       2.0955      2.00000
    299       2.2764      2.00000
    300       2.2940      2.00000
    301       3.7871      0.00000
    302       3.9006      0.00000
    303       3.9802      0.00000
    304       4.0147      0.00000
    305       4.0567      0.00000
    306       4.1305      0.00000
```

Pattern 2, forward: 14 cycles, energy −1391.8516 eV, root mean square force 0.433 eV/Å.

```
 k-point     2 :       0.0000    0.0000    0.0000
  band No.  band energies     occupation
    295       2.0093      2.00000
    296       2.0298      2.00000
    297       2.0525      2.00000
    298       2.0883      2.00000
    299       2.2578      2.00000
    300       2.3239      2.00000
    301       3.8208      0.00000
    302       3.9067      0.00000
    303       3.9627      0.00000
    304       4.0295      0.00000
    305       4.0944      0.00000
    306       4.1557      0.00000
```

Pattern 2, reversed: 12 cycles, energy −1391.8414 eV, root mean square force 0.446 eV/Å.

```
 k-point     2 :       0.0000    0.0000    0.0000
  band No.  band energies     occupation
    295       2.0372      2.00000
    296       2.0837      2.00000
    297       2.1280      2.00000
    298       2.1650      2.00000
    299       2.1884      2.00000
    300       2.2346      2.00000
    301       3.7324      0.00000
    302       3.8125      0.00000
    303       3.8898      0.00000
    304       3.9216      0.00000
    305       3.9700      0.00000
    306       4.0819      0.00000
```

Pattern 3, forward: 12 cycles, energy −1391.8517 eV, root mean square force 0.440 eV/Å.

```
 k-point     2 :       0.0000    0.0000    0.0000
  band No.  band energies     occupation
    295       1.9855      2.00000
    296       2.0141      2.00000
    297       2.0360      2.00000
    298       2.0842      2.00000
    299       2.2015      2.00000
    300       2.2580      2.00000
    301       3.7642      0.00000
    302       3.8691      0.00000
    303       3.9408      0.00000
    304       4.0245      0.00000
    305       4.0573      0.00000
    306       4.1508      0.00000
```

Pattern 3, reversed: 15 cycles, energy −1391.8416 eV, root mean square force 0.444 eV/Å.

```
 k-point     2 :       0.0000    0.0000    0.0000
  band No.  band energies     occupation
    295       2.0375      2.00000
    296       2.0622      2.00000
    297       2.1166      2.00000
    298       2.1531      2.00000
    299       2.2397      2.00000
    300       2.2847      2.00000
    301       3.7383      0.00000
    302       3.8250      0.00000
    303       3.8819      0.00000
    304       3.9655      0.00000
    305       4.0036      0.00000
    306       4.1596      0.00000
```

| Pattern | Separation, forward (eV) | Reversed (eV) | Their mean (eV) | Less that at rest (meV) | Valence edge's shift (meV) | Conduction edge's shift (meV) |
| --- | --- | --- | --- | --- | --- | --- |
| 1 | 1.5381 | 1.5019 | 1.5200 | −68.9 | +18.4 | −50.4 |
| 2 | 1.5300 | 1.5209 | 1.5254 | −63.4 | +23.8 | −39.6 |
| 3 | 1.5345 | 1.4761 | 1.5053 | −83.6 | +18.6 | −64.9 |

The mean shift of the gap is −72.0 meV, with a standard error of 6.0 meV over the 3 patterns.

#### Main supercell at 300 K

Pattern 1, forward: 12 cycles, energy −1389.5801 eV, root mean square force 0.567 eV/Å.

```
 k-point     2 :       0.0000    0.0000    0.0000
  band No.  band energies     occupation
    295       2.0920      2.00000
    296       2.1029      2.00000
    297       2.1633      2.00000
    298       2.1938      2.00000
    299       2.2006      2.00000
    300       2.2376      2.00000
    301       3.6020      0.00000
    302       3.7149      0.00000
    303       3.7685      0.00000
    304       3.8538      0.00000
    305       3.9975      0.00000
    306       4.0968      0.00000
```

Pattern 1, reversed: 12 cycles, energy −1389.7430 eV, root mean square force 0.565 eV/Å.

```
 k-point     2 :       0.0000    0.0000    0.0000
  band No.  band energies     occupation
    295       2.0327      2.00000
    296       2.0676      2.00000
    297       2.1013      2.00000
    298       2.1784      2.00000
    299       2.3011      2.00000
    300       2.3907      2.00000
    301       3.6904      0.00000
    302       3.8414      0.00000
    303       3.9120      0.00000
    304       3.9806      0.00000
    305       4.0065      0.00000
    306       4.1060      0.00000
```

Pattern 2, forward: 12 cycles, energy −1389.7943 eV, root mean square force 0.559 eV/Å.

```
 k-point     2 :       0.0000    0.0000    0.0000
  band No.  band energies     occupation
    295       2.0388      2.00000
    296       2.1003      2.00000
    297       2.1234      2.00000
    298       2.1571      2.00000
    299       2.2876      2.00000
    300       2.4027      2.00000
    301       3.7207      0.00000
    302       3.8224      0.00000
    303       3.9307      0.00000
    304       3.9399      0.00000
    305       4.0503      0.00000
    306       4.0734      0.00000
```

Pattern 2, reversed: 12 cycles, energy −1389.7611 eV, root mean square force 0.555 eV/Å.

```
 k-point     2 :       0.0000    0.0000    0.0000
  band No.  band energies     occupation
    295       2.0500      2.00000
    296       2.1207      2.00000
    297       2.1504      2.00000
    298       2.1859      2.00000
    299       2.2515      2.00000
    300       2.3360      2.00000
    301       3.6130      0.00000
    302       3.6997      0.00000
    303       3.8211      0.00000
    304       3.8896      0.00000
    305       3.9168      0.00000
    306       4.0065      0.00000
```

Pattern 3, forward: 14 cycles, energy −1389.7220 eV, root mean square force 0.557 eV/Å.

```
 k-point     2 :       0.0000    0.0000    0.0000
  band No.  band energies     occupation
    295       1.9957      2.00000
    296       2.0507      2.00000
    297       2.0625      2.00000
    298       2.1258      2.00000
    299       2.2204      2.00000
    300       2.2908      2.00000
    301       3.7374      0.00000
    302       3.8129      0.00000
    303       3.8853      0.00000
    304       3.9651      0.00000
    305       4.0116      0.00000
    306       4.0895      0.00000
```

Pattern 3, reversed: 12 cycles, energy −1389.8104 eV, root mean square force 0.562 eV/Å.

```
 k-point     2 :       0.0000    0.0000    0.0000
  band No.  band energies     occupation
    295       2.0758      2.00000
    296       2.1049      2.00000
    297       2.1467      2.00000
    298       2.2108      2.00000
    299       2.2899      2.00000
    300       2.3162      2.00000
    301       3.6184      0.00000
    302       3.7663      0.00000
    303       3.7856      0.00000
    304       3.9024      0.00000
    305       3.9475      0.00000
    306       4.0979      0.00000
```

| Pattern | Separation, forward (eV) | Reversed (eV) | Their mean (eV) | Less that at rest (meV) | Valence edge's shift (meV) | Conduction edge's shift (meV) |
| --- | --- | --- | --- | --- | --- | --- |
| 1 | 1.3829 | 1.3445 | 1.3637 | −225.1 | +55.1 | −170.0 |
| 2 | 1.3756 | 1.3192 | 1.3474 | −241.4 | +92.1 | −149.3 |
| 3 | 1.4818 | 1.3154 | 1.3986 | −190.3 | +52.0 | −138.3 |

The mean shift of the gap is −219.0 meV, with a standard error of 15.1 meV over the 3 patterns.

#### Main supercell at 600 K

Pattern 1, forward: 13 cycles, energy −1386.1663 eV, root mean square force 0.773 eV/Å.

```
 k-point     2 :       0.0000    0.0000    0.0000
  band No.  band energies     occupation
    295       2.1494      2.00000
    296       2.1837      2.00000
    297       2.2040      2.00000
    298       2.2440      2.00000
    299       2.3140      2.00000
    300       2.3165      2.00000
    301       3.4343      0.00000
    302       3.6140      0.00000
    303       3.6599      0.00000
    304       3.7891      0.00000
    305       3.9588      0.00000
    306       4.0696      0.00000
```

Pattern 1, reversed: 12 cycles, energy −1386.6660 eV, root mean square force 0.747 eV/Å.

```
 k-point     2 :       0.0000    0.0000    0.0000
  band No.  band energies     occupation
    295       2.0774      2.00000
    296       2.1288      2.00000
    297       2.1476      2.00000
    298       2.2340      2.00000
    299       2.3209      2.00000
    300       2.4857      1.99991
    301       3.5577      0.00000
    302       3.7568      0.00000
    303       3.8237      0.00000
    304       3.8864      0.00000
    305       3.9489      0.00000
    306       4.0301      0.00000
```

Pattern 2, forward: 12 cycles, energy −1386.7136 eV, root mean square force 0.752 eV/Å.

```
 k-point     2 :       0.0000    0.0000    0.0000
  band No.  band energies     occupation
    295       2.1007      2.00000
    296       2.1605      2.00000
    297       2.1864      2.00000
    298       2.2527      2.00000
    299       2.3160      2.00000
    300       2.4595      2.00000
    301       3.6181      0.00000
    302       3.6782      0.00000
    303       3.8588      0.00000
    304       3.9024      0.00000
    305       3.9887      0.00000
    306       4.0312      0.00000
```

Pattern 2, reversed: 12 cycles, energy −1386.6271 eV, root mean square force 0.742 eV/Å.

```
 k-point     2 :       0.0000    0.0000    0.0000
  band No.  band energies     occupation
    295       2.0999      2.00000
    296       2.1863      2.00000
    297       2.2150      2.00000
    298       2.2324      2.00000
    299       2.3049      2.00000
    300       2.5048      2.00000
    301       3.4777      0.00000
    302       3.5827      0.00000
    303       3.7191      0.00000
    304       3.8383      0.00000
    305       3.8447      0.00000
    306       3.9242      0.00000
```

Pattern 3, forward: 12 cycles, energy −1386.5214 eV, root mean square force 0.748 eV/Å.

```
 k-point     2 :       0.0000    0.0000    0.0000
  band No.  band energies     occupation
    295       2.0432      2.00000
    296       2.0819      2.00000
    297       2.1133      2.00000
    298       2.1845      2.00000
    299       2.2674      2.00000
    300       2.3164      2.00000
    301       3.6543      0.00000
    302       3.7286      0.00000
    303       3.8058      0.00000
    304       3.9135      0.00000
    305       3.9435      0.00000
    306       4.0208      0.00000
```

Pattern 3, reversed: 12 cycles, energy −1386.7804 eV, root mean square force 0.746 eV/Å.

```
 k-point     2 :       0.0000    0.0000    0.0000
  band No.  band energies     occupation
    295       2.1230      2.00000
    296       2.1592      2.00000
    297       2.2034      2.00000
    298       2.2720      2.00000
    299       2.3243      2.00000
    300       2.3739      2.00000
    301       3.4832      0.00000
    302       3.6578      0.00000
    303       3.6993      0.00000
    304       3.8462      0.00000
    305       3.8879      0.00000
    306       4.0136      0.00000
```

| Pattern | Separation, forward (eV) | Reversed (eV) | Their mean (eV) | Less that at rest (meV) | Valence edge's shift (meV) | Conduction edge's shift (meV) |
| --- | --- | --- | --- | --- | --- | --- |
| 1 | 1.1191 | 1.1544 | 1.1367 | −452.1 | +131.9 | −320.2 |
| 2 | 1.2304 | 1.0729 | 1.1516 | −437.2 | +168.9 | −268.3 |
| 3 | 1.3624 | 1.1341 | 1.2483 | −340.6 | +93.2 | −247.4 |

The mean shift of the gap is −410.0 meV, with a standard error of 35.0 meV over the 3 patterns.

### The small supercell, of 28 atoms

At rest its 200 electrons fill 100 bands. VASP's settings, its cycles and its levels round the gap were:

```
ENCUT = 500
EDIFF = 8.4e-06
NBANDS = 126
ISMEAR = 0
SIGMA = 0.02
METAGGA = R2SCAN
LUSE_VDW = True
BPARAM = 11.95
CPARAM = 0.0093
ISYM = -1
```

```
       N       E                     dE             d eps       ncg     rms          rms(c)
DAV:   1    -0.465931373191E+03   -0.46593E+03   -0.52907E+00   888   0.122E+01    0.425E+00
DAV:   2    -0.465827330804E+03    0.10404E+00   -0.36376E-01   920   0.443E+00    0.307E+00
DAV:   3    -0.465828314950E+03   -0.98415E-03   -0.19251E-01   912   0.174E+00    0.863E-01
DAV:   4    -0.465827708693E+03    0.60626E-03   -0.23157E-02   920   0.845E-01    0.256E-01
DAV:   5    -0.465827558198E+03    0.15050E-03   -0.29997E-03   840   0.217E-01    0.119E-01
DAV:   6    -0.465827406450E+03    0.15175E-03   -0.48206E-04   920   0.131E-01    0.367E-02
DAV:   7    -0.465827379587E+03    0.26863E-04   -0.64284E-05   680   0.369E-02    0.137E-02
DAV:   8    -0.465827364038E+03    0.15549E-04   -0.61079E-06   408   0.271E-02    0.454E-03
DAV:   9    -0.465827365761E+03   -0.17228E-05   -0.29389E-06   400   0.299E-02    0.126E-03
DAV:  10    -0.465827365156E+03    0.60514E-06   -0.20280E-06   368   0.264E-02    0.712E-04
DAV:  11    -0.465827364193E+03    0.96253E-06   -0.16354E-06   360   0.232E-02    0.610E-04
DAV:  12    -0.465827364766E+03   -0.57265E-06   -0.11680E-06   344   0.206E-02
   1 F= -.46582736E+03 E0= -.46582736E+03  d E =-.527845E-61
```

```
 k-point     2 :       0.0000    0.0000    0.0000
  band No.  band energies     occupation
     95       1.7123      2.00000
     96       1.7735      2.00000
     97       1.8059      2.00000
     98       1.9937      2.00000
     99       2.1635      2.00000
    100       2.1935      1.99807
    101       3.8030      0.00000
    102       4.1438      0.00000
    103       4.4295      0.00000
    104       4.5553      0.00000
    105       5.1737      0.00000
    106       5.2669      0.00000
```

In the supercell's zone the valence edge lies at Γ, and the conduction edge at Γ. The gap at rest is 3.8030 − 2.1935 = 1.6095 eV, the energy is −465.8274 eV, and the root mean square force 0.189 eV/Å.

Vibrations mix levels that are closer than a phonon's energy, which here reaches 58 meV. So each edge is followed as the mean of a group of levels, cut off at the widest spacing that starts within 58 meV of the edge and ends beyond 35 meV. That is the mean of 2 levels within 0.030 eV for the valence edge, at 2.1785 eV, and one level for the conduction edge, at 3.8030 eV. Their separation at rest is 1.6245 eV, and its change is taken as the gap's shift.

#### Small supercell at 300 K

Pattern 1, forward: 12 cycles, energy −464.4718 eV, root mean square force 0.609 eV/Å.

```
 k-point     2 :       0.0000    0.0000    0.0000
  band No.  band energies     occupation
     95       1.8076      2.00000
     96       1.9432      2.00000
     97       1.9985      2.00000
     98       2.1082      2.00000
     99       2.1929      2.00000
    100       2.3289      2.00000
    101       3.5491      0.00000
    102       4.0854      0.00000
    103       4.3654      0.00000
    104       4.4690      0.00000
    105       4.9082      0.00000
    106       5.1119      0.00000
```

Pattern 1, reversed: 12 cycles, energy −464.6871 eV, root mean square force 0.538 eV/Å.

```
 k-point     2 :       0.0000    0.0000    0.0000
  band No.  band energies     occupation
     95       1.6942      2.00000
     96       1.7844      2.00000
     97       2.0110      2.00000
     98       2.1103      2.00000
     99       2.2487      1.99954
    100       2.3888      0.00000
    101       3.7952      0.00000
    102       4.2791      0.00000
    103       4.4736      0.00000
    104       4.6002      0.00000
    105       4.9597      0.00000
    106       5.0446      0.00000
```

Pattern 2, forward: 12 cycles, energy −464.6337 eV, root mean square force 0.508 eV/Å.

```
 k-point     2 :       0.0000    0.0000    0.0000
  band No.  band energies     occupation
     95       1.7922      2.00000
     96       1.8058      2.00000
     97       1.8822      2.00000
     98       1.9854      2.00000
     99       2.0142      2.00000
    100       2.1358      2.00000
    101       3.6073      0.00000
    102       3.9873      0.00000
    103       4.2978      0.00000
    104       4.5564      0.00000
    105       5.0906      0.00000
    106       5.1713      0.00000
```

Pattern 2, reversed: 12 cycles, energy −464.6069 eV, root mean square force 0.655 eV/Å.

```
 k-point     2 :       0.0000    0.0000    0.0000
  band No.  band energies     occupation
     95       1.7656      2.00000
     96       1.8176      2.00000
     97       1.9029      2.00000
     98       2.0039      2.00000
     99       2.2369      2.00000
    100       2.5015      0.00000
    101       3.8410      0.00000
    102       4.1974      0.00000
    103       4.3427      0.00000
    104       4.4795      0.00000
    105       4.8895      0.00000
    106       5.0756      0.00000
```

| Pattern | Separation, forward (eV) | Reversed (eV) | Their mean (eV) | Less that at rest (meV) | Valence edge's shift (meV) | Conduction edge's shift (meV) |
| --- | --- | --- | --- | --- | --- | --- |
| 1 | 1.2882 | 1.4765 | 1.3823 | −242.2 | +111.3 | −130.8 |
| 2 | 1.5323 | 1.4718 | 1.5020 | −122.5 | +43.6 | −78.9 |

The mean shift of the gap is −182.3 meV, with a standard error of 59.9 meV over the 2 patterns.

### Wider groups of levels

Displacements also make the edge's levels repel those a little further out. That narrows the gap in the real crystal too, but a supercell holds only a few of those levels, and one that happens to lie close can push far too hard. In a flat band the outermost level is also just that of the site which the displacements favour most. The mean of a wider group, cut off at the widest spacing between 0.15 and 0.35 eV from the edge, has none of these effects among its own levels, real or not, though it keeps those with deeper ones, and may take in other bands that move differently. Its difference from the edge's own shift is counted as an error. In the main supercell the wide groups have 2 and 5 of the valence and conduction levels, whose means lie 1.7126 eV apart at rest. In the small supercell the wide groups have 3 and 1 of the valence and conduction levels, whose means lie 1.6861 eV apart at rest.

| Supercell | T (K) | Pattern | Separation, forward (eV) | Reversed (eV) | Their mean less that at rest (meV) |
| --- | --- | --- | --- | --- | --- |
| Main | 0 | 1 | 1.6702 | 1.6627 | −46.2 |
| Main | 0 | 2 | 1.6720 | 1.6538 | −49.7 |
| Main | 0 | 3 | 1.7014 | 1.6207 | −51.6 |
| Main | 300 | 1 | 1.5682 | 1.5403 | −158.4 |
| Main | 300 | 2 | 1.5476 | 1.4943 | −191.6 |
| Main | 300 | 3 | 1.6269 | 1.5010 | −148.7 |
| Main | 600 | 1 | 1.3760 | 1.3914 | −328.9 |
| Main | 600 | 2 | 1.4215 | 1.2877 | −358.0 |
| Main | 600 | 3 | 1.5172 | 1.3658 | −271.1 |
| Small | 300 | 1 | 1.3391 | 1.5459 | −243.6 |
| Small | 300 | 2 | 1.5622 | 1.5936 | −108.2 |

### The amplitudes against DFT's forces

The displaced supercells also test the amplitudes. DFT's forces F do the work W = −F·u against the displacements u, which for harmonic motion is twice the energy E above rest. So 2E − W/2 is the quadratic part of DFT's energy, which should equal the potential's harmonic energy, and W/2 − E is the quartic part.

| T (K) | Pattern | Potential's harmonic energy (eV) | E, mean of the pair (eV) | W, mean of the pair (eV) | Quadratic part (eV) | Quartic part (eV) |
| --- | --- | --- | --- | --- | --- | --- |
| 0 | 1 | 1.419 | 1.436 | 2.871 | 1.436 | 0.000 |
| 0 | 2 | 1.419 | 1.416 | 2.832 | 1.416 | 0.000 |
| 0 | 3 | 1.419 | 1.416 | 2.838 | 1.413 | 0.003 |
| 300 | 1 | 3.527 | 3.601 | 7.304 | 3.550 | 0.051 |
| 300 | 2 | 3.527 | 3.485 | 7.038 | 3.450 | 0.034 |
| 300 | 3 | 3.527 | 3.496 | 7.059 | 3.463 | 0.033 |
| 600 | 1 | 6.597 | 6.846 | 14.078 | 6.654 | 0.193 |
| 600 | 2 | 6.597 | 6.592 | 13.460 | 6.454 | 0.138 |
| 600 | 3 | 6.597 | 6.612 | 13.502 | 6.472 | 0.140 |

The mean work over twice the potential's mean harmonic energy is r = 1.003 at 0 K, r = 1.011 at 300 K and r = 1.037 at 600 K. A ratio above 1, from either part, means that DFT's own amplitudes would be smaller. Their squares, and with them the shift, go as 1/√r at 0 K and nearer to 1/r when warm.

### Polar waves longer than the supercell

A periodic supercell holds no wave longer than itself, and so misses the long-range field of those longitudinal optical phonons, which binds a free electron and a free hole. That part is added by Fröhlich's model, to lowest order, over a sphere of wave vectors with the volume of the supercell's zone. Its radius is q = (6π²/2288)^(1/3) = 0.2958 Å⁻¹. A phonon of energy ħω and strength s moves an edge of mass m into the gap by s (e²k/π) [(n + 1) arctan(q/k) + (n/2) ln|(q − k)/(q + k)|], where k = √(2mω/ħ), n is its Bose occupation and e² = 14.400 eV Å. The second term, for absorption, works against the first, so this part need not grow on warming. Its singularity at q = k is rounded off over a tenth of k.

The phonons and strengths are the poles of the inverse of the direction-averaged permittivity, from this structure's Born charges, modes at Γ and electronic permittivity, ε∞ = 6.538. Those three are taken from the calculation of the permittivity and Born charges, by perturbation theory and finite displacements. The strengths add up to 0.0495, which is 1/ε∞ less the inverse of the static permittivity. The bands' curvatures are second differences of VASP's r²SCAN levels in the relaxed structure, at each edge and 0.05 Å⁻¹ to either side of it:

| Inverse mass (1/mₑ) | Along x | Along y | Along z |
| --- | --- | --- | --- |
| Holes | −0.357 | −1.123 | −0.010 |
| Electrons | 4.199 | 3.811 | 1.911 |

The masses are the inverses of these, and are capped at 50 electron masses. An inverse mass under 0.1 means that the level moves by under 1 meV over that step, or the wrong way, so it shows little more than that the band is flat there. The formula is averaged over 400 directions d, along each of which the inverse mass is the sum of d²/m over x, y and z.

| Phonon (meV) | Strength s | Hole at 0 K (meV) | Electron at 0 K (meV) | Hole at 300 K (meV) | Electron at 300 K (meV) | Hole at 600 K (meV) | Electron at 600 K (meV) |
| --- | --- | --- | --- | --- | --- | --- | --- |
| 2.47 | 0.0006 | 0.5 | 0.1 | 2.0 | 0.6 | 3.6 | 1.2 |
| 2.78 | 0.0022 | 1.9 | 0.2 | 5.9 | 2.2 | 10.1 | 4.2 |
| 3.02 | 0.0003 | 0.2 | 0.0 | 0.5 | 0.2 | 0.9 | 0.5 |
| 3.69 | 0.0002 | 0.2 | 0.0 | 0.2 | 0.2 | 0.2 | 0.3 |
| 4.46 | 0.0005 | 0.5 | 0.1 | −0.1 | 0.4 | −0.8 | 0.7 |
| 4.90 | 0.0007 | 0.7 | 0.1 | −0.7 | 0.6 | −2.2 | 1.1 |
| 4.97 | 0.0022 | 2.2 | 0.3 | −2.2 | 1.7 | −7.2 | 3.2 |
| 5.01 | 0.0007 | 0.7 | 0.1 | −0.8 | 0.5 | −2.4 | 1.0 |
| 5.59 | 0.0011 | 1.2 | 0.2 | −2.0 | 0.8 | −5.4 | 1.5 |
| 5.99 | 0.0014 | 1.5 | 0.2 | −2.9 | 1.0 | −7.9 | 1.9 |
| 6.25 | 0.0016 | 1.6 | 0.2 | −3.4 | 1.1 | −9.2 | 2.0 |
| 6.78 | 0.0001 | 0.2 | 0.0 | −0.3 | 0.1 | −0.8 | 0.2 |
| 7.21 | 0.0002 | 0.3 | 0.0 | −0.5 | 0.2 | −1.3 | 0.3 |
| 8.36 | 0.0027 | 3.0 | 0.5 | −2.9 | 1.7 | −9.9 | 3.1 |
| 8.49 | 0.0001 | 0.1 | 0.0 | −0.1 | 0.1 | −0.4 | 0.1 |
| 8.71 | 0.0003 | 0.4 | 0.1 | −0.3 | 0.2 | −1.0 | 0.4 |
| 9.34 | 0.0001 | 0.1 | 0.0 | −0.1 | 0.1 | −0.3 | 0.1 |
| 9.49 | 0.0008 | 0.9 | 0.2 | −0.4 | 0.5 | −1.9 | 0.9 |
| 9.59 | 0.0023 | 2.6 | 0.4 | −1.0 | 1.3 | −5.2 | 2.4 |
| 9.88 | 0.0002 | 0.3 | 0.0 | −0.1 | 0.1 | −0.5 | 0.3 |
| 10.21 | 0.0011 | 1.2 | 0.2 | −0.2 | 0.6 | −1.9 | 1.1 |
| 10.61 | 0.0009 | 1.0 | 0.2 | 0.0 | 0.5 | −1.3 | 0.9 |
| 11.93 | 0.0003 | 0.4 | 0.1 | 0.1 | 0.2 | −0.3 | 0.3 |
| 12.84 | 0.0004 | 0.4 | 0.1 | 0.2 | 0.2 | −0.2 | 0.3 |
| 13.09 | 0.0009 | 1.1 | 0.2 | 0.4 | 0.5 | −0.4 | 0.9 |
| 13.60 | 0.0002 | 0.2 | 0.0 | 0.1 | 0.1 | −0.1 | 0.2 |
| 13.94 | 0.0002 | 0.2 | 0.0 | 0.1 | 0.1 | 0.0 | 0.1 |
| 14.39 | 0.0003 | 0.4 | 0.1 | 0.2 | 0.2 | 0.0 | 0.3 |
| 14.98 | 0.0007 | 0.8 | 0.2 | 0.5 | 0.3 | 0.0 | 0.6 |
| 15.57 | 0.0007 | 0.9 | 0.2 | 0.6 | 0.4 | 0.1 | 0.6 |
| 16.35 | 0.0004 | 0.5 | 0.1 | 0.3 | 0.2 | 0.1 | 0.3 |
| 16.43 | 0.0002 | 0.3 | 0.1 | 0.2 | 0.1 | 0.1 | 0.2 |
| 16.74 | 0.0004 | 0.5 | 0.1 | 0.3 | 0.2 | 0.1 | 0.3 |
| 16.90 | 0.0003 | 0.4 | 0.1 | 0.3 | 0.1 | 0.1 | 0.3 |
| 17.10 | 0.0002 | 0.2 | 0.0 | 0.1 | 0.1 | 0.1 | 0.1 |
| 17.30 | 0.0007 | 0.9 | 0.2 | 0.6 | 0.3 | 0.3 | 0.6 |
| 17.55 | 0.0003 | 0.4 | 0.1 | 0.3 | 0.1 | 0.1 | 0.2 |
| 19.76 | 0.0001 | 0.1 | 0.0 | 0.1 | 0.0 | 0.1 | 0.1 |
| 20.31 | 0.0003 | 0.4 | 0.1 | 0.3 | 0.1 | 0.2 | 0.2 |
| 22.36 | 0.0003 | 0.4 | 0.1 | 0.3 | 0.1 | 0.2 | 0.2 |
| 22.41 | 0.0001 | 0.2 | 0.0 | 0.2 | 0.1 | 0.1 | 0.1 |
| 24.95 | 0.0010 | 1.3 | 0.3 | 1.1 | 0.5 | 0.9 | 0.7 |
| 27.31 | 0.0004 | 0.5 | 0.1 | 0.4 | 0.2 | 0.4 | 0.3 |
| 27.69 | 0.0010 | 1.3 | 0.3 | 1.2 | 0.5 | 1.0 | 0.7 |
| 28.35 | 0.0002 | 0.2 | 0.1 | 0.2 | 0.1 | 0.2 | 0.1 |
| 28.56 | 0.0014 | 1.8 | 0.4 | 1.7 | 0.6 | 1.4 | 1.0 |
| 28.67 | 0.0010 | 1.2 | 0.3 | 1.2 | 0.4 | 1.0 | 0.7 |
| 30.44 | 0.0009 | 1.1 | 0.3 | 1.1 | 0.4 | 0.9 | 0.6 |
| 31.08 | 0.0005 | 0.6 | 0.2 | 0.6 | 0.2 | 0.5 | 0.3 |
| 48.40 | 0.0002 | 0.2 | 0.1 | 0.2 | 0.1 | 0.2 | 0.1 |
| 49.29 | 0.0018 | 2.4 | 0.7 | 2.3 | 0.8 | 2.2 | 1.1 |
| 49.90 | 0.0005 | 0.7 | 0.2 | 0.7 | 0.2 | 0.7 | 0.3 |
| 50.26 | 0.0003 | 0.3 | 0.1 | 0.3 | 0.1 | 0.3 | 0.2 |
| 50.57 | 0.0004 | 0.5 | 0.2 | 0.5 | 0.2 | 0.5 | 0.2 |
| 50.91 | 0.0031 | 4.1 | 1.3 | 4.0 | 1.4 | 3.9 | 1.9 |
| 52.75 | 0.0007 | 1.0 | 0.3 | 1.0 | 0.3 | 0.9 | 0.4 |
| 53.08 | 0.0008 | 1.1 | 0.3 | 1.1 | 0.4 | 1.0 | 0.5 |
| 53.99 | 0.0034 | 4.4 | 1.4 | 4.3 | 1.5 | 4.2 | 2.0 |
| 56.09 | 0.0015 | 1.9 | 0.6 | 1.9 | 0.7 | 1.9 | 0.9 |
| 56.74 | 0.0013 | 1.7 | 0.5 | 1.7 | 0.6 | 1.7 | 0.8 |
| 57.59 | 0.0003 | 0.4 | 0.1 | 0.4 | 0.1 | 0.4 | 0.2 |
| 58.32 | 0.0002 | 0.3 | 0.1 | 0.3 | 0.1 | 0.3 | 0.1 |
| 58.64 | 0.0012 | 1.6 | 0.5 | 1.6 | 0.6 | 1.5 | 0.7 |
| Sum | 0.0495 | 58.2 | 13.3 | 23.4 | 28.2 | −18.4 | 47.2 |

Both edges move into the gap, so its shift is minus their sum. A band isn't parabolic over the whole sphere, so the sum is repeated with every mass halved and doubled, and the larger change is its error bar.

| T (K) | Shift of the gap (meV) | With the masses halved | Doubled | Error bar |
| --- | --- | --- | --- | --- |
| 0 | −71.4 | −62.9 | −79.6 | 8.5 |
| 300 | −51.6 | −77.9 | −51.0 | 26.3 |
| 600 | −28.7 | −91.8 | −22.1 | 63.0 |

Fröhlich's coupling constant, the sum of s e²k/2ħω averaged over directions, is 11.18 for holes and 0.88 for electrons with these masses. The carriers' calculation uses its own bands' thermally averaged masses and one effective phonon, so its constants differ.

### Thermal expansion

The supercells keep the static lattice. In the calculation of compression and biaxial strain, VASP's relaxations under pressure changed this polymorph's gap by dE/d ln V = 0.59 eV. The calculation of thermal expansion and heat capacity works to first order in the phonons' Grüneisen tensors, in the structure search's learned potential, which isn't PET-MAD. It gave the volume's expansion coefficient, in 10⁻⁶/K, as 45.5 at 100 K, 48.6 at 200 K, 49.4 at 300 K, 49.8 at 400 K and 50.0 at 600 K. That is joined by straight lines from zero at 0 K and integrated. This leaves out the expansion by zero-point motion, and takes the cell to swell in the shape in which it shrinks under pressure.

| T (K) | ΔV/V | Shift of the gap (meV) |
| --- | --- | --- |
| 300 | 0.01188 | 0.59 eV × 0.01188 = +7.1 |
| 600 | 0.02682 | 0.59 eV × 0.02682 = +15.9 |

### Error bars and the sum

The sampling error is the standard error over the patterns. The error from the choice of levels is the difference from the wide groups' mean shifts, of −49.2 meV at 0 K, −166.2 meV at 300 K and −319.4 meV at 600 K. The error from the size is the difference between the two supercells' wide groups at 300 K, |−166.2 − (−175.9)| = 9.7 meV, or that difference's standard error of 68.9 meV if it is more. It includes the smaller supercell's sampling noise and its coarser sum over the electrons' wave vectors, and tests no direction in which the two are equally long. At another temperature it is multiplied by the ratio of the wide groups' shifts, capped at 2. The error from the amplitudes is the shift times |1/√r − 1| at 0 K, and times |1/r − 1| above.

| T (K) | Sampling (meV) | Choice of levels (meV) | Supercell's size, by the wider groups (meV) | Amplitudes (meV) | In quadrature (meV) | DFT's restoring work over the harmonic one |
| --- | --- | --- | --- | --- | --- | --- |
| 0 | 6.0 | 22.8 | 20.4 | 0.1 | 31.2 | 1.00 |
| 300 | 15.1 | 52.7 | 68.9 | 2.4 | 88.1 | 1.01 |
| 600 | 35.0 | 90.6 | 132.4 | 14.5 | 164.9 | 1.04 |

The parts add up as follows, and their bars in quadrature.

| T (K) | In the supercell (meV) | By longer polar waves (meV) | By expansion (meV) | In all (meV) |
| --- | --- | --- | --- | --- |
| 0 | −72 ± 31 | −71 ± 9 | 0 | −143 ± 32 |
| 300 | −219 ± 88 | −52 ± 26 | +7 | −264 ± 92 |
| 600 | −410 ± 165 | −29 ± 63 | +16 | −423 ± 177 |

Between 300 and 600 K the slope is (−423 − (−264))/300 = −0.530 meV/K. The patterns' own slopes in the supercell are −0.757, −0.653 and −0.501 meV/K, with a standard error of 0.074. The errors from the levels, the size and the amplitudes change between those temperatures by 0.126, 0.212 and 0.040 meV/K, and all four in quadrature give ±0.261 meV/K.

If one phonon of energy E did it all, the supercell's shift would be A coth(E/2kT). A least-squares fit to the three temperatures gives A = −73.0 meV and E = 18.5 meV, and misses by at most 6.0 meV. Fitted one at a time, the patterns give 15.8, 15.4 and 26.2 meV, a standard error of 3.6. Fitted in the same way, the wider groups of levels give 16.1. The supercell's mean phonon has 22.8 meV.

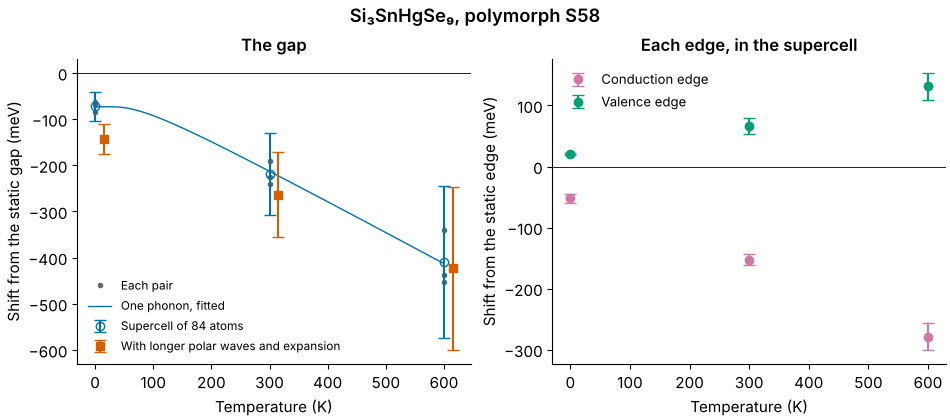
The gap's shift from its value with the atoms at rest, with its error bars (left), and each edge's shift in the main supercell, with its standard error (right). Points of one temperature are set a little apart.

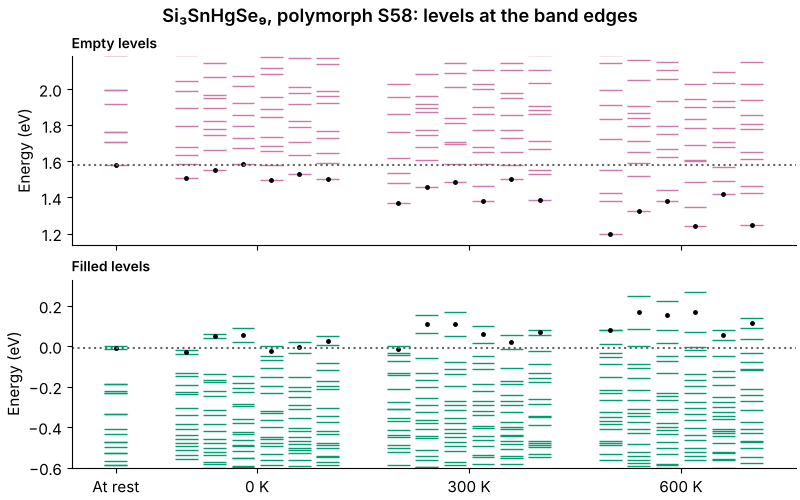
The levels at each band edge's wave vector in the main supercell, at rest and in each displaced arrangement that is used, measured from the highest filled level at rest. Black dots are the means that stand for the edges, and the dotted lines are those at rest.

### Limits

No bar covers the functional's error in the coupling, or the error of the expansion's part. Self-trapping and spin–orbit coupling are left out. Each edge is followed at one wave vector, and another may pass it.

Fröhlich's coupling constant is 11.2 for holes, from the masses at the very edges and summed over all polar phonons (thermally averaged masses and one effective phonon, as used for mobility, give other values). The longer polar waves are taken only to lowest order, which no bar covers.

The longer polar waves' part is for a free electron and a free hole, and would be smaller for a bound pair. Its bar is from halving and doubling the masses.

The expansion by zero-point motion is left out.

### Wall time and hardware

Phonons by finite displacements in PET-MAD, supercells of 84 and 28 atoms: 45 s of wall time on 16 virtual x86-64 CPUs (Intel(R) Xeon(R) Processor), loading included

## NMR shieldings of Si3SnHgSe9, polymorph S58

A magnetic field drives currents in the electrons, whose own field at a nucleus is −σB. The shielding tensor σ has principal values σ₁₁ ≤ σ₂₂ ≤ σ₃₃. Their mean is the isotropic shielding, which places a line under fast spinning. The span σ₃₃ − σ₁₁ and the skew, 3(mean − σ₂₂)/span, give the shape of a powder's line at rest. A spectrum shows shifts and not shieldings, δ = σ(reference) − σ, so each reference here is calculated too.

VASP finds the currents by linear response with gauge-including projectors (GIPAW), at a cutoff of 600 eV and with scalar relativity. It has that response neither for hybrids nor with the kinetic-energy density, so the functional is r²SCAN-L, the form of r²SCAN that takes the density's Laplacian in its place, on the structures as r²SCAN+rVV10 relaxed them. Its gaps are too narrow, which tends to stretch the differences between sites. The k-meshes are moved off Γ, which makes them converge faster, and each crystal is run on two. Their difference is the error bar, which leaves out the functional's error, vibrations and spin–orbit coupling. That last omission matters at and beside Se, Sn, Hg.

VASP lists each atom's tensor without and with the field of the sample's own magnetisation. The first is used here, and that field is added for a sphere from the valence electrons' susceptibility, since spherical cores add nothing to another nucleus's isotropic shielding. VASP has two approximations to that susceptibility, and this is the one called vGv, whereas its own second column takes pGv. The tensors are then averaged over the crystal's symmetry, of which VASP may use only a part.

Polymorph S58, in its structure S64, has the space group P1 and 28 atoms in its cell.

For reference, SiSe2, SiHg2Se4 and SnSe2 are relaxed in the same way and put through the same calculation. They made up the lowest mixture of competing phases at 0 K in the learned potential of the structure search. DFT may favour another mixture, so a sample that split could hold other phases, with other spectra.

### Si3SnHgSe9, polymorph S58, ordering S64

Within 0.02 Å its space group is P1, and its cell of 28 atoms has these vectors in Å, which fix x, y and z: a₁ = (6.7022, 0.0000, 0.0000); a₂ = (3.3356, 5.8399, 0.0000); a₃ = (2.3515, -1.3099, 19.4870). Each atom's number in VASP's tables for this cell (a supercell has its own), its site and its fractional coordinates are:

```
  1 Si1   0.36831 0.16564 0.02820
  2 Si2   0.82060 0.28781 0.44289
  3 Si3   0.28514 0.90326 0.17996
  4 Si4   0.04855 0.02495 0.59399
  5 Si5   0.04348 0.46554 0.93186
  6 Si6   0.35838 0.03827 0.68825
  7 Se1   0.16021 0.27039 0.39796
  8 Se2   0.53574 0.59666 0.39819
  9 Se3   0.83767 0.97343 0.39255
 10 Se4   0.35604 0.84574 0.06284
 11 Se5   0.68747 0.18083 0.04813
 12 Se6   0.02477 0.50147 0.04946
 13 Se7   0.24445 0.60899 0.22370
 14 Se8   0.56654 0.91009 0.23312
 15 Se9   0.95734 0.23664 0.22212
 16 Se10  0.00885 0.79100 0.88612
 17 Se11  0.80961 0.36553 0.88988
 18 Se12  0.41068 0.14012 0.90950
 19 Se13  0.06017 0.68400 0.57743
 20 Se14  0.39113 0.02069 0.56975
 21 Se15  0.73856 0.33998 0.55916
 22 Se16  0.40084 0.31134 0.73611
 23 Se17  0.99090 0.07937 0.71164
 24 Se18  0.59823 0.69447 0.72836
 25 Sn1   0.61595 0.23150 0.17763
 26 Sn2   0.14593 0.62930 0.44724
 27 Hg1   0.98420 0.65305 0.75324
 28 Hg2   0.42820 0.72027 0.86915
```

| Site | Atoms in the cell | Neighbours (within 1.2 times either atom's nearest, as they are or scaled by covalent radii, with no atom but hydrogen between; a cation among anions lists only those) |
| --- | --- | --- |
| Si1 | 1 | 4 Se at 2.27–2.31 Å |
| Si2 | 1 | 4 Se at 2.27–2.29 Å |
| Si3 | 1 | 4 Se at 2.28–2.29 Å |
| Si4 | 1 | 4 Se at 2.27–2.30 Å |
| Si5 | 1 | 4 Se at 2.22–2.33 Å |
| Si6 | 1 | 4 Se at 2.22–2.33 Å |
| Se1 | 1 | 1 Si at 2.29 Å; 1 Sn at 2.56 Å |
| Se2 | 1 | 1 Si at 2.28 Å; 1 Sn at 2.58 Å |
| Se3 | 1 | 1 Si at 2.28 Å; 1 Sn at 2.56 Å |
| Se4 | 1 | 2 Si at 2.29 Å |
| Se5 | 1 | 1 Si at 2.27 Å; 1 Sn at 2.53 Å |
| Se6 | 1 | 2 Si at 2.28–2.31 Å |
| Se7 | 1 | 1 Si at 2.28 Å; 1 Sn at 2.58 Å |
| Se8 | 1 | 1 Si at 2.28 Å; 1 Sn at 2.57 Å |
| Se9 | 1 | 1 Si at 2.29 Å; 1 Sn at 2.56 Å |
| Se10 | 1 | 1 Si at 2.28 Å; 2 Hg at 2.59–2.83 Å |
| Se11 | 1 | 1 Si at 2.22 Å; 1 Hg at 2.57 Å |
| Se12 | 1 | 2 Si at 2.31–2.33 Å; 1 Hg at 2.88 Å |
| Se13 | 1 | 1 Si at 2.28 Å; 1 Sn at 2.54 Å |
| Se14 | 1 | 2 Si at 2.27–2.31 Å |
| Se15 | 1 | 2 Si at 2.27–2.29 Å |
| Se16 | 1 | 1 Si at 2.22 Å; 1 Hg at 2.57 Å |
| Se17 | 1 | 2 Si at 2.30–2.33 Å; 1 Hg at 3.00 Å |
| Se18 | 1 | 1 Si at 2.27 Å; 2 Hg at 2.57–2.84 Å |
| Sn1 | 1 | 4 Se at 2.53–2.58 Å |
| Sn2 | 1 | 4 Se at 2.54–2.58 Å |
| Hg1 | 1 | 4 Se at 2.57–3.00 Å |
| Hg2 | 1 | 4 Se at 2.57–2.88 Å |

The main mesh makes the crystal repeat after at least 13.4 Å, with 4 k-points. On it r²SCAN-L's least direct gap is 1.81 eV. VASP's susceptibility, in 10⁻⁶ cm³ per mole of cells, and its tensors, in ppm, are:

```
Approximate magnetic susceptibility, vGv (10^-6 cm^3/mole)
     1       -326.508728          3.341928          3.381130
     2          3.283251       -359.945398         -6.351808
     3          4.167766         -5.968639       -271.597626

CSA tensor (J. Mason, Solid State Nucl. Magn. Reson. 2, 285 (1993))
  for chemical shielding  (including the isotropic core contribution)
  BDIR labels direction of applied magnetic field (i.e. B0)
  For BDIR==1, B0 along x-axis, etc.
  Induced field listed along cartesian directions for each BDIR
 ------------------------------------------------------------------------------------------
                 EXCLUDING G=0 CONTRIBUTION              INCLUDING G=0 CONTRIBUTION
 ------------------------------------------------------------------------------------------
  ion  BDIR            X           Y           Z                X           Y           Z
          (   iso_shield        span        skew ) (   iso_shield        span        skew )
 ------------------------------------------------------------------------------------------
    1     1     322.7417     36.5143     -7.3541         331.6519     36.3971     -7.3974
          2      42.5840    275.5018     -1.0442          42.5152    285.0742     -0.9617
          3      -3.4150    -15.0121    164.6061          -3.4320    -14.8151    172.1436
          (     254.2832    181.6170      0.0168 ) (     262.9566    183.0400      0.0036 )
    2     1     245.0579    -11.1714     10.7524         253.9681    -11.2886     10.7091
          2      44.8907    233.8792     -6.5304          44.8219    243.4516     -6.4479
          3       8.3990     21.0288    247.4936           8.3819     21.2258    255.0311
          (     242.1436     43.6160      0.1881 ) (     250.8169     42.8378      0.2430 )
    3     1     247.1402    -34.3481     -4.1902         256.0504    -34.4653     -4.2335
          2      22.9051    221.8926    -21.1639          22.8363    231.4650    -21.0813
          3      -7.2418     -5.5109    234.4145          -7.2588     -5.3139    241.9520
          (     234.4824     37.6936     -0.6331 ) (     243.1558     37.4906     -0.5975 )
    4     1     253.7956     -0.5973     -7.7418         262.7058     -0.7145     -7.7850
          2      -3.2294    349.3758     -4.9486          -3.2982    358.9482     -4.8661
          3       6.5199      2.6555    160.2310           6.5029      2.8525    167.7685
          (     254.4675    189.2010      0.0112 ) (     263.1408    191.2364      0.0074 )
    5     1     299.9882     72.2787    -69.0027         308.8984     72.1615    -69.0460
          2      33.2293    242.2268    -25.5902          33.1605    251.7991    -25.5076
          3     -62.3539    -12.9092    225.1973         -62.3709    -12.7121    232.7348
          (     255.8041    179.0453      0.6086 ) (     264.4775    179.6856      0.5958 )
    6     1     196.6836      5.2298    -29.8474         205.5939      5.1126    -29.8906
          2      10.2527    356.5605     24.8423          10.1838    366.1329     24.9248
          3     -35.7542    -30.3295    237.2035         -35.7713    -30.1324    244.7410
          (     263.4825    178.8747      0.1402 ) (     272.1559    179.8629      0.1521 )
    7     1    1289.8943    130.0002     90.8544        1298.8046    129.8830     90.8111
          2     174.7319   1488.2800    113.5548         174.6631   1497.8524    113.6373
          3     122.0458   -101.0226   1171.5774         122.0288   -100.8255   1179.1150
          (    1316.5839    486.0189      0.2409 ) (    1325.2573    487.1330      0.2413 )
    8     1    1431.4834    -37.9845    -96.1544        1440.3937    -38.1017    -96.1977
          2     -71.8723   1394.2918     79.8893         -71.9411   1403.8642     79.9719
          3     -60.3855   -167.5741   2547.5140         -60.4025   -167.3771   2555.0516
          (    1791.0964   1205.0205      0.8004 ) (    1799.7698   1203.3123      0.8001 )
    9     1    1656.4742    -26.0886   -142.3836        1665.3844    -26.2058   -142.4269
          2    -154.8812   1427.8333    -88.1074        -154.9500   1437.4057    -88.0249
          3      83.3456   -131.0971   1855.2162          83.3286   -130.9001   1862.7537
          (    1646.5079    512.0207     -0.2410 ) (    1655.1813    510.2026     -0.2440 )
   10     1    1607.5307   -110.9322    -16.3585        1616.4409   -111.0494    -16.4018
          2    -225.7047   1549.3611    111.4134        -225.7735   1558.9335    111.4960
          3     -84.8070     37.9681   1315.4608         -84.8240     38.1652   1322.9983
          (    1490.7842    472.4073      0.4960 ) (    1499.4576    474.0553      0.4914 )
   11     1    1167.2669   -234.6955    -46.4056        1176.1771   -234.8127    -46.4488
          2    -250.8754   1720.3076    -23.9883        -250.9442   1729.8800    -23.9057
          3     -99.9171     70.2265   1140.1672         -99.9341     70.4236   1147.7048
          (    1342.5806    776.2791      0.6524 ) (    1351.2539    777.2841      0.6545 )
   12     1    1247.7174   -135.8804     55.8819        1256.6277   -135.9976     55.8386
          2    -233.1827   1526.4619   -264.0015        -233.2516   1536.0343   -263.9190
          3      82.9375   -194.6844   1506.3574          82.9205   -194.4873   1513.8950
          (    1426.8456    656.9885      0.4634 ) (    1435.5190    656.6351      0.4649 )
   13     1    1301.7613    -82.6935    -26.5419        1310.6715    -82.8107    -26.5851
          2     -57.4161   1525.1576    -96.0292         -57.4849   1534.7300    -95.9467
          3    -111.4247    -41.8627   1774.7264        -111.4417    -41.6657   1782.2639
          (    1533.8818    530.6372     -0.0173 ) (    1542.5551    529.3468     -0.0223 )
   14     1    1266.6960   -172.1044   -290.6835        1275.6062   -172.2217   -290.7268
          2    -185.2658   1713.6378    142.7160        -185.3346   1723.2102    142.7986
          3    -185.6505    283.8766   1145.0888        -185.6675    284.0736   1152.6263
          (    1375.1408    932.7862      0.2938 ) (    1383.8142    934.1842      0.2932 )
   15     1    1527.2350    -51.7926    117.7965        1536.1452    -51.9098    117.7533
          2     -82.8213   1341.1002   -168.2626         -82.8901   1350.6726   -168.1800
          3     156.6615    150.0598   2444.0497         156.6444    150.2569   2451.5872
          (    1770.7949   1146.2286      0.6311 ) (    1779.4683   1144.3484      0.6312 )
   16     1    1206.5974    -21.2499     74.4938        1215.5076    -21.3671     74.4505
          2     126.8558   1456.3801    -91.9554         126.7870   1465.9525    -91.8728
          3      91.0618   -219.4368   2143.0228          91.0448   -219.2398   2150.5603
          (    1602.0001    999.8183      0.4788 ) (    1610.6735    998.3974      0.4772 )
   17     1    1144.3825     72.9942    -68.5858        1153.2927     72.8770    -68.6291
          2       4.6286   1397.6509     24.8896           4.5598   1407.2233     24.9722
          3    -204.8667    -38.0182    244.6011        -204.8837    -37.8211    252.1386
          (     928.8782   1179.8373     -0.5832 ) (     937.5516   1181.7971     -0.5829 )
   18     1    1342.6868   -187.0894   -153.3287        1351.5971   -187.2066   -153.3719
          2    -116.6648   1410.7234     43.3542        -116.7336   1420.2958     43.4367
          3     -38.1706   -101.3286   2592.3954         -38.1876   -101.1316   2599.9329
          (    1781.9352   1385.1608      0.5433 ) (    1790.6086   1383.6319      0.5423 )
   19     1    1710.4772   -226.5045      7.6214        1719.3874   -226.6217      7.5781
          2    -196.6270   1208.5943     -2.8420        -196.6958   1218.1667     -2.7595
          3    -145.2056    -86.6717   1310.3984        -145.2226    -86.4747   1317.9359
          (    1409.8233    683.3834      0.3630 ) (    1418.4967    683.1222      0.3675 )
   20     1    1335.1915    -62.7056    185.5247        1344.1017    -62.8229    185.4815
          2    -284.4728   1282.7151     51.9145        -284.5416   1292.2875     51.9970
          3       2.1536     15.1213   1363.4852           2.1366     15.3183   1371.0228
          (    1327.1306    400.8175     -0.3434 ) (    1335.8040    400.7818     -0.3396 )
   21     1    1723.2524    106.7390   -111.8537        1732.1626    106.6218   -111.8970
          2      18.3483   1514.7027     27.2426          18.2795   1524.2751     27.3252
          3     -54.7290    -82.5162   1534.9163         -54.7460    -82.3192   1542.4538
          (    1590.9571    277.7604      0.9294 ) (    1599.6305    277.2817      0.9377 )
   22     1    1295.3295    -44.7073     58.7948        1304.2397    -44.8245     58.7515
          2    -142.4804   1628.0952     -3.1548        -142.5492   1637.6676     -3.0723
          3    -226.6283   -416.7828     71.7352        -226.6453   -416.5858     79.2727
          (     998.3866   1637.2098     -0.5246 ) (    1007.0600   1639.1172     -0.5244 )
   23     1    1472.6855     -1.1880     16.0022        1481.5957     -1.3052     15.9589
          2      35.7472   1211.3340    -65.9060          35.6784   1220.9064    -65.8235
          3     243.3356     12.6748   1936.4042         243.3186     12.8718   1943.9417
          (    1540.1412    762.4528      0.3890 ) (    1548.8146    760.4647      0.3895 )
   24     1    1260.0741   -294.4063     40.5200        1268.9844   -294.5235     40.4767
          2     -67.2023   1468.1266     46.6605         -67.2712   1477.6990     46.7430
          3     -10.7143     22.4126   2730.8305         -10.7313     22.6097   2738.3680
          (    1819.6771   1576.9160      0.4707 ) (    1828.3504   1575.4682      0.4696 )
   25     1    2436.6688     48.7422    103.8268        2445.5791     48.6250    103.7836
          2    -174.1384   2462.0982     -4.4714        -174.2072   2471.6706     -4.3888
          3     121.6102    105.4919   2680.9429         121.5932    105.6889   2688.4804
          (    2526.5700    384.7583      0.1314 ) (    2535.2433    383.6394      0.1256 )
   26     1    2505.2436     76.6014    -57.3048        2514.1538     76.4842    -57.3480
          2    -219.7706   2443.6418     27.3849        -219.8394   2453.2142     27.4674
          3    -101.3933   -118.9695   2682.1811        -101.4103   -118.7725   2689.7187
          (    2543.6888    339.7127      0.0041 ) (    2552.3622    338.2389     -0.0001 )
   27     1    8050.0620   -814.6498    119.2480        8058.9722   -814.7671    119.2047
          2    -805.5544   7637.9424     93.2878        -805.6232   7647.5148     93.3703
          3     367.2478    385.8768   7818.9417         367.2308    386.0739   7826.4793
          (    7835.6487   1797.1734     -0.1729 ) (    7844.3221   1797.4266     -0.1715 )
   28     1    7798.1199   -676.4816     16.3429        7807.0301   -676.5988     16.2996
          2    -406.4781   7587.6252    -35.5734        -406.5469   7597.1975    -35.4909
          3     -64.1804   -234.2087   7512.4219         -64.1974   -234.0117   7519.9595
          (    7632.7223   1144.8350      0.2390 ) (    7641.3957   1144.9379      0.2417 )
```

The susceptibility's mean is -319.4. For a cell of 762.7 Å³ that is -0.695×10⁻⁶ by volume, so the sample's own field adds −(8π/3) × (-0.695) = 5.82 ppm. Atom 1's tensor without that term has the diagonal 322.74, 275.50, 164.61, whose mean is 254.28. With the term, and averaged over like atoms, Si1 has 260.11 ppm. Like atoms differ by at most 0.00 ppm before they are averaged.

| Site | σ₁₁ | σ₂₂ | σ₃₃ | Isotropic |
| --- | --- | --- | --- | --- |
| Si1 | 169.0 | 259.7 | 351.7 | 260.1 |
| Si2 | 228.1 | 244.7 | 271.1 | 248.0 |
| Si3 | 217.8 | 247.9 | 255.3 | 240.3 |
| Si4 | 165.2 | 259.7 | 356.0 | 260.3 |
| Si5 | 189.7 | 225.8 | 369.3 | 261.6 |
| Si6 | 183.9 | 260.4 | 363.6 | 269.3 |
| Se1 | 1098.6 | 1283.2 | 1585.4 | 1322.4 |
| Se2 | 1355.6 | 1475.8 | 2559.3 | 1796.9 |
| Se3 | 1376.4 | 1693.7 | 1886.9 | 1652.3 |
| Se4 | 1298.7 | 1418.9 | 1772.3 | 1496.6 |
| Se5 | 1044.5 | 1179.0 | 1821.7 | 1348.4 |
| Se6 | 1155.1 | 1331.0 | 1811.9 | 1432.7 |
| Se7 | 1273.0 | 1543.5 | 1802.7 | 1539.7 |
| Se8 | 959.6 | 1289.7 | 1893.6 | 1381.0 |
| Se9 | 1324.7 | 1535.8 | 2469.4 | 1776.6 |
| Se10 | 1187.9 | 1448.9 | 2186.7 | 1607.8 |
| Se11 | 229.2 | 1164.2 | 1410.6 | 934.7 |
| Se12 | 1220.9 | 1537.5 | 2604.9 | 1787.8 |
| Se13 | 1115.8 | 1332.2 | 1798.9 | 1415.6 |
| Se14 | 1109.8 | 1378.5 | 1510.6 | 1333.0 |
| Se15 | 1501.4 | 1510.2 | 1778.7 | 1596.8 |
| Se16 | 41.6 | 1290.6 | 1680.4 | 1004.2 |
| Se17 | 1214.9 | 1447.2 | 1975.8 | 1546.0 |
| Se18 | 1161.0 | 1578.7 | 2736.8 | 1825.5 |
| Sn1 | 2348.6 | 2516.2 | 2732.4 | 2532.4 |
| Sn2 | 2380.3 | 2549.4 | 2718.9 | 2549.5 |
| Hg1 | 6891.4 | 7944.4 | 8688.7 | 7841.5 |
| Hg2 | 7112.1 | 7546.6 | 8257.0 | 7638.5 |

| Site | Atoms | Isotropic shielding (ppm) | Span (ppm) | Skew |
| --- | --- | --- | --- | --- |
| Si1 | 1 | 260.1 | 182.7 | +0.01 |
| Si2 | 1 | 248.0 | 43.0 | +0.23 |
| Si3 | 1 | 240.3 | 37.5 | -0.61 |
| Si4 | 1 | 260.3 | 190.8 | +0.01 |
| Si5 | 1 | 261.6 | 179.6 | +0.60 |
| Si6 | 1 | 269.3 | 179.8 | +0.15 |
| Se1 | 1 | 1322.4 | 486.9 | +0.24 |
| Se2 | 1 | 1796.9 | 1203.7 | +0.80 |
| Se3 | 1 | 1652.3 | 510.6 | -0.24 |
| Se4 | 1 | 1496.6 | 473.7 | +0.49 |
| Se5 | 1 | 1348.4 | 777.1 | +0.65 |
| Se6 | 1 | 1432.7 | 656.7 | +0.46 |
| Se7 | 1 | 1539.7 | 529.7 | -0.02 |
| Se8 | 1 | 1381.0 | 934.0 | +0.29 |
| Se9 | 1 | 1776.6 | 1144.7 | +0.63 |
| Se10 | 1 | 1607.8 | 998.8 | +0.48 |
| Se11 | 1 | 934.7 | 1181.4 | -0.58 |
| Se12 | 1 | 1787.8 | 1384.0 | +0.54 |
| Se13 | 1 | 1415.6 | 683.1 | +0.37 |
| Se14 | 1 | 1333.0 | 400.7 | -0.34 |
| Se15 | 1 | 1596.8 | 277.3 | +0.94 |
| Se16 | 1 | 1004.2 | 1638.7 | -0.52 |
| Se17 | 1 | 1546.0 | 760.9 | +0.39 |
| Se18 | 1 | 1825.5 | 1575.8 | +0.47 |
| Sn1 | 1 | 2532.4 | 383.9 | +0.13 |
| Sn2 | 1 | 2549.5 | 338.6 | +0.00 |
| Hg1 | 1 | 7841.5 | 1797.3 | -0.17 |
| Hg2 | 1 | 7638.5 | 1144.9 | +0.24 |

### SiSe2, a competing phase

Within 0.02 Å its space group is P21/c, and its cell of 12 atoms has these vectors in Å, which fix x, y and z: a₁ = (-1.4003, 0.0000, 5.9936); a₂ = (6.4621, 0.0000, 0.0000); a₃ = (0.0000, 8.2629, 0.0000). Each atom's number in VASP's tables for this cell (a supercell has its own), its site and its fractional coordinates are:

```
  1 Si1   0.11835 0.62289 0.36507
  2 Si1   0.38165 0.37711 0.86507
  3 Si1   0.88165 0.37711 0.63493
  4 Si1   0.61835 0.62289 0.13493
  5 Se1   0.01130 0.73609 0.60880
  6 Se1   0.48870 0.26391 0.10880
  7 Se1   0.98870 0.26391 0.39120
  8 Se1   0.51130 0.73609 0.89120
  9 Se2   0.99579 0.75613 0.13621
 10 Se2   0.50421 0.24387 0.63621
 11 Se2   0.00421 0.24387 0.86379
 12 Se2   0.49579 0.75613 0.36379
```

| Site | Atoms in the cell | Neighbours (within 1.2 times either atom's nearest, as they are or scaled by covalent radii, with no atom but hydrogen between; a cation among anions lists only those) |
| --- | --- | --- |
| Si1 | 4 | 4 Se at 2.28–2.29 Å |
| Se1 | 4 | 2 Si at 2.29 Å |
| Se2 | 4 | 2 Si at 2.28–2.29 Å |

The main mesh makes the crystal repeat after at least 32.3 Å, with 120 k-points. On it r²SCAN-L's least direct gap is 2.60 eV. VASP's susceptibility, in 10⁻⁶ cm³ per mole of cells, and its tensors, in ppm, are:

```
Approximate magnetic susceptibility, vGv (10^-6 cm^3/mole)
     1       -147.103939          0.000000         -2.864222
     2          0.000000       -149.128836          0.000000
     3         -2.884625          0.000000       -139.821964

CSA tensor (J. Mason, Solid State Nucl. Magn. Reson. 2, 285 (1993))
  for chemical shielding  (including the isotropic core contribution)
  BDIR labels direction of applied magnetic field (i.e. B0)
  For BDIR==1, B0 along x-axis, etc.
  Induced field listed along cartesian directions for each BDIR
 ------------------------------------------------------------------------------------------
                 EXCLUDING G=0 CONTRIBUTION              INCLUDING G=0 CONTRIBUTION
 ------------------------------------------------------------------------------------------
  ion  BDIR            X           Y           Z                X           Y           Z
          (   iso_shield        span        skew ) (   iso_shield        span        skew )
 ------------------------------------------------------------------------------------------
    1     1     262.3407    -14.7915    -52.0754         271.7579    -14.7915    -51.9229
          2     -13.9663    221.8390     14.8313         -13.9663    231.3125     14.8313
          3     -64.5835     75.5222    299.0299         -64.4693     75.5222    308.0450
          (     261.0698    159.4831      0.6075 ) (     270.3718    159.1640      0.6057 )
    2     1     262.3407     14.7915    -52.0754         271.7579     14.7915    -51.9229
          2      13.9663    221.8390    -14.8313          13.9663    231.3125    -14.8313
          3     -64.5835    -75.5222    299.0299         -64.4693    -75.5222    308.0450
          (     261.0698    159.4831      0.6075 ) (     270.3718    159.1640      0.6057 )
    3     1     262.3407    -14.7915    -52.0754         271.7579    -14.7915    -51.9229
          2     -13.9663    221.8390     14.8313         -13.9663    231.3125     14.8313
          3     -64.5835     75.5222    299.0299         -64.4693     75.5222    308.0450
          (     261.0698    159.4831      0.6075 ) (     270.3718    159.1640      0.6057 )
    4     1     262.3407     14.7915    -52.0754         271.7579     14.7915    -51.9229
          2      13.9663    221.8390    -14.8313          13.9663    231.3125    -14.8313
          3     -64.5835    -75.5222    299.0299         -64.4693    -75.5222    308.0450
          (     261.0698    159.4831      0.6075 ) (     270.3718    159.1640      0.6057 )
    5     1    1425.6439     28.4248     67.9940        1435.0612     28.4248     68.1465
          2      16.3463   1561.4653   -147.6227          16.3463   1570.9388   -147.6227
          3      63.7447   -125.6625   1185.4812          63.8590   -125.6625   1194.4963
          (    1390.8635    480.9099     -0.3173 ) (    1400.1654    481.3179     -0.3180 )
    6     1    1425.6439    -28.4248     67.9940        1435.0612    -28.4248     68.1465
          2     -16.3463   1561.4653    147.6227         -16.3463   1570.9388    147.6227
          3      63.7447    125.6625   1185.4812          63.8590    125.6625   1194.4963
          (    1390.8635    480.9099     -0.3173 ) (    1400.1654    481.3179     -0.3180 )
    7     1    1425.6439     28.4248     67.9940        1435.0612     28.4248     68.1465
          2      16.3463   1561.4653   -147.6227          16.3463   1570.9388   -147.6227
          3      63.7447   -125.6625   1185.4812          63.8590   -125.6625   1194.4963
          (    1390.8635    480.9099     -0.3173 ) (    1400.1654    481.3179     -0.3180 )
    8     1    1425.6439    -28.4248     67.9940        1435.0612    -28.4248     68.1465
          2     -16.3463   1561.4653    147.6227         -16.3463   1570.9388    147.6227
          3      63.7447    125.6625   1185.4812          63.8590    125.6625   1194.4963
          (    1390.8635    480.9099     -0.3173 ) (    1400.1654    481.3179     -0.3180 )
    9     1    1400.3331     36.2538    -13.4027        1409.7504     36.2538    -13.2501
          2      18.8306   1413.8377    123.6040          18.8306   1423.3112    123.6040
          3     -93.9647      8.0888   1572.4504         -93.8505      8.0888   1581.4656
          (    1462.2071    257.2558      0.3276 ) (    1471.5091    256.8210      0.3267 )
   10     1    1400.3331    -36.2538    -13.4027        1409.7504    -36.2538    -13.2501
          2     -18.8306   1413.8377   -123.6040         -18.8306   1423.3112   -123.6040
          3     -93.9647     -8.0888   1572.4504         -93.8505     -8.0888   1581.4656
          (    1462.2071    257.2558      0.3276 ) (    1471.5091    256.8210      0.3267 )
   11     1    1400.3331     36.2538    -13.4027        1409.7504     36.2538    -13.2501
          2      18.8306   1413.8377    123.6040          18.8306   1423.3112    123.6040
          3     -93.9647      8.0888   1572.4504         -93.8505      8.0888   1581.4656
          (    1462.2071    257.2558      0.3276 ) (    1471.5091    256.8210      0.3267 )
   12     1    1400.3331    -36.2538    -13.4027        1409.7504    -36.2538    -13.2501
          2     -18.8306   1413.8377   -123.6040         -18.8306   1423.3112   -123.6040
          3     -93.9647     -8.0888   1572.4504         -93.8505     -8.0888   1581.4656
          (    1462.2071    257.2558      0.3276 ) (    1471.5091    256.8210      0.3267 )
```

The susceptibility's mean is -145.4. For a cell of 320.0 Å³ that is -0.754×10⁻⁶ by volume, so the sample's own field adds −(8π/3) × (-0.754) = 6.32 ppm. Atom 1's tensor without that term has the diagonal 262.34, 221.84, 299.03, whose mean is 261.07. With the term, and averaged over like atoms, Si1 has 267.39 ppm. Like atoms differ by at most 0.00 ppm before they are averaged.

| Site | σ₁₁ | σ₂₂ | σ₃₃ | Isotropic |
| --- | --- | --- | --- | --- |
| Si1 | 203.9 | 235.2 | 363.1 | 267.4 |
| Se1 | 1131.1 | 1448.2 | 1612.3 | 1397.2 |
| Se2 | 1354.1 | 1440.5 | 1611.0 | 1468.5 |

The coarser mesh makes the crystal repeat after at least 24.6 Å, with 48 k-points. On it r²SCAN-L's least direct gap is 2.67 eV. VASP's susceptibility, in 10⁻⁶ cm³ per mole of cells, and its tensors, in ppm, are:

```
Approximate magnetic susceptibility, vGv (10^-6 cm^3/mole)
     1       -147.631718          0.000000         -3.146447
     2          0.000000       -153.251391          0.000000
     3         -3.155514          0.000000       -138.391194

CSA tensor (J. Mason, Solid State Nucl. Magn. Reson. 2, 285 (1993))
  for chemical shielding  (including the isotropic core contribution)
  BDIR labels direction of applied magnetic field (i.e. B0)
  For BDIR==1, B0 along x-axis, etc.
  Induced field listed along cartesian directions for each BDIR
 ------------------------------------------------------------------------------------------
                 EXCLUDING G=0 CONTRIBUTION              INCLUDING G=0 CONTRIBUTION
 ------------------------------------------------------------------------------------------
  ion  BDIR            X           Y           Z                X           Y           Z
          (   iso_shield        span        skew ) (   iso_shield        span        skew )
 ------------------------------------------------------------------------------------------
    1     1     262.8313    -14.9814    -52.2888         272.2425    -14.9814    -52.1306
          2     -14.2405    221.4158     15.1782         -14.2405    231.0730     15.1782
          3     -64.4487     75.8725    298.3060         -64.3184     75.8725    307.2335
          (     260.8510    160.0475      0.6006 ) (     270.1830    159.5894      0.5993 )
    2     1     262.8313     14.9814    -52.2888         272.2425     14.9814    -52.1306
          2      14.2405    221.4158    -15.1782          14.2405    231.0730    -15.1782
          3     -64.4487    -75.8725    298.3060         -64.3184    -75.8725    307.2335
          (     260.8510    160.0475      0.6006 ) (     270.1830    159.5894      0.5993 )
    3     1     262.8313    -14.9814    -52.2888         272.2425    -14.9814    -52.1306
          2     -14.2405    221.4158     15.1782         -14.2405    231.0730     15.1782
          3     -64.4487     75.8725    298.3060         -64.3184     75.8725    307.2335
          (     260.8510    160.0475      0.6006 ) (     270.1830    159.5894      0.5993 )
    4     1     262.8313     14.9814    -52.2888         272.2425     14.9814    -52.1306
          2      14.2405    221.4158    -15.1782          14.2405    231.0730    -15.1782
          3     -64.4487    -75.8725    298.3060         -64.3184    -75.8725    307.2335
          (     260.8510    160.0475      0.6006 ) (     270.1830    159.5894      0.5993 )
    5     1    1437.7250     27.7854     71.5789        1447.1363     27.7854     71.7370
          2      18.2403   1563.4553   -148.0574          18.2403   1573.1125   -148.0574
          3      67.0563   -128.3392   1192.3947          67.1866   -128.3392   1201.3222
          (    1397.8583    479.9841     -0.3573 ) (    1407.1903    480.6091     -0.3576 )
    6     1    1437.7250    -27.7854     71.5789        1447.1363    -27.7854     71.7370
          2     -18.2403   1563.4553    148.0574         -18.2403   1573.1125    148.0574
          3      67.0563    128.3392   1192.3947          67.1866    128.3392   1201.3222
          (    1397.8583    479.9841     -0.3573 ) (    1407.1903    480.6091     -0.3576 )
    7     1    1437.7250     27.7854     71.5789        1447.1363     27.7854     71.7370
          2      18.2403   1563.4553   -148.0574          18.2403   1573.1125   -148.0574
          3      67.0563   -128.3392   1192.3947          67.1866   -128.3392   1201.3222
          (    1397.8583    479.9841     -0.3573 ) (    1407.1903    480.6091     -0.3576 )
    8     1    1437.7250    -27.7854     71.5789        1447.1363    -27.7854     71.7370
          2     -18.2403   1563.4553    148.0574         -18.2403   1573.1125    148.0574
          3      67.0563    128.3392   1192.3947          67.1866    128.3392   1201.3222
          (    1397.8583    479.9841     -0.3573 ) (    1407.1903    480.6091     -0.3576 )
    9     1    1417.1681     30.7191     -9.1036        1426.5793     30.7191     -8.9455
          2      19.2981   1414.9624    123.6600          19.2981   1424.6197    123.6600
          3     -87.6278      7.6547   1579.9271         -87.4975      7.6547   1588.8546
          (    1470.6859    249.4188      0.3607 ) (    1480.0179    248.8358      0.3595 )
   10     1    1417.1681    -30.7191     -9.1036        1426.5793    -30.7191     -8.9455
          2     -19.2981   1414.9624   -123.6600         -19.2981   1424.6197   -123.6600
          3     -87.6278     -7.6547   1579.9271         -87.4975     -7.6547   1588.8546
          (    1470.6859    249.4188      0.3607 ) (    1480.0179    248.8358      0.3595 )
   11     1    1417.1681     30.7191     -9.1036        1426.5793     30.7191     -8.9455
          2      19.2981   1414.9624    123.6600          19.2981   1424.6197    123.6600
          3     -87.6278      7.6547   1579.9271         -87.4975      7.6547   1588.8546
          (    1470.6859    249.4188      0.3607 ) (    1480.0179    248.8358      0.3595 )
   12     1    1417.1681    -30.7191     -9.1036        1426.5793    -30.7191     -8.9455
          2     -19.2981   1414.9624   -123.6600         -19.2981   1424.6197   -123.6600
          3     -87.6278     -7.6547   1579.9271         -87.4975     -7.6547   1588.8546
          (    1470.6859    249.4188      0.3607 ) (    1480.0179    248.8358      0.3595 )
```

The susceptibility's mean is -146.4. For a cell of 320.0 Å³ that is -0.760×10⁻⁶ by volume, so the sample's own field adds −(8π/3) × (-0.760) = 6.36 ppm. Atom 1's tensor without that term has the diagonal 262.83, 221.42, 298.31, whose mean is 260.85. With the term, and averaged over like atoms, Si1 has 267.22 ppm. Like atoms differ by at most 0.00 ppm before they are averaged.

| Site | σ₁₁ | σ₂₂ | σ₃₃ | Isotropic |
| --- | --- | --- | --- | --- |
| Si1 | 203.4 | 235.3 | 363.0 | 267.2 |
| Se1 | 1135.3 | 1461.5 | 1615.9 | 1404.2 |
| Se2 | 1367.5 | 1447.2 | 1616.4 | 1477.1 |

| Site | Atoms | Isotropic shielding (ppm) | Span (ppm) | Skew |
| --- | --- | --- | --- | --- |
| Si1 | 4 | 267.4 ± 0.2 | 159.2 ± 0.4 | +0.61 |
| Se1 | 4 | 1397.2 ± 7.0 | 481.3 ± 0.7 | -0.32 |
| Se2 | 4 | 1468.5 ± 8.5 | 256.9 ± 8.0 | +0.33 |

### SiHg2Se4, a competing phase

Within 0.02 Å its space group is I-4, and its cell of 7 atoms has these vectors in Å, which fix x, y and z: a₁ = (0.0000, 5.6823, 0.0000); a₂ = (-5.6823, 0.0000, 0.0000); a₃ = (2.8411, -2.8411, 5.6100). Each atom's number in VASP's tables for this cell (a supercell has its own), its site and its fractional coordinates are:

```
  1 Si1   0.00000 0.00000 0.00000
  2 Se1   0.94340 0.87495 0.25625
  3 Se1   0.61871 0.05660 0.74375
  4 Se1   0.31285 0.38129 0.25625
  5 Se1   0.12505 0.68715 0.74375
  6 Hg1   0.75000 0.25000 0.50000
  7 Hg2   0.50000 0.50000 0.00000
```

| Site | Atoms in the cell | Neighbours (within 1.2 times either atom's nearest, as they are or scaled by covalent radii, with no atom but hydrogen between; a cation among anions lists only those) |
| --- | --- | --- |
| Si1 | 1 | 4 Se at 2.29 Å |
| Se1 | 4 | 1 Si at 2.29 Å; 2 Hg at 2.67–2.69 Å |
| Hg1 | 1 | 4 Se at 2.67 Å |
| Hg2 | 1 | 4 Se at 2.69 Å |

The main mesh makes the crystal repeat after at least 51.1 Å, with 810 k-points. On it r²SCAN-L's least direct gap is 1.35 eV. VASP's susceptibility, in 10⁻⁶ cm³ per mole of cells, and its tensors, in ppm, are:

```
Approximate magnetic susceptibility, vGv (10^-6 cm^3/mole)
     1       -125.764952         -0.105159          0.000000
     2          0.105159       -125.764952         -0.000000
     3          0.000000         -0.000000       -121.605830

CSA tensor (J. Mason, Solid State Nucl. Magn. Reson. 2, 285 (1993))
  for chemical shielding  (including the isotropic core contribution)
  BDIR labels direction of applied magnetic field (i.e. B0)
  For BDIR==1, B0 along x-axis, etc.
  Induced field listed along cartesian directions for each BDIR
 ------------------------------------------------------------------------------------------
                 EXCLUDING G=0 CONTRIBUTION              INCLUDING G=0 CONTRIBUTION
 ------------------------------------------------------------------------------------------
  ion  BDIR            X           Y           Z                X           Y           Z
          (   iso_shield        span        skew ) (   iso_shield        span        skew )
 ------------------------------------------------------------------------------------------
    1     1     239.1111     11.5161      0.0000         252.0768     11.4874      0.0000
          2     -11.5161    239.1111     -0.0000         -11.4874    252.0768     -0.0000
          3       0.0000     -0.0000    210.4917           0.0000     -0.0000    223.0491
          (     229.5713     28.6194     -1.0000 ) (     242.4009     29.0276     -1.0000 )
    2     1    1542.0983   -127.3831      5.9078        1555.0639   -127.4118      5.9078
          2     -89.1267   1362.7157      9.2168         -89.0980   1375.6813      9.2168
          3     118.5745     62.5454   1464.3410         118.5745     62.5454   1476.8984
          (    1456.3850    314.8825     -0.1495 ) (    1469.2145    314.8905     -0.1477 )
    3     1    1362.7157     89.1267     -9.2168        1375.6813     89.0980     -9.2168
          2     127.3831   1542.0983      5.9078         127.4118   1555.0639      5.9078
          3     -62.5454    118.5745   1464.3410         -62.5454    118.5745   1476.8984
          (    1456.3850    314.8825     -0.1495 ) (    1469.2145    314.8905     -0.1477 )
    4     1    1542.0983   -127.3831     -5.9078        1555.0639   -127.4118     -5.9078
          2     -89.1267   1362.7157     -9.2168         -89.0980   1375.6813     -9.2168
          3    -118.5745    -62.5454   1464.3410        -118.5745    -62.5454   1476.8984
          (    1456.3850    314.8825     -0.1495 ) (    1469.2145    314.8905     -0.1477 )
    5     1    1362.7157     89.1267      9.2168        1375.6813     89.0980      9.2168
          2     127.3831   1542.0983     -5.9078         127.4118   1555.0639     -5.9078
          3      62.5454   -118.5745   1464.3410          62.5454   -118.5745   1476.8984
          (    1456.3850    314.8825     -0.1495 ) (    1469.2145    314.8905     -0.1477 )
    6     1    6941.8870    -21.6203      0.0000        6954.8526    -21.6490      0.0000
          2      21.6203   6941.8870     -0.0000          21.6490   6954.8526     -0.0000
          3       0.0000     -0.0000   6709.7228           0.0000     -0.0000   6722.2802
          (    6864.4989    232.1642     -1.0000 ) (    6877.3284    232.5724     -1.0000 )
    7     1    7029.3868    -34.4708      0.0000        7042.3524    -34.4995      0.0000
          2      34.4708   7029.3868     -0.0000          34.4995   7042.3524     -0.0000
          3       0.0000     -0.0000   6907.8431           0.0000     -0.0000   6920.4005
          (    6988.8722    121.5437     -1.0000 ) (    7001.7018    121.9519     -1.0000 )
```

The susceptibility's mean is -124.4. For a cell of 181.1 Å³ that is -1.140×10⁻⁶ by volume, so the sample's own field adds −(8π/3) × (-1.140) = 9.55 ppm. Atom 1's tensor without that term has the diagonal 239.11, 239.11, 210.49, whose mean is 229.57. With the term, and averaged over like atoms, Si1 has 239.12 ppm. Like atoms differ by at most 0.00 ppm before they are averaged.

| Site | σ₁₁ | σ₂₂ | σ₃₃ | Isotropic |
| --- | --- | --- | --- | --- |
| Si1 | 219.8 | 248.8 | 248.8 | 239.1 |
| Se1 | 1300.7 | 1481.5 | 1615.6 | 1465.9 |
| Hg1 | 6719.1 | 6951.5 | 6951.5 | 6874.1 |
| Hg2 | 6917.2 | 7039.0 | 7039.0 | 6998.4 |

The coarser mesh makes the crystal repeat after at least 33.7 Å, with 216 k-points. On it r²SCAN-L's least direct gap is 1.58 eV. VASP's susceptibility, in 10⁻⁶ cm³ per mole of cells, and its tensors, in ppm, are:

```
Approximate magnetic susceptibility, vGv (10^-6 cm^3/mole)
     1       -131.258306          0.086604          0.000000
     2         -0.086604       -131.258306         -0.000000
     3          0.000000         -0.000000       -126.063556

CSA tensor (J. Mason, Solid State Nucl. Magn. Reson. 2, 285 (1993))
  for chemical shielding  (including the isotropic core contribution)
  BDIR labels direction of applied magnetic field (i.e. B0)
  For BDIR==1, B0 along x-axis, etc.
  Induced field listed along cartesian directions for each BDIR
 ------------------------------------------------------------------------------------------
                 EXCLUDING G=0 CONTRIBUTION              INCLUDING G=0 CONTRIBUTION
 ------------------------------------------------------------------------------------------
  ion  BDIR            X           Y           Z                X           Y           Z
          (   iso_shield        span        skew ) (   iso_shield        span        skew )
 ------------------------------------------------------------------------------------------
    1     1     239.3812     11.0504      0.0000         252.8694     11.0114      0.0000
          2     -11.0504    239.3812     -0.0000         -11.0114    252.8694     -0.0000
          3       0.0000     -0.0000    210.4886           0.0000     -0.0000    223.4742
          (     229.7503     28.8926     -1.0000 ) (     243.0710     29.3952     -1.0000 )
    2     1    1557.7722   -127.8251      4.3247        1571.2604   -127.8641      4.3247
          2     -91.5206   1377.5658      7.3103         -91.4816   1391.0540      7.3103
          3     115.4994     60.8612   1482.3151         115.4994     60.8612   1495.3007
          (    1472.5510    314.7726     -0.1553 ) (    1485.8717    314.7792     -0.1530 )
    3     1    1377.5658     91.5206     -7.3103        1391.0540     91.4816     -7.3103
          2     127.8251   1557.7722      4.3247         127.8641   1571.2604      4.3247
          3     -60.8612    115.4994   1482.3151         -60.8612    115.4994   1495.3007
          (    1472.5510    314.7726     -0.1553 ) (    1485.8717    314.7792     -0.1530 )
    4     1    1557.7722   -127.8251     -4.3247        1571.2604   -127.8641     -4.3247
          2     -91.5206   1377.5658     -7.3103         -91.4816   1391.0540     -7.3103
          3    -115.4994    -60.8612   1482.3151        -115.4994    -60.8612   1495.3007
          (    1472.5510    314.7726     -0.1553 ) (    1485.8717    314.7792     -0.1530 )
    5     1    1377.5658     91.5206      7.3103        1391.0540     91.4816      7.3103
          2     127.8251   1557.7722     -4.3247         127.8641   1571.2604     -4.3247
          3      60.8612   -115.4994   1482.3151          60.8612   -115.4994   1495.3007
          (    1472.5510    314.7726     -0.1553 ) (    1485.8717    314.7792     -0.1530 )
    6     1    6938.0533    -23.3479      0.0000        6951.5415    -23.3869      0.0000
          2      23.3479   6938.0533     -0.0000          23.3869   6951.5415     -0.0000
          3       0.0000     -0.0000   6710.7184           0.0000     -0.0000   6723.7040
          (    6862.2750    227.3349     -1.0000 ) (    6875.5957    227.8375     -1.0000 )
    7     1    7025.2502    -33.5016      0.0000        7038.7384    -33.5406      0.0000
          2      33.5016   7025.2502     -0.0000          33.5406   7038.7384     -0.0000
          3       0.0000     -0.0000   6909.9147           0.0000     -0.0000   6922.9003
          (    6986.8050    115.3356     -1.0000 ) (    7000.1257    115.8381     -1.0000 )
```

The susceptibility's mean is -129.5. For a cell of 181.1 Å³ that is -1.187×10⁻⁶ by volume, so the sample's own field adds −(8π/3) × (-1.187) = 9.95 ppm. Atom 1's tensor without that term has the diagonal 239.38, 239.38, 210.49, whose mean is 229.75. With the term, and averaged over like atoms, Si1 has 239.70 ppm. Like atoms differ by at most 0.00 ppm before they are averaged.

| Site | σ₁₁ | σ₂₂ | σ₃₃ | Isotropic |
| --- | --- | --- | --- | --- |
| Si1 | 220.2 | 249.5 | 249.5 | 239.7 |
| Se1 | 1317.1 | 1498.6 | 1631.8 | 1482.5 |
| Hg1 | 6720.4 | 6948.1 | 6948.1 | 6872.2 |
| Hg2 | 6919.6 | 7035.3 | 7035.3 | 6996.8 |

| Site | Atoms | Isotropic shielding (ppm) | Span (ppm) | Skew |
| --- | --- | --- | --- | --- |
| Si1 | 1 | 239.1 ± 0.6 | 28.9 ± 0.4 | -1.00 |
| Se1 | 4 | 1465.9 ± 16.6 | 314.9 ± 0.1 | -0.15 |
| Hg1 | 1 | 6874.1 ± 1.8 | 232.5 ± 4.7 | -1.00 |
| Hg2 | 1 | 6998.4 ± 1.7 | 121.9 ± 6.1 | -1.00 |

### SnSe2, a competing phase

Within 0.02 Å its space group is P-3m1, and its cell of 3 atoms has these vectors in Å, which fix x, y and z: a₁ = (3.8359, 0.0000, 0.0000); a₂ = (-1.9180, 3.3220, 0.0000); a₃ = (0.0000, 0.0000, 6.2521). Each atom's number in VASP's tables for this cell (a supercell has its own), its site and its fractional coordinates are:

```
  1 Se1   0.66667 0.33333 0.74848
  2 Se1   0.33333 0.66667 0.25152
  3 Sn1   0.00000 0.00000 0.00000
```

| Site | Atoms in the cell | Neighbours (within 1.2 times either atom's nearest, as they are or scaled by covalent radii, with no atom but hydrogen between; a cation among anions lists only those) |
| --- | --- | --- |
| Se1 | 2 | 3 Sn at 2.72 Å |
| Sn1 | 1 | 6 Se at 2.72 Å |

The main mesh makes the crystal repeat after at least 49.9 Å, with 1352 k-points. On it r²SCAN-L's least direct gap is 1.35 eV. VASP's susceptibility, in 10⁻⁶ cm³ per mole of cells, and its tensors, in ppm, are:

```
Approximate magnetic susceptibility, vGv (10^-6 cm^3/mole)
     1        -14.210084          0.000000          0.000000
     2          0.000000        -15.116230         -0.447658
     3          0.000000         -0.339304          6.312536

CSA tensor (J. Mason, Solid State Nucl. Magn. Reson. 2, 285 (1993))
  for chemical shielding  (including the isotropic core contribution)
  BDIR labels direction of applied magnetic field (i.e. B0)
  For BDIR==1, B0 along x-axis, etc.
  Induced field listed along cartesian directions for each BDIR
 ------------------------------------------------------------------------------------------
                 EXCLUDING G=0 CONTRIBUTION              INCLUDING G=0 CONTRIBUTION
 ------------------------------------------------------------------------------------------
  ion  BDIR            X           Y           Z                X           Y           Z
          (   iso_shield        span        skew ) (   iso_shield        span        skew )
 ------------------------------------------------------------------------------------------
    1     1     115.0621      0.0000      0.0000         121.1500      0.0000      0.0000
          2       0.0000    108.1377      4.3192           0.0000    114.4280      4.4299
          3       0.0000      6.2136   -534.8461           0.0000      6.1907   -532.2996
          (    -103.8821    649.9514     -0.9788 ) (     -98.9072    653.4932     -0.9796 )
    2     1     115.0621      0.0000      0.0000         121.1500      0.0000      0.0000
          2       0.0000    108.1377      4.3192           0.0000    114.4280      4.4299
          3       0.0000      6.2136   -534.8461           0.0000      6.1907   -532.2996
          (    -103.8821    649.9514     -0.9788 ) (     -98.9072    653.4932     -0.9796 )
    3     1    3303.9252      0.0000      0.0000        3310.0131      0.0000      0.0000
          2       0.0000   3300.6748     -0.0520           0.0000   3306.9651      0.0587
          3       0.0000     -1.2109   3445.0664           0.0000     -1.2338   3447.6130
          (    3349.8888    144.3972      0.9549 ) (    3354.8637    140.6528      0.9566 )
```

The susceptibility's mean is -7.7. For a cell of 79.7 Å³ that is -0.160×10⁻⁶ by volume, so the sample's own field adds −(8π/3) × (-0.160) = 1.34 ppm. Atom 1's tensor without that term has the diagonal 115.06, 108.14, -534.85, whose mean is -103.88. With the term, and averaged over like atoms, Se1 has -102.54 ppm. Like atoms differ by at most 0.00 ppm before they are averaged.

| Site | σ₁₁ | σ₂₂ | σ₃₃ | Isotropic |
| --- | --- | --- | --- | --- |
| Se1 | -535.9 | 114.2 | 114.2 | -102.5 |
| Sn1 | 3304.9 | 3304.9 | 3444.0 | 3351.2 |

The coarser mesh makes the crystal repeat after at least 34.5 Å, with 486 k-points. On it r²SCAN-L's least direct gap is 1.37 eV. VASP's susceptibility, in 10⁻⁶ cm³ per mole of cells, and its tensors, in ppm, are:

```
Approximate magnetic susceptibility, vGv (10^-6 cm^3/mole)
     1         -8.868531          0.000000          0.000000
     2          0.000000        -15.428859          2.207948
     3          0.000000          3.044434         30.254121

CSA tensor (J. Mason, Solid State Nucl. Magn. Reson. 2, 285 (1993))
  for chemical shielding  (including the isotropic core contribution)
  BDIR labels direction of applied magnetic field (i.e. B0)
  For BDIR==1, B0 along x-axis, etc.
  Induced field listed along cartesian directions for each BDIR
 ------------------------------------------------------------------------------------------
                 EXCLUDING G=0 CONTRIBUTION              INCLUDING G=0 CONTRIBUTION
 ------------------------------------------------------------------------------------------
  ion  BDIR            X           Y           Z                X           Y           Z
          (   iso_shield        span        skew ) (   iso_shield        span        skew )
 ------------------------------------------------------------------------------------------
    1     1     157.7620      0.0000      0.0000         162.7634      0.0000      0.0000
          2       0.0000    106.1247     42.1916           0.0000    112.4768     41.8418
          3      -0.0000     35.2587   -522.9990          -0.0000     34.6392   -525.0545
          (     -86.3708    683.1357     -0.8558 ) (     -83.2714    690.1035     -0.8609 )
    2     1     157.7620      0.0000      0.0000         162.7634      0.0000      0.0000
          2       0.0000    106.1247     42.1916           0.0000    112.4768     41.8418
          3      -0.0000     35.2587   -522.9990          -0.0000     34.6392   -525.0545
          (     -86.3708    683.1357     -0.8558 ) (     -83.2714    690.1035     -0.8609 )
    3     1    3324.2866      0.0000      0.0000        3329.2880      0.0000      0.0000
          2       0.0000   3299.1043     -1.0876           0.0000   3305.4564     -1.4373
          3       0.0000     -7.9518   3456.3803           0.0000     -8.5713   3454.3248
          (    3359.9237    157.5356      0.6786 ) (    3363.0231    149.2044      0.6783 )
```

The susceptibility's mean is 2.0. For a cell of 79.7 Å³ that is 0.041×10⁻⁶ by volume, so the sample's own field adds −(8π/3) × (0.041) = -0.35 ppm. Atom 1's tensor without that term has the diagonal 157.76, 106.12, -523.00, whose mean is -86.37. With the term, and averaged over like atoms, Se1 has -86.72 ppm. Like atoms differ by at most 0.00 ppm before they are averaged.

| Site | σ₁₁ | σ₂₂ | σ₃₃ | Isotropic |
| --- | --- | --- | --- | --- |
| Se1 | -528.3 | 134.1 | 134.1 | -86.7 |
| Sn1 | 3313.8 | 3313.8 | 3451.1 | 3359.6 |

| Site | Atoms | Isotropic shielding (ppm) | Span (ppm) | Skew |
| --- | --- | --- | --- | --- |
| Se1 | 2 | -102.5 ± 15.8 | 650.1 ± 12.2 | -1.00 |
| Sn1 | 1 | 3351.2 ± 8.3 | 139.1 ± 1.8 | +1.00 |

### Shifts

Si's mean shielding in SiSe2 is 267.4 ppm, so Si1 has a shift of 267.4 − (260.1) = +7.3 ppm. The others follow in the same way.

| Element | Reference | Its mean shielding (ppm) |
| --- | --- | --- |
| Si | SiSe2 | 267.4 |
| Se | SiSe2 | 1432.9 |
| Sn | SnSe2 | 3351.2 |
| Hg | SiHg2Se4 | 6936.2 |

| Phase | Site | Reference | Shift (ppm) |
| --- | --- | --- | --- |
| S64 | Si1 | SiSe2 | +7.3 |
| S64 | Si2 | SiSe2 | +19.4 |
| S64 | Si3 | SiSe2 | +27.1 |
| S64 | Si4 | SiSe2 | +7.1 |
| S64 | Si5 | SiSe2 | +5.8 |
| S64 | Si6 | SiSe2 | -1.9 |
| SiHg2Se4 | Si1 | SiSe2 | +28.3 ± 0.7 |
| S64 | Se1 | SiSe2 | +110.4 |
| S64 | Se2 | SiSe2 | -364.1 |
| S64 | Se3 | SiSe2 | -219.5 |
| S64 | Se4 | SiSe2 | -63.8 |
| S64 | Se5 | SiSe2 | +84.4 |
| S64 | Se6 | SiSe2 | +0.2 |
| S64 | Se7 | SiSe2 | -106.9 |
| S64 | Se8 | SiSe2 | +51.9 |
| S64 | Se9 | SiSe2 | -343.8 |
| S64 | Se10 | SiSe2 | -175.0 |
| S64 | Se11 | SiSe2 | +498.2 |
| S64 | Se12 | SiSe2 | -354.9 |
| S64 | Se13 | SiSe2 | +17.2 |
| S64 | Se14 | SiSe2 | +99.9 |
| S64 | Se15 | SiSe2 | -163.9 |
| S64 | Se16 | SiSe2 | +428.6 |
| S64 | Se17 | SiSe2 | -113.1 |
| S64 | Se18 | SiSe2 | -392.6 |
| SiSe2 | Se1 | SiSe2 | +35.7 ± 0.7 |
| SiSe2 | Se2 | SiSe2 | -35.7 ± 0.7 |
| SiHg2Se4 | Se1 | SiSe2 | -33.1 ± 8.8 |
| SnSe2 | Se1 | SiSe2 | +1535.4 ± 8.0 |
| S64 | Sn1 | SnSe2 | +818.8 |
| S64 | Sn2 | SnSe2 | +801.7 |
| S64 | Hg1 | SiHg2Se4 | -905.2 |
| S64 | Hg2 | SiHg2Se4 | -702.3 |
| SiHg2Se4 | Hg1 | SiHg2Se4 | +62.2 ± 0.1 |
| SiHg2Se4 | Hg2 | SiHg2Se4 | -62.2 ± 0.1 |

### Pictures

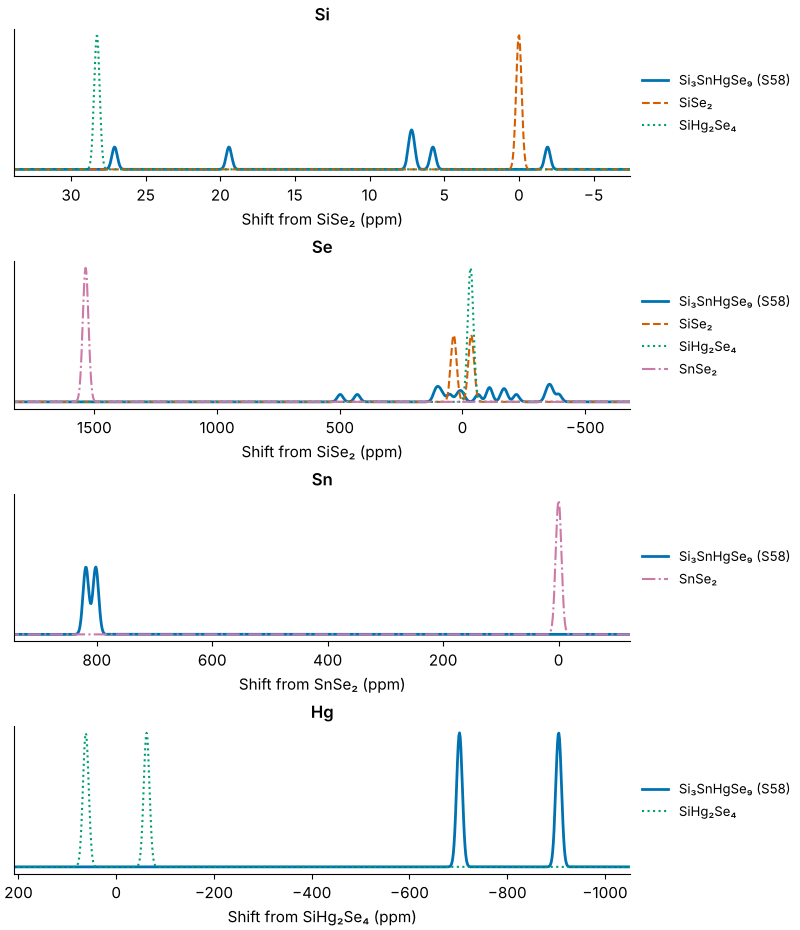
The isotropic NMR lines of Si3SnHgSe9 (S58) and of its competing phases, as fast spinning would leave them, in r²SCAN-L. Areas follow the numbers of atoms. The widths are only for drawing, and quadrupolar shifts and broadening are left out.

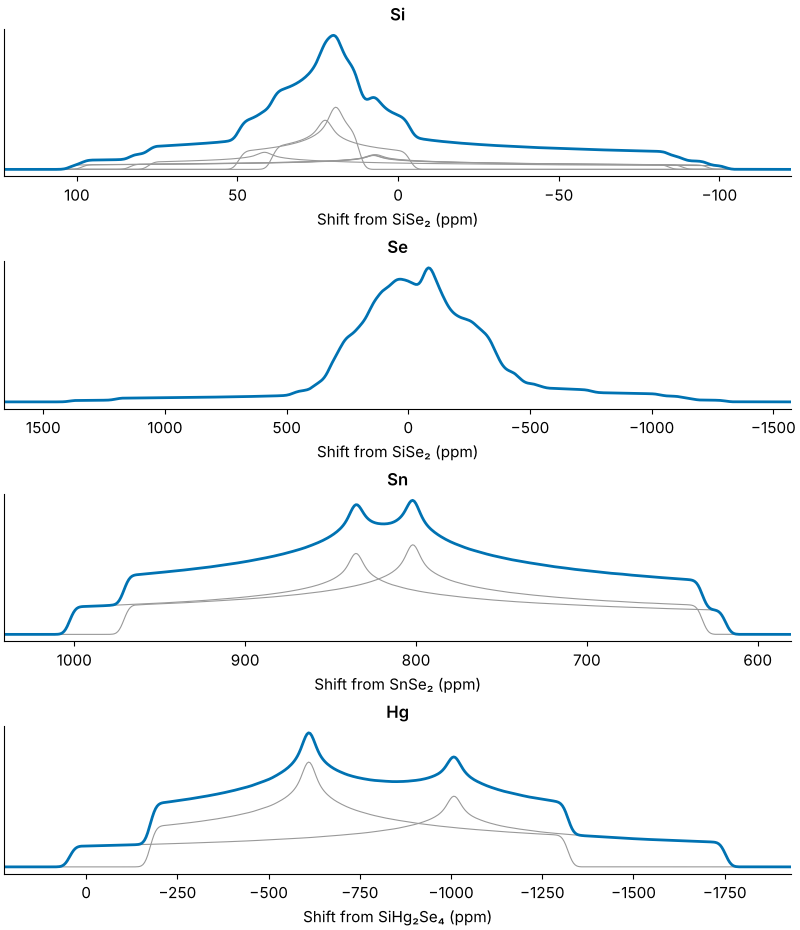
The lines of a powder of Si3SnHgSe9 (S64) at rest, from the shieldings' anisotropy alone. Thick lines are the sums, and thin ones single sites. Quadrupolar and dipolar broadening are left out.

Each is the whole time from the start to the converged result. Like runs can differ several times over from one machine to another.

```
```

## Field gradients at the nuclei of Si3SnHgSe9, polymorph S58

A nucleus with a spin above 1/2 isn't spherical, so its energy depends on its direction in the gradient of the electric field at its site. That gradient is a traceless tensor, zero at a cubic site, and comes mostly from the atom's own p and d electrons close to the nucleus. It is therefore a sensitive mark of how a site is bonded. Its principal values are ordered so that |Vxx| ≤ |Vyy| ≤ |Vzz|, and it is described by Vzz and the asymmetry η = |Vxx − Vyy|/|Vzz|. The sign of Vzz means little where η is near 1.

VASP finds the tensor from the all-electron density that the PAW method rebuilds inside each atom. The structures are held as they were relaxed in r²SCAN+rVV10, and the dispersion term, which hardly touches the density, is left out here. Each run is made in r²SCAN and again in LAK, a meta-GGA of another design, and the difference is the error bar. Each functional has its own zero of total energy, so the two energies can't be compared. The bar shows how far a value hangs on the functional, and leaves out the error of the structure, vibrations and spin–orbit coupling. Like atoms' values are averaged. A gradient under 0.005×10²¹ V/m² is within the numerical noise, and gets no η or coupling. 

The coupling C_Q = eQVzz/h sets the levels of H = h C_Q [3Iz² − I(I + 1) + η(Ix² − Iy²)]/(4I(2I − 1)), whose transitions in no magnetic field are the lines of quadrupole resonance. Nuclear constants, which are inputs: ²⁰¹Hg, spin 3/2, Q = 387 mb; ¹¹⁹Sn's excited level, Q = -132 mb, Eγ = 23.87 keV. The usual NMR nuclei of Si, Se have no quadrupole moment, so their gradients split no NMR line.

Polymorph S58, in its structure S64, has the space group P1 and 28 atoms in its cell.

For reference, SiSe2, SiHg2Se4 and SnSe2 are relaxed in the same way and put through the same calculation. They made up the lowest mixture of competing phases at 0 K in the learned potential of the structure search. DFT may favour another mixture, so a sample that split could hold other phases, with other spectra.

### Si3SnHgSe9, polymorph S58, ordering S64

Within 0.02 Å its space group is P1, and its cell of 28 atoms has these vectors in Å, which fix x, y and z: a₁ = (6.7021, 0.0015, 0.0258); a₂ = (3.3343, 5.8407, -0.0037); a₃ = (2.2768, -1.2542, 19.4995). Each atom's number in VASP's tables for this cell (a supercell has its own), its site and its fractional coordinates are:

```
  1 Si1   0.36831 0.16564 0.02820
  2 Si2   0.82060 0.28781 0.44289
  3 Si3   0.28514 0.90326 0.17996
  4 Si4   0.04855 0.02495 0.59399
  5 Si5   0.04348 0.46554 0.93186
  6 Si6   0.35838 0.03827 0.68825
  7 Se1   0.16021 0.27039 0.39796
  8 Se2   0.53574 0.59666 0.39819
  9 Se3   0.83767 0.97343 0.39255
 10 Se4   0.35605 0.84574 0.06284
 11 Se5   0.68747 0.18083 0.04813
 12 Se6   0.02477 0.50147 0.04946
 13 Se7   0.24445 0.60899 0.22370
 14 Se8   0.56654 0.91009 0.23312
 15 Se9   0.95734 0.23664 0.22212
 16 Se10  0.00885 0.79100 0.88612
 17 Se11  0.80961 0.36553 0.88988
 18 Se12  0.41068 0.14012 0.90950
 19 Se13  0.06017 0.68400 0.57743
 20 Se14  0.39113 0.02069 0.56975
 21 Se15  0.73856 0.33998 0.55916
 22 Se16  0.40084 0.31134 0.73611
 23 Se17  0.99090 0.07937 0.71164
 24 Se18  0.59823 0.69447 0.72836
 25 Sn1   0.61595 0.23150 0.17763
 26 Sn2   0.14593 0.62930 0.44724
 27 Hg1   0.98420 0.65305 0.75324
 28 Hg2   0.42820 0.72027 0.86915
```

(This table is printed above, under “NMR shieldings of Si3SnHgSe9, polymorph S58”.)

The main run is in r²SCAN, on a 4×4×2 mesh of k-points. Its settings, its last cycles and its gradients are:

```
ENCUT = 600
LASPH = True
EDIFF = 5.6e-06
ISMEAR = 0
SIGMA = 0.03
METAGGA = R2SCAN
LEFG = True

       N       E                     dE             d eps       ncg     rms          rms(c)
DAV:   7    -0.470427647689E+03    0.35706E-04   -0.12303E-04  7256   0.497E-02    0.299E-02
DAV:   8    -0.470427620550E+03    0.27139E-04   -0.18269E-05  5160   0.401E-02    0.106E-02
DAV:   9    -0.470427623802E+03   -0.32520E-05   -0.42693E-06  3898   0.353E-02
   1 F= -.47042762E+03 E0= -.47042762E+03  d E =-.269484E-66

Electric field gradients (V/A^2)
---------------------------------------------------------------------
 ion       V_xx      V_yy      V_zz      V_xy      V_xz      V_yz
---------------------------------------------------------------------
   1      -7.438    -4.189    11.627     2.754     0.560     0.199
   2       3.956     1.397    -5.353     0.208    -0.175    -1.288
   3       1.034     0.476    -1.510    -1.182    -1.020    -0.514
   4      -7.650    -2.776    10.426    -1.705     2.145     2.068
   5      -7.499     6.325     1.174   -14.235   -11.971     5.301
   6       9.297   -11.184     1.887   -12.060   -11.377    -4.603
   7     153.092    28.704  -181.797   174.232   -73.528   210.385
   8     187.904    -9.136  -178.768  -156.133  -133.545  -175.475
   9    -114.201   263.182  -148.981   -12.862   239.075   -23.489
  10    -231.988    28.834   203.154   223.614   -51.880   -49.995
  11     152.772  -395.649   242.877    17.107    36.028    31.108
  12    -188.322    48.987   139.335  -241.893    90.789   -37.173
  13     -74.847   276.358  -201.511   -12.668  -213.851     8.511
  14     145.069    -5.449  -139.621   175.796   112.835  -211.456
  15     222.280    -3.933  -218.347  -134.508   124.332   177.310
  16      91.890    22.038  -113.928    64.707   -40.842  -139.299
  17     148.737    75.250  -223.987   -57.850   193.069    43.659
  18    -164.968    51.230   113.738  -142.680    66.649   -29.419
  19    -268.106    32.187   235.919   229.198   -17.572    63.631
  20     204.281  -341.141   136.860     6.378    75.576   -19.004
  21    -239.541    35.138   204.403  -220.063    35.726   -56.257
  22      53.795   157.436  -211.231   -11.777   113.595   173.038
  23     130.819  -247.746   116.927     2.083    59.371    -0.907
  24      95.615     6.801  -102.416   -76.375    35.750  -149.934
  25       9.978    21.872   -31.850    -7.510    -6.676    -2.490
  26      16.438    -2.426   -14.013    -0.205    -2.473   -12.514
  27    -204.257    49.632   154.625   259.083  -103.480  -103.078
  28    -204.516    48.539   155.977   220.353    43.267    68.625
```

For an error bar it is repeated in LAK, on a 4×4×2 mesh of k-points. Its settings, its last cycles and its gradients are:

```
ENCUT = 600
LASPH = True
EDIFF = 5.6e-06
ISMEAR = 0
SIGMA = 0.03
METAGGA = LAK
LEFG = True

       N       E                     dE             d eps       ncg     rms          rms(c)
DAV:  10     0.405303273457E+03   -0.48328E-04   -0.38930E-05  6440   0.495E-02    0.568E-02
DAV:  11     0.405303242795E+03   -0.30662E-04   -0.42662E-05  6882   0.355E-02    0.135E-02
DAV:  12     0.405303243303E+03    0.50839E-06   -0.55881E-06  3760   0.300E-02
   1 F= 0.40530324E+03 E0= 0.40530324E+03  d E =-.144097E-11

Electric field gradients (V/A^2)
---------------------------------------------------------------------
 ion       V_xx      V_yy      V_zz      V_xy      V_xz      V_yz
---------------------------------------------------------------------
   1      -7.532    -4.133    11.665     2.720     0.661     0.081
   2       4.141     1.278    -5.420     0.444    -0.182    -1.379
   3       0.991     0.156    -1.147    -1.409    -1.094    -0.590
   4      -7.631    -2.822    10.453    -1.625     2.317     2.195
   5      -7.653     6.047     1.606   -14.611   -12.458     5.518
   6       9.209   -11.600     2.391   -12.215   -11.857    -4.620
   7     165.233    20.662  -185.895   177.693   -80.453   209.742
   8     188.109    -6.268  -181.841  -165.578  -130.655  -180.559
   9    -121.309   273.332  -152.023    -6.539   241.693   -17.126
  10    -239.315    28.026   211.289   229.458   -56.849   -57.289
  11     162.459  -401.531   239.071    16.910    45.175    32.460
  12    -196.671    51.504   145.167  -253.270    95.528   -37.560
  13     -80.393   285.404  -205.011    -6.266  -216.671     2.972
  14     155.487   -13.758  -141.730   180.426   119.868  -210.369
  15     221.307     1.895  -223.202  -145.238   120.509   183.392
  16      91.576    33.077  -124.652    73.579   -44.767  -153.335
  17     160.333    68.904  -229.237   -58.638   202.756    48.321
  18    -175.847    48.232   127.615  -161.766    67.028   -32.417
  19    -268.568    39.867   228.701   236.527   -13.413    71.340
  20     213.815  -357.582   143.767     7.227    78.247   -17.707
  21    -248.126    33.708   214.418  -225.863    39.561   -63.705
  22      49.942   163.628  -213.570    -3.581   119.046   178.517
  23     143.923  -274.762   130.839    -3.594    61.981     1.854
  24      95.274    19.511  -114.785   -83.143    40.363  -160.239
  25       8.771    22.394   -31.165    -7.519    -6.903    -2.457
  26      15.670    -3.708   -11.962    -0.956    -2.542   -12.631
  27    -217.560    51.748   165.813   273.241  -106.085  -110.353
  28    -213.157    49.108   164.049   232.184    41.857    73.507
```

At Hg1, atom 27 of the table, the tensor's principal values are 39.53, 328.56 and -368.09 V/Å². As 1 V/Å² is 10²⁰ V/m², Vzz = -36.809×10²¹ V/m², and η = |3.953 − (32.856)|/36.809 = 0.79. Its coupling is C_Q = eQVzz/h = 0.02418 × (387) × (-36.809) = -344.447 MHz. At Sn1 the Mössbauer line splits by (e|QVzz|/2)√(1 + η²/3) c/Eγ = (132×10⁻³¹ × 3.313×10²¹/2) × 1.047 × c/(23.87×10³) = 0.29 mm/s.

| Site | Atoms | Vzz (10²¹ V/m²) | η |
| --- | --- | --- | --- |
| Si1 | 1 | +1.165 ± 0.004 | 0.55 ± <0.01 |
| Si2 | 1 | -0.559 ± 0.010 | 0.42 ± 0.06 |
| Si3 | 1 | -0.219 ± 0.001 | 0.87 ± 0.08 |
| Si4 | 1 | +1.093 ± 0.010 | 0.57 ± 0.01 |
| Si5 | 1 | +2.147 ± 0.062 | 0.82 ± <0.01 |
| Si6 | 1 | -2.066 ± 0.050 | 0.88 ± <0.01 |
| Se1 | 1 | -36.025 ± 0.768 | 0.59 ± <0.01 |
| Se2 | 1 | -36.008 ± 0.714 | 0.54 ± 0.01 |
| Se3 | 1 | -37.141 ± 0.753 | 0.44 ± 0.01 |
| Se4 | 1 | -36.117 ± 1.078 | 0.40 ± 0.04 |
| Se5 | 1 | -39.759 ± 0.596 | 0.29 ± <0.01 |
| Se6 | 1 | -34.605 ± 1.613 | 0.48 ± <0.01 |
| Se7 | 1 | -36.121 ± 0.695 | 0.54 ± 0.01 |
| Se8 | 1 | -36.974 ± 0.737 | 0.42 ± 0.01 |
| Se9 | 1 | -37.025 ± 0.812 | 0.56 ± <0.01 |
| Se10 | 1 | -20.095 ± 1.727 | 0.77 ± 0.04 |
| Se11 | 1 | -31.610 ± 1.105 | 0.51 ± 0.04 |
| Se12 | 1 | -24.213 ± 2.357 | 0.46 ± 0.01 |
| Se13 | 1 | -39.529 ± 0.478 | 0.32 ± <0.01 |
| Se14 | 1 | -34.206 ± 1.632 | 0.48 ± 0.01 |
| Se15 | 1 | -36.163 ± 1.182 | 0.39 ± 0.04 |
| Se16 | 1 | -31.286 ± 0.604 | 0.48 ± 0.05 |
| Se17 | 1 | -24.776 ± 2.705 | 0.48 ± 0.03 |
| Se18 | 1 | -20.812 ± 1.378 | 0.80 ± 0.04 |
| Sn1 | 1 | -3.313 ± 0.056 | 0.54 ± 0.04 |
| Sn2 | 1 | -2.213 ± 0.083 | 0.51 ± 0.01 |
| Hg1 | 1 | -36.809 ± 2.138 | 0.79 ± 0.01 |
| Hg2 | 1 | -33.210 ± 1.658 | 0.49 ± <0.01 |

| Site | Nucleus | C_Q (MHz) | Lines with no applied or hyperfine field (MHz) |
| --- | --- | --- | --- |
| Hg1 | ²⁰¹Hg | -344.4 ± 20.0 | 189.1 |
| Hg2 | ²⁰¹Hg | -310.8 ± 15.5 | 161.5 |

| Site | Nucleus | Quadrupole splitting (mm/s) |
| --- | --- | --- |
| Sn1 | ¹¹⁹Sn | 0.29 ± <0.01 |
| Sn2 | ¹¹⁹Sn | 0.19 ± 0.01 |

### SiSe2, a competing phase

Within 0.02 Å its space group is P21/c, and its cell of 12 atoms has these vectors in Å, which fix x, y and z: a₁ = (-1.4477, 0.0000, 5.9824); a₂ = (6.4619, 0.0000, 0.0512); a₃ = (0.0000, 8.2629, 0.0000). Each atom's number in VASP's tables for this cell (a supercell has its own), its site and its fractional coordinates are:

(This output is printed above, under “NMR shieldings of Si3SnHgSe9, polymorph S58”.)

(This table is printed above, under “NMR shieldings of Si3SnHgSe9, polymorph S58”.)

The main run is in r²SCAN, on a 4×4×3 mesh of k-points. Its settings, its last cycles and its gradients are:

```
ENCUT = 600
LASPH = True
EDIFF = 2.4e-06
ISMEAR = 0
SIGMA = 0.03
METAGGA = R2SCAN
LEFG = True

       N       E                     dE             d eps       ncg     rms          rms(c)
DAV:   6    -0.155810848474E+03   -0.26738E-04   -0.20052E-04  2296   0.574E-02    0.284E-02
DAV:   7    -0.155810842274E+03    0.61997E-05   -0.91392E-06  2056   0.132E-02    0.174E-02
DAV:   8    -0.155810841387E+03    0.88714E-06   -0.47801E-06  1292   0.836E-03
   1 F= -.15581084E+03 E0= -.15581084E+03  d E =-.208200E-16

Electric field gradients (V/A^2)
---------------------------------------------------------------------
 ion       V_xx      V_yy      V_zz      V_xy      V_xz      V_yz
---------------------------------------------------------------------
   1       1.689    -3.042     1.352     2.044    -4.210    -1.481
   2       1.689    -3.042     1.352    -2.044    -4.210     1.481
   3       1.689    -3.042     1.352     2.044    -4.210    -1.481
   4       1.689    -3.042     1.352    -2.044    -4.210     1.481
   5      76.166   114.104  -190.269    -3.021   139.110  -190.840
   6      76.166   114.104  -190.269     3.021   139.110   190.840
   7      76.166   114.104  -190.269    -3.021   139.110  -190.840
   8      76.166   114.104  -190.269     3.021   139.110   190.840
   9    -211.571    14.967   196.605  -197.732    14.783   106.051
  10    -211.571    14.967   196.605   197.732    14.783  -106.051
  11    -211.571    14.967   196.605  -197.732    14.783   106.051
  12    -211.571    14.967   196.605   197.732    14.783  -106.051
```

For an error bar it is repeated in LAK, on a 4×4×3 mesh of k-points. Its settings, its last cycles and its gradients are:

```
ENCUT = 600
LASPH = True
EDIFF = 2.4e-06
ISMEAR = 0
SIGMA = 0.03
METAGGA = LAK
LEFG = True

       N       E                     dE             d eps       ncg     rms          rms(c)
DAV:   6     0.969141167544E+02   -0.48271E-04   -0.23127E-04  2096   0.718E-02    0.245E-02
DAV:   7     0.969140783855E+02   -0.38369E-04   -0.87639E-05  1924   0.557E-02    0.609E-03
DAV:   8     0.969140800221E+02    0.16365E-05   -0.36132E-06  1592   0.934E-03
   1 F= 0.96914080E+02 E0= 0.96914080E+02  d E =-.593358E-15

Electric field gradients (V/A^2)
---------------------------------------------------------------------
 ion       V_xx      V_yy      V_zz      V_xy      V_xz      V_yz
---------------------------------------------------------------------
   1       2.279    -3.303     1.025     2.244    -4.455    -1.532
   2       2.279    -3.303     1.025    -2.244    -4.455     1.532
   3       2.279    -3.303     1.025     2.244    -4.455    -1.532
   4       2.279    -3.303     1.025    -2.244    -4.455     1.532
   5      80.804   120.175  -200.979    -1.857   145.932  -200.066
   6      80.804   120.175  -200.979     1.857   145.932   200.066
   7      80.804   120.175  -200.979    -1.857   145.932  -200.066
   8      80.804   120.175  -200.979     1.857   145.932   200.066
   9    -219.434    14.680   204.754  -204.076    13.945   114.917
  10    -219.434    14.680   204.754   204.076    13.945  -114.917
  11    -219.434    14.680   204.754  -204.076    13.945   114.917
  12    -219.434    14.680   204.754   204.076    13.945  -114.917
```

At Se2, atom 9 of the table, the tensor's principal values are 75.61, 259.00 and -334.61 V/Å². As 1 V/Å² is 10²⁰ V/m², Vzz = -33.461×10²¹ V/m², and η = |7.561 − (25.900)|/33.461 = 0.55.

| Site | Atoms | Vzz (10²¹ V/m²) | η |
| --- | --- | --- | --- |
| Si1 | 4 | +0.640 ± 0.047 | 0.19 ± <0.01 |
| Se1 | 4 | -32.159 ± 1.689 | 0.47 ± 0.01 |
| Se2 | 4 | -33.461 ± 1.212 | 0.55 ± 0.03 |

### SiHg2Se4, a competing phase

Within 0.02 Å its space group is I-4, and its cell of 7 atoms has these vectors in Å, which fix x, y and z: a₁ = (-5.6823, 0.0000, 0.0000); a₂ = (0.0000, 5.6823, 0.0000); a₃ = (2.8411, -2.8411, -5.6100). Each atom's number in VASP's tables for this cell (a supercell has its own), its site and its fractional coordinates are:

```
  1 Si1   0.00000 0.00000 0.00000
  2 Se1   0.94340 0.87495 0.25625
  3 Se1   0.61871 0.05660 0.74375
  4 Se1   0.31285 0.38129 0.25625
  5 Se1   0.12505 0.68715 0.74375
  6 Hg1   0.75000 0.25000 0.50000
  7 Hg2   0.50000 0.50000 0.00000
```

(This table is printed above, under “NMR shieldings of Si3SnHgSe9, polymorph S58”.)

The main run is in r²SCAN, on a 5×5×4 mesh of k-points. Its settings, its last cycles and its gradients are:

```
ENCUT = 600
LASPH = True
EDIFF = 1.4e-06
ISMEAR = 0
SIGMA = 0.03
METAGGA = R2SCAN
LEFG = True

       N       E                     dE             d eps       ncg     rms          rms(c)
DAV:   5    -0.167200339535E+03   -0.10423E-04   -0.25436E-04  4521   0.110E-01    0.650E-02
DAV:   6    -0.167200328805E+03    0.10731E-04   -0.62365E-05  5076   0.966E-02    0.231E-02
DAV:   7    -0.167200329329E+03   -0.52454E-06   -0.12888E-05  4359   0.215E-02
   1 F= -.16720033E+03 E0= -.16720033E+03  d E =-.111794E-62

Electric field gradients (V/A^2)
---------------------------------------------------------------------
 ion       V_xx      V_yy      V_zz      V_xy      V_xz      V_yz
---------------------------------------------------------------------
   1       1.974     1.974    -3.949    -0.000    -0.000     0.000
   2     -16.273     4.242    12.031  -113.747  -116.696    32.564
   3       4.242   -16.273    12.031   113.747    32.564   116.696
   4     -16.273     4.242    12.031  -113.747   116.695   -32.564
   5       4.242   -16.273    12.031   113.747   -32.564  -116.695
   6     -17.362   -17.362    34.724    -0.000    -0.003     0.003
   7     -62.685   -62.685   125.371    -0.000    -0.003     0.003
```

For an error bar it is repeated in LAK, on a 5×5×4 mesh of k-points. Its settings, its last cycles and its gradients are:

```
ENCUT = 600
LASPH = True
EDIFF = 1.4e-06
ISMEAR = 0
SIGMA = 0.03
METAGGA = LAK
LEFG = True

       N       E                     dE             d eps       ncg     rms          rms(c)
DAV:   7     0.169975845302E+03   -0.13160E-04   -0.10443E-04  3491   0.578E-02    0.340E-02
DAV:   8     0.169975841920E+03   -0.33825E-05   -0.28750E-05  5036   0.471E-02    0.436E-02
DAV:   9     0.169975841404E+03   -0.51561E-06   -0.30000E-06  2736   0.283E-02
   1 F= 0.16997584E+03 E0= 0.16997584E+03  d E =-.800388E-19

Electric field gradients (V/A^2)
---------------------------------------------------------------------
 ion       V_xx      V_yy      V_zz      V_xy      V_xz      V_yz
---------------------------------------------------------------------
   1       2.196     2.196    -4.393     0.000     0.000    -0.000
   2     -21.546     5.941    15.605  -124.029  -126.946    43.403
   3       5.941   -21.546    15.605   124.028    43.403   126.946
   4     -21.546     5.941    15.605  -124.029   126.945   -43.403
   5       5.941   -21.546    15.605   124.028   -43.403  -126.945
   6     -17.911   -17.911    35.822    -0.000    -0.003     0.003
   7     -61.101   -61.101   122.201    -0.000    -0.003     0.003
```

At Hg2, atom 7 of the table, the tensor's principal values are -62.69, -62.69 and 125.37 V/Å². As 1 V/Å² is 10²⁰ V/m², Vzz = 12.537×10²¹ V/m², and η = |-6.269 − (-6.269)|/12.537 = 0.00. Its coupling is C_Q = eQVzz/h = 0.02418 × (387) × (12.537) = 117.317 MHz.

| Site | Atoms | Vzz (10²¹ V/m²) | η |
| --- | --- | --- | --- |
| Si1 | 1 | -0.395 ± 0.044 | 0.00 ± <0.01 |
| Se1 | 4 | +17.772 ± 2.016 | 0.72 ± 0.05 |
| Hg1 | 1 | +3.472 ± 0.110 | 0.00 ± <0.01 |
| Hg2 | 1 | +12.537 ± 0.317 | 0.00 ± <0.01 |

| Site | Nucleus | C_Q (MHz) | Lines with no applied or hyperfine field (MHz) |
| --- | --- | --- | --- |
| Hg1 | ²⁰¹Hg | +32.5 ± 1.0 | 16.2 |
| Hg2 | ²⁰¹Hg | +117.3 ± 3.0 | 58.7 |

### SnSe2, a competing phase

Within 0.02 Å its space group is P-3m1, and its cell of 3 atoms has these vectors in Å, which fix x, y and z: a₁ = (3.8359, 0.0000, 0.0000); a₂ = (-1.9180, 3.3220, 0.0000); a₃ = (0.0000, 0.0000, 6.2521). Each atom's number in VASP's tables for this cell (a supercell has its own), its site and its fractional coordinates are:

```
  1 Se1   0.66667 0.33333 0.74848
  2 Se1   0.33333 0.66667 0.25152
  3 Sn1   0.00000 0.00000 0.00000
```

| Site | Atoms in the cell | Neighbours (within 1.2 times either atom's nearest, as they are or scaled by covalent radii, with no atom but hydrogen between; a cation among anions lists only those) |
| --- | --- | --- |
| Se1 | 2 | 3 Sn at 2.72 Å |
| Sn1 | 1 | 6 Se at 2.72 Å |

The main run is in r²SCAN, on a 7×7×4 mesh of k-points. Its settings, its last cycles and its gradients are:

```
ENCUT = 600
LASPH = True
EDIFF = 6e-07
ISMEAR = 0
SIGMA = 0.03
METAGGA = R2SCAN
LEFG = True

       N       E                     dE             d eps       ncg     rms          rms(c)
DAV:   8    -0.546481679359E+02    0.11400E-04   -0.12423E-06  1608   0.903E-03    0.386E-03
DAV:   9    -0.546481697412E+02   -0.18052E-05   -0.73768E-08  1168   0.331E-03    0.127E-03
DAV:  10    -0.546481702573E+02   -0.51618E-06   -0.27757E-08  1008   0.440E-03
   1 F= -.54648170E+02 E0= -.54648170E+02  d E =-.482207E-19

Electric field gradients (V/A^2)
---------------------------------------------------------------------
 ion       V_xx      V_yy      V_zz      V_xy      V_xz      V_yz
---------------------------------------------------------------------
   1      39.167    39.167   -78.333     0.000    -0.000    -0.000
   2      39.167    39.167   -78.333     0.000    -0.000    -0.000
   3      -2.020    -2.019     4.040     0.001    -0.000    -0.000
```

For an error bar it is repeated in LAK, on a 7×7×4 mesh of k-points. Its settings, its last cycles and its gradients are:

```
ENCUT = 600
LASPH = True
EDIFF = 6e-07
ISMEAR = 0
SIGMA = 0.03
METAGGA = LAK
LEFG = True

       N       E                     dE             d eps       ncg     rms          rms(c)
DAV:   9     0.569267648832E+02    0.13243E-05   -0.78555E-07  1392   0.136E-02    0.877E-04
DAV:  10     0.569267617934E+02   -0.30897E-05   -0.19236E-07  1088   0.171E-02    0.287E-04
DAV:  11     0.569267615355E+02   -0.25797E-06   -0.17777E-07   936   0.118E-02
   1 F= 0.56926762E+02 E0= 0.56926762E+02  d E =-.144571E-21

Electric field gradients (V/A^2)
---------------------------------------------------------------------
 ion       V_xx      V_yy      V_zz      V_xy      V_xz      V_yz
---------------------------------------------------------------------
   1      39.029    39.029   -78.058     0.000    -0.000     0.000
   2      39.029    39.029   -78.058     0.000    -0.000     0.000
   3      -2.497    -2.496     4.992     0.001     0.000     0.000
```

At Se1, atom 1 of the table, the tensor's principal values are 39.17, 39.17 and -78.33 V/Å². As 1 V/Å² is 10²⁰ V/m², Vzz = -7.833×10²¹ V/m², and η = |3.917 − (3.917)|/7.833 = 0.00. At Sn1 the Mössbauer line splits by (e|QVzz|/2)√(1 + η²/3) c/Eγ = (132×10⁻³¹ × 0.404×10²¹/2) × 1.000 × c/(23.87×10³) = 0.03 mm/s.

| Site | Atoms | Vzz (10²¹ V/m²) | η |
| --- | --- | --- | --- |
| Se1 | 2 | -7.833 ± 0.027 | 0.00 ± <0.01 |
| Sn1 | 1 | +0.404 ± 0.095 | 0.00 ± <0.01 |

| Site | Nucleus | Quadrupole splitting (mm/s) |
| --- | --- | --- |
| Sn1 | ¹¹⁹Sn | 0.03 ± 0.01 |

### Mössbauer parameters from our DFT code

A Mössbauer spectrum senses three things at a nucleus. The electrons' density there moves the centre of the lines, which is the isomer shift. An electric field gradient splits them through the nucleus's quadrupole moment, and a magnetic field splits them through its magnetic moment.

The VASP runs don't give the electrons' total density at a nucleus, so a second plane-wave program, our DFT code, was given the same cell and atomic positions for S64 and SnSe2. It was set to use r²SCAN and HSE06, a cutoff of 500 eV, Gaussian smearing and no spin–orbit coupling, with the atoms held still. Its PAW datasets are its own defaults, not VASP's. It was given no Hubbard U.

Our DFT code returns values at every nucleus. Those at Sn, which this study treats as a Mössbauer element, are listed below, rounded and with the atoms numbered as in VASP's tables. The column 'density' is the electrons' density at the nucleus in e/Å³. The last six columns are the Cartesian components of the electric field gradient in 10²¹ V/m².

```
S64, r²SCAN, 3×3×1 k-points, smearing of 0.03 eV
warnings on these values: gradients_without_spin_orbit
atom site       density       xx       yy       zz       xy       xz       yz
  25 Sn1    1235555.524    1.066    2.052   -3.118   -0.746   -0.661   -0.271
  26 Sn2    1235555.446    1.582   -0.240   -1.342    0.091   -0.215   -1.289

S64, HSE06, 3×3×1 k-points, smearing of 0.03 eV
warnings on these values: gradients_without_spin_orbit
atom site       density       xx       yy       zz       xy       xz       yz
  25 Sn1    1234443.503    1.077    2.548   -3.625   -0.796   -0.686   -0.278
  26 Sn2    1234443.340    1.879   -0.258   -1.622   -0.073   -0.253   -1.435
```

```
SnSe2, r²SCAN, 5×5×3 k-points, smearing of 0.03 eV
warnings on these values: gradients_without_spin_orbit
atom site       density       xx       yy       zz       xy       xz       yz
   3 Sn1    1235532.820   -0.246   -0.246    0.492    0.000    0.000    0.000

SnSe2, HSE06, 5×5×3 k-points, smearing of 0.03 eV
warnings on these values: gradients_without_spin_orbit
atom site       density       xx       yy       zz       xy       xz       yz
   3 Sn1    1234417.431   -0.180   -0.180    0.360    0.000    0.000    0.000
```

The warning gradients_without_spin_orbit means that spin–orbit coupling, which was left out, can change the field gradients at and near heavy atoms.

Where r²SCAN gives a and HSE06 gives b, the result is (a + b)/2 ± |a − b|/2. That ± shows how much the choice of functional matters. It leaves out any error that both runs share, such as from the structure or from the atoms' vibrations.

The isomer shift between two sites of one isotope is δ = α Δρ, where Δρ is the difference between the electrons' densities at their nuclei. The factor α depends on how the nucleus's size changes when it is excited, and can have either sign. These runs don't give α, so no shift is stated in mm/s, and whether a spectrometer would resolve two sites is left open. The ratios between one element's differences in density are still those between its differences in isomer shift. A measured line also moves with the atoms' vibrations (the second-order Doppler shift), which isn't included.

Nearly all of the density at a nucleus comes from the innermost shells, which bonding hardly changes, and its total depends on the functional. So a difference is only taken within one functional, from a calculated site that serves as the element's zero. The zero for Sn is Sn1 of SnSe2. There r²SCAN's total minus HSE06's is 1235532.820 − 1234417.431 = +1115.389 e/Å³.

| Phase | Site | Atoms | r²SCAN | HSE06 | Density difference Δρ (e/Å³) |
| --- | --- | --- | --- | --- | --- |
| S64 | Sn1 | 1 | 1235555.524 − 1235532.820 = +22.704 | 1234443.503 − 1234417.431 = +26.072 | +24.39 ± 1.68 |
| S64 | Sn2 | 1 | 1235555.446 − 1235532.820 = +22.626 | 1234443.340 − 1234417.431 = +25.909 | +24.27 ± 1.64 |
| SnSe2 | Sn1 | 1 | 1235532.820 − 1235532.820 = +0.000 | 1234417.431 − 1234417.431 = +0.000 | 0 (by definition) |

Between S64 and a competing phase, the two sites of Sn in the table that an isomer shift would separate least are Sn2 of S64 and Sn1 of SnSe2. Their difference is 1235555.446 − 1235532.820 = +22.626 e/Å³ in r²SCAN and 1234443.340 − 1234417.431 = +25.909 e/Å³ in HSE06, or +24.27 ± 1.64 e/Å³.

The field gradient sets the quadrupole splitting, and our DFT code's is a second program's value to set beside VASP's. Each atom's tensor above is diagonalised by itself, and the site's eigenvalues are named so that |Vzz| ≥ |Vyy| ≥ |Vxx|. The asymmetry is η = (Vxx − Vyy)/Vzz. The eigenvalues are in 10²¹ V/m².

| Phase | Site | Functional | Vxx | Vyy | Vzz | η |
| --- | --- | --- | --- | --- | --- | --- |
| S64 | Sn1 | r²SCAN | +0.794 | +2.454 | -3.248 | (0.794 − 2.454)/(-3.248) = 0.511 |
| S64 | Sn1 | HSE06 | +0.851 | +2.896 | -3.747 | (0.851 − 2.896)/(-3.747) = 0.546 |
| S64 | Sn2 | r²SCAN | +0.574 | +1.624 | -2.197 | (0.574 − 1.624)/(-2.197) = 0.478 |
| S64 | Sn2 | HSE06 | +0.645 | +1.898 | -2.543 | (0.645 − 1.898)/(-2.543) = 0.493 |
| SnSe2 | Sn1 | r²SCAN | -0.246 | -0.246 | +0.492 | (-0.246 − (-0.246))/0.492 = 0.000 |
| SnSe2 | Sn1 | HSE06 | -0.180 | -0.180 | +0.360 | (-0.180 − (-0.180))/0.360 = 0.000 |

Taken together, the runs give these gradients.

| Phase | Site | Atoms | Vzz (10²¹ V/m²) | η |
| --- | --- | --- | --- | --- |
| S64 | Sn1 | 1 | -3.50 ± 0.25 | 0.53 ± 0.02 |
| S64 | Sn2 | 1 | -2.37 ± 0.17 | 0.49 ± 0.01 |
| SnSe2 | Sn1 | 1 | +0.43 ± 0.07 | 0.00 ± <0.01 |

The DFT code runs printed above had no spin, so they give no magnetic field at a nucleus.

### Pictures

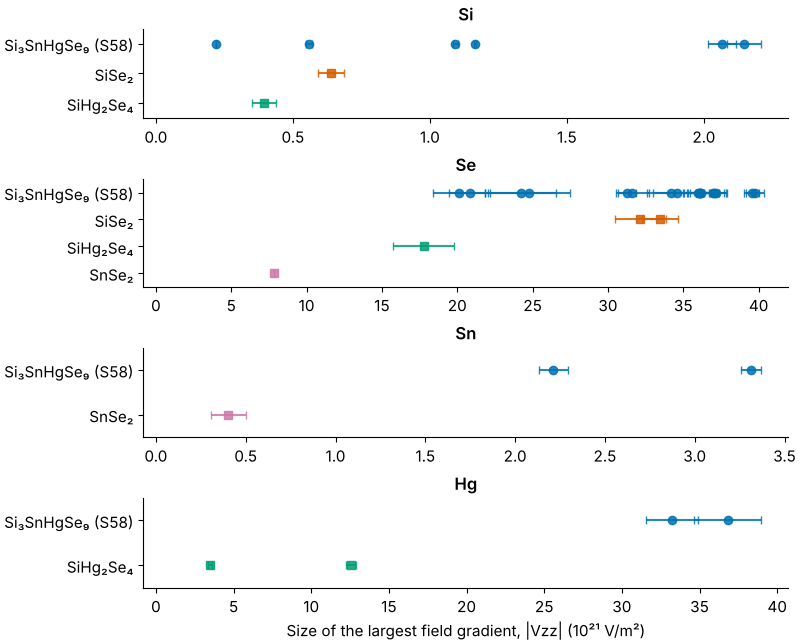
The size of the largest principal field gradient, |Vzz|, at each site of Si3SnHgSe9 (S58), as circles, and of its competing phases, as squares, in VASP's r²SCAN. A bar is the change to LAK. Each element has its own scale.

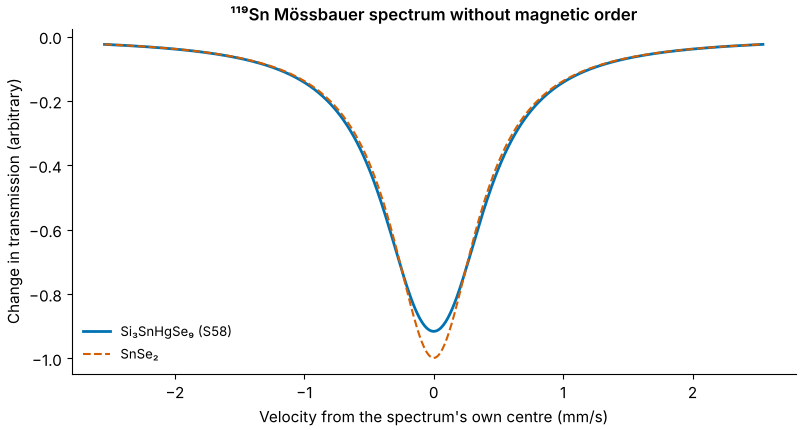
The ¹¹⁹Sn Mössbauer spectrum of a powder with no static magnetic field, from VASP's gradients in r²SCAN. Lines are drawn 0.8 mm/s wide. Isomer shifts aren't drawn, so every site is centred on zero.

Each is the whole time from the start to the converged result. Like runs can differ several times over from one machine to another.

```
Our DFT code, r²SCAN, densities at the nuclei, Si3SnHgSe9 (S64), 28 atoms, 500 eV, 3×3×1 k-points: 0.27 min on 16 virtual CPU cores (Intel(R) Xeon(R) Processor @ 2.30GHz)
Our DFT code, HSE06, densities at the nuclei, Si3SnHgSe9 (S64), 28 atoms, 500 eV, 3×3×1 k-points: 10.8 min on 16 virtual CPU cores (Intel(R) Xeon(R) Processor @ 2.50GHz)
Our DFT code, r²SCAN, densities at the nuclei, SnSe2, 3 atoms, 500 eV, 5×5×3 k-points: 0.03 min on 16 virtual CPU cores (Intel(R) Xeon(R) Processor @ 2.30GHz)
Our DFT code, HSE06, densities at the nuclei, SnSe2, 3 atoms, 500 eV, 5×5×3 k-points: 0.10 min on 16 virtual CPU cores (Intel(R) Xeon(R) Processor @ 2.30GHz)
```

Further known sources of error: the mesh of k-points or wave vectors; the PAW files or their frozen cores.

## Core-level photoemission of Si3SnHgSe9, polymorph S58

A core electron's binding energy is the cost of taking it out, and has two parts. The first is the depth of its level in the ground state, which follows the electrostatic potential at the atom. The second is the energy that the other electrons gain as they screen the hole. The second's change between crystals can outweigh the first's, so both are calculated. What the hole adds to the depth is E(hole) − E(ground) + the level in that supercell + the images' correction, or in a metal less the Fermi level in place of that correction. Softer PAW files move the zero of all levels, so a supercell's level differs from that in the crystal's own cell.

The depths come from the crystal's own cell, in r²SCAN at a cutoff of 500 eV, on the structure that r²SCAN+rVV10 relaxed. They are repeated in LAK, a meta-GGA of another design, for an error bar. A level includes exchange and correlation, and feels the potential over its own shell, so its shifts differ from shell to shell, and from those of the electrostatic potential at the core. The holes are made one at a time in supercells, in the same functional at 450 eV with the atoms held, and with softer PAW files for the atoms that only screen. They are made on sites that are picked to differ in depth and in neighbours, and each other site takes the screening of the one that is most like it in both.

Every energy with a hole holds a constant of that atom's PAW file, so the sums below aren't binding energies, and only their differences between crystals or sites have meaning. Each crystal's energies are counted from its own valence top, or from its Fermi level if it has no gap. A spectrometer counts from the Fermi level, whose place in a gap depends on the sample, so a measurement would shift all of one insulator's lines together, and their spacings are the safer test. Spin–orbit partners, multiplets and satellites aren't calculated.

Polymorph S58, in its structure S64, has the space group P1 and 28 atoms in its cell.

For reference, SiSe2, SiHg2Se4 and SnSe2 are relaxed in the same way and put through the same calculation. They made up the lowest mixture of competing phases at 0 K in the learned potential of the structure search. DFT may favour another mixture, so a sample that split could hold other phases, with other spectra.

### Si3SnHgSe9, polymorph S58, ordering S64

Within 0.02 Å its space group is P1, and its cell of 28 atoms has these vectors in Å, which fix x, y and z: a₁ = (6.7021, 0.0015, 0.0258); a₂ = (3.3343, 5.8407, -0.0037); a₃ = (2.2768, -1.2542, 19.4995). Each atom's number in VASP's tables for this cell (a supercell has its own), its site and its fractional coordinates are:

(This output is printed above, under “Field gradients at the nuclei of Si3SnHgSe9, polymorph S58”.)

(This table is printed above, under “NMR shieldings of Si3SnHgSe9, polymorph S58”.)

The ground state in r²SCAN, on a 4×4×2 mesh, where the highest filled level is at 2.1781 and the lowest empty one at 3.7781 eV. Its core levels, by atom, are:

```
       N       E                     dE             d eps       ncg     rms          rms(c)
DAV:  10    -0.470369403524E+03    0.44527E-05   -0.43068E-06  4304   0.282E-02
   1 F= -.47036940E+03 E0= -.47036940E+03  d E =-.882971E-79

the core state eigenenergies are
   1-  1s  -1806.0373  2s   -140.6824  2p    -96.3343
   2-  1s  -1806.0679  2s   -140.6941  2p    -96.3469
   3-  1s  -1806.1541  2s   -140.7672  2p    -96.4207
   4-  1s  -1806.0305  2s   -140.6737  2p    -96.3256
   5-  1s  -1805.8883  2s   -140.5287  2p    -96.1810
   6-  1s  -1805.8045  2s   -140.4496  2p    -96.1016
   7-  1s -12570.0346  2s  -1624.0607  2p  -1431.9590  3s   -216.0734  3p   -154.7629
       3d    -53.0186
   8-  1s -12569.9781  2s  -1624.0043  2p  -1431.9026  3s   -216.0158  3p   -154.7052
       3d    -52.9608
   9-  1s -12569.9440  2s  -1623.9723  2p  -1431.8703  3s   -215.9882  3p   -154.6777
       3d    -52.9338
  10-  1s -12569.9190  2s  -1623.9556  2p  -1431.8520  3s   -215.9982  3p   -154.6886
       3d    -52.9469
  11-  1s -12569.9088  2s  -1623.9408  2p  -1431.8381  3s   -215.9717  3p   -154.6619
       3d    -52.9193
  12-  1s -12569.7484  2s  -1623.7839  2p  -1431.6805  3s   -215.8289  3p   -154.5194
       3d    -52.7780
  13-  1s -12570.0057  2s  -1624.0310  2p  -1431.9294  3s   -216.0403  3p   -154.7296
       3d    -52.9850
  14-  1s -12569.9815  2s  -1624.0084  2p  -1431.9066  3s   -216.0219  3p   -154.7113
       3d    -52.9672
  15-  1s -12570.0179  2s  -1624.0438  2p  -1431.9421  3s   -216.0561  3p   -154.7455
       3d    -53.0011
  16-  1s -12570.0150  2s  -1624.0363  2p  -1431.9350  3s   -216.0496  3p   -154.7390
       3d    -52.9935
  17-  1s -12569.4773  2s  -1623.5105  2p  -1431.4076  3s   -215.5411  3p   -154.2311
       3d    -52.4881
  18-  1s -12570.2538  2s  -1624.2862  2p  -1432.1830  3s   -216.3298  3p   -155.0202
       3d    -53.2780
  19-  1s -12569.9779  2s  -1624.0092  2p  -1431.9067  3s   -216.0355  3p   -154.7255
       3d    -52.9824
  20-  1s -12569.7112  2s  -1623.7470  2p  -1431.6435  3s   -215.7928  3p   -154.4834
       3d    -52.7420
  21-  1s -12569.8541  2s  -1623.8920  2p  -1431.7882  3s   -215.9400  3p   -154.6306
       3d    -52.8894
  22-  1s -12569.4311  2s  -1623.4650  2p  -1431.3620  3s   -215.4972  3p   -154.1872
       3d    -52.4445
  23-  1s -12570.0966  2s  -1624.1351  2p  -1432.0311  3s   -216.1878  3p   -154.8786
       3d    -53.1379
  24-  1s -12569.9182  2s  -1623.9414  2p  -1431.8398  3s   -215.9573  3p   -154.6468
       3d    -52.9016
  25-  1s -29119.2630  2s  -4415.9509  2p  -3969.7609  3s   -858.1523  3p   -711.1281
       3d   -484.8600  4s   -135.3769  4p    -90.4557
  26-  1s -29119.2989  2s  -4415.9856  2p  -3969.7957  3s   -858.1865  3p   -711.1623
       3d   -484.8942  4s   -135.4103  4p    -90.4890
  27-  1s -83357.5196  2s -14812.6613  2p -12780.5149  3s  -3531.3016  3p  -2942.5779
       3d  -2325.1945  4s   -784.4312  4p   -590.3658  4d   -359.8879  4f   -104.1747
  28-  1s -83357.6063  2s -14812.7487  2p -12780.6023  3s  -3531.3891  3p  -2942.6654
       3d  -2325.2821  4s   -784.5185  4p   -590.4531  4d   -359.9752  4f   -104.2620
```

The ground state in LAK, on a 4×4×2 mesh, where the highest filled level is at 2.3104 and the lowest empty one at 4.1570 eV. Its core levels, by atom, are:

```
       N       E                     dE             d eps       ncg     rms          rms(c)
DAV:  14     0.405360041682E+03   -0.22735E-05   -0.33818E-06  3840   0.417E-02
   1 F= 0.40536004E+03 E0= 0.40536004E+03  d E =-.141913E-13

the core state eigenenergies are
   1-  1s  -1808.7289  2s   -142.5794  2p    -97.8699
   2-  1s  -1808.7429  2s   -142.5789  2p    -97.8700
   3-  1s  -1808.8288  2s   -142.6526  2p    -97.9442
   4-  1s  -1808.7232  2s   -142.5722  2p    -97.8628
   5-  1s  -1808.5676  2s   -142.4129  2p    -97.7037
   6-  1s  -1808.4865  2s   -142.3349  2p    -97.6256
   7-  1s -12584.2603  2s  -1631.2610  2p  -1439.9802  3s   -219.4766  3p   -157.8669
       3d    -55.3592
   8-  1s -12584.2119  2s  -1631.2120  2p  -1439.9313  3s   -219.4249  3p   -157.8150
       3d    -55.3071
   9-  1s -12584.1757  2s  -1631.1777  2p  -1439.8968  3s   -219.3950  3p   -157.7852
       3d    -55.2777
  10-  1s -12584.1949  2s  -1631.2027  2p  -1439.9204  3s   -219.4414  3p   -157.8319
       3d    -55.3250
  11-  1s -12584.1243  2s  -1631.1326  2p  -1439.8506  3s   -219.3691  3p   -157.7603
       3d    -55.2546
  12-  1s -12584.0317  2s  -1631.0375  2p  -1439.7554  3s   -219.2770  3p   -157.6678
       3d    -55.1610
  13-  1s -12584.2374  2s  -1631.2366  2p  -1439.9561  3s   -219.4476  3p   -157.8376
       3d    -55.3294
  14-  1s -12584.2119  2s  -1631.2123  2p  -1439.9315  3s   -219.4267  3p   -157.8169
       3d    -55.3092
  15-  1s -12584.2357  2s  -1631.2364  2p  -1439.9555  3s   -219.4517  3p   -157.8420
       3d    -55.3342
  16-  1s -12584.1676  2s  -1631.1707  2p  -1439.8893  3s   -219.3975  3p   -157.7880
       3d    -55.2803
  17-  1s -12583.6508  2s  -1630.6621  2p  -1439.3797  3s   -218.9006  3p   -157.2913
       3d    -54.7856
  18-  1s -12584.4902  2s  -1631.4986  2p  -1440.2160  3s   -219.7457  3p   -158.1367
       3d    -55.6302
  19-  1s -12584.2060  2s  -1631.2134  2p  -1439.9316  3s   -219.4447  3p   -157.8355
       3d    -55.3293
  20-  1s -12583.9955  2s  -1631.0019  2p  -1439.7196  3s   -219.2424  3p   -157.6332
       3d    -55.1265
  21-  1s -12584.1220  2s  -1631.1312  2p  -1439.8487  3s   -219.3758  3p   -157.7666
       3d    -55.2601
  22-  1s -12583.6082  2s  -1630.6200  2p  -1439.3375  3s   -218.8596  3p   -157.2504
       3d    -54.7449
  23-  1s -12584.3329  2s  -1631.3462  2p  -1440.0630  3s   -219.6010  3p   -157.9923
       3d    -55.4872
  24-  1s -12584.0737  2s  -1631.0786  2p  -1439.7969  3s   -219.3080  3p   -157.6985
       3d    -55.1910
  25-  1s -29141.0290  2s  -4427.8637  2p  -3982.7057  3s   -862.5980  3p   -715.6597
       3d   -489.8765  4s   -137.2332  4p    -92.2044
  26-  1s -29141.0750  2s  -4427.9082  2p  -3982.7503  3s   -862.6412  3p   -715.7030
       3d   -489.9198  4s   -137.2744  4p    -92.2454
  27-  1s -83392.1069  2s -14834.5194  2p -12804.5618  3s  -3541.0691  3p  -2952.9323
       3d  -2336.9116  4s   -789.0007  4p   -594.8740  4d   -364.4598  4f   -108.1524
  28-  1s -83392.1954  2s -14834.6087  2p -12804.6511  3s  -3541.1586  3p  -2953.0219
       3d  -2337.0012  4s   -789.0903  4p   -594.9636  4d   -364.5494  4f   -108.2420
```

A level's depth is the highest filled level less its own energy:

| Site | Shell | Depth in r²SCAN (eV) | Depth in LAK (eV) |
| --- | --- | --- | --- |
| Si1 | 2p | 98.512 | 100.180 |
| Si2 | 2p | 98.525 | 100.180 |
| Si3 | 2p | 98.599 | 100.255 |
| Si4 | 2p | 98.504 | 100.173 |
| Si5 | 2p | 98.359 | 100.014 |
| Si6 | 2p | 98.280 | 99.936 |
| Se1 | 3d | 55.197 | 57.670 |
| Se2 | 3d | 55.139 | 57.617 |
| Se3 | 3d | 55.112 | 57.588 |
| Se4 | 3d | 55.125 | 57.635 |
| Se5 | 3d | 55.097 | 57.565 |
| Se6 | 3d | 54.956 | 57.471 |
| Se7 | 3d | 55.163 | 57.640 |
| Se8 | 3d | 55.145 | 57.620 |
| Se9 | 3d | 55.179 | 57.645 |
| Se10 | 3d | 55.172 | 57.591 |
| Se11 | 3d | 54.666 | 57.096 |
| Se12 | 3d | 55.456 | 57.941 |
| Se13 | 3d | 55.160 | 57.640 |
| Se14 | 3d | 54.920 | 57.437 |
| Se15 | 3d | 55.068 | 57.571 |
| Se16 | 3d | 54.623 | 57.055 |
| Se17 | 3d | 55.316 | 57.798 |
| Se18 | 3d | 55.080 | 57.501 |
| Sn1 | 3d | 487.038 | 492.187 |
| Sn2 | 3d | 487.072 | 492.230 |
| Hg1 | 4f | 106.353 | 110.463 |
| Hg2 | 4f | 106.440 | 110.552 |

Its holes are made in a supercell of 84 atoms, in which a hole's images lie at least 11.6 Å away. The electron leaves the cell, whose charge a uniform background cancels.

The charge's images are screened by the electrons' permittivity, which r²SCAN gives, for independent particles and at zero frequency, as:

```
  frequency dependent      REAL DIELECTRIC FUNCTION (independent particle, no local field effects) density-density
     E(ev)        X           Y           Z
  ------------------------------------------------
    0.000000    7.614583    7.388430    6.994206
```

Only the diagonal is shown and used.

With it, Ewald's sum for a point charge in this supercell gives 0.181 eV, which the images have taken off the hole's energy and is added back.

A hole in Si3's 2p shell, on a 2×2×1 mesh. The settings with the hole are below, and then the last cycles without it and with it.

```
ENCUT = 450
LREAL = Auto
NBANDS = 259
ISMEAR = 0
SIGMA = 0.03
METAGGA = R2SCAN
ICORELEVEL = 2
CLNT = 1
CLN = 2
CLL = 1
CLZ = 1
NELECT = 492.0

       N       E                     dE             d eps       ncg     rms          rms(c)
DAV:   6    -0.141131660780E+04    0.66606E-05   -0.14200E-03  2752   0.662E-02    0.906E-02
DAV:   7    -0.141131661434E+04   -0.65392E-05   -0.14864E-04  1352   0.270E-02
   1 F= -.14113166E+04 E0= -.14113166E+04  d E =-.147992E-18
the core state eigenenergies are
   1-  1s  -1806.3234  2s   -140.9363  2p    -96.5898

       N       E                     dE             d eps       ncg     rms          rms(c)
DAV:  15    -0.142933780521E+04   -0.11442E-03   -0.21161E-03  2440   0.843E-02    0.154E-01
DAV:  16    -0.142933779541E+04    0.97999E-05   -0.27613E-04  1552   0.320E-02
   1 F= -.14293378E+04 E0= -.14293378E+04  d E =-.103271E-17
```

VASP's list of core levels for the supercell without the hole has it at -96.5898 eV. So the hole adds (-1429.338) − (-1411.317) + (-96.590) + 0.181 = -114.430 eV to the level's depth.

A hole in Si6's 2p shell, on a 2×2×1 mesh. The settings with the hole are below, and then the last cycles without it and with it.

```
ENCUT = 450
LREAL = Auto
NBANDS = 259
ISMEAR = 0
SIGMA = 0.03
METAGGA = R2SCAN
ICORELEVEL = 2
CLNT = 1
CLN = 2
CLL = 1
CLZ = 1
NELECT = 492.0

       N       E                     dE             d eps       ncg     rms          rms(c)
DAV:   6    -0.141131681941E+04    0.16245E-04   -0.14333E-03  2768   0.678E-02    0.926E-02
DAV:   7    -0.141131682864E+04   -0.92330E-05   -0.16866E-04  1368   0.283E-02
   1 F= -.14113168E+04 E0= -.14113168E+04  d E =-.148136E-19
the core state eigenenergies are
   1-  1s  -1805.9717  2s   -140.6170  2p    -96.2690

       N       E                     dE             d eps       ncg     rms          rms(c)
DAV:  15    -0.142972246222E+04    0.14379E-03   -0.11072E-03  2168   0.933E-02    0.540E-02
DAV:  16    -0.142972248054E+04   -0.18317E-04   -0.59513E-04  1976   0.549E-02
   1 F= -.14297225E+04 E0= -.14297225E+04  d E =-.335161E-17
```

VASP's list of core levels for the supercell without the hole has it at -96.2690 eV. So the hole adds (-1429.722) − (-1411.317) + (-96.269) + 0.181 = -114.494 eV to the level's depth.

A hole in Se1's 3d shell, on a 2×2×1 mesh. The settings with the hole are below, and then the last cycles without it and with it.

```
ENCUT = 450
LREAL = Auto
NBANDS = 259
ISMEAR = 0
SIGMA = 0.03
METAGGA = R2SCAN
ICORELEVEL = 2
CLNT = 2
CLN = 3
CLL = 2
CLZ = 1
NELECT = 492.0

       N       E                     dE             d eps       ncg     rms          rms(c)
DAV:   6    -0.141132732986E+04   -0.66130E-05   -0.11598E-03  2432   0.601E-02    0.968E-02
DAV:   7    -0.141132733663E+04   -0.67728E-05   -0.15719E-04  1288   0.275E-02
   1 F= -.14113273E+04 E0= -.14113273E+04  d E =-.550797E-15
the core state eigenenergies are
  19-  1s -12570.1913  2s  -1624.2175  2p  -1432.1158  3s   -216.2296  3p   -154.9191
       3d    -53.1748

       N       E                     dE             d eps       ncg     rms          rms(c)
DAV:  14    -0.145912606531E+04   -0.26204E-03   -0.48558E-03  2328   0.117E-01    0.137E-01
DAV:  15    -0.145912601911E+04    0.46200E-04   -0.44799E-04  1976   0.482E-02
   1 F= -.14591260E+04 E0= -.14591260E+04  d E =-.102199E-11
```

VASP's list of core levels for the supercell without the hole has it at -53.1748 eV. So the hole adds (-1459.126) − (-1411.327) + (-53.175) + 0.181 = -100.793 eV to the level's depth.

A hole in Se10's 3d shell, on a 2×2×1 mesh. The settings with the hole are below, and then the last cycles without it and with it.

```
ENCUT = 450
LREAL = Auto
NBANDS = 259
ISMEAR = 0
SIGMA = 0.03
METAGGA = R2SCAN
ICORELEVEL = 2
CLNT = 2
CLN = 3
CLL = 2
CLZ = 1
NELECT = 492.0

       N       E                     dE             d eps       ncg     rms          rms(c)
DAV:   6    -0.141132748910E+04   -0.44566E-05   -0.11415E-03  2416   0.597E-02    0.973E-02
DAV:   7    -0.141132749611E+04   -0.70139E-05   -0.15860E-04  1288   0.274E-02
   1 F= -.14113275E+04 E0= -.14113275E+04  d E =-.565684E-15
the core state eigenenergies are
  19-  1s -12570.1787  2s  -1624.2000  2p  -1432.0987  3s   -216.2134  3p   -154.9027
       3d    -53.1573

       N       E                     dE             d eps       ncg     rms          rms(c)
DAV:  16    -0.145936263162E+04    0.41263E-04   -0.89955E-04  2408   0.647E-02    0.869E-02
DAV:  17    -0.145936264904E+04   -0.17425E-04   -0.31464E-04  1808   0.312E-02
   1 F= -.14593626E+04 E0= -.14593626E+04  d E =-.147330E-20
```

VASP's list of core levels for the supercell without the hole has it at -53.1573 eV. So the hole adds (-1459.363) − (-1411.327) + (-53.157) + 0.181 = -101.012 eV to the level's depth.

A hole in Se12's 3d shell, on a 2×2×1 mesh. The settings with the hole are below, and then the last cycles without it and with it.

```
ENCUT = 450
LREAL = Auto
NBANDS = 259
ISMEAR = 0
SIGMA = 0.03
METAGGA = R2SCAN
ICORELEVEL = 2
CLNT = 2
CLN = 3
CLL = 2
CLZ = 1
NELECT = 492.0

       N       E                     dE             d eps       ncg     rms          rms(c)
DAV:   6    -0.141132900473E+04   -0.59587E-05   -0.11708E-03  2432   0.602E-02    0.970E-02
DAV:   7    -0.141132901192E+04   -0.71921E-05   -0.15934E-04  1296   0.275E-02
   1 F= -.14113290E+04 E0= -.14113290E+04  d E =-.550855E-15
the core state eigenenergies are
  19-  1s -12570.4130  2s  -1624.4453  2p  -1432.3421  3s   -216.4888  3p   -155.1792
       3d    -53.4369

       N       E                     dE             d eps       ncg     rms          rms(c)
DAV:  15    -0.145888506549E+04    0.17929E-03   -0.54540E-04  2024   0.360E-02    0.685E-01
DAV:  16    -0.145888504162E+04    0.23866E-04   -0.13057E-04  1344   0.310E-02
   1 F= -.14588850E+04 E0= -.14588850E+04  d E =-.816434E-21
```

VASP's list of core levels for the supercell without the hole has it at -53.4369 eV. So the hole adds (-1458.885) − (-1411.329) + (-53.437) + 0.181 = -100.812 eV to the level's depth.

A hole in Se15's 3d shell, on a 2×2×1 mesh. The settings with the hole are below, and then the last cycles without it and with it.

```
ENCUT = 450
LREAL = Auto
NBANDS = 259
ISMEAR = 0
SIGMA = 0.03
METAGGA = R2SCAN
ICORELEVEL = 2
CLNT = 2
CLN = 3
CLL = 2
CLZ = 1
NELECT = 492.0

       N       E                     dE             d eps       ncg     rms          rms(c)
DAV:   6    -0.141132876284E+04   -0.52225E-05   -0.11353E-03  2416   0.596E-02    0.969E-02
DAV:   7    -0.141132876981E+04   -0.69719E-05   -0.15789E-04  1288   0.273E-02
   1 F= -.14113288E+04 E0= -.14113288E+04  d E =-.538128E-15
the core state eigenenergies are
  19-  1s -12570.0167  2s  -1624.0544  2p  -1431.9506  3s   -216.1021  3p   -154.7926
       3d    -53.0514

       N       E                     dE             d eps       ncg     rms          rms(c)
DAV:  15    -0.145907639779E+04   -0.20465E-03   -0.33784E-03  2232   0.114E-01    0.219E-01
DAV:  16    -0.145907635105E+04    0.46743E-04   -0.24706E-04  1536   0.242E-02
   1 F= -.14590764E+04 E0= -.14590764E+04  d E =-.711046E-22
```

VASP's list of core levels for the supercell without the hole has it at -53.0514 eV. So the hole adds (-1459.076) − (-1411.329) + (-53.051) + 0.181 = -100.618 eV to the level's depth.

A hole in Se16's 3d shell, on a 2×2×1 mesh. The settings with the hole are below, and then the last cycles without it and with it.

```
ENCUT = 450
LREAL = Auto
NBANDS = 259
ISMEAR = 0
SIGMA = 0.03
METAGGA = R2SCAN
ICORELEVEL = 2
CLNT = 2
CLN = 3
CLL = 2
CLZ = 1
NELECT = 492.0

       N       E                     dE             d eps       ncg     rms          rms(c)
DAV:   6    -0.141132778299E+04   -0.29819E-05   -0.11503E-03  2424   0.600E-02    0.966E-02
DAV:   7    -0.141132778970E+04   -0.67110E-05   -0.16238E-04  1288   0.277E-02
   1 F= -.14113278E+04 E0= -.14113278E+04  d E =-.519716E-15
the core state eigenenergies are
  19-  1s -12569.5913  2s  -1623.6249  2p  -1431.5220  3s   -215.6569  3p   -154.3469
       3d    -52.6043

       N       E                     dE             d eps       ncg     rms          rms(c)
DAV:  16    -0.145977501989E+04    0.39308E-05   -0.87060E-04  2248   0.543E-02    0.115E-01
DAV:  17    -0.145977501181E+04    0.80827E-05   -0.10583E-04  1232   0.229E-02
   1 F= -.14597750E+04 E0= -.14597750E+04  d E =-.397123E-15
```

VASP's list of core levels for the supercell without the hole has it at -52.6043 eV. So the hole adds (-1459.775) − (-1411.328) + (-52.604) + 0.181 = -100.871 eV to the level's depth.

A hole in Sn2's 3d shell, on a 2×2×1 mesh. The settings with the hole are below, and then the last cycles without it and with it.

```
ENCUT = 450
LREAL = Auto
NBANDS = 264
ISMEAR = 0
SIGMA = 0.03
NELECT = 502.0
METAGGA = R2SCAN
ICORELEVEL = 2
CLNT = 3
CLN = 3
CLL = 2
CLZ = 1

       N       E                     dE             d eps       ncg     rms          rms(c)
DAV:   6    -0.141129396420E+04   -0.29655E-05   -0.22333E-03  3216   0.144E-01    0.938E-02
DAV:   7    -0.141129395434E+04    0.98567E-05   -0.20132E-04  1392   0.419E-02
   1 F= -.14112940E+04 E0= -.14112940E+04  d E =-.281414E-21
the core state eigenenergies are
  73-  1s -29119.4593  2s  -4416.1460  2p  -3969.9561  3s   -858.3472  3p   -711.3230
       3d   -485.0548  4s   -135.5714  4p    -90.6502

       N       E                     dE             d eps       ncg     rms          rms(c)
DAV:  16    -0.166051223814E+04   -0.81563E-04   -0.89973E-04  2248   0.596E-02    0.603E-02
DAV:  17    -0.166051221670E+04    0.21449E-04   -0.36939E-05  1240   0.337E-02
   1 F= -.16605122E+04 E0= -.16605122E+04  d E =-.130691E-09
```

VASP's list of core levels for the supercell without the hole has it at -485.0548 eV. So the hole adds (-1660.512) − (-1411.294) + (-485.055) + 0.181 = -734.092 eV to the level's depth.

A hole in Hg1's 4f shell, on a 2×2×1 mesh. The settings with the hole are below, and then the last cycles without it and with it.

```
ENCUT = 450
LREAL = Auto
NBANDS = 263
ISMEAR = 0
SIGMA = 0.03
NELECT = 500.0
METAGGA = R2SCAN
ICORELEVEL = 2
CLNT = 4
CLN = 4
CLL = 3
CLZ = 1

       N       E                     dE             d eps       ncg     rms          rms(c)
DAV:   6    -0.141125423383E+04    0.59013E-05   -0.21087E-03  2640   0.969E-02    0.801E-02
DAV:   7    -0.141125423848E+04   -0.46532E-05   -0.33396E-04  1648   0.373E-02
   1 F= -.14112542E+04 E0= -.14112542E+04  d E =-.319425E-32
the core state eigenenergies are
  79-  1s -83357.5535  2s -14812.7083  2p -12780.5608  3s  -3531.3666  3p  -2942.6432
       3d  -2325.2578  4s   -784.5221  4p   -590.4595  4d   -359.9839  4f   -104.2734

       N       E                     dE             d eps       ncg     rms          rms(c)
DAV:  25    -0.180956254602E+04    0.17464E-03   -0.66512E-04  2248   0.107E-01    0.764E-02
DAV:  26    -0.180956259630E+04   -0.50279E-04   -0.73268E-04  2168   0.550E-02
   1 F= -.18095626E+04 E0= -.18095626E+04  d E =-.836165E-12
```

VASP's list of core levels for the supercell without the hole has it at -104.2734 eV. So the hole adds (-1809.563) − (-1411.254) + (-104.273) + 0.181 = -502.401 eV to the level's depth.

| Site | Depth (eV) | Hole taken from | What it adds (eV) | Sum (eV) |
| --- | --- | --- | --- | --- |
| Si1 | 98.512 | Si3 | -114.430 | -15.918 |
| Si2 | 98.525 | Si3 | -114.430 | -15.905 |
| Si3 | 98.599 | Si3 | -114.430 | -15.831 |
| Si4 | 98.504 | Si3 | -114.430 | -15.926 |
| Si5 | 98.359 | Si6 | -114.494 | -16.135 |
| Si6 | 98.280 | Si6 | -114.494 | -16.214 |
| Se1 | 55.197 | Se1 | -100.793 | -45.596 |
| Se2 | 55.139 | Se1 | -100.793 | -45.654 |
| Se3 | 55.112 | Se1 | -100.793 | -45.681 |
| Se4 | 55.125 | Se15 | -100.618 | -45.493 |
| Se5 | 55.097 | Se1 | -100.793 | -45.695 |
| Se6 | 54.956 | Se15 | -100.618 | -45.662 |
| Se7 | 55.163 | Se1 | -100.793 | -45.630 |
| Se8 | 55.145 | Se1 | -100.793 | -45.647 |
| Se9 | 55.179 | Se1 | -100.793 | -45.613 |
| Se10 | 55.172 | Se10 | -101.012 | -45.840 |
| Se11 | 54.666 | Se16 | -100.871 | -46.205 |
| Se12 | 55.456 | Se12 | -100.812 | -45.356 |
| Se13 | 55.160 | Se1 | -100.793 | -45.632 |
| Se14 | 54.920 | Se15 | -100.618 | -45.698 |
| Se15 | 55.068 | Se15 | -100.618 | -45.551 |
| Se16 | 54.623 | Se16 | -100.871 | -46.248 |
| Se17 | 55.316 | Se12 | -100.812 | -45.496 |
| Se18 | 55.080 | Se10 | -101.012 | -45.932 |
| Sn1 | 487.038 | Sn2 | -734.092 | -247.054 |
| Sn2 | 487.072 | Sn2 | -734.092 | -247.020 |
| Hg1 | 106.353 | Hg1 | -502.401 | -396.048 |
| Hg2 | 106.440 | Hg1 | -502.401 | -395.961 |

### SiSe2, a competing phase

Within 0.02 Å its space group is P21/c, and its cell of 12 atoms has these vectors in Å, which fix x, y and z: a₁ = (-1.4477, 0.0000, 5.9824); a₂ = (6.4619, 0.0000, 0.0512); a₃ = (0.0000, 8.2629, 0.0000). Each atom's number in VASP's tables for this cell (a supercell has its own), its site and its fractional coordinates are:

(This output is printed above, under “NMR shieldings of Si3SnHgSe9, polymorph S58”.)

(This table is printed above, under “NMR shieldings of Si3SnHgSe9, polymorph S58”.)

The ground state in r²SCAN, on a 4×4×3 mesh, where the highest filled level is at 1.6424 and the lowest empty one at 4.2894 eV. Its core levels, by atom, are:

```
       N       E                     dE             d eps       ncg     rms          rms(c)
DAV:   8    -0.155789670659E+03    0.19154E-07   -0.44341E-06  1424   0.957E-03
   1 F= -.15578967E+03 E0= -.15578967E+03  d E =-.145307E-17

the core state eigenenergies are
   1-  1s  -1806.2132  2s   -140.8447  2p    -96.4973
   2-  1s  -1806.2132  2s   -140.8447  2p    -96.4973
   3-  1s  -1806.2132  2s   -140.8447  2p    -96.4973
   4-  1s  -1806.2132  2s   -140.8447  2p    -96.4973
   5-  1s -12570.0312  2s  -1624.0691  2p  -1431.9653  3s   -216.1187  3p   -154.8094
       3d    -53.0686
   6-  1s -12570.0312  2s  -1624.0691  2p  -1431.9653  3s   -216.1187  3p   -154.8094
       3d    -53.0686
   7-  1s -12570.0312  2s  -1624.0691  2p  -1431.9653  3s   -216.1187  3p   -154.8094
       3d    -53.0686
   8-  1s -12570.0312  2s  -1624.0691  2p  -1431.9653  3s   -216.1187  3p   -154.8094
       3d    -53.0686
   9-  1s -12569.9977  2s  -1624.0388  2p  -1431.9346  3s   -216.0906  3p   -154.7812
       3d    -53.0406
  10-  1s -12569.9977  2s  -1624.0388  2p  -1431.9346  3s   -216.0906  3p   -154.7812
       3d    -53.0406
  11-  1s -12569.9977  2s  -1624.0388  2p  -1431.9346  3s   -216.0906  3p   -154.7812
       3d    -53.0406
  12-  1s -12569.9977  2s  -1624.0388  2p  -1431.9346  3s   -216.0906  3p   -154.7812
       3d    -53.0406
```

The ground state in LAK, on a 4×4×3 mesh, where the highest filled level is at 1.7318 and the lowest empty one at 4.5594 eV. Its core levels, by atom, are:

```
       N       E                     dE             d eps       ncg     rms          rms(c)
DAV:   8     0.969265497927E+02    0.98288E-06   -0.20928E-06  1540   0.821E-03
   1 F= 0.96926550E+02 E0= 0.96926550E+02  d E =-.426008E-16

the core state eigenenergies are
   1-  1s  -1808.9274  2s   -142.7655  2p    -98.0566
   2-  1s  -1808.9273  2s   -142.7655  2p    -98.0565
   3-  1s  -1808.9273  2s   -142.7655  2p    -98.0565
   4-  1s  -1808.9274  2s   -142.7655  2p    -98.0566
   5-  1s -12584.3504  2s  -1631.3576  2p  -1440.0753  3s   -219.6001  3p   -157.9909
       3d    -55.4846
   6-  1s -12584.3504  2s  -1631.3576  2p  -1440.0753  3s   -219.6001  3p   -157.9909
       3d    -55.4846
   7-  1s -12584.3504  2s  -1631.3576  2p  -1440.0753  3s   -219.6001  3p   -157.9909
       3d    -55.4846
   8-  1s -12584.3504  2s  -1631.3576  2p  -1440.0753  3s   -219.6001  3p   -157.9909
       3d    -55.4846
   9-  1s -12584.2893  2s  -1631.3005  2p  -1440.0177  3s   -219.5465  3p   -157.9372
       3d    -55.4309
  10-  1s -12584.2893  2s  -1631.3005  2p  -1440.0177  3s   -219.5465  3p   -157.9372
       3d    -55.4309
  11-  1s -12584.2893  2s  -1631.3005  2p  -1440.0177  3s   -219.5465  3p   -157.9372
       3d    -55.4309
  12-  1s -12584.2893  2s  -1631.3005  2p  -1440.0177  3s   -219.5465  3p   -157.9372
       3d    -55.4309
```

A level's depth is the highest filled level less its own energy:

| Site | Shell | Depth in r²SCAN (eV) | Depth in LAK (eV) |
| --- | --- | --- | --- |
| Si1 | 2p | 98.140 | 99.788 |
| Se1 | 3d | 54.711 | 57.216 |
| Se2 | 3d | 54.683 | 57.163 |

Its holes are made in a supercell of 36 atoms, in which a hole's images lie at least 9.9 Å away. The electron leaves the cell, whose charge a uniform background cancels.

The charge's images are screened by the electrons' permittivity, which r²SCAN gives, for independent particles and at zero frequency, as:

```
  frequency dependent      REAL DIELECTRIC FUNCTION (independent particle, no local field effects) density-density
     E(ev)        X           Y           Z          XY          YZ          ZX
  --------------------------------------------------------------------------------------------------------------
    0.000000    5.511991    6.218998    6.374603    0.000000    0.000000    0.168035
```

With it, Ewald's sum for a point charge in this supercell gives 0.347 eV, which the images have taken off the hole's energy and is added back.

A hole in Si1's 2p shell, on a 2×2×2 mesh. The settings with the hole are below, and then the last cycles without it and with it.

```
ENCUT = 450
LREAL = Auto
NBANDS = 104
ISMEAR = 0
SIGMA = 0.03
METAGGA = R2SCAN
ICORELEVEL = 2
CLNT = 1
CLN = 2
CLL = 1
CLZ = 1
NELECT = 192.0

       N       E                     dE             d eps       ncg     rms          rms(c)
DAV:   6    -0.467271177317E+03    0.59284E-04   -0.99731E-04  2400   0.693E-02    0.461E-02
DAV:   7    -0.467271184625E+03   -0.73079E-05   -0.49919E-05  1024   0.219E-02
   1 F= -.46727118E+03 E0= -.46727118E+03  d E =-.196883E-13
the core state eigenenergies are
   1-  1s  -1806.1277  2s   -140.7600  2p    -96.4126

       N       E                     dE             d eps       ncg     rms          rms(c)
DAV:  10    -0.485599562665E+03   -0.21918E-03   -0.19230E-03  1856   0.117E-01    0.883E-02
DAV:  11    -0.485599532977E+03    0.29688E-04   -0.71002E-05  1072   0.331E-02
   1 F= -.48559953E+03 E0= -.48559953E+03  d E =-.201441E-18
```

VASP's list of core levels for the supercell without the hole has it at -96.4126 eV. So the hole adds (-485.600) − (-467.271) + (-96.413) + 0.347 = -114.394 eV to the level's depth.

A hole in Se2's 3d shell, on a 2×2×2 mesh. The settings with the hole are below, and then the last cycles without it and with it.

```
ENCUT = 450
LREAL = Auto
NBANDS = 104
ISMEAR = 0
SIGMA = 0.03
METAGGA = R2SCAN
ICORELEVEL = 2
CLNT = 2
CLN = 3
CLL = 2
CLZ = 1
NELECT = 192.0

       N       E                     dE             d eps       ncg     rms          rms(c)
DAV:   6    -0.467282879639E+03    0.64374E-04   -0.85550E-04  1920   0.618E-02    0.504E-02
DAV:   7    -0.467282887836E+03   -0.81967E-05   -0.52753E-05  1024   0.210E-02
   1 F= -.46728289E+03 E0= -.46728289E+03  d E =-.116999E-17
the core state eigenenergies are
  13-  1s -12569.9071  2s  -1623.9476  2p  -1431.8435  3s   -215.9981  3p   -154.6887
       3d    -52.9479

       N       E                     dE             d eps       ncg     rms          rms(c)
DAV:  13    -0.515262456868E+03    0.87503E-04   -0.21104E-04  1656   0.342E-02    0.131E-01
DAV:  14    -0.515262464773E+03   -0.79047E-05   -0.32875E-05  1088   0.161E-02
   1 F= -.51526246E+03 E0= -.51526246E+03  d E =-.127789E-10
```

VASP's list of core levels for the supercell without the hole has it at -52.9479 eV. So the hole adds (-515.262) − (-467.283) + (-52.948) + 0.347 = -100.581 eV to the level's depth.

| Site | Depth (eV) | Hole taken from | What it adds (eV) | Sum (eV) |
| --- | --- | --- | --- | --- |
| Si1 | 98.140 | Si1 | -114.394 | -16.254 |
| Se1 | 54.711 | Se2 | -100.581 | -45.870 |
| Se2 | 54.683 | Se2 | -100.581 | -45.898 |

### SiHg2Se4, a competing phase

Within 0.02 Å its space group is I-4, and its cell of 7 atoms has these vectors in Å, which fix x, y and z: a₁ = (-5.6823, 0.0000, 0.0000); a₂ = (0.0000, 5.6823, 0.0000); a₃ = (2.8411, -2.8411, -5.6100). Each atom's number in VASP's tables for this cell (a supercell has its own), its site and its fractional coordinates are:

```
  1 Si1   0.00000 0.00000 0.00000
  2 Se1   0.94340 0.87495 0.25625
  3 Se1   0.61871 0.05660 0.74375
  4 Se1   0.31285 0.38129 0.25625
  5 Se1   0.12505 0.68715 0.74375
  6 Hg1   0.75000 0.25000 0.50000
  7 Hg2   0.50000 0.50000 0.00000
```

(This table is printed above, under “NMR shieldings of Si3SnHgSe9, polymorph S58”.)

The ground state in r²SCAN, on a 5×5×4 mesh, where the highest filled level is at 2.6649 and the lowest empty one at 3.9128 eV. Its core levels, by atom, are:

```
       N       E                     dE             d eps       ncg     rms          rms(c)
DAV:   9    -0.167176614889E+03   -0.70180E-06   -0.49314E-07  2515   0.759E-03
   1 F= -.16717661E+03 E0= -.16717661E+03  d E =-.130480E-25

the core state eigenenergies are
   1-  1s  -1805.3082  2s   -139.9406  2p    -95.5932
   2-  1s -12569.3997  2s  -1623.4174  2p  -1431.3167  3s   -215.4220  3p   -154.1110
       3d    -52.3646
   3-  1s -12569.3997  2s  -1623.4174  2p  -1431.3166  3s   -215.4220  3p   -154.1110
       3d    -52.3645
   4-  1s -12569.3997  2s  -1623.4174  2p  -1431.3166  3s   -215.4220  3p   -154.1110
       3d    -52.3645
   5-  1s -12569.3997  2s  -1623.4174  2p  -1431.3166  3s   -215.4220  3p   -154.1110
       3d    -52.3645
   6-  1s -83356.8486  2s -14811.9932  2p -12779.8465  3s  -3530.6377  3p  -2941.9140
       3d  -2324.5303  4s   -783.7722  4p   -589.7074  4d   -359.2299  4f   -103.5176
   7-  1s -83356.9130  2s -14812.0537  2p -12779.9071  3s  -3530.6961  3p  -2941.9724
       3d  -2324.5888  4s   -783.8279  4p   -589.7626  4d   -359.2847  4f   -103.5720
```

The ground state in LAK, on a 5×5×4 mesh, where the highest filled level is at 2.8629 and the lowest empty one at 4.3364 eV. Its core levels, by atom, are:

```
       N       E                     dE             d eps       ncg     rms          rms(c)
DAV:  11     0.170000481028E+03   -0.34959E-06   -0.70700E-07  2300   0.103E-02
   1 F= 0.17000048E+03 E0= 0.17000048E+03  d E =-.128395E-19

the core state eigenenergies are
   1-  1s  -1807.9317  2s   -141.7718  2p    -97.0627
   2-  1s -12583.5138  2s  -1630.5137  2p  -1439.2328  3s   -218.7324  3p   -157.1225
       3d    -54.6140
   3-  1s -12583.5138  2s  -1630.5137  2p  -1439.2328  3s   -218.7324  3p   -157.1225
       3d    -54.6140
   4-  1s -12583.5138  2s  -1630.5137  2p  -1439.2327  3s   -218.7324  3p   -157.1225
       3d    -54.6140
   5-  1s -12583.5138  2s  -1630.5137  2p  -1439.2328  3s   -218.7324  3p   -157.1225
       3d    -54.6140
   6-  1s -83391.3871  2s -14833.8020  2p -12803.8440  3s  -3540.3571  3p  -2952.2204
       3d  -2336.1991  4s   -788.2957  4p   -594.1696  4d   -363.7559  4f   -107.4497
   7-  1s -83391.4590  2s -14833.8698  2p -12803.9119  3s  -3540.4228  3p  -2952.2861
       3d  -2336.2649  4s   -788.3583  4p   -594.2317  4d   -363.8175  4f   -107.5109
```

A level's depth is the highest filled level less its own energy:

| Site | Shell | Depth in r²SCAN (eV) | Depth in LAK (eV) |
| --- | --- | --- | --- |
| Si1 | 2p | 98.258 | 99.926 |
| Se1 | 3d | 55.029 | 57.477 |
| Hg1 | 4f | 106.183 | 110.313 |
| Hg2 | 4f | 106.237 | 110.374 |

Its holes are made in a supercell of 35 atoms, in which a hole's images lie at least 10.6 Å away. The electron leaves the cell, whose charge a uniform background cancels.

The charge's images are screened by the electrons' permittivity, which r²SCAN gives, for independent particles and at zero frequency, as:

```
  frequency dependent      REAL DIELECTRIC FUNCTION (independent particle, no local field effects) density-density
     E(ev)        X           Y           Z
  ------------------------------------------------
    0.000000    9.393752    9.393752    8.409370
```

Only the diagonal is shown and used.

With it, Ewald's sum for a point charge in this supercell gives 0.237 eV, which the images have taken off the hole's energy and is added back.

A hole in Si1's 2p shell, on a 3×3×3 mesh. The settings with the hole are below, and then the last cycles without it and with it.

```
ENCUT = 450
LREAL = Auto
NBANDS = 138
ISMEAR = 0
SIGMA = 0.03
METAGGA = R2SCAN
ICORELEVEL = 2
CLNT = 1
CLN = 2
CLL = 1
CLZ = 1
NELECT = 260.0

       N       E                     dE             d eps       ncg     rms          rms(c)
DAV:   5    -0.836421585509E+03   -0.17839E-03   -0.13581E-03  1988   0.121E-01    0.766E-02
DAV:   6    -0.836421581111E+03    0.43978E-05   -0.18131E-04  1574   0.318E-02
   1 F= -.83642158E+03 E0= -.83642158E+03  d E =-.328030E-16
the core state eigenenergies are
   1-  1s  -1806.1162  2s   -140.7496  2p    -96.4021

       N       E                     dE             d eps       ncg     rms          rms(c)
DAV:  11    -0.854849462653E+03   -0.36197E-04   -0.18289E-04  1604   0.380E-02    0.346E-02
DAV:  12    -0.854849462326E+03    0.32639E-06   -0.12649E-04  1304   0.279E-02
   1 F= -.85484946E+03 E0= -.85484946E+03  d E =-.194196E-14
```

VASP's list of core levels for the supercell without the hole has it at -96.4021 eV. So the hole adds (-854.849) − (-836.422) + (-96.402) + 0.237 = -114.593 eV to the level's depth.

A hole in Se1's 3d shell, on a 3×3×3 mesh. The settings with the hole are below, and then the last cycles without it and with it.

```
ENCUT = 450
LREAL = Auto
NBANDS = 138
ISMEAR = 0
SIGMA = 0.03
METAGGA = R2SCAN
ICORELEVEL = 2
CLNT = 2
CLN = 3
CLL = 2
CLZ = 1
NELECT = 260.0

       N       E                     dE             d eps       ncg     rms          rms(c)
DAV:   5    -0.836432634251E+03   -0.19361E-03   -0.13922E-03  4288   0.128E-01    0.731E-02
DAV:   6    -0.836432630862E+03    0.33892E-05   -0.13285E-04  3104   0.269E-02
   1 F= -.83643263E+03 E0= -.83643263E+03  d E =-.327042E-16
the core state eigenenergies are
   6-  1s -12570.2022  2s  -1624.2202  2p  -1432.1193  3s   -216.2252  3p   -154.9142
       3d    -53.1678

       N       E                     dE             d eps       ncg     rms          rms(c)
DAV:  12    -0.884595350270E+03   -0.73899E-04   -0.23513E-04  3576   0.387E-02    0.543E-02
DAV:  13    -0.884595336775E+03    0.13495E-04   -0.27619E-05  2608   0.154E-02
   1 F= -.88459534E+03 E0= -.88459534E+03  d E =-.763606E-16
```

VASP's list of core levels for the supercell without the hole has it at -53.1678 eV. So the hole adds (-884.595) − (-836.433) + (-53.168) + 0.237 = -101.093 eV to the level's depth.

A hole in Hg1's 4f shell, on a 3×3×3 mesh. The settings with the hole are below, and then the last cycles without it and with it.

```
ENCUT = 450
LREAL = Auto
NBANDS = 142
ISMEAR = 0
SIGMA = 0.03
NELECT = 268.0
METAGGA = R2SCAN
ICORELEVEL = 2
CLNT = 3
CLN = 4
CLL = 3
CLZ = 1

       N       E                     dE             d eps       ncg     rms          rms(c)
DAV:   5    -0.836356109961E+03    0.98396E-04   -0.20669E-03  1960   0.121E-01    0.117E-01
DAV:   6    -0.836356105174E+03    0.47878E-05   -0.28160E-04  1840   0.786E-02
   1 F= -.83635611E+03 E0= -.83635611E+03  d E =-.211953E-66
the core state eigenenergies are
  26-  1s -83357.4637  2s -14812.6223  2p -12780.4743  3s  -3531.2854  3p  -2942.5620
       3d  -2325.1762  4s   -784.4471  4p   -590.3851  4d   -359.9101  4f   -104.2006

       N       E                     dE             d eps       ncg     rms          rms(c)
DAV:  29    -0.123490203956E+04    0.14195E-03   -0.68944E-04  1984   0.124E-01    0.173E-01
DAV:  30    -0.123490204865E+04   -0.90903E-05   -0.14688E-04  1528   0.355E-02
   1 F= -.12349020E+04 E0= -.12349020E+04  d E =-.802667E-16
```

VASP's list of core levels for the supercell without the hole has it at -104.2006 eV. So the hole adds (-1234.902) − (-836.356) + (-104.201) + 0.237 = -502.509 eV to the level's depth.

| Site | Depth (eV) | Hole taken from | What it adds (eV) | Sum (eV) |
| --- | --- | --- | --- | --- |
| Si1 | 98.258 | Si1 | -114.593 | -16.334 |
| Se1 | 55.029 | Se1 | -101.093 | -46.064 |
| Hg1 | 106.183 | Hg1 | -502.509 | -396.327 |
| Hg2 | 106.237 | Hg1 | -502.509 | -396.272 |

### SnSe2, a competing phase

Within 0.02 Å its space group is P-3m1, and its cell of 3 atoms has these vectors in Å, which fix x, y and z: a₁ = (3.8359, 0.0000, 0.0000); a₂ = (-1.9180, 3.3220, 0.0000); a₃ = (0.0000, 0.0000, 6.2521). Each atom's number in VASP's tables for this cell (a supercell has its own), its site and its fractional coordinates are:

```
  1 Se1   0.66667 0.33333 0.74848
  2 Se1   0.33333 0.66667 0.25152
  3 Sn1   0.00000 0.00000 0.00000
```

| Site | Atoms in the cell | Neighbours (within 1.2 times either atom's nearest, as they are or scaled by covalent radii, with no atom but hydrogen between; a cation among anions lists only those) |
| --- | --- | --- |
| Se1 | 2 | 3 Sn at 2.72 Å |
| Sn1 | 1 | 6 Se at 2.72 Å |

The ground state in r²SCAN, on a 7×7×4 mesh, where the highest filled level is at 2.6759 and the lowest empty one at 3.7441 eV. Its core levels, by atom, are:

```
       N       E                     dE             d eps       ncg     rms          rms(c)
DAV:  10    -0.546443139786E+02   -0.22489E-06   -0.27589E-08  1016   0.482E-03
   1 F= -.54644314E+02 E0= -.54644314E+02  d E =-.503182E-19

the core state eigenenergies are
   1-  1s -12569.0740  2s  -1623.1013  2p  -1430.9998  3s   -215.1072  3p   -153.7967
       3d    -52.0526
   2-  1s -12569.0740  2s  -1623.1013  2p  -1430.9998  3s   -215.1072  3p   -153.7967
       3d    -52.0526
   3-  1s -29118.2881  2s  -4414.9443  2p  -3968.7556  3s   -857.1480  3p   -710.1237
       3d   -483.8538  4s   -134.3813  4p    -89.4591
```

The ground state in LAK, on a 7×7×4 mesh, where the highest filled level is at 2.8442 and the lowest empty one at 4.1365 eV. Its core levels, by atom, are:

```
       N       E                     dE             d eps       ncg     rms          rms(c)
DAV:  11     0.569376683028E+02   -0.52948E-06   -0.16714E-07   976   0.112E-02
   1 F= 0.56937668E+02 E0= 0.56937668E+02  d E =-.201994E-21

the core state eigenenergies are
   1-  1s -12583.2084  2s  -1630.2149  2p  -1438.9338  3s   -218.4323  3p   -156.8232
       3d    -54.3183
   2-  1s -12583.2084  2s  -1630.2149  2p  -1438.9338  3s   -218.4323  3p   -156.8232
       3d    -54.3183
   3-  1s -29140.0772  2s  -4426.8733  2p  -3981.7166  3s   -861.6051  3p   -714.6668
       3d   -488.8828  4s   -136.2484  4p    -91.2191
```

A level's depth is the highest filled level less its own energy:

| Site | Shell | Depth in r²SCAN (eV) | Depth in LAK (eV) |
| --- | --- | --- | --- |
| Se1 | 3d | 54.728 | 57.163 |
| Sn1 | 3d | 486.530 | 491.727 |

Its holes are made in a supercell of 36 atoms, in which a hole's images lie at least 9.9 Å away. The electron leaves the cell, whose charge a uniform background cancels.

The charge's images are screened by the electrons' permittivity, which r²SCAN gives, for independent particles and at zero frequency, as:

```
  frequency dependent      REAL DIELECTRIC FUNCTION (independent particle, no local field effects) density-density
     E(ev)        X           Y           Z          XY          YZ          ZX
  --------------------------------------------------------------------------------------------------------------
    0.000000   10.181370   10.181370    9.613083   -0.000000    0.000000   -0.000000
```

With it, Ewald's sum for a point charge in this supercell gives 0.210 eV, which the images have taken off the hole's energy and is added back.

A hole in Se1's 3d shell, on a 3×3×2 mesh. The settings with the hole are below, and then the last cycles without it and with it.

```
ENCUT = 450
LREAL = Auto
NBANDS = 104
ISMEAR = 0
SIGMA = 0.03
METAGGA = R2SCAN
ICORELEVEL = 2
CLNT = 1
CLN = 3
CLL = 2
CLZ = 1
NELECT = 192.0

       N       E                     dE             d eps       ncg     rms          rms(c)
DAV:   6    -0.656126901300E+03    0.42174E-04   -0.29574E-04  2352   0.437E-02    0.265E-02
DAV:   7    -0.656126906520E+03   -0.52196E-05   -0.87711E-05  1416   0.205E-02
   1 F= -.65612691E+03 E0= -.65612691E+03  d E =-.140459E-13
the core state eigenenergies are
   1-  1s -12569.1788  2s  -1623.2054  2p  -1431.1040  3s   -215.2093  3p   -153.8987
       3d    -52.1545

       N       E                     dE             d eps       ncg     rms          rms(c)
DAV:  12    -0.705489707466E+03   -0.83684E-04   -0.32332E-04  2240   0.439E-02    0.410E-02
DAV:  13    -0.705489694153E+03    0.13312E-04   -0.82853E-05  1448   0.398E-02
   1 F= -.70548969E+03 E0= -.70548969E+03  d E =-.570103E-11
```

VASP's list of core levels for the supercell without the hole has it at -52.1545 eV. So the hole adds (-705.490) − (-656.127) + (-52.154) + 0.210 = -101.307 eV to the level's depth.

A hole in Sn1's 3d shell, on a 3×3×2 mesh. The settings with the hole are below, and then the last cycles without it and with it.

```
ENCUT = 450
LREAL = Auto
NBANDS = 109
ISMEAR = 0
SIGMA = 0.03
NELECT = 202.0
METAGGA = R2SCAN
ICORELEVEL = 2
CLNT = 2
CLN = 3
CLL = 2
CLZ = 1

       N       E                     dE             d eps       ncg     rms          rms(c)
DAV:   6    -0.656078952985E+03    0.74849E-04   -0.29943E-04  2440   0.521E-02    0.357E-02
DAV:   7    -0.656078917259E+03    0.35726E-04   -0.63576E-05  1472   0.523E-02
   1 F= -.65607892E+03 E0= -.65607892E+03  d E =-.179353E-22
the core state eigenenergies are
  25-  1s -29118.3832  2s  -4415.0395  2p  -3968.8508  3s   -857.2432  3p   -710.2189
       3d   -483.9490  4s   -134.4762  4p    -89.5540

       N       E                     dE             d eps       ncg     rms          rms(c)
DAV:  12    -0.906601828117E+03   -0.79804E-04   -0.53742E-04  2938   0.773E-02    0.158E-01
DAV:  13    -0.906601808882E+03    0.19235E-04   -0.15835E-04  2242   0.970E-02
   1 F= -.90660181E+03 E0= -.90660181E+03  d E =-.117256E-22
```

VASP's list of core levels for the supercell without the hole has it at -483.9490 eV. So the hole adds (-906.602) − (-656.079) + (-483.949) + 0.210 = -734.262 eV to the level's depth.

| Site | Depth (eV) | Hole taken from | What it adds (eV) | Sum (eV) |
| --- | --- | --- | --- | --- |
| Se1 | 54.728 | Se1 | -101.307 | -46.579 |
| Sn1 | 486.530 | Sn1 | -734.262 | -247.732 |

### Shifts

The mean of Si's sums in SiSe2, weighted by atoms, is -16.254 eV. So Si1's line lies at -15.918 − (-16.254) = +0.34 eV from it. The column without the hole is the same difference of the depths alone, and the error bar is how much that changes in LAK.

| Element | Reference | Mean of its sums (eV) |
| --- | --- | --- |
| Si | SiSe2 | -16.254 |
| Se | SiSe2 | -45.884 |
| Sn | SnSe2 | -247.732 |
| Hg | SiHg2Se4 | -396.299 |

| Line | Phase | Site | Atoms | Reference | Shift (eV) | That shell's level, without the hole (eV) | Own hole |
| --- | --- | --- | --- | --- | --- | --- | --- |
| Si 2p | S64 | Si1 | 1 | SiSe2 | +0.34 ± 0.02 | +0.37 | no |
| Si 2p | S64 | Si2 | 1 | SiSe2 | +0.35 ± 0.01 | +0.39 | no |
| Si 2p | S64 | Si3 | 1 | SiSe2 | +0.42 ± 0.01 | +0.46 | yes |
| Si 2p | S64 | Si4 | 1 | SiSe2 | +0.33 ± 0.02 | +0.36 | no |
| Si 2p | S64 | Si5 | 1 | SiSe2 | +0.12 ± 0.01 | +0.22 | no |
| Si 2p | S64 | Si6 | 1 | SiSe2 | +0.04 ± 0.01 | +0.14 | yes |
| Si 2p | SiHg2Se4 | Si1 | 1 | SiSe2 | -0.08 ± 0.02 | +0.12 | yes |
| Se 3d | S64 | Se1 | 1 | SiSe2 | +0.29 ± 0.02 | +0.50 | yes |
| Se 3d | S64 | Se2 | 1 | SiSe2 | +0.23 ± 0.01 | +0.44 | no |
| Se 3d | S64 | Se3 | 1 | SiSe2 | +0.20 ± 0.02 | +0.41 | no |
| Se 3d | S64 | Se4 | 1 | SiSe2 | +0.39 ± 0.02 | +0.43 | no |
| Se 3d | S64 | Se5 | 1 | SiSe2 | +0.19 ± 0.02 | +0.40 | no |
| Se 3d | S64 | Se6 | 1 | SiSe2 | +0.22 ± 0.02 | +0.26 | no |
| Se 3d | S64 | Se7 | 1 | SiSe2 | +0.25 ± 0.02 | +0.47 | no |
| Se 3d | S64 | Se8 | 1 | SiSe2 | +0.24 ± 0.02 | +0.45 | no |
| Se 3d | S64 | Se9 | 1 | SiSe2 | +0.27 ± 0.03 | +0.48 | no |
| Se 3d | S64 | Se10 | 1 | SiSe2 | +0.04 ± 0.07 | +0.47 | yes |
| Se 3d | S64 | Se11 | 1 | SiSe2 | -0.32 ± 0.06 | -0.03 | no |
| Se 3d | S64 | Se12 | 1 | SiSe2 | +0.53 ± 0.01 | +0.76 | yes |
| Se 3d | S64 | Se13 | 1 | SiSe2 | +0.25 ± 0.01 | +0.46 | no |
| Se 3d | S64 | Se14 | 1 | SiSe2 | +0.19 ± 0.02 | +0.22 | no |
| Se 3d | S64 | Se15 | 1 | SiSe2 | +0.33 ± 0.01 | +0.37 | yes |
| Se 3d | S64 | Se16 | 1 | SiSe2 | -0.36 ± 0.06 | -0.07 | yes |
| Se 3d | S64 | Se17 | 1 | SiSe2 | +0.39 ± 0.01 | +0.62 | no |
| Se 3d | S64 | Se18 | 1 | SiSe2 | -0.05 ± 0.07 | +0.38 | no |
| Se 3d | SiSe2 | Se1 | 4 | SiSe2 | +0.01 ± 0.01 | +0.01 | no |
| Se 3d | SiSe2 | Se2 | 4 | SiSe2 | -0.01 ± 0.01 | -0.01 | yes |
| Se 3d | SiHg2Se4 | Se1 | 4 | SiSe2 | -0.18 ± 0.05 | +0.33 | yes |
| Se 3d | SnSe2 | Se1 | 2 | SiSe2 | -0.70 ± 0.06 | +0.03 | yes |
| Sn 3d | S64 | Sn1 | 1 | SnSe2 | +0.68 ± 0.05 | +0.51 | no |
| Sn 3d | S64 | Sn2 | 1 | SnSe2 | +0.71 ± 0.04 | +0.54 | yes |
| Hg 4f | S64 | Hg1 | 1 | SiHg2Se4 | +0.25 ± 0.02 | +0.14 | yes |
| Hg 4f | S64 | Hg2 | 1 | SiHg2Se4 | +0.34 ± 0.02 | +0.23 | no |
| Hg 4f | SiHg2Se4 | Hg1 | 1 | SiHg2Se4 | -0.03 ± <0.01 | -0.03 | yes |
| Hg 4f | SiHg2Se4 | Hg2 | 1 | SiHg2Se4 | +0.03 ± <0.01 | +0.03 | no |

The spacing of two elements' lines needs no valence top, and no correction for images while both holes stay compact, so its change from a competing phase is the surer mark. Its error bar is how much the same change, taken from the depths alone, differs in LAK.

| Lines | Phase | Competing phase | Difference of the mean sums (eV) | The same in the competing phase (eV) | Change (eV) |
| --- | --- | --- | --- | --- | --- |
| Se 3d − Si 2p | S64 | SiSe2 | -29.713 | -29.629 | -0.08 ± 0.03 |
| Se 3d − Si 2p | S64 | SiHg2Se4 | -29.713 | -29.729 | +0.02 ± 0.03 |
| Hg 4f − Si 2p | S64 | SiHg2Se4 | -380.016 | -379.965 | -0.05 ± 0.01 |
| Sn 3d − Se 3d | S64 | SnSe2 | -201.335 | -201.153 | -0.18 ± 0.08 |
| Hg 4f − Se 3d | S64 | SiHg2Se4 | -350.303 | -350.236 | -0.07 ± 0.05 |

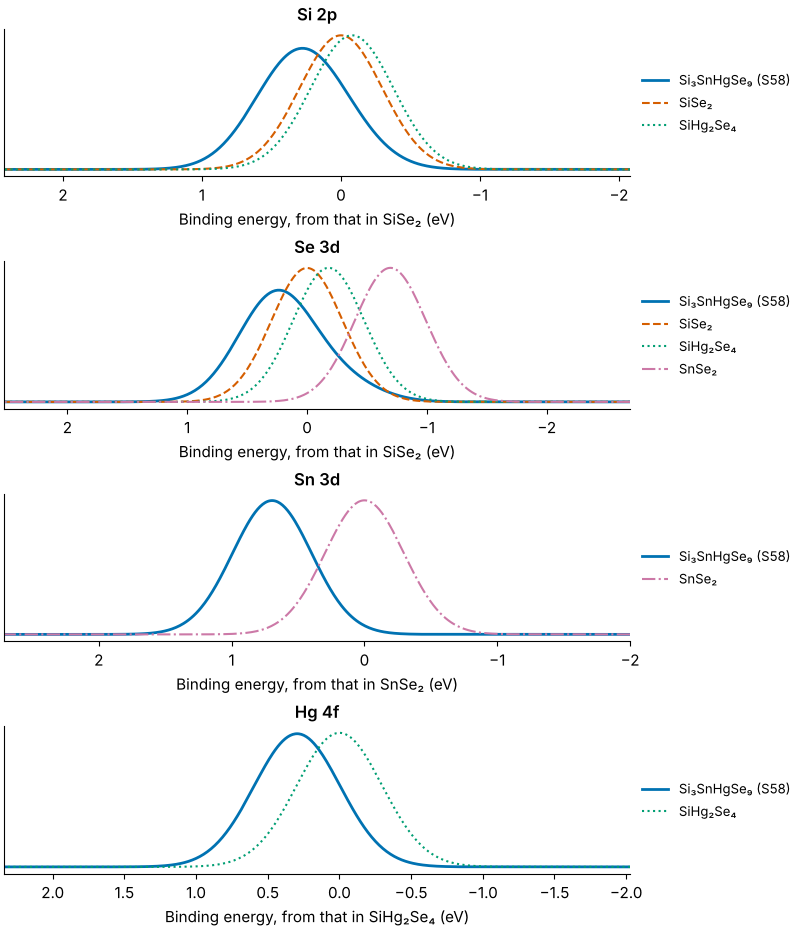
The core-level photoemission lines of Si3SnHgSe9 (S58) and of its competing phases, with a core hole, in r²SCAN. Each crystal's energies are counted from its own valence top, or Fermi level if it has no gap, so unless both are metals, an offset between two crystals' lines includes the difference between those zeros. Each panel's zero is the mean line of the phase that its axis names. Lines are drawn 0.7 eV wide, without spin–orbit partners or satellites.

Each is the whole time from the start to the converged result. Like runs can differ several times over from one machine to another.

```
```

## Valence photoemission of Si3SnHgSe9, polymorph S58

An X-ray ejects a valence electron from close to a nucleus, where its orbital is much as in the free atom. So the spectrum is the density of filled states, with each element's s, p, d and f parts weighted by that atomic shell's cross-section: I(E) = Σ (σ/s) × D(E), with s the share that is explained below. The weights fall at different rates as the photons harden, so two photon energies tell the orbitals apart.

The states are from r²SCAN, at a cutoff of 500 eV, on the structure that r²SCAN+rVV10 relaxed, and are repeated in LAK, a meta-GGA of another design, for an error bar. Their energies are Kohn–Sham levels, which put localised bands at too small a binding energy. Spin–orbit splitting, satellites, lifetimes and the angle of emission are left out. Spectra are broadened to 0.6 eV at half height.

A cross-section is for a whole electron, while D(E) counts only the part of each state that lies inside the atoms' spheres. So each cross-section is divided by the share of the free atom's orbital that lies inside the same sphere. That is rough where the share is small, as for a cation's empty outer shells.

Nothing bound by more than 34 eV is shown.

Polymorph S58, in its structure S64, has the space group P1 and 28 atoms in its cell.

For reference, SiSe2, SiHg2Se4 and SnSe2 are relaxed in the same way and put through the same calculation. They made up the lowest mixture of competing phases at 0 K in the learned potential of the structure search. DFT may favour another mixture, so a sample that split could hold other phases, with other spectra.

The cross-sections are calculated for free atoms in their ground configurations, in the Hartree–Fock–Slater model, without relativity. For each electron of a shell l they are σ = (4π²αω/3)[l R(l − 1)² + (l + 1) R(l + 1)²]/(2l + 1), with R the radial dipole integral to the continuum. Each orbital is given the cross-section of the element's outermost shell of that kind. Where the filled s or p shell beneath is in the valence too, states within 6 eV of that deep band's peak are given the deep shell's cross-section instead. A d or f part with no such shell in the valence is mostly the neighbours' tails, and gets no weight.

| Shell | Level in the free atom (eV) | Barns per electron at 1.5 keV | Barns per electron at 6 keV | Radius set for the sphere (Å) | Share inside it |
| --- | --- | --- | --- | --- | --- |
| Si 3s | -13.6 | 538 | 16.4 | 1.11 | 0.571 |
| Si 3p | -6.5 | 92.5 | 0.771 | 1.11 | 0.358 |
| Se 4s | -20.4 | 1070 | 63.6 | 1.2 | 0.805 |
| Se 4p | -9.6 | 695 | 18 | 1.2 | 0.602 |
| Sn 5s | -12.5 | 621 | 42.6 | 1.39 | 0.665 |
| Sn 5p | -6.0 | 393 | 17.3 | 1.39 | 0.398 |
| Sn 4d | -34.4 | 3640 | 48 | 1.39 | 0.995 |
| Hg 6s | -7.7 | 355 | 27.6 | 1.32 | 0.361 |
| Hg 6p | -3.6 | 130 | 9.32 | 1.32 | 0.107 |
| Hg 5d | -17.3 | 2990 | 113 | 1.32 | 0.955 |

### Si3SnHgSe9, polymorph S58, ordering S64

In r²SCAN, on a 5×5×2 mesh, the highest filled level is at 2.2355 eV. The settings and the last cycles are below, and then, as a sample of VASP's projections, those of the highest filled band at the first k-point. The atoms are 6 Si, 18 Se, 2 Sn, 2 Hg, in that order.

```
ENCUT = 500
ISMEAR = 0
SIGMA = 0.03
METAGGA = R2SCAN
LORBIT = 1
RWIGS = 1.11 1.2 1.39 1.32

       N       E                     dE             d eps       ncg     rms          rms(c)
DAV:   6    -0.470400363929E+03    0.16664E-03   -0.44634E-04 10784   0.120E-01    0.351E-02
DAV:   7    -0.470400338206E+03    0.25724E-04   -0.39554E-05  5680   0.483E-02
   1 F= -.47040034E+03 E0= -.47040034E+03  d E =-.661389E-84

band   100 # energy    2.23553142 # occ.  2.00000000
ion      s     py     pz     px    dxy    dyz    dz2    dxz  x2-y2  fy3x2   fxyz   fyz2    fz3   fxz2   fzx2    fx3    tot
    1  0.000  0.000  0.001  0.000  0.001  0.000  0.000  0.000  0.000  0.000  0.000  0.000  0.000  0.000  0.000  0.000  0.002
    2  0.000  0.000  0.000  0.000  0.000  0.000  0.000  0.000  0.000  0.000  0.000  0.000  0.000  0.000  0.000  0.000  0.000
    3  0.000  0.000  0.000  0.000  0.000  0.000  0.000  0.000  0.000  0.000  0.000  0.000  0.000  0.000  0.000  0.000  0.001
    4  0.000  0.000  0.000  0.000  0.000  0.001  0.000  0.000  0.000  0.000  0.000  0.000  0.000  0.000  0.000  0.000  0.002
    5  0.001  0.001  0.000  0.001  0.001  0.001  0.000  0.001  0.000  0.000  0.000  0.000  0.000  0.000  0.000  0.000  0.006
    6  0.000  0.001  0.000  0.001  0.001  0.002  0.001  0.000  0.000  0.000  0.000  0.000  0.000  0.000  0.000  0.000  0.007
    7  0.000  0.000  0.000  0.001  0.000  0.000  0.000  0.000  0.000  0.000  0.000  0.000  0.000  0.000  0.000  0.000  0.001
    8  0.000  0.001  0.001  0.001  0.000  0.000  0.000  0.000  0.000  0.000  0.000  0.000  0.000  0.000  0.000  0.000  0.003
    9  0.000  0.000  0.000  0.000  0.000  0.000  0.000  0.000  0.000  0.000  0.000  0.000  0.000  0.000  0.000  0.000  0.000
   10  0.000  0.004  0.000  0.000  0.000  0.000  0.000  0.000  0.000  0.000  0.000  0.000  0.000  0.000  0.000  0.000  0.004
   11  0.000  0.015  0.000  0.001  0.000  0.000  0.000  0.000  0.000  0.000  0.000  0.000  0.000  0.000  0.000  0.000  0.016
   12  0.000  0.003  0.001  0.000  0.000  0.000  0.000  0.000  0.000  0.000  0.000  0.000  0.000  0.000  0.000  0.000  0.005
   13  0.000  0.000  0.000  0.000  0.000  0.000  0.000  0.000  0.000  0.000  0.000  0.000  0.000  0.000  0.000  0.000  0.000
   14  0.000  0.001  0.001  0.001  0.000  0.000  0.000  0.000  0.000  0.000  0.000  0.000  0.000  0.000  0.000  0.000  0.002
   15  0.000  0.000  0.000  0.000  0.000  0.000  0.000  0.000  0.000  0.000  0.000  0.000  0.000  0.000  0.000  0.000  0.000
   16  0.002  0.032  0.004  0.001  0.000  0.000  0.000  0.000  0.000  0.000  0.000  0.000  0.000  0.000  0.000  0.000  0.038
   17  0.001  0.051  0.031  0.009  0.000  0.000  0.000  0.000  0.000  0.000  0.000  0.000  0.000  0.000  0.000  0.000  0.093
   18  0.000  0.004  0.001  0.000  0.000  0.000  0.000  0.000  0.000  0.000  0.000  0.000  0.000  0.000  0.000  0.000  0.005
   19  0.000  0.000  0.000  0.000  0.000  0.000  0.000  0.000  0.000  0.000  0.000  0.000  0.000  0.000  0.000  0.000  0.001
   20  0.000  0.021  0.003  0.000  0.000  0.000  0.000  0.000  0.000  0.000  0.000  0.000  0.000  0.000  0.000  0.000  0.025
   21  0.000  0.001  0.000  0.004  0.000  0.000  0.000  0.000  0.000  0.000  0.000  0.000  0.000  0.000  0.000  0.000  0.005
   22  0.000  0.033  0.078  0.046  0.000  0.000  0.000  0.000  0.000  0.000  0.000  0.000  0.000  0.000  0.000  0.000  0.157
   23  0.000  0.041  0.001  0.009  0.000  0.000  0.000  0.000  0.000  0.000  0.000  0.000  0.000  0.000  0.000  0.000  0.053
   24  0.002  0.050  0.060  0.005  0.000  0.000  0.000  0.000  0.000  0.000  0.000  0.000  0.000  0.000  0.000  0.000  0.117
   25  0.000  0.000  0.000  0.000  0.000  0.000  0.000  0.000  0.000  0.000  0.000  0.000  0.000  0.000  0.000  0.000  0.001
   26  0.000  0.000  0.000  0.000  0.000  0.000  0.000  0.000  0.000  0.000  0.000  0.000  0.000  0.000  0.000  0.000  0.001
   27  0.007  0.000  0.000  0.000  0.006  0.003  0.000  0.000  0.006  0.000  0.000  0.000  0.000  0.000  0.000  0.000  0.024
   28  0.001  0.002  0.002  0.000  0.008  0.001  0.003  0.000  0.000  0.000  0.000  0.000  0.000  0.000  0.000  0.000  0.017
tot    0.016  0.262  0.185  0.080  0.017  0.008  0.005  0.003  0.008  0.000  0.000  0.001  0.000  0.000  0.000  0.000  0.587
```

In LAK, on a 5×5×2 mesh, the highest filled level is at 2.3673 eV. The settings and the last cycles are below, and then, as a sample of VASP's projections, those of the highest filled band at the first k-point. The atoms are 6 Si, 18 Se, 2 Sn, 2 Hg, in that order.

```
ENCUT = 500
ISMEAR = 0
SIGMA = 0.03
METAGGA = LAK
LORBIT = 1
RWIGS = 1.11 1.2 1.39 1.32

       N       E                     dE             d eps       ncg     rms          rms(c)
DAV:   9     0.405344087447E+03    0.33120E-05   -0.49773E-04  9720   0.120E-01    0.136E-01
DAV:  10     0.405344079677E+03   -0.77693E-05   -0.55700E-05  5544   0.490E-02
   1 F= 0.40534408E+03 E0= 0.40534408E+03  d E =-.171892E-20

band   100 # energy    2.36734900 # occ.  2.00000000
ion      s     py     pz     px    dxy    dyz    dz2    dxz  x2-y2  fy3x2   fxyz   fyz2    fz3   fxz2   fzx2    fx3    tot
    1  0.000  0.000  0.001  0.000  0.001  0.000  0.000  0.000  0.000  0.000  0.000  0.000  0.000  0.000  0.000  0.000  0.002
    2  0.000  0.000  0.000  0.000  0.000  0.000  0.000  0.000  0.000  0.000  0.000  0.000  0.000  0.000  0.000  0.000  0.000
    3  0.000  0.000  0.000  0.000  0.000  0.000  0.000  0.000  0.000  0.000  0.000  0.000  0.000  0.000  0.000  0.000  0.001
    4  0.000  0.000  0.000  0.000  0.000  0.001  0.000  0.000  0.000  0.000  0.000  0.000  0.000  0.000  0.000  0.000  0.001
    5  0.000  0.001  0.000  0.002  0.002  0.001  0.000  0.001  0.000  0.000  0.000  0.000  0.000  0.000  0.000  0.000  0.008
    6  0.000  0.001  0.000  0.001  0.001  0.002  0.000  0.000  0.000  0.000  0.000  0.000  0.000  0.000  0.000  0.000  0.006
    7  0.000  0.000  0.000  0.000  0.000  0.000  0.000  0.000  0.000  0.000  0.000  0.000  0.000  0.000  0.000  0.000  0.001
    8  0.000  0.001  0.001  0.000  0.000  0.000  0.000  0.000  0.000  0.000  0.000  0.000  0.000  0.000  0.000  0.000  0.002
    9  0.000  0.000  0.000  0.000  0.000  0.000  0.000  0.000  0.000  0.000  0.000  0.000  0.000  0.000  0.000  0.000  0.000
   10  0.000  0.005  0.000  0.000  0.000  0.000  0.000  0.000  0.000  0.000  0.000  0.000  0.000  0.000  0.000  0.000  0.005
   11  0.001  0.019  0.000  0.001  0.000  0.000  0.000  0.000  0.000  0.000  0.000  0.000  0.000  0.000  0.000  0.000  0.021
   12  0.000  0.003  0.001  0.000  0.000  0.000  0.000  0.000  0.000  0.000  0.000  0.000  0.000  0.000  0.000  0.000  0.005
   13  0.000  0.000  0.000  0.000  0.000  0.000  0.000  0.000  0.000  0.000  0.000  0.000  0.000  0.000  0.000  0.000  0.000
   14  0.000  0.001  0.001  0.001  0.000  0.000  0.000  0.000  0.000  0.000  0.000  0.000  0.000  0.000  0.000  0.000  0.002
   15  0.000  0.000  0.000  0.000  0.000  0.000  0.000  0.000  0.000  0.000  0.000  0.000  0.000  0.000  0.000  0.000  0.000
   16  0.002  0.041  0.006  0.001  0.000  0.000  0.000  0.000  0.000  0.000  0.000  0.000  0.000  0.000  0.000  0.000  0.051
   17  0.001  0.061  0.044  0.013  0.000  0.000  0.000  0.000  0.000  0.000  0.000  0.000  0.000  0.000  0.000  0.000  0.119
   18  0.000  0.006  0.000  0.000  0.000  0.000  0.000  0.000  0.000  0.000  0.000  0.000  0.000  0.000  0.000  0.000  0.007
   19  0.000  0.000  0.000  0.000  0.000  0.000  0.000  0.000  0.000  0.000  0.000  0.000  0.000  0.000  0.000  0.000  0.001
   20  0.000  0.019  0.002  0.000  0.000  0.000  0.000  0.000  0.000  0.000  0.000  0.000  0.000  0.000  0.000  0.000  0.021
   21  0.000  0.001  0.000  0.003  0.000  0.000  0.000  0.000  0.000  0.000  0.000  0.000  0.000  0.000  0.000  0.000  0.004
   22  0.000  0.025  0.064  0.040  0.000  0.000  0.000  0.000  0.000  0.000  0.000  0.000  0.000  0.000  0.000  0.000  0.130
   23  0.000  0.037  0.001  0.008  0.000  0.000  0.000  0.000  0.000  0.000  0.000  0.000  0.000  0.000  0.000  0.000  0.047
   24  0.001  0.042  0.060  0.004  0.000  0.000  0.000  0.000  0.000  0.000  0.000  0.000  0.000  0.000  0.000  0.000  0.108
   25  0.000  0.000  0.000  0.000  0.000  0.000  0.000  0.000  0.000  0.000  0.000  0.000  0.000  0.000  0.000  0.000  0.001
   26  0.000  0.000  0.000  0.000  0.000  0.000  0.000  0.000  0.000  0.000  0.000  0.000  0.000  0.000  0.000  0.000  0.001
   27  0.007  0.000  0.000  0.000  0.005  0.003  0.000  0.000  0.006  0.000  0.000  0.000  0.000  0.000  0.000  0.000  0.022
   28  0.002  0.002  0.002  0.000  0.010  0.001  0.004  0.000  0.000  0.000  0.000  0.000  0.000  0.000  0.000  0.000  0.020
tot    0.016  0.265  0.184  0.077  0.018  0.008  0.005  0.002  0.008  0.000  0.000  0.001  0.000  0.001  0.000  0.000  0.586
```

The filled states of r²SCAN, per eV and atom, summed from VASP's projections with a Gaussian of standard deviation 0.15 eV, and the two spectra in barns per eV and atom, are below. Rows with next to no filled states are left out.

| Binding energy (eV) | Si s | Si p | Si d | Se s | Se p | Se d | Sn s | Sn p | Sn d | Hg s | Hg p | Hg d | At 1.5 keV | At 6 keV |
| --- | --- | --- | --- | --- | --- | --- | --- | --- | --- | --- | --- | --- | --- | --- |
| -0.2 | 0.000 | 0.000 | 0.000 | 0.000 | 0.010 | 0.000 | 0.000 | 0.000 | 0.000 | 0.000 | 0.000 | 0.000 | 52.5 | 1.46 |
| 0.0 | 0.000 | 0.001 | 0.001 | 0.001 | 0.083 | 0.000 | 0.000 | 0.000 | 0.000 | 0.000 | 0.001 | 0.003 | 150 | 4.14 |
| 0.2 | 0.000 | 0.002 | 0.004 | 0.002 | 0.235 | 0.001 | 0.000 | 0.001 | 0.001 | 0.001 | 0.002 | 0.008 | 291 | 8.01 |
| 0.4 | 0.001 | 0.003 | 0.007 | 0.003 | 0.359 | 0.002 | 0.000 | 0.001 | 0.002 | 0.001 | 0.003 | 0.010 | 422 | 11.6 |
| 0.6 | 0.001 | 0.004 | 0.009 | 0.003 | 0.411 | 0.002 | 0.001 | 0.002 | 0.002 | 0.001 | 0.004 | 0.010 | 501 | 13.8 |
| 0.8 | 0.001 | 0.006 | 0.009 | 0.004 | 0.414 | 0.002 | 0.001 | 0.003 | 0.003 | 0.002 | 0.006 | 0.011 | 530 | 14.7 |
| 1.0 | 0.001 | 0.007 | 0.008 | 0.006 | 0.394 | 0.002 | 0.001 | 0.005 | 0.003 | 0.002 | 0.007 | 0.012 | 529 | 14.8 |
| 1.2 | 0.001 | 0.009 | 0.009 | 0.007 | 0.396 | 0.002 | 0.001 | 0.006 | 0.003 | 0.002 | 0.005 | 0.011 | 513 | 14.4 |
| 1.4 | 0.002 | 0.011 | 0.009 | 0.008 | 0.361 | 0.002 | 0.001 | 0.006 | 0.002 | 0.002 | 0.005 | 0.010 | 484 | 13.7 |
| 1.6 | 0.002 | 0.014 | 0.008 | 0.009 | 0.324 | 0.002 | 0.001 | 0.007 | 0.002 | 0.002 | 0.005 | 0.010 | 451 | 12.9 |
| 1.8 | 0.002 | 0.016 | 0.007 | 0.010 | 0.298 | 0.002 | 0.001 | 0.012 | 0.002 | 0.003 | 0.006 | 0.011 | 421 | 12.2 |
| 2.0 | 0.001 | 0.020 | 0.006 | 0.011 | 0.268 | 0.002 | 0.001 | 0.016 | 0.002 | 0.003 | 0.004 | 0.008 | 396 | 11.6 |
| 2.2 | 0.002 | 0.025 | 0.006 | 0.012 | 0.256 | 0.002 | 0.001 | 0.017 | 0.002 | 0.003 | 0.003 | 0.006 | 390 | 11.4 |
| 2.4 | 0.002 | 0.035 | 0.006 | 0.015 | 0.287 | 0.003 | 0.001 | 0.019 | 0.002 | 0.004 | 0.002 | 0.007 | 399 | 11.7 |
| 2.6 | 0.002 | 0.038 | 0.006 | 0.015 | 0.281 | 0.003 | 0.002 | 0.019 | 0.002 | 0.005 | 0.002 | 0.008 | 393 | 11.6 |
| 2.8 | 0.002 | 0.035 | 0.005 | 0.013 | 0.236 | 0.003 | 0.001 | 0.018 | 0.001 | 0.004 | 0.002 | 0.008 | 365 | 10.8 |
| 3.0 | 0.001 | 0.035 | 0.004 | 0.011 | 0.215 | 0.003 | 0.001 | 0.018 | 0.001 | 0.004 | 0.002 | 0.008 | 337 | 10 |
| 3.2 | 0.002 | 0.038 | 0.004 | 0.012 | 0.206 | 0.003 | 0.001 | 0.016 | 0.001 | 0.004 | 0.002 | 0.009 | 321 | 9.6 |
| 3.4 | 0.002 | 0.042 | 0.003 | 0.013 | 0.198 | 0.003 | 0.002 | 0.012 | 0.001 | 0.006 | 0.002 | 0.009 | 311 | 9.32 |
| 3.6 | 0.002 | 0.046 | 0.003 | 0.011 | 0.187 | 0.003 | 0.003 | 0.012 | 0.001 | 0.005 | 0.001 | 0.007 | 308 | 9.22 |
| 3.8 | 0.002 | 0.054 | 0.003 | 0.011 | 0.204 | 0.004 | 0.003 | 0.015 | 0.002 | 0.006 | 0.001 | 0.007 | 317 | 9.55 |
| 4.0 | 0.003 | 0.055 | 0.002 | 0.012 | 0.204 | 0.004 | 0.002 | 0.016 | 0.001 | 0.012 | 0.001 | 0.010 | 331 | 10.1 |
| 4.2 | 0.003 | 0.057 | 0.002 | 0.013 | 0.200 | 0.004 | 0.002 | 0.015 | 0.001 | 0.014 | 0.001 | 0.013 | 340 | 10.5 |
| 4.4 | 0.003 | 0.065 | 0.002 | 0.013 | 0.209 | 0.004 | 0.002 | 0.014 | 0.001 | 0.010 | 0.001 | 0.016 | 335 | 10.4 |
| 4.6 | 0.002 | 0.056 | 0.002 | 0.011 | 0.182 | 0.004 | 0.001 | 0.013 | 0.001 | 0.010 | 0.001 | 0.016 | 303 | 9.65 |
| 4.8 | 0.002 | 0.034 | 0.001 | 0.008 | 0.122 | 0.002 | 0.001 | 0.007 | 0.000 | 0.019 | 0.001 | 0.018 | 243 | 8.18 |
| 5.0 | 0.002 | 0.018 | 0.001 | 0.005 | 0.072 | 0.001 | 0.000 | 0.003 | 0.000 | 0.024 | 0.000 | 0.017 | 169 | 6.03 |
| 5.2 | 0.001 | 0.006 | 0.000 | 0.002 | 0.029 | 0.000 | 0.000 | 0.001 | 0.000 | 0.012 | 0.000 | 0.008 | 94.9 | 3.56 |
| 5.4 | 0.000 | 0.001 | 0.000 | 0.000 | 0.005 | 0.000 | 0.000 | 0.000 | 0.000 | 0.002 | 0.000 | 0.002 | 61.5 | 2.37 |
| 5.6 | 0.001 | 0.000 | 0.000 | 0.002 | 0.002 | 0.000 | 0.000 | 0.000 | 0.000 | 0.000 | 0.000 | 0.007 | 135 | 5.21 |
| 5.8 | 0.011 | 0.001 | 0.000 | 0.015 | 0.015 | 0.000 | 0.003 | 0.000 | 0.000 | 0.000 | 0.000 | 0.062 | 411 | 15.8 |
| 6.0 | 0.027 | 0.002 | 0.000 | 0.033 | 0.037 | 0.001 | 0.010 | 0.001 | 0.000 | 0.001 | 0.000 | 0.205 | 970 | 37.1 |
| 6.2 | 0.033 | 0.004 | 0.000 | 0.040 | 0.053 | 0.002 | 0.019 | 0.001 | 0.000 | 0.002 | 0.000 | 0.530 | 1700 | 64.6 |
| 6.4 | 0.034 | 0.006 | 0.001 | 0.041 | 0.068 | 0.003 | 0.022 | 0.001 | 0.000 | 0.002 | 0.000 | 0.800 | 2140 | 81.2 |
| 6.6 | 0.025 | 0.006 | 0.001 | 0.030 | 0.063 | 0.003 | 0.016 | 0.001 | 0.000 | 0.003 | 0.000 | 0.655 | 1940 | 73.4 |
| 6.8 | 0.017 | 0.004 | 0.000 | 0.019 | 0.044 | 0.002 | 0.011 | 0.001 | 0.000 | 0.002 | 0.000 | 0.349 | 1310 | 49.6 |
| 7.0 | 0.026 | 0.003 | 0.000 | 0.024 | 0.039 | 0.002 | 0.015 | 0.001 | 0.000 | 0.001 | 0.000 | 0.114 | 741 | 28.4 |
| 7.2 | 0.050 | 0.003 | 0.001 | 0.039 | 0.060 | 0.003 | 0.023 | 0.001 | 0.000 | 0.002 | 0.000 | 0.072 | 457 | 17.8 |
| 7.4 | 0.048 | 0.002 | 0.001 | 0.031 | 0.055 | 0.003 | 0.027 | 0.001 | 0.000 | 0.001 | 0.000 | 0.048 | 346 | 13.6 |
| 7.6 | 0.054 | 0.002 | 0.000 | 0.023 | 0.053 | 0.003 | 0.030 | 0.001 | 0.000 | 0.001 | 0.000 | 0.025 | 296 | 11.6 |
| 7.8 | 0.088 | 0.003 | 0.000 | 0.026 | 0.074 | 0.005 | 0.032 | 0.002 | 0.000 | 0.002 | 0.000 | 0.025 | 263 | 10.2 |
| 8.0 | 0.065 | 0.002 | 0.000 | 0.018 | 0.055 | 0.004 | 0.030 | 0.001 | 0.000 | 0.001 | 0.000 | 0.013 | 196 | 7.6 |
| 8.2 | 0.020 | 0.001 | 0.000 | 0.006 | 0.018 | 0.001 | 0.016 | 0.000 | 0.000 | 0.000 | 0.000 | 0.002 | 102 | 4.01 |
| 8.4 | 0.002 | 0.000 | 0.000 | 0.001 | 0.003 | 0.000 | 0.003 | 0.000 | 0.000 | 0.000 | 0.000 | 0.000 | 34.8 | 1.4 |
| 12.2 | 0.000 | 0.000 | 0.000 | 0.008 | 0.000 | 0.000 | 0.000 | 0.000 | 0.000 | 0.000 | 0.000 | 0.000 | 87.1 | 5.02 |
| 12.4 | 0.001 | 0.003 | 0.001 | 0.109 | 0.001 | 0.000 | 0.000 | 0.000 | 0.000 | 0.001 | 0.001 | 0.002 | 292 | 16.8 |
| 12.6 | 0.002 | 0.014 | 0.003 | 0.458 | 0.004 | 0.000 | 0.000 | 0.004 | 0.002 | 0.002 | 0.001 | 0.005 | 621 | 35.8 |
| 12.8 | 0.003 | 0.024 | 0.005 | 0.782 | 0.007 | 0.000 | 0.001 | 0.008 | 0.004 | 0.002 | 0.001 | 0.004 | 884 | 51.1 |
| 13.0 | 0.004 | 0.025 | 0.005 | 0.733 | 0.007 | 0.000 | 0.004 | 0.005 | 0.003 | 0.002 | 0.001 | 0.003 | 899 | 52 |
| 13.2 | 0.008 | 0.015 | 0.003 | 0.482 | 0.006 | 0.000 | 0.010 | 0.002 | 0.001 | 0.001 | 0.001 | 0.003 | 719 | 41.6 |
| 13.4 | 0.015 | 0.008 | 0.001 | 0.330 | 0.006 | 0.000 | 0.012 | 0.001 | 0.001 | 0.001 | 0.001 | 0.002 | 504 | 29 |
| 13.6 | 0.015 | 0.004 | 0.001 | 0.208 | 0.004 | 0.000 | 0.007 | 0.001 | 0.001 | 0.001 | 0.000 | 0.001 | 323 | 18.4 |
| 13.8 | 0.007 | 0.001 | 0.000 | 0.067 | 0.002 | 0.000 | 0.002 | 0.000 | 0.000 | 0.000 | 0.000 | 0.000 | 211 | 11.9 |
| 14.0 | 0.021 | 0.001 | 0.000 | 0.125 | 0.004 | 0.000 | 0.003 | 0.001 | 0.001 | 0.000 | 0.000 | 0.000 | 192 | 10.7 |
| 14.2 | 0.026 | 0.001 | 0.000 | 0.159 | 0.005 | 0.000 | 0.005 | 0.001 | 0.001 | 0.000 | 0.000 | 0.000 | 201 | 11.1 |
| 14.4 | 0.016 | 0.001 | 0.000 | 0.088 | 0.003 | 0.000 | 0.003 | 0.000 | 0.000 | 0.000 | 0.000 | 0.000 | 198 | 10.9 |
| 14.6 | 0.033 | 0.002 | 0.000 | 0.147 | 0.006 | 0.000 | 0.001 | 0.000 | 0.000 | 0.000 | 0.000 | 0.000 | 199 | 10.9 |
| 14.8 | 0.031 | 0.001 | 0.000 | 0.139 | 0.006 | 0.000 | 0.001 | 0.000 | 0.000 | 0.000 | 0.000 | 0.000 | 167 | 9.09 |
| 15.0 | 0.007 | 0.000 | 0.000 | 0.032 | 0.001 | 0.000 | 0.000 | 0.000 | 0.000 | 0.000 | 0.000 | 0.000 | 89.7 | 4.89 |
| 15.2 | 0.000 | 0.000 | 0.000 | 0.002 | 0.000 | 0.000 | 0.000 | 0.000 | 0.000 | 0.000 | 0.000 | 0.000 | 28.1 | 1.53 |
| 21.8 | 0.000 | 0.000 | 0.000 | 0.000 | 0.000 | 0.000 | 0.000 | 0.000 | 0.004 | 0.000 | 0.000 | 0.000 | 422 | 5.56 |
| 22.0 | 0.000 | 0.000 | 0.000 | 0.000 | 0.000 | 0.000 | 0.000 | 0.000 | 0.151 | 0.000 | 0.000 | 0.000 | 1610 | 21.2 |
| 22.2 | 0.000 | 0.000 | 0.000 | 0.001 | 0.001 | 0.000 | 0.000 | 0.000 | 1.149 | 0.000 | 0.000 | 0.000 | 3370 | 44.4 |
| 22.4 | 0.000 | 0.000 | 0.000 | 0.003 | 0.001 | 0.000 | 0.000 | 0.000 | 1.689 | 0.000 | 0.000 | 0.000 | 3870 | 51.1 |
| 22.6 | 0.000 | 0.000 | 0.000 | 0.001 | 0.000 | 0.000 | 0.000 | 0.000 | 0.476 | 0.000 | 0.000 | 0.000 | 2440 | 32.3 |
| 22.8 | 0.000 | 0.000 | 0.000 | 0.000 | 0.000 | 0.000 | 0.000 | 0.000 | 0.025 | 0.000 | 0.000 | 0.000 | 846 | 11.2 |

The peaks at 1.5 keV are below. A peak's place in LAK is the energy that has the same share of the electrons above it.

| Phase | Binding energy (eV) | In LAK (eV) | Height (b/eV per atom) | Made of |
| --- | --- | --- | --- | --- |
| S64 | 0.9 ± <0.1 | 0.9 | 532 | Se p 87% |
| S64 | 6.4 ± <0.1 | 6.4 | 2140 | Hg d 92% |
| S64 | 12.9 ± <0.1 | 12.9 | 925 | Se s 94% |
| S64 | 22.3 ± 0.1 | 22.4 | 3890 | Sn d 100% |

### SiSe2, a competing phase

In r²SCAN, on a 5×5×4 mesh, the highest filled level is at 1.7390 eV. The settings and the last cycles are below, and then, as a sample of VASP's projections, those of the highest filled band at the first k-point. The atoms are 4 Si, 8 Se, in that order.

```
ENCUT = 500
ISMEAR = 0
SIGMA = 0.03
METAGGA = R2SCAN
LORBIT = 1
RWIGS = 1.11 1.2

       N       E                     dE             d eps       ncg     rms          rms(c)
DAV:   6    -0.155808537292E+03   -0.36695E-04   -0.25384E-04  4281   0.621E-02    0.304E-02
DAV:   7    -0.155808529877E+03    0.74147E-05   -0.98842E-06  2803   0.148E-02
   1 F= -.15580853E+03 E0= -.15580853E+03  d E =-.349270E-12

band    32 # energy    1.65496906 # occ.  2.00000000
ion      s     py     pz     px    dxy    dyz    dz2    dxz  x2-y2    tot
    1  0.000  0.000  0.000  0.000  0.000  0.000  0.004  0.002  0.003  0.010
    2  0.000  0.000  0.000  0.000  0.000  0.000  0.004  0.002  0.003  0.010
    3  0.000  0.000  0.000  0.000  0.000  0.000  0.004  0.002  0.003  0.010
    4  0.000  0.000  0.000  0.000  0.000  0.000  0.004  0.002  0.003  0.010
    5  0.000  0.000  0.042  0.029  0.000  0.000  0.000  0.000  0.000  0.072
    6  0.000  0.000  0.042  0.029  0.000  0.000  0.000  0.000  0.000  0.072
    7  0.000  0.000  0.042  0.029  0.000  0.000  0.000  0.000  0.000  0.072
    8  0.000  0.000  0.042  0.029  0.000  0.000  0.000  0.000  0.000  0.072
    9  0.000  0.000  0.039  0.027  0.000  0.000  0.000  0.000  0.000  0.068
   10  0.000  0.000  0.039  0.027  0.000  0.000  0.000  0.000  0.000  0.068
   11  0.000  0.000  0.039  0.027  0.000  0.000  0.000  0.000  0.000  0.068
   12  0.000  0.000  0.039  0.027  0.000  0.000  0.000  0.000  0.000  0.068
tot    0.001  0.001  0.327  0.226  0.000  0.002  0.019  0.008  0.012  0.596
```

In LAK, on a 5×5×4 mesh, the highest filled level is at 1.8243 eV. The settings and the last cycles are below, and then, as a sample of VASP's projections, those of the highest filled band at the first k-point. The atoms are 4 Si, 8 Se, in that order.

```
ENCUT = 500
ISMEAR = 0
SIGMA = 0.03
METAGGA = LAK
LORBIT = 1
RWIGS = 1.11 1.2

       N       E                     dE             d eps       ncg     rms          rms(c)
DAV:   7     0.969170703794E+02   -0.38750E-04   -0.90568E-05  3718   0.544E-02    0.665E-03
DAV:   8     0.969170724463E+02    0.20669E-05   -0.36691E-06  2220   0.918E-03
   1 F= 0.96917072E+02 E0= 0.96917072E+02  d E =-.441672E-16

band    32 # energy    1.76314279 # occ.  2.00000000
ion      s     py     pz     px    dxy    dyz    dz2    dxz  x2-y2    tot
    1  0.000  0.000  0.000  0.000  0.000  0.000  0.004  0.002  0.003  0.010
    2  0.000  0.000  0.000  0.000  0.000  0.000  0.004  0.002  0.003  0.010
    3  0.000  0.000  0.000  0.000  0.000  0.000  0.004  0.002  0.003  0.010
    4  0.000  0.000  0.000  0.000  0.000  0.000  0.004  0.002  0.003  0.010
    5  0.000  0.000  0.041  0.030  0.000  0.000  0.000  0.000  0.000  0.072
    6  0.000  0.000  0.041  0.030  0.000  0.000  0.000  0.000  0.000  0.072
    7  0.000  0.000  0.041  0.030  0.000  0.000  0.000  0.000  0.000  0.072
    8  0.000  0.000  0.041  0.030  0.000  0.000  0.000  0.000  0.000  0.072
    9  0.000  0.000  0.038  0.028  0.000  0.000  0.000  0.000  0.000  0.067
   10  0.000  0.000  0.038  0.028  0.000  0.000  0.000  0.000  0.000  0.067
   11  0.000  0.000  0.038  0.028  0.000  0.000  0.000  0.000  0.000  0.067
   12  0.000  0.000  0.038  0.028  0.000  0.000  0.000  0.000  0.000  0.067
tot    0.002  0.002  0.317  0.233  0.000  0.002  0.019  0.008  0.012  0.594
```

The filled states of r²SCAN, per eV and atom, summed from VASP's projections with a Gaussian of standard deviation 0.15 eV, and the two spectra in barns per eV and atom, are below. Rows with next to no filled states are left out.

| Binding energy (eV) | Si s | Si p | Si d | Se s | Se p | Se d | At 1.5 keV | At 6 keV |
| --- | --- | --- | --- | --- | --- | --- | --- | --- |
| -0.4 | 0.000 | 0.000 | 0.000 | 0.000 | 0.002 | 0.000 | 30.8 | 0.804 |
| -0.2 | 0.000 | 0.000 | 0.001 | 0.000 | 0.037 | 0.000 | 122 | 3.19 |
| 0.0 | 0.001 | 0.003 | 0.007 | 0.001 | 0.234 | 0.001 | 303 | 7.9 |
| 0.2 | 0.002 | 0.007 | 0.016 | 0.003 | 0.504 | 0.003 | 500 | 13.1 |
| 0.4 | 0.002 | 0.010 | 0.019 | 0.004 | 0.576 | 0.004 | 604 | 15.8 |
| 0.6 | 0.003 | 0.012 | 0.017 | 0.006 | 0.530 | 0.004 | 584 | 15.4 |
| 0.8 | 0.003 | 0.012 | 0.014 | 0.007 | 0.421 | 0.003 | 485 | 12.8 |
| 1.0 | 0.002 | 0.010 | 0.010 | 0.006 | 0.272 | 0.002 | 373 | 9.89 |
| 1.2 | 0.002 | 0.012 | 0.009 | 0.005 | 0.223 | 0.002 | 312 | 8.32 |
| 1.4 | 0.002 | 0.020 | 0.010 | 0.007 | 0.247 | 0.002 | 315 | 8.42 |
| 1.6 | 0.002 | 0.032 | 0.010 | 0.010 | 0.284 | 0.003 | 352 | 9.42 |
| 1.8 | 0.002 | 0.046 | 0.010 | 0.012 | 0.309 | 0.003 | 402 | 10.8 |
| 2.0 | 0.003 | 0.069 | 0.012 | 0.016 | 0.382 | 0.005 | 447 | 12 |
| 2.2 | 0.003 | 0.077 | 0.012 | 0.017 | 0.389 | 0.005 | 446 | 11.9 |
| 2.4 | 0.002 | 0.064 | 0.008 | 0.014 | 0.294 | 0.005 | 393 | 10.6 |
| 2.6 | 0.004 | 0.061 | 0.006 | 0.015 | 0.252 | 0.004 | 326 | 8.82 |
| 2.8 | 0.004 | 0.049 | 0.005 | 0.014 | 0.192 | 0.004 | 265 | 7.23 |
| 3.0 | 0.004 | 0.040 | 0.003 | 0.011 | 0.141 | 0.003 | 229 | 6.22 |
| 3.2 | 0.003 | 0.053 | 0.004 | 0.008 | 0.165 | 0.004 | 236 | 6.29 |
| 3.4 | 0.004 | 0.077 | 0.006 | 0.008 | 0.228 | 0.006 | 262 | 6.88 |
| 3.6 | 0.004 | 0.070 | 0.004 | 0.008 | 0.198 | 0.005 | 273 | 7.2 |
| 3.8 | 0.005 | 0.077 | 0.004 | 0.013 | 0.206 | 0.006 | 275 | 7.32 |
| 4.0 | 0.006 | 0.081 | 0.003 | 0.014 | 0.213 | 0.006 | 268 | 7.17 |
| 4.2 | 0.003 | 0.065 | 0.002 | 0.010 | 0.166 | 0.004 | 256 | 6.84 |
| 4.4 | 0.003 | 0.078 | 0.002 | 0.013 | 0.190 | 0.005 | 252 | 6.78 |
| 4.6 | 0.002 | 0.088 | 0.002 | 0.017 | 0.214 | 0.005 | 223 | 6.05 |
| 4.8 | 0.001 | 0.038 | 0.001 | 0.008 | 0.092 | 0.002 | 141 | 3.83 |
| 5.0 | 0.000 | 0.004 | 0.000 | 0.001 | 0.010 | 0.000 | 55.5 | 1.52 |
| 5.4 | 0.001 | 0.000 | 0.000 | 0.001 | 0.001 | 0.000 | 17 | 0.659 |
| 5.6 | 0.007 | 0.001 | 0.000 | 0.008 | 0.008 | 0.000 | 52.6 | 2.09 |
| 5.8 | 0.030 | 0.003 | 0.001 | 0.031 | 0.032 | 0.001 | 123 | 4.86 |
| 6.0 | 0.066 | 0.005 | 0.001 | 0.062 | 0.068 | 0.003 | 208 | 8.15 |
| 6.2 | 0.096 | 0.007 | 0.002 | 0.085 | 0.097 | 0.004 | 255 | 10 |
| 6.4 | 0.082 | 0.006 | 0.002 | 0.072 | 0.081 | 0.003 | 227 | 8.88 |
| 6.6 | 0.037 | 0.002 | 0.001 | 0.031 | 0.035 | 0.001 | 157 | 6.07 |
| 6.8 | 0.027 | 0.002 | 0.000 | 0.016 | 0.022 | 0.001 | 122 | 4.55 |
| 7.0 | 0.060 | 0.004 | 0.001 | 0.027 | 0.045 | 0.003 | 142 | 5.1 |
| 7.2 | 0.087 | 0.005 | 0.001 | 0.033 | 0.062 | 0.004 | 170 | 5.96 |
| 7.4 | 0.084 | 0.004 | 0.001 | 0.026 | 0.057 | 0.004 | 168 | 5.76 |
| 7.6 | 0.068 | 0.003 | 0.001 | 0.017 | 0.044 | 0.003 | 142 | 4.74 |
| 7.8 | 0.056 | 0.002 | 0.000 | 0.009 | 0.035 | 0.003 | 113 | 3.65 |
| 8.0 | 0.055 | 0.002 | 0.000 | 0.006 | 0.032 | 0.003 | 85.2 | 2.67 |
| 8.2 | 0.030 | 0.001 | 0.000 | 0.002 | 0.017 | 0.001 | 52.7 | 1.62 |
| 8.4 | 0.007 | 0.000 | 0.000 | 0.000 | 0.004 | 0.000 | 22.9 | 0.691 |
| 8.6 | 0.000 | 0.000 | 0.000 | 0.000 | 0.000 | 0.000 | 6.42 | 0.191 |
| 12.0 | 0.000 | 0.000 | 0.000 | 0.011 | 0.000 | 0.000 | 98.9 | 5.79 |
| 12.2 | 0.000 | 0.006 | 0.002 | 0.133 | 0.002 | 0.000 | 326 | 19.1 |
| 12.4 | 0.001 | 0.024 | 0.006 | 0.530 | 0.006 | 0.000 | 681 | 39.9 |
| 12.6 | 0.003 | 0.044 | 0.010 | 0.922 | 0.011 | 0.001 | 915 | 53.5 |
| 12.8 | 0.005 | 0.034 | 0.006 | 0.660 | 0.009 | 0.001 | 820 | 47.8 |
| 13.0 | 0.012 | 0.014 | 0.002 | 0.295 | 0.006 | 0.001 | 566 | 32.7 |
| 13.2 | 0.022 | 0.011 | 0.002 | 0.258 | 0.007 | 0.001 | 390 | 22.2 |
| 13.4 | 0.023 | 0.008 | 0.001 | 0.209 | 0.006 | 0.001 | 284 | 16 |
| 13.6 | 0.013 | 0.003 | 0.001 | 0.102 | 0.003 | 0.000 | 197 | 11 |
| 13.8 | 0.012 | 0.002 | 0.000 | 0.064 | 0.003 | 0.000 | 170 | 9.36 |
| 14.0 | 0.030 | 0.003 | 0.000 | 0.130 | 0.007 | 0.000 | 228 | 12.4 |
| 14.2 | 0.055 | 0.004 | 0.001 | 0.229 | 0.012 | 0.001 | 301 | 16.2 |
| 14.4 | 0.055 | 0.003 | 0.000 | 0.218 | 0.011 | 0.001 | 298 | 16.1 |
| 14.6 | 0.036 | 0.001 | 0.000 | 0.135 | 0.006 | 0.000 | 212 | 11.4 |
| 14.8 | 0.011 | 0.000 | 0.000 | 0.043 | 0.002 | 0.000 | 106 | 5.68 |
| 15.0 | 0.001 | 0.000 | 0.000 | 0.004 | 0.000 | 0.000 | 34.8 | 1.87 |

The peaks at 1.5 keV are below. A peak's place in LAK is the energy that has the same share of the electrons above it.

| Phase | Binding energy (eV) | In LAK (eV) | Height (b/eV per atom) | Made of |
| --- | --- | --- | --- | --- |
| SiSe2 | 0.5 ± <0.1 | 0.5 | 607 | Se p 98% |
| SiSe2 | 2.1 ± <0.1 | 2.1 | 454 | Se p 91% |
| SiSe2 | 3.8 ± <0.1 | 3.8 | 275 | Se p 86% |
| SiSe2 | 6.2 ± <0.1 | 6.2 | 255 | Se s 36%, Se p 35%, Si s 28% |
| SiSe2 | 7.3 ± <0.1 | 7.3 | 173 | Si s 42%, Se p 36%, Se s 21% |
| SiSe2 | 12.6 ± 0.1 | 12.5 | 915 | Se s 98% |
| SiSe2 | 14.3 ± <0.1 | 14.3 | 312 | Se s 82%, Si s 14% |

### SiHg2Se4, a competing phase

In r²SCAN, on a 6×6×5 mesh, the highest filled level is at 2.7995 eV. The settings and the last cycles are below, and then, as a sample of VASP's projections, those of the highest filled band at the first k-point. The atoms are 1 Si, 4 Se, 2 Hg, in that order.

```
ENCUT = 500
ISMEAR = 0
SIGMA = 0.03
METAGGA = R2SCAN
LORBIT = 1
RWIGS = 1.11 1.2 1.32

       N       E                     dE             d eps       ncg     rms          rms(c)
DAV:   5    -0.167182061211E+03   -0.28594E-05   -0.33994E-04  7670   0.141E-01    0.649E-02
DAV:   6    -0.167182055662E+03    0.55486E-05   -0.52770E-05  8411   0.784E-02
   1 F= -.16718206E+03 E0= -.16718206E+03  d E =-.280193E-46

band    34 # energy    2.70538737 # occ.  2.00000000
ion      s     py     pz     px    dxy    dyz    dz2    dxz  x2-y2  fy3x2   fxyz   fyz2    fz3   fxz2   fzx2    fx3    tot
    1  0.000  0.001  0.000  0.004  0.000  0.018  0.000  0.001  0.000  0.000  0.000  0.000  0.000  0.000  0.000  0.000  0.023
    2  0.000  0.010  0.003  0.079  0.000  0.000  0.000  0.000  0.000  0.000  0.000  0.000  0.000  0.000  0.000  0.000  0.093
    3  0.003  0.051  0.009  0.107  0.000  0.000  0.000  0.000  0.000  0.000  0.000  0.000  0.000  0.000  0.000  0.000  0.170
    4  0.000  0.010  0.003  0.079  0.000  0.000  0.000  0.000  0.000  0.000  0.000  0.000  0.000  0.000  0.000  0.000  0.093
    5  0.003  0.051  0.009  0.107  0.000  0.000  0.000  0.000  0.000  0.000  0.000  0.000  0.000  0.000  0.000  0.000  0.170
    6  0.000  0.001  0.000  0.009  0.000  0.040  0.000  0.000  0.000  0.000  0.000  0.000  0.000  0.000  0.000  0.000  0.051
    7  0.000  0.002  0.000  0.001  0.000  0.011  0.000  0.013  0.000  0.000  0.000  0.000  0.000  0.000  0.000  0.000  0.027
tot    0.006  0.125  0.023  0.385  0.000  0.069  0.000  0.014  0.001  0.001  0.000  0.000  0.000  0.000  0.000  0.001  0.626
```

In LAK, on a 6×6×5 mesh, the highest filled level is at 2.9953 eV. The settings and the last cycles are below, and then, as a sample of VASP's projections, those of the highest filled band at the first k-point. The atoms are 1 Si, 4 Se, 2 Hg, in that order.

```
ENCUT = 500
ISMEAR = 0
SIGMA = 0.03
METAGGA = LAK
LORBIT = 1
RWIGS = 1.11 1.2 1.32

       N       E                     dE             d eps       ncg     rms          rms(c)
DAV:   7     0.169997976089E+03   -0.20507E-04   -0.11387E-04  6403   0.585E-02    0.414E-02
DAV:   8     0.169997971644E+03   -0.44457E-05   -0.14515E-05  5283   0.387E-02
   1 F= 0.16999797E+03 E0= 0.16999797E+03  d E =-.901744E-88

band    34 # energy    2.90307154 # occ.  2.00000000
ion      s     py     pz     px    dxy    dyz    dz2    dxz  x2-y2  fy3x2   fxyz   fyz2    fz3   fxz2   fzx2    fx3    tot
    1  0.000  0.004  0.000  0.000  0.000  0.010  0.000  0.008  0.000  0.000  0.000  0.000  0.000  0.000  0.000  0.000  0.023
    2  0.002  0.040  0.002  0.123  0.000  0.000  0.000  0.000  0.000  0.000  0.000  0.000  0.000  0.000  0.000  0.000  0.167
    3  0.001  0.007  0.008  0.076  0.000  0.000  0.000  0.001  0.000  0.000  0.000  0.000  0.000  0.000  0.000  0.000  0.094
    4  0.002  0.040  0.002  0.123  0.000  0.000  0.000  0.000  0.000  0.000  0.000  0.000  0.000  0.000  0.000  0.000  0.167
    5  0.001  0.007  0.008  0.076  0.000  0.000  0.000  0.001  0.000  0.000  0.000  0.000  0.000  0.000  0.000  0.000  0.094
    6  0.000  0.003  0.000  0.007  0.000  0.019  0.000  0.022  0.000  0.000  0.000  0.000  0.000  0.000  0.000  0.000  0.051
    7  0.000  0.000  0.000  0.003  0.000  0.023  0.000  0.000  0.000  0.000  0.000  0.000  0.000  0.000  0.000  0.001  0.027
tot    0.006  0.100  0.021  0.409  0.001  0.052  0.000  0.031  0.001  0.001  0.000  0.000  0.000  0.001  0.000  0.001  0.623
```

The filled states of r²SCAN, per eV and atom, summed from VASP's projections with a Gaussian of standard deviation 0.15 eV, and the two spectra in barns per eV and atom, are below. Rows with next to no filled states are left out.

| Binding energy (eV) | Si s | Si p | Si d | Se s | Se p | Se d | Hg s | Hg p | Hg d | At 1.5 keV | At 6 keV |
| --- | --- | --- | --- | --- | --- | --- | --- | --- | --- | --- | --- |
| -0.2 | 0.000 | 0.000 | 0.000 | 0.000 | 0.009 | 0.000 | 0.000 | 0.000 | 0.001 | 68.8 | 2.13 |
| 0.0 | 0.000 | 0.001 | 0.001 | 0.001 | 0.080 | 0.000 | 0.000 | 0.004 | 0.010 | 212 | 6.58 |
| 0.2 | 0.001 | 0.002 | 0.005 | 0.004 | 0.281 | 0.001 | 0.001 | 0.013 | 0.038 | 425 | 13.2 |
| 0.4 | 0.001 | 0.004 | 0.006 | 0.005 | 0.419 | 0.002 | 0.003 | 0.022 | 0.058 | 587 | 18.4 |
| 0.6 | 0.001 | 0.004 | 0.005 | 0.005 | 0.390 | 0.002 | 0.004 | 0.024 | 0.053 | 623 | 19.6 |
| 0.8 | 0.001 | 0.004 | 0.005 | 0.005 | 0.328 | 0.002 | 0.005 | 0.021 | 0.043 | 599 | 19 |
| 1.0 | 0.001 | 0.005 | 0.005 | 0.005 | 0.344 | 0.002 | 0.006 | 0.023 | 0.046 | 599 | 19.1 |
| 1.2 | 0.001 | 0.007 | 0.006 | 0.006 | 0.378 | 0.003 | 0.007 | 0.026 | 0.052 | 614 | 19.7 |
| 1.4 | 0.002 | 0.008 | 0.006 | 0.007 | 0.357 | 0.003 | 0.007 | 0.024 | 0.050 | 601 | 19.3 |
| 1.6 | 0.002 | 0.009 | 0.005 | 0.008 | 0.328 | 0.003 | 0.007 | 0.023 | 0.046 | 543 | 17.5 |
| 1.8 | 0.001 | 0.008 | 0.004 | 0.006 | 0.255 | 0.002 | 0.006 | 0.019 | 0.038 | 453 | 14.7 |
| 2.0 | 0.001 | 0.008 | 0.004 | 0.004 | 0.178 | 0.002 | 0.004 | 0.014 | 0.027 | 375 | 12.2 |
| 2.2 | 0.001 | 0.011 | 0.004 | 0.005 | 0.192 | 0.002 | 0.007 | 0.015 | 0.030 | 342 | 11.3 |
| 2.4 | 0.001 | 0.015 | 0.003 | 0.007 | 0.174 | 0.002 | 0.010 | 0.012 | 0.027 | 338 | 11.4 |
| 2.6 | 0.001 | 0.024 | 0.003 | 0.012 | 0.161 | 0.002 | 0.017 | 0.008 | 0.027 | 363 | 12.5 |
| 2.8 | 0.002 | 0.038 | 0.003 | 0.021 | 0.206 | 0.003 | 0.023 | 0.008 | 0.043 | 413 | 14.3 |
| 3.0 | 0.001 | 0.045 | 0.002 | 0.022 | 0.213 | 0.003 | 0.023 | 0.008 | 0.050 | 444 | 15.4 |
| 3.2 | 0.001 | 0.043 | 0.002 | 0.016 | 0.181 | 0.003 | 0.018 | 0.007 | 0.045 | 457 | 15.6 |
| 3.4 | 0.001 | 0.057 | 0.002 | 0.015 | 0.222 | 0.004 | 0.015 | 0.008 | 0.058 | 478 | 16.1 |
| 3.6 | 0.002 | 0.063 | 0.002 | 0.017 | 0.248 | 0.004 | 0.014 | 0.010 | 0.068 | 448 | 15.1 |
| 3.8 | 0.002 | 0.029 | 0.001 | 0.010 | 0.125 | 0.002 | 0.011 | 0.005 | 0.037 | 329 | 11.4 |
| 4.0 | 0.002 | 0.007 | 0.000 | 0.007 | 0.049 | 0.001 | 0.018 | 0.001 | 0.015 | 219 | 8.26 |
| 4.2 | 0.003 | 0.006 | 0.001 | 0.009 | 0.058 | 0.001 | 0.036 | 0.001 | 0.018 | 206 | 8.53 |
| 4.4 | 0.003 | 0.008 | 0.001 | 0.010 | 0.070 | 0.001 | 0.047 | 0.001 | 0.025 | 282 | 12 |
| 4.6 | 0.004 | 0.018 | 0.001 | 0.015 | 0.135 | 0.003 | 0.094 | 0.002 | 0.055 | 388 | 16.5 |
| 4.8 | 0.003 | 0.021 | 0.002 | 0.015 | 0.155 | 0.003 | 0.110 | 0.002 | 0.065 | 418 | 17.8 |
| 5.0 | 0.002 | 0.013 | 0.001 | 0.009 | 0.090 | 0.002 | 0.062 | 0.001 | 0.045 | 340 | 14.4 |
| 5.2 | 0.001 | 0.009 | 0.000 | 0.004 | 0.055 | 0.001 | 0.037 | 0.001 | 0.032 | 243 | 10.1 |
| 5.4 | 0.001 | 0.004 | 0.000 | 0.002 | 0.027 | 0.001 | 0.017 | 0.000 | 0.021 | 259 | 10.3 |
| 5.6 | 0.007 | 0.001 | 0.000 | 0.007 | 0.013 | 0.000 | 0.005 | 0.000 | 0.066 | 619 | 23.7 |
| 5.8 | 0.024 | 0.002 | 0.000 | 0.024 | 0.034 | 0.001 | 0.010 | 0.001 | 0.297 | 1750 | 66.3 |
| 6.0 | 0.026 | 0.004 | 0.000 | 0.028 | 0.047 | 0.003 | 0.014 | 0.001 | 0.966 | 4010 | 151 |
| 6.2 | 0.012 | 0.007 | 0.001 | 0.023 | 0.060 | 0.005 | 0.011 | 0.001 | 2.470 | 6760 | 255 |
| 6.4 | 0.007 | 0.010 | 0.001 | 0.019 | 0.110 | 0.007 | 0.013 | 0.001 | 3.057 | 8280 | 311 |
| 6.6 | 0.004 | 0.013 | 0.001 | 0.011 | 0.153 | 0.008 | 0.014 | 0.002 | 2.768 | 7400 | 278 |
| 6.8 | 0.001 | 0.007 | 0.000 | 0.003 | 0.090 | 0.004 | 0.007 | 0.001 | 1.397 | 4680 | 176 |
| 7.0 | 0.000 | 0.001 | 0.000 | 0.000 | 0.015 | 0.001 | 0.001 | 0.000 | 0.220 | 1970 | 73.9 |
| 7.2 | 0.004 | 0.000 | 0.000 | 0.001 | 0.004 | 0.000 | 0.000 | 0.000 | 0.013 | 630 | 23.5 |
| 7.4 | 0.042 | 0.000 | 0.000 | 0.015 | 0.037 | 0.002 | 0.002 | 0.001 | 0.061 | 426 | 15.8 |
| 7.6 | 0.118 | 0.000 | 0.000 | 0.041 | 0.104 | 0.005 | 0.007 | 0.002 | 0.170 | 524 | 19.3 |
| 7.8 | 0.072 | 0.000 | 0.000 | 0.024 | 0.064 | 0.003 | 0.006 | 0.001 | 0.101 | 425 | 15.7 |
| 8.0 | 0.009 | 0.000 | 0.000 | 0.003 | 0.008 | 0.000 | 0.001 | 0.000 | 0.012 | 194 | 7.15 |
| 8.2 | 0.000 | 0.000 | 0.000 | 0.000 | 0.000 | 0.000 | 0.000 | 0.000 | 0.000 | 48.7 | 1.8 |
| 12.2 | 0.000 | 0.000 | 0.000 | 0.001 | 0.000 | 0.000 | 0.000 | 0.000 | 0.000 | 47.3 | 2.73 |
| 12.4 | 0.000 | 0.001 | 0.000 | 0.029 | 0.000 | 0.000 | 0.000 | 0.000 | 0.001 | 224 | 12.9 |
| 12.6 | 0.000 | 0.007 | 0.002 | 0.334 | 0.002 | 0.000 | 0.002 | 0.002 | 0.010 | 619 | 35.8 |
| 12.8 | 0.001 | 0.022 | 0.005 | 0.959 | 0.006 | 0.000 | 0.010 | 0.006 | 0.027 | 1020 | 59.2 |
| 13.0 | 0.001 | 0.022 | 0.004 | 0.939 | 0.006 | 0.000 | 0.012 | 0.006 | 0.024 | 1040 | 60.3 |
| 13.2 | 0.001 | 0.010 | 0.002 | 0.409 | 0.002 | 0.000 | 0.006 | 0.002 | 0.010 | 670 | 38.9 |
| 13.4 | 0.000 | 0.002 | 0.000 | 0.076 | 0.000 | 0.000 | 0.001 | 0.000 | 0.002 | 297 | 17.2 |
| 13.6 | 0.003 | 0.000 | 0.000 | 0.021 | 0.001 | 0.000 | 0.000 | 0.000 | 0.000 | 172 | 9.73 |
| 13.8 | 0.025 | 0.000 | 0.000 | 0.153 | 0.004 | 0.000 | 0.001 | 0.001 | 0.003 | 256 | 14.2 |
| 14.0 | 0.052 | 0.000 | 0.000 | 0.327 | 0.009 | 0.001 | 0.003 | 0.002 | 0.005 | 342 | 19 |
| 14.2 | 0.031 | 0.000 | 0.000 | 0.201 | 0.005 | 0.000 | 0.003 | 0.001 | 0.002 | 280 | 15.5 |
| 14.4 | 0.007 | 0.000 | 0.000 | 0.048 | 0.001 | 0.000 | 0.001 | 0.000 | 0.000 | 138 | 7.69 |
| 14.6 | 0.001 | 0.000 | 0.000 | 0.004 | 0.000 | 0.000 | 0.000 | 0.000 | 0.000 | 41.6 | 2.33 |

The peaks at 1.5 keV are below. A peak's place in LAK is the energy that has the same share of the electrons above it.

| Phase | Binding energy (eV) | In LAK (eV) | Height (b/eV per atom) | Made of |
| --- | --- | --- | --- | --- |
| SiHg2Se4 | 0.6 ± <0.1 | 0.6 | 623 | Se p 69%, Hg d 25% |
| SiHg2Se4 | 4.8 ± <0.1 | 4.8 | 418 | Hg d 40%, Se p 34%, Hg s 20% |
| SiHg2Se4 | 6.4 ± <0.1 | 6.4 | 8280 | Hg d 98% |
| SiHg2Se4 | 12.9 ± <0.1 | 12.9 | 1090 | Se s 92% |
| SiHg2Se4 | 14.0 ± <0.1 | 14.0 | 342 | Se s 84% |

### SnSe2, a competing phase

In r²SCAN, on a 8×8×5 mesh, the highest filled level is at 2.6914 eV. The settings and the last cycles are below, and then, as a sample of VASP's projections, those of the highest filled band at the first k-point. The atoms are 2 Se, 1 Sn, in that order.

```
ENCUT = 500
ISMEAR = 0
SIGMA = 0.03
METAGGA = R2SCAN
LORBIT = 1
RWIGS = 1.2 1.39

       N       E                     dE             d eps       ncg     rms          rms(c)
DAV:   8    -0.546463757099E+02    0.10510E-04   -0.23587E-06  1560   0.298E-02    0.169E-03
DAV:   9    -0.546463738367E+02    0.18732E-05   -0.27535E-07  1136   0.112E-02
   1 F= -.54646374E+02 E0= -.54646374E+02  d E =-.170730E-15

band    13 # energy    2.62289690 # occ.  2.00000000
ion      s     py     pz     px    dxy    dyz    dz2    dxz  x2-y2  fy3x2   fxyz   fyz2    fz3   fxz2   fzx2    fx3    tot
    1  0.011  0.000  0.268  0.000  0.000  0.000  0.000  0.000  0.000  0.000  0.000  0.000  0.000  0.000  0.000  0.000  0.280
    2  0.011  0.000  0.268  0.000  0.000  0.000  0.000  0.000  0.000  0.000  0.000  0.000  0.000  0.000  0.000  0.000  0.280
    3  0.000  0.000  0.063  0.000  0.000  0.000  0.000  0.000  0.000  0.006  0.000  0.000  0.005  0.000  0.000  0.000  0.073
tot    0.022  0.000  0.600  0.000  0.000  0.000  0.000  0.000  0.000  0.006  0.000  0.000  0.005  0.000  0.000  0.000  0.633
```

In LAK, on a 8×8×5 mesh, the highest filled level is at 2.8598 eV. The settings and the last cycles are below, and then, as a sample of VASP's projections, those of the highest filled band at the first k-point. The atoms are 2 Se, 1 Sn, in that order.

```
ENCUT = 500
ISMEAR = 0
SIGMA = 0.03
METAGGA = LAK
LORBIT = 1
RWIGS = 1.2 1.39

       N       E                     dE             d eps       ncg     rms          rms(c)
DAV:   8     0.569360879013E+02    0.25280E-04   -0.13525E-06  1396   0.427E-02    0.214E-03
DAV:   9     0.569360897190E+02    0.18177E-05   -0.10811E-06  1152   0.179E-02
   1 F= 0.56936090E+02 E0= 0.56936090E+02  d E =-.127124E-20

band    13 # energy    2.78916091 # occ.  2.00000000
ion      s     py     pz     px    dxy    dyz    dz2    dxz  x2-y2  fy3x2   fxyz   fyz2    fz3   fxz2   fzx2    fx3    tot
    1  0.011  0.000  0.267  0.000  0.000  0.000  0.000  0.000  0.000  0.000  0.000  0.000  0.000  0.000  0.000  0.000  0.278
    2  0.011  0.000  0.267  0.000  0.000  0.000  0.000  0.000  0.000  0.000  0.000  0.000  0.000  0.000  0.000  0.000  0.278
    3  0.000  0.000  0.060  0.000  0.000  0.000  0.000  0.000  0.000  0.006  0.000  0.000  0.005  0.000  0.000  0.000  0.071
tot    0.023  0.000  0.594  0.000  0.000  0.000  0.000  0.000  0.000  0.006  0.000  0.000  0.006  0.000  0.000  0.000  0.628
```

The filled states of r²SCAN, per eV and atom, summed from VASP's projections with a Gaussian of standard deviation 0.15 eV, and the two spectra in barns per eV and atom, are below. Rows with next to no filled states are left out.

| Binding energy (eV) | Se s | Se p | Se d | Sn s | Sn p | Sn d | Sn f | At 1.5 keV | At 6 keV |
| --- | --- | --- | --- | --- | --- | --- | --- | --- | --- |
| -0.4 | 0.000 | 0.002 | 0.000 | 0.000 | 0.000 | 0.000 | 0.000 | 40.6 | 1 |
| -0.2 | 0.000 | 0.045 | 0.000 | 0.000 | 0.001 | 0.002 | 0.000 | 158 | 3.9 |
| 0.0 | 0.001 | 0.260 | 0.001 | 0.000 | 0.004 | 0.012 | 0.002 | 388 | 9.56 |
| 0.2 | 0.002 | 0.559 | 0.001 | 0.000 | 0.006 | 0.027 | 0.004 | 642 | 15.8 |
| 0.4 | 0.003 | 0.634 | 0.002 | 0.002 | 0.010 | 0.031 | 0.004 | 789 | 19.6 |
| 0.6 | 0.006 | 0.592 | 0.003 | 0.003 | 0.022 | 0.027 | 0.004 | 823 | 20.8 |
| 0.8 | 0.009 | 0.613 | 0.004 | 0.005 | 0.034 | 0.028 | 0.004 | 785 | 20.2 |
| 1.0 | 0.008 | 0.494 | 0.004 | 0.005 | 0.041 | 0.021 | 0.004 | 668 | 17.5 |
| 1.2 | 0.006 | 0.336 | 0.003 | 0.003 | 0.034 | 0.012 | 0.003 | 504 | 13.4 |
| 1.4 | 0.004 | 0.217 | 0.002 | 0.001 | 0.025 | 0.007 | 0.002 | 377 | 10.2 |
| 1.6 | 0.003 | 0.204 | 0.002 | 0.001 | 0.035 | 0.006 | 0.002 | 339 | 9.45 |
| 1.8 | 0.006 | 0.253 | 0.003 | 0.003 | 0.054 | 0.006 | 0.003 | 364 | 10.5 |
| 2.0 | 0.009 | 0.257 | 0.003 | 0.004 | 0.064 | 0.005 | 0.003 | 406 | 12 |
| 2.2 | 0.011 | 0.306 | 0.004 | 0.002 | 0.090 | 0.005 | 0.003 | 439 | 13.2 |
| 2.4 | 0.011 | 0.280 | 0.004 | 0.001 | 0.090 | 0.004 | 0.003 | 447 | 13.5 |
| 2.6 | 0.011 | 0.276 | 0.004 | 0.002 | 0.086 | 0.005 | 0.002 | 442 | 13.4 |
| 2.8 | 0.009 | 0.281 | 0.004 | 0.004 | 0.089 | 0.005 | 0.002 | 428 | 13 |
| 3.0 | 0.008 | 0.260 | 0.004 | 0.004 | 0.090 | 0.004 | 0.002 | 384 | 11.7 |
| 3.2 | 0.007 | 0.179 | 0.003 | 0.002 | 0.064 | 0.003 | 0.001 | 315 | 9.68 |
| 3.4 | 0.009 | 0.134 | 0.002 | 0.001 | 0.050 | 0.003 | 0.000 | 262 | 8.11 |
| 3.6 | 0.009 | 0.143 | 0.002 | 0.001 | 0.054 | 0.004 | 0.000 | 249 | 7.71 |
| 3.8 | 0.007 | 0.150 | 0.002 | 0.001 | 0.057 | 0.003 | 0.000 | 259 | 8.02 |
| 4.0 | 0.008 | 0.172 | 0.002 | 0.000 | 0.069 | 0.003 | 0.000 | 269 | 8.36 |
| 4.2 | 0.009 | 0.164 | 0.002 | 0.000 | 0.069 | 0.002 | 0.000 | 251 | 7.89 |
| 4.4 | 0.008 | 0.124 | 0.001 | 0.000 | 0.053 | 0.001 | 0.000 | 197 | 6.24 |
| 4.6 | 0.004 | 0.068 | 0.001 | 0.000 | 0.029 | 0.000 | 0.000 | 122 | 3.89 |
| 4.8 | 0.001 | 0.020 | 0.000 | 0.000 | 0.009 | 0.000 | 0.000 | 57.9 | 1.91 |
| 5.0 | 0.001 | 0.003 | 0.000 | 0.001 | 0.001 | 0.000 | 0.000 | 28.5 | 1.15 |
| 5.2 | 0.007 | 0.005 | 0.000 | 0.010 | 0.000 | 0.000 | 0.000 | 33.9 | 1.77 |
| 5.4 | 0.017 | 0.011 | 0.000 | 0.024 | 0.000 | 0.000 | 0.000 | 61 | 3.33 |
| 5.6 | 0.022 | 0.016 | 0.000 | 0.035 | 0.000 | 0.000 | 0.000 | 104 | 5.72 |
| 5.8 | 0.044 | 0.036 | 0.001 | 0.080 | 0.000 | 0.001 | 0.000 | 156 | 8.57 |
| 6.0 | 0.052 | 0.045 | 0.001 | 0.102 | 0.000 | 0.001 | 0.000 | 187 | 10.3 |
| 6.2 | 0.035 | 0.033 | 0.001 | 0.082 | 0.000 | 0.000 | 0.000 | 194 | 10.8 |
| 6.4 | 0.041 | 0.044 | 0.002 | 0.125 | 0.001 | 0.001 | 0.001 | 203 | 11.3 |
| 6.6 | 0.034 | 0.041 | 0.002 | 0.117 | 0.001 | 0.001 | 0.000 | 214 | 12 |
| 6.8 | 0.024 | 0.041 | 0.002 | 0.122 | 0.001 | 0.001 | 0.000 | 245 | 13.7 |
| 7.0 | 0.030 | 0.076 | 0.005 | 0.234 | 0.001 | 0.001 | 0.000 | 285 | 16 |
| 7.2 | 0.022 | 0.074 | 0.005 | 0.231 | 0.000 | 0.001 | 0.000 | 256 | 14.4 |
| 7.4 | 0.005 | 0.025 | 0.002 | 0.082 | 0.000 | 0.000 | 0.000 | 150 | 8.41 |
| 7.6 | 0.000 | 0.002 | 0.000 | 0.008 | 0.000 | 0.000 | 0.000 | 53.4 | 3.01 |
| 11.6 | 0.010 | 0.000 | 0.000 | 0.000 | 0.000 | 0.000 | 0.000 | 146 | 8.2 |
| 11.8 | 0.194 | 0.001 | 0.000 | 0.002 | 0.003 | 0.005 | 0.000 | 453 | 25.5 |
| 12.0 | 0.756 | 0.004 | 0.000 | 0.009 | 0.012 | 0.019 | 0.001 | 833 | 47 |
| 12.2 | 0.814 | 0.004 | 0.000 | 0.007 | 0.017 | 0.017 | 0.001 | 989 | 56.1 |
| 12.4 | 0.591 | 0.004 | 0.000 | 0.006 | 0.020 | 0.007 | 0.002 | 886 | 50.7 |
| 12.6 | 0.536 | 0.005 | 0.000 | 0.011 | 0.021 | 0.003 | 0.002 | 693 | 40 |
| 12.8 | 0.280 | 0.003 | 0.000 | 0.012 | 0.011 | 0.001 | 0.001 | 495 | 28.8 |
| 13.0 | 0.225 | 0.004 | 0.000 | 0.021 | 0.008 | 0.001 | 0.000 | 358 | 21 |
| 13.2 | 0.191 | 0.004 | 0.000 | 0.022 | 0.006 | 0.001 | 0.000 | 282 | 16.6 |
| 13.4 | 0.126 | 0.003 | 0.000 | 0.020 | 0.003 | 0.000 | 0.000 | 236 | 14 |
| 13.6 | 0.154 | 0.003 | 0.000 | 0.028 | 0.003 | 0.000 | 0.000 | 213 | 12.7 |
| 13.8 | 0.122 | 0.003 | 0.000 | 0.025 | 0.002 | 0.000 | 0.000 | 183 | 10.9 |
| 14.0 | 0.092 | 0.002 | 0.000 | 0.021 | 0.001 | 0.000 | 0.000 | 131 | 7.82 |
| 14.2 | 0.035 | 0.001 | 0.000 | 0.008 | 0.000 | 0.000 | 0.000 | 70.2 | 4.21 |
| 14.4 | 0.004 | 0.000 | 0.000 | 0.001 | 0.000 | 0.000 | 0.000 | 25.4 | 1.52 |
| 21.2 | 0.000 | 0.000 | 0.000 | 0.000 | 0.000 | 0.002 | 0.000 | 924 | 12.2 |
| 21.4 | 0.000 | 0.000 | 0.000 | 0.000 | 0.000 | 0.173 | 0.000 | 4580 | 60.3 |
| 21.6 | 0.001 | 0.001 | 0.000 | 0.000 | 0.000 | 2.781 | 0.000 | 12400 | 163 |
| 21.8 | 0.006 | 0.004 | 0.001 | 0.000 | 0.000 | 8.236 | 0.000 | 18400 | 242 |
| 22.0 | 0.006 | 0.003 | 0.001 | 0.000 | 0.000 | 4.620 | 0.000 | 14900 | 197 |
| 22.2 | 0.001 | 0.000 | 0.000 | 0.000 | 0.000 | 0.502 | 0.000 | 6640 | 87.6 |
| 22.4 | 0.000 | 0.000 | 0.000 | 0.000 | 0.000 | 0.011 | 0.000 | 1620 | 21.4 |

The peaks at 1.5 keV are below. A peak's place in LAK is the energy that has the same share of the electrons above it.

| Phase | Binding energy (eV) | In LAK (eV) | Height (b/eV per atom) | Made of |
| --- | --- | --- | --- | --- |
| SnSe2 | 0.6 ± <0.1 | 0.6 | 823 | Se p 84%, Sn d 12% |
| SnSe2 | 2.4 ± <0.1 | 2.4 | 447 | Se p 73%, Sn p 19% |
| SnSe2 | 7.0 ± 0.1 | 6.9 | 285 | Sn s 62%, Se p 25%, Se s 12% |
| SnSe2 | 12.2 ± <0.1 | 12.2 | 989 | Se s 92% |
| SnSe2 | 21.8 ± 0.1 | 21.9 | 18400 | Sn d 100% |

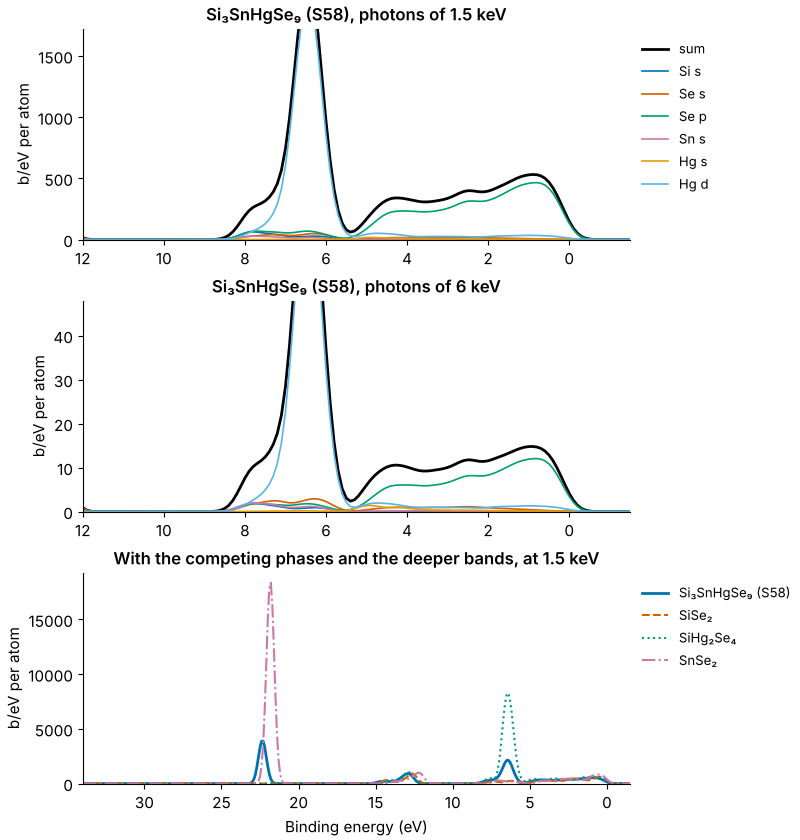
The valence photoemission of Si3SnHgSe9 (S58) in r²SCAN without spin–orbit coupling, by orbital at two photon energies, and beside its competing phases. Each crystal's energies are counted from its own valence top, or Fermi level if it has no gap, and lines are drawn 0.6 eV wide. The first two panels are scaled to the upper band, so a deeper peak may run off them.

Each is the whole time from the start to the converged result. Like runs can differ several times over from one machine to another.

```
```

## X-ray absorption at the K edges of Si3SnHgSe9, polymorph S58

At a K edge an X-ray lifts a 1s electron into the empty states that have p character at the same atom. The edge's place follows the atom's charge, and its shape the neighbours' arrangement, so it is a fingerprint of the site that needs no long-range order. An electron-loss spectrum at small angles has the same shape.

The hole pulls those states down, so it is put in. For each absorbing site a supercell is converged in r²SCAN at a cutoff of 450 eV, with the atoms held and one electron taken from that atom's 1s shell. With that density held, many more bands are found on a mesh at least as fine, and VASP sums the dipole transitions into the imaginary permittivity ε₂. It prints that multiplied by the factor CH_AMPLIFICATION, and the cross-section is σ = ωε₂V/c, with V the supercell's volume.

A transition's energy is the cost of making the hole, plus the empty level's own energy, which in a metal is counted from the Fermi level. That holds a constant of the absorber's PAW file, so only differences between crystals have meaning. The absorbing atom can have a fuller PAW file than the others, with its hole or without, so one supercell's energy and count of electrons can differ from one absorbing element to the next. The holes are made on sites that are picked to differ in the ground state's core levels and in neighbours, and each stands for the sites that are most like it in both. Quadrupole transitions, spin–orbit coupling, vibrations, multiplets and the hole's lifetime are left out.

Polymorph S58, in its structure S64, has the space group P1 and 28 atoms in its cell.

For reference, SiSe2, SiHg2Se4 and SnSe2 are relaxed in the same way and put through the same calculation. They made up the lowest mixture of competing phases at 0 K in the learned potential of the structure search. DFT may favour another mixture, so a sample that split could hold other phases, with other spectra.

### Si3SnHgSe9, polymorph S58, ordering S64

Within 0.02 Å its space group is P1, and its cell of 28 atoms has these vectors in Å, which fix x, y and z: a₁ = (6.7021, 0.0015, 0.0258); a₂ = (3.3343, 5.8407, -0.0037); a₃ = (2.2768, -1.2542, 19.4995). Each atom's number in VASP's tables for this cell (a supercell has its own), its site and its fractional coordinates are:

(This output is printed above, under “Field gradients at the nuclei of Si3SnHgSe9, polymorph S58”.)

(This table is printed above, under “NMR shieldings of Si3SnHgSe9, polymorph S58”.)

Its holes are made in a supercell of 84 atoms, in which a hole's images lie at least 11.6 Å away. The electron leaves the cell, whose charge a uniform background cancels.

With this electronic permittivity, from r²SCAN for independent particles, the images' energy is 0.181 eV.

```
  frequency dependent      REAL DIELECTRIC FUNCTION (independent particle, no local field effects) density-density
     E(ev)        X           Y           Z
  ------------------------------------------------
    0.000000    7.614583    7.388430    6.994206
```

Only the diagonal is shown and used.

A hole in Si3's 1s shell, on a 2×2×1 mesh. The settings with the hole are below, and then the last cycles without it and with it.

```
ENCUT = 450
LREAL = Auto
NBANDS = 263
ISMEAR = 0
SIGMA = 0.03
NELECT = 500.0
METAGGA = R2SCAN
ICORELEVEL = 2
CLNT = 1
CLN = 1
CLL = 0
CLZ = 1

       N       E                     dE             d eps       ncg     rms          rms(c)
DAV:   6    -0.141057129546E+04   -0.88025E-04   -0.12510E-03  2835   0.701E-02    0.962E-02
DAV:   7    -0.141057130439E+04   -0.89325E-05   -0.12342E-04  1410   0.253E-02
   1 F= -.14105713E+04 E0= -.14105713E+04  d E =-.203609-131
the core state eigenenergies are
   1-  1s  -1806.5213

       N       E                     dE             d eps       ncg     rms          rms(c)
DAV:  16    -0.185551562522E+04   -0.69904E-04   -0.13033E-03  2295   0.632E-02    0.827E-02
DAV:  17    -0.185551559770E+04    0.27526E-04   -0.47455E-05  1260   0.129E-02
   1 F= -.18555156E+04 E0= -.18555156E+04  d E =-.169736E-55
```

The transitions use 1560 bands on a 3×3×2 mesh, and are amplified 100000 times. These are VASP's rows round the strongest, with the energy in eV on its own scale and ε₂ along xx, yy and zz, cut of the off-diagonal columns, which aren't used:

```
   1791.013333833453      0.210150919311      0.679392374838      0.325270728893
   1791.051395632430      0.352295272237      0.525628574385      0.500074544784
   1791.089457431406      0.631618824040      0.489398022311      0.886254136660
   1791.127519230382      0.810339472678      0.358858764640      0.951713047552
   1791.165581029358      0.931833246104      0.251938896616      0.666205211004
   1791.203642828335      1.379505338000      0.378153446933      0.731949563156
   1791.241704627311      1.881692596746      0.571976788107      0.990169826760
   1791.279766426288      1.447811172552      0.436357410066      0.738580696035
   1791.317828225264      0.562800228456      0.163605150212      0.285986721758
   1791.355890024240      0.181512632214      0.076647830019      0.136823608965
   1791.393951823216      0.169302046834      0.114363493252      0.164871569579
   1791.432013622193      0.177492675198      0.140139343061      0.172470438956
   1791.470075421169      0.114626287662      0.098762608730      0.105336023306
```

In the strongest row the mean of xx, yy and zz is 1.15, so before any further broadening σ = 1791.2 eV × (1.15/100000) × 2288 Å³/(ħc = 1973.3 eV Å) = 2.38 Mb, as 1 Å² is 100 Mb. The table's scale differs from the bands' by a constant, and on theirs that row is at 4.56 eV.

With the PAW file's arbitrary constant, the hole changes the energy by (-1855.516) − (-1410.571) = -444.944 eV, and the lowest empty level is at 2.895 eV. So on the scale with that constant, which isn't the photon's energy, the transitions begin at -442.049 eV. This site stands for Si1, Si2, Si3, Si4.

A hole in Si6's 1s shell, on a 2×2×1 mesh. The settings with the hole are below, and then the last cycles without it and with it.

```
ENCUT = 450
LREAL = Auto
NBANDS = 263
ISMEAR = 0
SIGMA = 0.03
NELECT = 500.0
METAGGA = R2SCAN
ICORELEVEL = 2
CLNT = 1
CLN = 1
CLL = 0
CLZ = 1

       N       E                     dE             d eps       ncg     rms          rms(c)
DAV:   6    -0.141057046272E+04   -0.63765E-04   -0.12792E-03  2820   0.700E-02    0.881E-02
DAV:   7    -0.141057047063E+04   -0.79102E-05   -0.13701E-04  1500   0.255E-02
   1 F= -.14105705E+04 E0= -.14105705E+04  d E =-.264697E-11
the core state eigenenergies are
   1-  1s  -1806.1902

       N       E                     dE             d eps       ncg     rms          rms(c)
DAV:  16    -0.185591050362E+04   -0.43942E-04   -0.93176E-04  2370   0.582E-02    0.615E-02
DAV:  17    -0.185591047060E+04    0.33017E-04   -0.13659E-04  1365   0.257E-02
   1 F= -.18559105E+04 E0= -.18559105E+04  d E =-.577219-131
```

The transitions use 1560 bands on a 3×3×2 mesh, and are amplified 100000 times. These are VASP's rows round the strongest, with the energy in eV on its own scale and ε₂ along xx, yy and zz, cut of the off-diagonal columns, which aren't used:

```
   1791.881620452051      0.077754802398      0.415382846872      0.131582255764
   1791.919641423121      0.081645243898      0.425887041294      0.115951317400
   1791.957662394192      0.092727923168      0.412796934833      0.111458669537
   1791.995683365262      0.112342560941      0.514675184983      0.136706667260
   1792.033704336333      0.129602190636      0.652784875264      0.171412965961
   1792.071725307403      0.147488515385      0.834398040218      0.229299153629
   1792.109746278473      0.153690647754      0.997447120054      0.262929642929
   1792.147767249544      0.140537187661      0.756044548257      0.262484999466
   1792.185788220615      0.112057274283      0.379483159719      0.284298405769
   1792.223809191685      0.090497629507      0.199699069765      0.291875239504
   1792.261830162755      0.101679226076      0.172979236411      0.285051483661
   1792.299851133826      0.098626206189      0.212231798430      0.277933832918
   1792.337872104896      0.083005471362      0.268600660816      0.247035847195
```

In the strongest row the mean of xx, yy and zz is 0.471, so before any further broadening σ = 1792.1 eV × (0.471/100000) × 2288 Å³/(ħc = 1973.3 eV Å) = 0.98 Mb, as 1 Å² is 100 Mb. The table's scale differs from the bands' by a constant, and on theirs that row is at 5.43 eV.

With the PAW file's arbitrary constant, the hole changes the energy by (-1855.910) − (-1410.570) = -445.340 eV, and the lowest empty level is at 3.139 eV. So on the scale with that constant, which isn't the photon's energy, the transitions begin at -442.201 eV. This site stands for Si5, Si6.

A hole in Se1's 1s shell, on a 2×2×1 mesh. The settings with the hole are below, and then the last cycles without it and with it.

```
ENCUT = 450
LREAL = Auto
NBANDS = 259
ISMEAR = 0
SIGMA = 0.03
METAGGA = R2SCAN
ICORELEVEL = 2
CLNT = 2
CLN = 1
CLL = 0
CLZ = 1
NELECT = 492.0

       N       E                     dE             d eps       ncg     rms          rms(c)
DAV:   6    -0.141132732878E+04   -0.14129E-04   -0.85207E-04  2460   0.510E-02    0.902E-02
DAV:   7    -0.141132733727E+04   -0.84932E-05   -0.12373E-04  1365   0.234E-02
   1 F= -.14113273E+04 E0= -.14113273E+04  d E =-.342659E-15
the core state eigenenergies are
  19-  1s -12570.1915  2s  -1624.2177  2p  -1432.1160  3s   -216.2297  3p   -154.9192
       3d    -53.1749

       N       E                     dE             d eps       ncg     rms          rms(c)
DAV:  14    -0.110644580998E+04   -0.26440E-04   -0.14967E-03  2370   0.648E-02    0.159E-01
DAV:  15    -0.110644581475E+04   -0.47667E-05   -0.51940E-05  1350   0.128E-02
   1 F= -.11064458E+04 E0= -.11064458E+04  d E =-.417938E-12
```

The transitions use 1560 bands on a 3×3×2 mesh, and are amplified 6e+06 times. These are VASP's rows round the strongest, with the energy in eV on its own scale and ε₂ along xx, yy and zz, cut of the off-diagonal columns, which aren't used:

```
  12506.260445913602      0.072723851724      0.332087082560      0.129513868373
  12506.284704887330      0.060960801446      0.283103318364      0.107345424458
  12506.308963861058      0.086353312760      0.401403278858      0.141752309528
  12506.333222834786      0.199052881615      0.875611316500      0.298052432933
  12506.357481808514      0.372401672081      1.523452482789      0.506320669395
  12506.381740782243      0.506610749028      1.907604529744      0.608806572900
  12506.405999755971      0.551572687445      1.919654004492      0.572803392384
  12506.430258729699      0.534938425973      1.788830307517      0.497841055617
  12506.454517703427      0.462488951342      1.555677747179      0.418463898271
  12506.478776677155      0.324437672803      1.115490604144      0.298584825362
  12506.503035650883      0.166924417342      0.584274896210      0.156910711289
  12506.527294624611      0.058643438746      0.207451787000      0.055890681800
  12506.551553598340      0.013476979704      0.047939119901      0.012939906313
```

In the strongest row the mean of xx, yy and zz is 1.01, so before any further broadening σ = 12506.4 eV × (1.01/6e+06) × 2288 Å³/(ħc = 1973.3 eV Å) = 0.245 Mb, as 1 Å² is 100 Mb. The table's scale differs from the bands' by a constant, and on theirs that row is at 2.86 eV.

With the PAW file's arbitrary constant, the hole changes the energy by (-1106.446) − (-1411.327) = 304.882 eV, and the lowest empty level is at 2.704 eV. So on the scale with that constant, which isn't the photon's energy, the transitions begin at 307.586 eV. This site stands for Se1, Se2, Se3, Se5, Se7, Se8, Se9, Se13.

A hole in Se10's 1s shell, on a 2×2×1 mesh. The settings with the hole are below, and then the last cycles without it and with it.

```
ENCUT = 450
LREAL = Auto
NBANDS = 259
ISMEAR = 0
SIGMA = 0.03
METAGGA = R2SCAN
ICORELEVEL = 2
CLNT = 2
CLN = 1
CLL = 0
CLZ = 1
NELECT = 492.0

       N       E                     dE             d eps       ncg     rms          rms(c)
DAV:   6    -0.141132748829E+04   -0.14653E-04   -0.85712E-04  2460   0.510E-02    0.911E-02
DAV:   7    -0.141132749659E+04   -0.83085E-05   -0.12334E-04  1395   0.233E-02
   1 F= -.14113275E+04 E0= -.14113275E+04  d E =-.203982E-15
the core state eigenenergies are
  19-  1s -12570.1795  2s  -1624.2007  2p  -1432.0994  3s   -216.2139  3p   -154.9032
       3d    -53.1578

       N       E                     dE             d eps       ncg     rms          rms(c)
DAV:  17    -0.110670736241E+04   -0.45037E-04   -0.84095E-04  2355   0.471E-02    0.756E-02
DAV:  18    -0.110670734997E+04    0.12438E-04   -0.42752E-05  1260   0.148E-02
   1 F= -.11067073E+04 E0= -.11067073E+04  d E =-.306446E-20
```

The transitions use 1560 bands on a 3×3×2 mesh, and are amplified 6e+06 times. These are VASP's rows round the strongest, with the energy in eV on its own scale and ε₂ along xx, yy and zz, cut of the off-diagonal columns, which aren't used:

```
  12506.937219198157      0.470914645402      0.014351538136      0.011033477543
  12506.961470146962      0.477947605440      0.011747538851      0.011902000069
  12506.985721095765      0.348743922799      0.010046693002      0.008383300699
  12507.009972044571      0.301094546638      0.018016664214      0.005307455806
  12507.034222993374      0.549641080210      0.048781278671      0.006652899168
  12507.058473942179      1.011307722978      0.097690767873      0.011155391810
  12507.082724890983      1.314201210387      0.129200932005      0.014552389867
  12507.106975839788      1.271171919573      0.118085259992      0.015544514734
  12507.131226788591      1.069467048179      0.086349634022      0.016048044607
  12507.155477737397      0.816704918043      0.063219031020      0.016808262314
  12507.179728686200      0.492295226067      0.052371290346      0.022403413057
  12507.203979635005      0.209531366004      0.049394263670      0.045116883826
  12507.228230583809      0.070447963233      0.052057192867      0.089731692135
```

In the strongest row the mean of xx, yy and zz is 0.486, so before any further broadening σ = 12507.1 eV × (0.486/6e+06) × 2288 Å³/(ħc = 1973.3 eV Å) = 0.117 Mb, as 1 Å² is 100 Mb. The table's scale differs from the bands' by a constant, and on theirs that row is at 3.54 eV.

With the PAW file's arbitrary constant, the hole changes the energy by (-1106.707) − (-1411.327) = 304.620 eV, and the lowest empty level is at 3.315 eV. So on the scale with that constant, which isn't the photon's energy, the transitions begin at 307.935 eV. This site stands for Se10, Se18.

A hole in Se12's 1s shell, on a 2×2×1 mesh. The settings with the hole are below, and then the last cycles without it and with it.

```
ENCUT = 450
LREAL = Auto
NBANDS = 259
ISMEAR = 0
SIGMA = 0.03
METAGGA = R2SCAN
ICORELEVEL = 2
CLNT = 2
CLN = 1
CLL = 0
CLZ = 1
NELECT = 492.0

       N       E                     dE             d eps       ncg     rms          rms(c)
DAV:   6    -0.141132900379E+04   -0.12676E-04   -0.85249E-04  2460   0.509E-02    0.903E-02
DAV:   7    -0.141132901257E+04   -0.87750E-05   -0.12654E-04  1380   0.235E-02
   1 F= -.14113290E+04 E0= -.14113290E+04  d E =-.146143E-15
the core state eigenenergies are
  19-  1s -12570.4138  2s  -1624.4460  2p  -1432.3428  3s   -216.4893  3p   -155.1797
       3d    -53.4375

       N       E                     dE             d eps       ncg     rms          rms(c)
DAV:  15    -0.110622608640E+04    0.92938E-04   -0.52652E-04  2325   0.389E-02    0.101E-01
DAV:  16    -0.110622600953E+04    0.76870E-04   -0.44260E-04  2040   0.632E-02
   1 F= -.11062260E+04 E0= -.11062260E+04  d E =-.114975E-19
```

The transitions use 1560 bands on a 3×3×2 mesh, and are amplified 6e+06 times. These are VASP's rows round the strongest, with the energy in eV on its own scale and ε₂ along xx, yy and zz, cut of the off-diagonal columns, which aren't used:

```
  12507.120405362390      0.218654810120      0.254544243493      0.562826882961
  12507.144673467448      0.371757519969      0.417961136698      0.870418014391
  12507.168941572509      0.448068467997      0.532452769934      1.077173865532
  12507.193209677567      0.380243884114      0.500911689969      1.052280549817
  12507.217477782626      0.320935482269      0.459672832485      1.075580097515
  12507.241745887686      0.408706011885      0.531372613145      1.329943753014
  12507.266013992745      0.549678603151      0.591917649232      1.472004851678
  12507.290282097803      0.552594148895      0.500725570278      1.237052942736
  12507.314550202862      0.388873783152      0.319244757567      0.828214340396
  12507.338818307922      0.212891840607      0.169460039993      0.474397912787
  12507.363086412981      0.156959870690      0.094378471841      0.233203245633
  12507.387354518040      0.200022269196      0.092464655883      0.120596987119
  12507.411622623100      0.230144689674      0.160773475230      0.115798552654
```

In the strongest row the mean of xx, yy and zz is 0.871, so before any further broadening σ = 12507.3 eV × (0.871/6e+06) × 2288 Å³/(ħc = 1973.3 eV Å) = 0.211 Mb, as 1 Å² is 100 Mb. The table's scale differs from the bands' by a constant, and on theirs that row is at 3.72 eV.

With the PAW file's arbitrary constant, the hole changes the energy by (-1106.226) − (-1411.329) = 305.103 eV, and the lowest empty level is at 3.379 eV. So on the scale with that constant, which isn't the photon's energy, the transitions begin at 308.482 eV. This site stands for Se12, Se17.

A hole in Se15's 1s shell, on a 2×2×1 mesh. The settings with the hole are below, and then the last cycles without it and with it.

```
ENCUT = 450
LREAL = Auto
NBANDS = 259
ISMEAR = 0
SIGMA = 0.03
METAGGA = R2SCAN
ICORELEVEL = 2
CLNT = 2
CLN = 1
CLL = 0
CLZ = 1
NELECT = 492.0

       N       E                     dE             d eps       ncg     rms          rms(c)
DAV:   6    -0.141132876190E+04   -0.14058E-04   -0.85640E-04  2460   0.511E-02    0.907E-02
DAV:   7    -0.141132877036E+04   -0.84621E-05   -0.12425E-04  1380   0.234E-02
   1 F= -.14113288E+04 E0= -.14113288E+04  d E =-.223770E-15
the core state eigenenergies are
  19-  1s -12570.0171  2s  -1624.0548  2p  -1431.9510  3s   -216.1024  3p   -154.7929
       3d    -53.0517

       N       E                     dE             d eps       ncg     rms          rms(c)
DAV:  17    -0.110641257622E+04   -0.73221E-04   -0.98989E-04  2370   0.509E-02    0.849E-02
DAV:  18    -0.110641255879E+04    0.17434E-04   -0.78206E-05  1260   0.154E-02
   1 F= -.11064126E+04 E0= -.11064126E+04  d E =-.149467E-11
```

The transitions use 1560 bands on a 3×3×2 mesh, and are amplified 6e+06 times. These are VASP's rows round the strongest, with the energy in eV on its own scale and ε₂ along xx, yy and zz, cut of the off-diagonal columns, which aren't used:

```
  12507.406654909781      0.266446622775      0.778733662518      0.494798874302
  12507.430922918718      0.321521017315      0.924947151421      0.475180950867
  12507.455190927658      0.419812372480      1.230753956062      0.518631722590
  12507.479458936596      0.512274042048      1.535673062924      0.709998926744
  12507.503726945533      0.524266468270      1.594007230853      1.097574047712
  12507.527994954473      0.480947852987      1.484713707101      1.687292456356
  12507.552262963411      0.423778130602      1.339695607349      2.232996114492
  12507.576530972348      0.331723040579      1.082506941161      2.339089968842
  12507.600798981288      0.217422319792      0.733467169072      1.983594320453
  12507.625066990226      0.127615926007      0.439543825905      1.589660394297
  12507.649334999163      0.077167473844      0.269911271894      1.404205828710
  12507.673603008103      0.055013610753      0.205629680534      1.215083503242
  12507.697871017041      0.048058650257      0.202140854569      0.875518536016
```

In the strongest row the mean of xx, yy and zz is 1.33, so before any further broadening σ = 12507.6 eV × (1.33/6e+06) × 2288 Å³/(ħc = 1973.3 eV Å) = 0.322 Mb, as 1 Å² is 100 Mb. The table's scale differs from the bands' by a constant, and on theirs that row is at 4.01 eV.

With the PAW file's arbitrary constant, the hole changes the energy by (-1106.413) − (-1411.329) = 304.916 eV, and the lowest empty level is at 3.492 eV. So on the scale with that constant, which isn't the photon's energy, the transitions begin at 308.408 eV. This site stands for Se4, Se6, Se14, Se15.

A hole in Se16's 1s shell, on a 2×2×1 mesh. The settings with the hole are below, and then the last cycles without it and with it.

```
ENCUT = 450
LREAL = Auto
NBANDS = 259
ISMEAR = 0
SIGMA = 0.03
METAGGA = R2SCAN
ICORELEVEL = 2
CLNT = 2
CLN = 1
CLL = 0
CLZ = 1
NELECT = 492.0

       N       E                     dE             d eps       ncg     rms          rms(c)
DAV:   6    -0.141132778212E+04   -0.13379E-04   -0.85822E-04  2460   0.511E-02    0.908E-02
DAV:   7    -0.141132779035E+04   -0.82324E-05   -0.12559E-04  1380   0.236E-02
   1 F= -.14113278E+04 E0= -.14113278E+04  d E =-.182131E-15
the core state eigenenergies are
  19-  1s -12569.5908  2s  -1623.6246  2p  -1431.5216  3s   -215.6566  3p   -154.3466
       3d    -52.6040

       N       E                     dE             d eps       ncg     rms          rms(c)
DAV:  16    -0.110713339840E+04    0.12746E-03   -0.13908E-03  2640   0.811E-02    0.105E-01
DAV:  17    -0.110713344050E+04   -0.42100E-04   -0.69693E-04  2355   0.467E-02
   1 F= -.11071334E+04 E0= -.11071334E+04  d E =-.975243E-17
```

The transitions use 1560 bands on a 3×3×2 mesh, and are amplified 6e+06 times. These are VASP's rows round the strongest, with the energy in eV on its own scale and ε₂ along xx, yy and zz, cut of the off-diagonal columns, which aren't used:

```
  12506.969590972818      0.160333816257      0.294714345736      0.004637270957
  12506.993838326689      0.167636224810      0.358872388842      0.003074353378
  12507.018085680562      0.145561446517      0.318234650257      0.002114955030
  12507.042333034433      0.144741709178      0.264539435864      0.002340434991
  12507.066580388306      0.256116739225      0.366555775159      0.004636607545
  12507.090827742177      0.463758389105      0.609019597122      0.008083148787
  12507.115075096050      0.608507542956      0.780167799435      0.009485851092
  12507.139322449921      0.592013592017      0.772116333690      0.007640496257
  12507.163569803794      0.477413516226      0.659439975159      0.005373763678
  12507.187817157665      0.330241120274      0.481898931712      0.005192624728
  12507.212064511537      0.184697859917      0.268816746029      0.006751641978
  12507.236311865408      0.092892996531      0.109461134976      0.008965741285
  12507.260559219281      0.080766338142      0.037953202253      0.012867340461
```

In the strongest row the mean of xx, yy and zz is 0.466, so before any further broadening σ = 12507.1 eV × (0.466/6e+06) × 2288 Å³/(ħc = 1973.3 eV Å) = 0.113 Mb, as 1 Å² is 100 Mb. The table's scale differs from the bands' by a constant, and on theirs that row is at 3.57 eV.

With the PAW file's arbitrary constant, the hole changes the energy by (-1107.133) − (-1411.328) = 304.194 eV, and the lowest empty level is at 3.370 eV. So on the scale with that constant, which isn't the photon's energy, the transitions begin at 307.564 eV. This site stands for Se11, Se16.

A hole in Sn2's 1s shell, on a 2×2×1 mesh. The settings with the hole are below, and then the last cycles without it and with it.

```
ENCUT = 450
LREAL = Auto
NBANDS = 264
ISMEAR = 0
SIGMA = 0.03
NELECT = 502.0
METAGGA = R2SCAN
ICORELEVEL = 2
CLNT = 3
CLN = 1
CLL = 0
CLZ = 1

       N       E                     dE             d eps       ncg     rms          rms(c)
DAV:   6    -0.141129397025E+04    0.56512E-05   -0.14453E-03  3675   0.810E-02    0.918E-02
DAV:   7    -0.141129395610E+04    0.14149E-04   -0.13401E-04  1440   0.282E-02
   1 F= -.14112940E+04 E0= -.14112940E+04  d E =-.283765E-23
the core state eigenenergies are
  73-  1s -29119.4594  2s  -4416.1461  2p  -3969.9562  3s   -858.3473  3p   -711.3231
       3d   -485.0549  4s   -135.5715  4p    -90.6503

       N       E                     dE             d eps       ncg     rms          rms(c)
DAV:  17    -0.115476504336E+04    0.14542E-03   -0.12082E-03  3030   0.889E-02    0.398E-02
DAV:  18    -0.115476508619E+04   -0.42833E-04   -0.39022E-04  2190   0.483E-02
   1 F= -.11547651E+04 E0= -.11547651E+04  d E =-.212156E-06
```

The transitions use 1560 bands on a 3×3×2 mesh, and are amplified 3e+07 times. These are VASP's rows round the strongest, with the energy in eV on its own scale and ε₂ along xx, yy and zz, cut of the off-diagonal columns, which aren't used:

```
  29011.530531487137      1.135785652225      1.185102398675      0.143724172668
  29011.555312603010      0.930771430144      0.932520111754      0.197161531431
  29011.580093718887      0.781933855354      0.766629536565      0.254234799920
  29011.604874834760      0.820972299400      0.801719163742      0.376623241699
  29011.629655950634      0.953519167860      0.932891744048      0.610330841274
  29011.654437066507      1.045989037911      1.024767296669      0.887636015069
  29011.679218182380      1.045457514829      1.007072339692      1.049705162660
  29011.703999298254      0.963919580286      0.860324210168      0.989640719328
  29011.728780414127      0.835043107980      0.638682286771      0.798418909555
  29011.753561530000      0.707605307639      0.476905322342      0.744612007761
  29011.778342645877      0.643703850256      0.462304192202      1.013825290784
  29011.803123761751      0.642101851190      0.519510672347      1.445413558627
  29011.827904877624      0.682553865578      0.551311326762      1.639653871750
```

In the strongest row the mean of xx, yy and zz is 1.03, so before any further broadening σ = 29011.7 eV × (1.03/3e+07) × 2288 Å³/(ħc = 1973.3 eV Å) = 0.116 Mb, as 1 Å² is 100 Mb. The table's scale differs from the bands' by a constant, and on theirs that row is at 4.28 eV.

With the PAW file's arbitrary constant, the hole changes the energy by (-1154.765) − (-1411.294) = 256.529 eV, and the lowest empty level is at 2.359 eV. So on the scale with that constant, which isn't the photon's energy, the transitions begin at 258.888 eV. This site stands for Sn1, Sn2.

### SiSe2, a competing phase

Within 0.02 Å its space group is P21/c, and its cell of 12 atoms has these vectors in Å, which fix x, y and z: a₁ = (-1.4477, 0.0000, 5.9824); a₂ = (6.4619, 0.0000, 0.0512); a₃ = (0.0000, 8.2629, 0.0000). Each atom's number in VASP's tables for this cell (a supercell has its own), its site and its fractional coordinates are:

(This output is printed above, under “NMR shieldings of Si3SnHgSe9, polymorph S58”.)

(This table is printed above, under “NMR shieldings of Si3SnHgSe9, polymorph S58”.)

Its holes are made in a supercell of 36 atoms, in which a hole's images lie at least 9.9 Å away. The electron leaves the cell, whose charge a uniform background cancels.

With this electronic permittivity, from r²SCAN for independent particles, the images' energy is 0.347 eV.

(This output is printed above, under “Core-level photoemission of Si3SnHgSe9, polymorph S58”.)

A hole in Si1's 1s shell, on a 2×2×2 mesh. The settings with the hole are below, and then the last cycles without it and with it.

```
ENCUT = 450
LREAL = Auto
NBANDS = 108
ISMEAR = 0
SIGMA = 0.03
NELECT = 200.0
METAGGA = R2SCAN
ICORELEVEL = 2
CLNT = 1
CLN = 1
CLL = 0
CLZ = 1

       N       E                     dE             d eps       ncg     rms          rms(c)
DAV:   6    -0.466524191311E+03    0.52350E-04   -0.13110E-03  2208   0.867E-02    0.539E-02
DAV:   7    -0.466524198172E+03   -0.68608E-05   -0.79426E-05  1264   0.347E-02
   1 F= -.46652420E+03 E0= -.46652420E+03  d E =-.832114E-24
the core state eigenenergies are
   1-  1s  -1806.3699

       N       E                     dE             d eps       ncg     rms          rms(c)
DAV:  10    -0.911754992891E+03    0.97166E-05   -0.94423E-04  2160   0.138E-01    0.600E-02
DAV:  11    -0.911754977076E+03    0.15815E-04   -0.18185E-04  1648   0.601E-02
   1 F= -.91175498E+03 E0= -.91175498E+03  d E =-.680179E-86
```

The transitions use 640 bands on a 3×3×3 mesh, and are amplified 100000 times. These are VASP's rows round the strongest, with the energy in eV on its own scale and ε₂ along xx, yy and zz, cut of the off-diagonal columns, which aren't used:

```
   1790.744001454754      0.015243171779      0.006032555308      0.003359512105
   1790.781983536878      0.097908513493      0.039042505361      0.021718107157
   1790.819965619002      0.220997094326      0.097513408983      0.053673321355
   1790.857947701126      0.420332381837      0.278711425545      0.149775480678
   1790.895929783250      1.314668379368      1.022196613923      0.550928806454
   1790.933911865375      2.650179066927      2.179228144223      1.208867529649
   1790.971893947499      3.318893571229      2.654894304728      1.573962232416
   1791.009876029623      2.586816379843      1.676402005191      1.166739112589
   1791.047858111747      1.884579277257      0.777128002239      0.815350403224
   1791.085840193871      2.079813326907      0.738525548449      0.918377693200
   1791.123822275995      1.727927686920      0.650045275651      0.928911278462
   1791.161804358120      0.884295368752      0.400273220965      0.928734226092
   1791.199786440244      0.428558245121      0.284516611980      0.924183799905
```

In the strongest row the mean of xx, yy and zz is 2.52, so before any further broadening σ = 1791.0 eV × (2.52/100000) × 960 Å³/(ħc = 1973.3 eV Å) = 2.19 Mb, as 1 Å² is 100 Mb. The table's scale differs from the bands' by a constant, and on theirs that row is at 4.29 eV.

With the PAW file's arbitrary constant, the hole changes the energy by (-911.755) − (-466.524) = -445.231 eV, and the lowest empty level is at 3.414 eV. So on the scale with that constant, which isn't the photon's energy, the transitions begin at -441.817 eV. This site stands for Si1.

A hole in Se2's 1s shell, on a 2×2×2 mesh. The settings with the hole are below, and then the last cycles without it and with it.

```
ENCUT = 450
LREAL = Auto
NBANDS = 104
ISMEAR = 0
SIGMA = 0.03
METAGGA = R2SCAN
ICORELEVEL = 2
CLNT = 2
CLN = 1
CLL = 0
CLZ = 1
NELECT = 192.0

       N       E                     dE             d eps       ncg     rms          rms(c)
DAV:   6    -0.467282879639E+03    0.64374E-04   -0.85550E-04  1920   0.618E-02    0.504E-02
DAV:   7    -0.467282887836E+03   -0.81967E-05   -0.52753E-05  1024   0.210E-02
   1 F= -.46728289E+03 E0= -.46728289E+03  d E =-.116999E-17
the core state eigenenergies are
  13-  1s -12569.9071  2s  -1623.9476  2p  -1431.8435  3s   -215.9981  3p   -154.6887
       3d    -52.9479

       N       E                     dE             d eps       ncg     rms          rms(c)
DAV:  15    -0.162595833120E+03   -0.38300E-05   -0.43732E-04  2024   0.542E-02    0.209E-02
DAV:  16    -0.162595841146E+03   -0.80261E-05   -0.12432E-04  1280   0.280E-02
   1 F= -.16259584E+03 E0= -.16259584E+03  d E =-.697546E-14
```

The transitions use 640 bands on a 3×3×3 mesh, and are amplified 6e+06 times. These are VASP's rows round the strongest, with the energy in eV on its own scale and ε₂ along xx, yy and zz, cut of the off-diagonal columns, which aren't used:

```
  12507.596862300874      0.007636187167      0.082378313775      0.168082182113
  12507.621118502078      0.026416009057      0.286717295902      0.596941274134
  12507.645374703285      0.065668264189      0.703771805742      1.521791998926
  12507.669630904489      0.129545208848      1.312792166031      2.991927613844
  12507.693887105695      0.219297038514      1.998679138038      4.762945090611
  12507.718143306900      0.317847878525      2.538993648771      6.094347315103
  12507.742399508106      0.388707334819      2.643166208427      6.030101981271
  12507.766655709313      0.439846073058      2.286337234953      4.513110815514
  12507.790911910517      0.553665278893      1.899505947226      2.729765816955
  12507.815168111723      0.807657684003      1.973242132180      1.934862622010
  12507.839424312928      1.195326802287      2.534889212424      2.363335091742
  12507.863680514134      1.598638927499      3.149776049793      3.228994966912
  12507.887936715339      1.782950563735      3.304107410933      3.479928907457
```

In the strongest row the mean of xx, yy and zz is 3.02, so before any further broadening σ = 12507.7 eV × (3.02/6e+06) × 960 Å³/(ħc = 1973.3 eV Å) = 0.306 Mb, as 1 Å² is 100 Mb. The table's scale differs from the bands' by a constant, and on theirs that row is at 4.20 eV.

With the PAW file's arbitrary constant, the hole changes the energy by (-162.596) − (-467.283) = 304.687 eV, and the lowest empty level is at 4.120 eV. So on the scale with that constant, which isn't the photon's energy, the transitions begin at 308.808 eV. This site stands for Se1, Se2.

### SiHg2Se4, a competing phase

Within 0.02 Å its space group is I-4, and its cell of 7 atoms has these vectors in Å, which fix x, y and z: a₁ = (-5.6823, 0.0000, 0.0000); a₂ = (0.0000, 5.6823, 0.0000); a₃ = (2.8411, -2.8411, -5.6100). Each atom's number in VASP's tables for this cell (a supercell has its own), its site and its fractional coordinates are:

```
  1 Si1   0.00000 0.00000 0.00000
  2 Se1   0.94340 0.87495 0.25625
  3 Se1   0.61871 0.05660 0.74375
  4 Se1   0.31285 0.38129 0.25625
  5 Se1   0.12505 0.68715 0.74375
  6 Hg1   0.75000 0.25000 0.50000
  7 Hg2   0.50000 0.50000 0.00000
```

(This table is printed above, under “NMR shieldings of Si3SnHgSe9, polymorph S58”.)

Its holes are made in a supercell of 35 atoms, in which a hole's images lie at least 10.6 Å away. The electron leaves the cell, whose charge a uniform background cancels.

With this electronic permittivity, from r²SCAN for independent particles, the images' energy is 0.237 eV.

```
  frequency dependent      REAL DIELECTRIC FUNCTION (independent particle, no local field effects) density-density
     E(ev)        X           Y           Z
  ------------------------------------------------
    0.000000    9.393752    9.393752    8.409370
```

Only the diagonal is shown and used.

A hole in Si1's 1s shell, on a 3×3×3 mesh. The settings with the hole are below, and then the last cycles without it and with it.

```
ENCUT = 450
LREAL = Auto
NBANDS = 142
ISMEAR = 0
SIGMA = 0.03
NELECT = 268.0
METAGGA = R2SCAN
ICORELEVEL = 2
CLNT = 1
CLN = 1
CLL = 0
CLZ = 1

       N       E                     dE             d eps       ncg     rms          rms(c)
DAV:   5    -0.835663551080E+03   -0.10983E-03   -0.14322E-03  1984   0.112E-01    0.938E-02
DAV:   6    -0.835663578267E+03   -0.27187E-04   -0.32389E-04  1816   0.458E-02
   1 F= -.83566358E+03 E0= -.83566358E+03  d E =-.171762E-76
the core state eigenenergies are
   1-  1s  -1806.3667

       N       E                     dE             d eps       ncg     rms          rms(c)
DAV:  10    -0.128097662335E+04   -0.42122E-05   -0.97881E-04  1864   0.994E-02    0.560E-02
DAV:  11    -0.128097660799E+04    0.15357E-04   -0.22973E-04  1632   0.332E-02
   1 F= -.12809766E+04 E0= -.12809766E+04  d E =-.147555E-78
```

The transitions use 656 bands on a 3×3×3 mesh, and are amplified 100000 times. These are VASP's rows round the strongest, with the energy in eV on its own scale and ε₂ along xx, yy and zz, cut of the off-diagonal columns, which aren't used:

```
   1791.722814951023      0.410769896152      0.410769896152      1.012765911655
   1791.760881799468      0.431293255256      0.431293255256      1.074313411315
   1791.798948647913      0.490550751440      0.490550751440      0.572936423100
   1791.837015496358      0.732929906267      0.732929906267      0.562160502417
   1791.875082344803      0.935203132566      0.935203132566      0.855366783802
   1791.913149193248      1.493011471294      1.493011471294      0.941813834365
   1791.951216041693      2.326962518922      2.326962518922      0.774240829524
   1791.989282890138      2.143729130266      2.143729130266      0.495944065920
   1792.027349738583      1.677674062488      1.677674062488      0.448978796761
   1792.065416587028      1.180039652126      1.180039652126      0.533833288029
   1792.103483435473      0.673356857659      0.673356857659      0.327185632757
   1792.141550283918      0.680859771283      0.680859771283      0.480361111045
   1792.179617132363      1.046317366798      1.046317366798      1.371892289052
```

In the strongest row the mean of xx, yy and zz is 1.81, so before any further broadening σ = 1792.0 eV × (1.81/100000) × 906 Å³/(ħc = 1973.3 eV Å) = 1.49 Mb, as 1 Å² is 100 Mb. The table's scale differs from the bands' by a constant, and on theirs that row is at 5.27 eV.

With the PAW file's arbitrary constant, the hole changes the energy by (-1280.977) − (-835.664) = -445.313 eV, and the lowest empty level is at 2.919 eV. So on the scale with that constant, which isn't the photon's energy, the transitions begin at -442.394 eV. This site stands for Si1.

A hole in Se1's 1s shell, on a 3×3×3 mesh. The settings with the hole are below, and then the last cycles without it and with it.

```
ENCUT = 450
LREAL = Auto
NBANDS = 138
ISMEAR = 0
SIGMA = 0.03
METAGGA = R2SCAN
ICORELEVEL = 2
CLNT = 2
CLN = 1
CLL = 0
CLZ = 1
NELECT = 260.0

       N       E                     dE             d eps       ncg     rms          rms(c)
DAV:   5    -0.836432634252E+03   -0.19361E-03   -0.13922E-03  4288   0.128E-01    0.731E-02
DAV:   6    -0.836432630863E+03    0.33889E-05   -0.13285E-04  3104   0.269E-02
   1 F= -.83643263E+03 E0= -.83643263E+03  d E =-.327042E-16
the core state eigenenergies are
   6-  1s -12570.2022  2s  -1624.2202  2p  -1432.1193  3s   -216.2252  3p   -154.9142
       3d    -53.1678

       N       E                     dE             d eps       ncg     rms          rms(c)
DAV:  13    -0.531915550467E+03    0.26331E-05   -0.13918E-03  4040   0.645E-02    0.327E-02
DAV:  14    -0.531915576584E+03   -0.26116E-04   -0.77416E-05  3008   0.267E-02
   1 F= -.53191558E+03 E0= -.53191558E+03  d E =-.350684E-20
```

The transitions use 640 bands on a 3×3×3 mesh, and are amplified 6e+06 times. These are VASP's rows round the strongest, with the energy in eV on its own scale and ε₂ along xx, yy and zz, cut of the off-diagonal columns, which aren't used:

```
  12507.597928502697      0.426401368023      1.481472867855      0.558954335147
  12507.622168319343      0.440967114634      1.483993856351      0.549382317843
  12507.646408135992      0.381322527590      1.217103144884      0.400515002457
  12507.670647952640      0.295901657983      1.004421830067      0.301515563258
  12507.694887769288      0.322531343300      1.171334399088      0.410769027280
  12507.719127585937      0.534623515721      1.626569512681      0.673587841345
  12507.743367402585      0.783833206466      1.850326595826      0.876944442190
  12507.767607219233      0.839366394504      1.544456655335      0.923893430389
  12507.791847035882      0.695179920726      1.032014209198      0.923950122703
  12507.816086852530      0.547957418061      0.732618881781      0.934430541281
  12507.840326669178      0.527445023541      0.705929256611      0.917209498733
  12507.864566485827      0.599956026431      0.816909595738      0.898568618237
  12507.888806302475      0.649497556140      0.900817181650      0.871323672080
```

In the strongest row the mean of xx, yy and zz is 1.17, so before any further broadening σ = 12507.7 eV × (1.17/6e+06) × 906 Å³/(ħc = 1973.3 eV Å) = 0.112 Mb, as 1 Å² is 100 Mb. The table's scale differs from the bands' by a constant, and on theirs that row is at 4.20 eV.

With the PAW file's arbitrary constant, the hole changes the energy by (-531.916) − (-836.433) = 304.517 eV, and the lowest empty level is at 3.002 eV. So on the scale with that constant, which isn't the photon's energy, the transitions begin at 307.520 eV. This site stands for Se1.

### SnSe2, a competing phase

Within 0.02 Å its space group is P-3m1, and its cell of 3 atoms has these vectors in Å, which fix x, y and z: a₁ = (3.8359, 0.0000, 0.0000); a₂ = (-1.9180, 3.3220, 0.0000); a₃ = (0.0000, 0.0000, 6.2521). Each atom's number in VASP's tables for this cell (a supercell has its own), its site and its fractional coordinates are:

```
  1 Se1   0.66667 0.33333 0.74848
  2 Se1   0.33333 0.66667 0.25152
  3 Sn1   0.00000 0.00000 0.00000
```

| Site | Atoms in the cell | Neighbours (within 1.2 times either atom's nearest, as they are or scaled by covalent radii, with no atom but hydrogen between; a cation among anions lists only those) |
| --- | --- | --- |
| Se1 | 2 | 3 Sn at 2.72 Å |
| Sn1 | 1 | 6 Se at 2.72 Å |

Its holes are made in a supercell of 36 atoms, in which a hole's images lie at least 9.9 Å away. The electron leaves the cell, whose charge a uniform background cancels.

With this electronic permittivity, from r²SCAN for independent particles, the images' energy is 0.210 eV.

(This output is printed above, under “Core-level photoemission of Si3SnHgSe9, polymorph S58”.)

A hole in Se1's 1s shell, on a 3×3×2 mesh. The settings with the hole are below, and then the last cycles without it and with it.

```
ENCUT = 450
LREAL = Auto
NBANDS = 104
ISMEAR = 0
SIGMA = 0.03
METAGGA = R2SCAN
ICORELEVEL = 2
CLNT = 1
CLN = 1
CLL = 0
CLZ = 1
NELECT = 192.0

       N       E                     dE             d eps       ncg     rms          rms(c)
DAV:   6    -0.656126901300E+03    0.42174E-04   -0.29574E-04  2352   0.437E-02    0.265E-02
DAV:   7    -0.656126906520E+03   -0.52193E-05   -0.87711E-05  1416   0.205E-02
   1 F= -.65612691E+03 E0= -.65612691E+03  d E =-.140459E-13
the core state eigenenergies are
   1-  1s -12569.1788  2s  -1623.2054  2p  -1431.1040  3s   -215.2093  3p   -153.8987
       3d    -52.1545

       N       E                     dE             d eps       ncg     rms          rms(c)
DAV:  17    -0.352845952428E+03    0.11467E-03   -0.13332E-04  1680   0.394E-02    0.351E-02
DAV:  18    -0.352845935569E+03    0.16859E-04   -0.34901E-04  2016   0.405E-02
   1 F= -.35284594E+03 E0= -.35284594E+03  d E =-.391394E-17
```

The transitions use 640 bands on a 3×3×3 mesh, and are amplified 6e+06 times. These are VASP's rows round the strongest, with the energy in eV on its own scale and ε₂ along xx, yy and zz, cut of the off-diagonal columns, which aren't used:

```
  12507.313346168527      0.403273554919      0.120945390520      0.099127084717
  12507.337557093801      0.379969625209      0.133554265286      0.123340692473
  12507.361768019075      0.380430001635      0.201911055810      0.140965111629
  12507.385978944350      0.482124591005      0.396702680621      0.150210588823
  12507.410189869624      0.756265250811      0.733977788148      0.173407537266
  12507.434400794898      1.065132746043      1.055480540316      0.213012532992
  12507.458611720172      1.122429549189      1.135724389819      0.237118481953
  12507.482822645447      0.906970783100      0.971964498066      0.229712813251
  12507.507033570721      0.692280286866      0.787230378115      0.219383138619
  12507.531244495996      0.622626575124      0.721514230742      0.239218699645
  12507.555455421270      0.601805451210      0.712800703142      0.277481400845
  12507.579666346544      0.535193261710      0.642232830075      0.290313824181
  12507.603877271818      0.479881234031      0.498688852133      0.273120342141
```

In the strongest row the mean of xx, yy and zz is 0.832, so before any further broadening σ = 12507.5 eV × (0.832/6e+06) × 956 Å³/(ħc = 1973.3 eV Å) = 0.084 Mb, as 1 Å² is 100 Mb. The table's scale differs from the bands' by a constant, and on theirs that row is at 3.92 eV.

With the PAW file's arbitrary constant, the hole changes the energy by (-352.846) − (-656.127) = 303.281 eV, and the lowest empty level is at 3.490 eV. So on the scale with that constant, which isn't the photon's energy, the transitions begin at 306.771 eV. This site stands for Se1.

A hole in Sn1's 1s shell, on a 3×3×2 mesh. The settings with the hole are below, and then the last cycles without it and with it.

```
ENCUT = 450
LREAL = Auto
NBANDS = 109
ISMEAR = 0
SIGMA = 0.03
NELECT = 202.0
METAGGA = R2SCAN
ICORELEVEL = 2
CLNT = 2
CLN = 1
CLL = 0
CLZ = 1

       N       E                     dE             d eps       ncg     rms          rms(c)
DAV:   6    -0.656078952985E+03    0.74850E-04   -0.29943E-04  2440   0.521E-02    0.357E-02
DAV:   7    -0.656078917259E+03    0.35726E-04   -0.63576E-05  1472   0.523E-02
   1 F= -.65607892E+03 E0= -.65607892E+03  d E =-.179386E-22
the core state eigenenergies are
  25-  1s -29118.3832  2s  -4415.0395  2p  -3968.8508  3s   -857.2432  3p   -710.2189
       3d   -483.9490  4s   -134.4762  4p    -89.5540

       N       E                     dE             d eps       ncg     rms          rms(c)
DAV:  12    -0.400784271464E+03   -0.13979E-03   -0.23055E-03  3372   0.172E-01    0.124E-01
DAV:  13    -0.400784285710E+03   -0.14246E-04   -0.83318E-05  1652   0.269E-02
   1 F= -.40078429E+03 E0= -.40078429E+03  d E =-.181183E-17
```

The transitions use 640 bands on a 3×3×3 mesh, and are amplified 3e+07 times. These are VASP's rows round the strongest, with the energy in eV on its own scale and ε₂ along xx, yy and zz, cut of the off-diagonal columns, which aren't used:

```
  29013.974104727349      4.710300937948      5.029182996975      2.097915115388
  29013.998869295378      5.629501034662      5.810236972630      1.989981929321
  29014.023633863402      6.373147317891      6.942119612573      1.733004503848
  29014.048398431427      6.414977442946      8.021568465043      1.316465215237
  29014.073162999452      6.642741911282      8.095178076385      0.924060787722
  29014.097927567480      7.792434224510      7.830642035693      0.672002605622
  29014.122692135505      8.884017569226      8.279284890091      0.617220918591
  29014.147456703529      8.254984174050      8.557205274224      0.700727708127
  29014.172221271558      5.940407713246      7.467590807375      0.746065615513
  29014.196985839582      3.441243917662      5.194029093930      0.700611176035
  29014.221750407607      1.702671054186      2.738067200116      0.674733140585
  29014.246514975632      0.762911221234      1.081802669105      0.772436014713
  29014.271279543660      0.377362812075      0.470798061649      1.057149272034
```

In the strongest row the mean of xx, yy and zz is 5.93, so before any further broadening σ = 29014.1 eV × (5.93/3e+07) × 956 Å³/(ħc = 1973.3 eV Å) = 0.278 Mb, as 1 Å² is 100 Mb. The table's scale differs from the bands' by a constant, and on theirs that row is at 6.72 eV.

With the PAW file's arbitrary constant, the hole changes the energy by (-400.784) − (-656.079) = 255.295 eV, and the lowest empty level is at 3.143 eV. So on the scale with that constant, which isn't the photon's energy, the transitions begin at 258.438 eV. This site stands for Sn1.

### The spectra

Each is the mean over directions and sites, broadened by a Gaussian of 0.7 eV and a Lorentzian of 0.4 eV. Energies are counted from where the reference's curve first reaches half its greatest height. Two crystals' maxima need not be the same features. So the reference's whole curve is moved, in steps of 0.01 eV up to 4 either way, and scaled, until it fits the other best by least squares, leaving out the last 4 eV. The misfit is the root mean square of what is left, as a share of the curve's own, and the shift is given only where that is under 15%. Transitions are kept up to 20 eV above the lowest empty level, or until bands run out, so an edge with weak low states ends soon after its main peak. A charged cell's images would raise a tightly bound final state by their energy and lower a free one by as much, so they aren't corrected for. The error bar is the largest of the difference between two crystals' image energies, the fit's own uncertainty, taken as half the range of shifts whose misfit is within a tenth of the best, and the spectra's step of 0.05 eV. Hg's edge in Si3SnHgSe9 wasn't calculated. In S64 these sites' edges stand in for their element's other sites: Si3 and Si6 (of 6 sites); Se1, Se10, Se12, Se15 and Se16 (of 18 sites); Sn2 (of 2 sites).

#### Si

The curves' zero, the half height of SiSe2's, lies at -441.24 eV on the scale with the file's constant. The cross-sections are in Mb per atom.

| Energy (eV) | Si3SnHgSe9 (S58) | SiSe2 | SiHg2Se4 |
| --- | --- | --- | --- |
| -4.15 | 0.00302 | 0.00284 | 0.00272 |
| -3.90 | 0.00353 | 0.00328 | 0.00318 |
| -3.65 | 0.00407 | 0.00381 | 0.0037 |
| -3.40 | 0.0047 | 0.0044 | 0.00427 |
| -3.15 | 0.00548 | 0.00509 | 0.00495 |
| -2.90 | 0.00643 | 0.00591 | 0.00576 |
| -2.65 | 0.00763 | 0.00692 | 0.00672 |
| -2.40 | 0.00919 | 0.00816 | 0.00794 |
| -2.15 | 0.0113 | 0.00979 | 0.00955 |
| -1.90 | 0.0144 | 0.0119 | 0.0117 |
| -1.65 | 0.0195 | 0.0149 | 0.0148 |
| -1.40 | 0.0288 | 0.0193 | 0.0196 |
| -1.15 | 0.0465 | 0.0265 | 0.028 |
| -0.90 | 0.0774 | 0.0391 | 0.0448 |
| -0.65 | 0.125 | 0.063 | 0.0791 |
| -0.40 | 0.184 | 0.115 | 0.142 |
| -0.15 | 0.246 | 0.222 | 0.232 |
| +0.10 | 0.315 | 0.384 | 0.317 |
| +0.35 | 0.413 | 0.525 | 0.368 |
| +0.60 | 0.519 | 0.574 | 0.4 |
| +0.85 | 0.558 | 0.546 | 0.455 |
| +1.10 | 0.512 | 0.485 | 0.521 |
| +1.35 | 0.435 | 0.416 | 0.533 |
| +1.60 | 0.364 | 0.352 | 0.468 |
| +1.85 | 0.301 | 0.3 | 0.374 |
| +2.10 | 0.247 | 0.26 | 0.298 |
| +2.35 | 0.21 | 0.23 | 0.247 |
| +2.60 | 0.192 | 0.203 | 0.212 |
| +2.85 | 0.181 | 0.18 | 0.183 |
| +3.10 | 0.169 | 0.163 | 0.16 |
| +3.35 | 0.153 | 0.151 | 0.144 |
| +3.60 | 0.132 | 0.141 | 0.137 |
| +3.85 | 0.112 | 0.13 | 0.13 |
| +4.10 | 0.0949 | 0.114 | 0.122 |
| +4.35 | 0.0833 | 0.0971 | 0.11 |
| +4.60 | 0.0773 | 0.0816 | 0.0933 |
| +4.85 | 0.0767 | 0.0711 | 0.0759 |
| +5.10 | 0.0802 | 0.0695 | 0.0627 |
| +5.35 | 0.0862 | 0.0757 | 0.0557 |
| +5.60 | 0.0931 | 0.0851 | 0.0551 |
| +5.85 | 0.0992 | 0.0935 | 0.0597 |
| +6.10 | 0.103 | 0.098 | 0.0678 |
| +6.35 | 0.105 | 0.0976 | 0.078 |
| +6.60 | 0.104 | 0.0964 | 0.0892 |
| +6.85 | 0.103 | 0.0976 | 0.0999 |
| +7.10 | 0.1 | 0.0989 | 0.109 |
| +7.35 | 0.0983 | 0.0984 | 0.117 |
| +7.60 | 0.0986 | 0.0968 | 0.122 |
| +7.85 | 0.102 | 0.0963 | 0.123 |
| +8.10 | 0.106 | 0.0983 | 0.121 |
| +8.35 | 0.111 | 0.102 | 0.116 |
| +8.60 | 0.115 | 0.106 | 0.112 |
| +8.85 | 0.115 | 0.108 | 0.111 |
| +9.10 | 0.113 | 0.109 | 0.114 |
| +9.35 | 0.112 | 0.111 | 0.121 |
| +9.60 | 0.113 | 0.111 | 0.127 |
| +9.85 | 0.114 | 0.112 | 0.13 |
| +10.10 | 0.113 | 0.113 | 0.125 |
| +10.35 | 0.109 | 0.114 | 0.117 |
| +10.60 | 0.104 | 0.114 | 0.112 |
| +10.85 | 0.1 | 0.113 | 0.11 |
| +11.10 | 0.0966 | 0.111 | 0.109 |
| +11.35 | 0.0944 | 0.109 | 0.11 |
| +11.60 | 0.0933 | 0.106 | 0.11 |
| +11.85 | 0.0935 | 0.102 | 0.107 |
| +12.10 | 0.0945 | 0.0989 | 0.102 |
| +12.35 | 0.0953 | 0.0975 | 0.0985 |
| +12.60 | 0.0954 | 0.0951 | 0.0978 |
| +12.85 | 0.0947 | 0.0919 | 0.0973 |
| +13.10 | 0.0933 | 0.0906 | 0.0954 |
| +13.35 | 0.092 | 0.0917 | 0.0918 |
| +13.60 | 0.0919 | 0.0937 | 0.0881 |
| +13.85 | 0.0933 | 0.0951 | 0.0862 |
| +14.10 | 0.095 | 0.0947 | 0.0857 |
| +14.35 | 0.0963 | 0.0926 | 0.0845 |
| +14.60 | 0.0965 | 0.0907 | 0.0827 |
| +14.85 | 0.0955 | 0.09 | 0.082 |
| +15.10 | 0.0936 | 0.0887 | 0.0833 |
| +15.35 | 0.0916 | 0.0857 | 0.0862 |
| +15.60 | 0.0907 | 0.0822 | 0.0887 |
| +15.85 | 0.0909 | 0.0794 | 0.0887 |
| +16.10 | 0.0912 | 0.0786 | 0.0857 |
| +16.35 | 0.0911 | 0.0803 | 0.0825 |
| +16.60 | 0.0908 | 0.0844 | 0.0815 |
| +16.85 | 0.0905 | 0.0897 | 0.0815 |
| +17.10 | 0.0897 | 0.0942 | 0.0806 |
| +17.35 | 0.0881 | 0.0967 | 0.0782 |
| +17.60 | 0.0864 | 0.0979 | 0.0749 |
| +17.85 | 0.0851 | 0.0984 |  |
| +18.10 |  | 0.0975 |  |

#### Se

The curves' zero, the half height of SiSe2's, lies at 308.51 eV on the scale with the file's constant. The cross-sections are in Mb per atom.

| Energy (eV) | Si3SnHgSe9 (S58) | SiSe2 | SiHg2Se4 | SnSe2 |
| --- | --- | --- | --- | --- |
| -4.75 | 0.000254 | 0.000193 | 0.000208 | 0.000271 |
| -4.50 | 0.000296 | 0.00023 | 0.000243 | 0.000318 |
| -4.25 | 0.000342 | 0.000266 | 0.000279 | 0.000383 |
| -4.00 | 0.000398 | 0.00031 | 0.000319 | 0.000469 |
| -3.75 | 0.000468 | 0.000358 | 0.00037 | 0.000589 |
| -3.50 | 0.000552 | 0.000414 | 0.00043 | 0.00076 |
| -3.25 | 0.000656 | 0.000483 | 0.000504 | 0.00102 |
| -3.00 | 0.000789 | 0.000565 | 0.000598 | 0.0014 |
| -2.75 | 0.000966 | 0.000665 | 0.000711 | 0.00194 |
| -2.50 | 0.00121 | 0.000787 | 0.000855 | 0.00278 |
| -2.25 | 0.00157 | 0.000939 | 0.00104 | 0.00454 |
| -2.00 | 0.00218 | 0.00113 | 0.0013 | 0.00841 |
| -1.75 | 0.00335 | 0.0014 | 0.00168 | 0.0153 |
| -1.50 | 0.00596 | 0.00178 | 0.00229 | 0.0238 |
| -1.25 | 0.0113 | 0.00234 | 0.00336 | 0.0304 |
| -1.00 | 0.0188 | 0.00325 | 0.00552 | 0.0321 |
| -0.75 | 0.0247 | 0.00494 | 0.01 | 0.0297 |
| -0.50 | 0.0272 | 0.00873 | 0.0183 | 0.0251 |
| -0.25 | 0.0304 | 0.0178 | 0.03 | 0.0196 |
| +0.00 | 0.0374 | 0.0358 | 0.0422 | 0.0138 |
| +0.25 | 0.0451 | 0.0573 | 0.0498 | 0.00904 |
| +0.50 | 0.0471 | 0.0664 | 0.0501 | 0.00642 |
| +0.75 | 0.0415 | 0.0572 | 0.0451 | 0.00621 |
| +1.00 | 0.033 | 0.0432 | 0.0378 | 0.00844 |
| +1.25 | 0.0268 | 0.0344 | 0.0302 | 0.0133 |
| +1.50 | 0.0237 | 0.0298 | 0.0243 | 0.02 |
| +1.75 | 0.023 | 0.0269 | 0.0213 | 0.0273 |
| +2.00 | 0.0235 | 0.0254 | 0.0212 | 0.0341 |
| +2.25 | 0.024 | 0.0248 | 0.0225 | 0.0392 |
| +2.50 | 0.024 | 0.0251 | 0.0242 | 0.0417 |
| +2.75 | 0.0238 | 0.0252 | 0.0252 | 0.0417 |
| +3.00 | 0.0235 | 0.0245 | 0.0251 | 0.0392 |
| +3.25 | 0.0231 | 0.0227 | 0.0242 | 0.0348 |
| +3.50 | 0.0228 | 0.0207 | 0.0234 | 0.0304 |
| +3.75 | 0.0223 | 0.0192 | 0.0233 | 0.027 |
| +4.00 | 0.0211 | 0.0187 | 0.0235 | 0.0238 |
| +4.25 | 0.0191 | 0.0188 | 0.0235 | 0.0204 |
| +4.50 | 0.017 | 0.0183 | 0.023 | 0.0168 |
| +4.75 | 0.0156 | 0.017 | 0.0218 | 0.0131 |
| +5.00 | 0.0154 | 0.0158 | 0.0203 | 0.00997 |
| +5.25 | 0.0164 | 0.0157 | 0.0189 | 0.0083 |
| +5.50 | 0.0183 | 0.0166 | 0.0179 | 0.00852 |
| +5.75 | 0.0205 | 0.0179 | 0.0178 | 0.0103 |
| +6.00 | 0.0223 | 0.0196 | 0.0184 | 0.0125 |
| +6.25 | 0.0231 | 0.0211 | 0.0193 | 0.0145 |
| +6.50 | 0.0229 | 0.0222 | 0.0202 | 0.0167 |
| +6.75 | 0.0223 | 0.023 | 0.0207 | 0.0197 |
| +7.00 | 0.0218 | 0.0239 | 0.0209 | 0.0228 |
| +7.25 | 0.0214 | 0.0244 | 0.0207 | 0.0252 |
| +7.50 | 0.021 | 0.0244 | 0.0205 | 0.0261 |
| +7.75 | 0.0208 | 0.0241 | 0.0203 | 0.0249 |
| +8.00 | 0.0207 | 0.0239 | 0.0204 | 0.0225 |
| +8.25 | 0.0207 | 0.0238 | 0.0209 | 0.0203 |
| +8.50 | 0.0206 | 0.0239 | 0.0216 | 0.0193 |
| +8.75 | 0.0204 | 0.0237 | 0.022 | 0.0192 |
| +9.00 | 0.0201 | 0.0233 | 0.0219 | 0.0195 |
| +9.25 | 0.0199 | 0.0231 | 0.0218 | 0.0197 |
| +9.50 | 0.0199 | 0.023 | 0.0218 | 0.0192 |
| +9.75 | 0.0201 | 0.0226 | 0.0217 | 0.0176 |
| +10.00 | 0.0203 | 0.0222 | 0.021 | 0.0155 |
| +10.25 | 0.0204 | 0.0218 | 0.0196 | 0.0143 |
| +10.50 | 0.0203 | 0.0215 | 0.018 | 0.0142 |
| +10.75 | 0.0201 | 0.0213 | 0.0168 | 0.0142 |
| +11.00 | 0.0197 | 0.021 | 0.0165 | 0.0142 |
| +11.25 | 0.0193 | 0.0208 | 0.0169 | 0.0145 |
| +11.50 | 0.0191 | 0.0208 | 0.0175 | 0.0151 |
| +11.75 | 0.0189 | 0.0206 | 0.0179 | 0.0158 |
| +12.00 | 0.0188 | 0.0198 | 0.0181 | 0.0165 |
| +12.25 | 0.0188 | 0.0189 | 0.0182 | 0.0174 |
| +12.50 | 0.0191 | 0.0183 | 0.0185 | 0.0184 |
| +12.75 | 0.0194 | 0.018 | 0.019 | 0.0191 |
| +13.00 | 0.0195 | 0.0178 | 0.0193 | 0.019 |
| +13.25 | 0.0195 | 0.018 | 0.0194 | 0.0186 |
| +13.50 | 0.0195 | 0.0183 | 0.0192 | 0.0184 |
| +13.75 | 0.0196 | 0.0189 | 0.0188 | 0.0187 |
| +14.00 | 0.0197 | 0.0195 | 0.0185 | 0.019 |
| +14.25 | 0.0198 | 0.0199 | 0.0185 | 0.0192 |
| +14.50 | 0.0199 | 0.0199 | 0.0186 | 0.0194 |
| +14.75 | 0.02 | 0.0198 | 0.0188 | 0.0198 |
| +15.00 | 0.0202 | 0.0198 | 0.0191 | 0.0202 |
| +15.25 | 0.0204 | 0.0199 | 0.0195 | 0.0202 |
| +15.50 | 0.0206 | 0.0198 | 0.0197 | 0.0196 |
| +15.75 | 0.0207 | 0.0196 | 0.0197 | 0.0189 |
| +16.00 | 0.021 | 0.0192 | 0.0196 | 0.0182 |
| +16.25 | 0.0211 | 0.0192 | 0.0195 | 0.0176 |
| +16.50 | 0.0211 | 0.0198 | 0.0193 | 0.0173 |
| +16.75 | 0.0211 | 0.0209 | 0.0192 | 0.0175 |
| +17.00 | 0.0211 | 0.0219 | 0.0192 | 0.018 |
| +17.25 | 0.0211 | 0.0227 | 0.0195 |  |
| +17.50 | 0.0211 | 0.023 | 0.02 |  |
| +17.75 | 0.0209 | 0.023 | 0.0204 |  |
| +18.00 |  | 0.0228 |  |  |
| +18.25 |  | 0.0224 |  |  |
| +18.50 |  | 0.0221 |  |  |
| +18.75 |  | 0.0221 |  |  |
| +19.00 |  | 0.0224 |  |  |

#### Sn

The curves' zero, the half height of SnSe2's, lies at 261.37 eV on the scale with the file's constant. The cross-sections are in Mb per atom.

| Energy (eV) | Si3SnHgSe9 (S58) | SnSe2 |
| --- | --- | --- |
| -5.95 | 0.000153 | 0 |
| -5.70 | 0.000182 | 0 |
| -5.45 | 0.000215 | 0.000105 |
| -5.20 | 0.000252 | 0.000194 |
| -4.95 | 0.000291 | 0.000244 |
| -4.70 | 0.000334 | 0.000287 |
| -4.45 | 0.000385 | 0.00033 |
| -4.20 | 0.000445 | 0.000382 |
| -3.95 | 0.000519 | 0.000451 |
| -3.70 | 0.00061 | 0.000534 |
| -3.45 | 0.000729 | 0.000628 |
| -3.20 | 0.000889 | 0.000745 |
| -2.95 | 0.00111 | 0.000912 |
| -2.70 | 0.00142 | 0.00117 |
| -2.45 | 0.00185 | 0.00162 |
| -2.20 | 0.00247 | 0.00237 |
| -1.95 | 0.00359 | 0.00341 |
| -1.70 | 0.00602 | 0.00459 |
| -1.45 | 0.0115 | 0.00565 |
| -1.20 | 0.0221 | 0.00647 |
| -0.95 | 0.037 | 0.00723 |
| -0.70 | 0.05 | 0.00888 |
| -0.45 | 0.0532 | 0.0137 |
| -0.20 | 0.0458 | 0.0252 |
| +0.05 | 0.0357 | 0.0453 |
| +0.30 | 0.029 | 0.0687 |
| +0.55 | 0.025 | 0.0798 |
| +0.80 | 0.0215 | 0.0694 |
| +1.05 | 0.0182 | 0.0483 |
| +1.30 | 0.0158 | 0.0321 |
| +1.55 | 0.0144 | 0.0245 |
| +1.80 | 0.0136 | 0.0215 |
| +2.05 | 0.013 | 0.019 |
| +2.30 | 0.0124 | 0.0157 |
| +2.55 | 0.0116 | 0.0125 |
| +2.80 | 0.0105 | 0.0101 |
| +3.05 | 0.00923 | 0.00837 |
| +3.30 | 0.00784 | 0.00709 |
| +3.55 | 0.00662 | 0.006 |
| +3.80 | 0.00584 | 0.00486 |
| +4.05 | 0.00573 | 0.0037 |
| +4.30 | 0.00627 | 0.00278 |
| +4.55 | 0.00716 | 0.00236 |
| +4.80 | 0.00806 | 0.0024 |
| +5.05 | 0.00875 | 0.00271 |
| +5.30 | 0.0092 | 0.00312 |
| +5.55 | 0.00945 | 0.00352 |
| +5.80 | 0.0096 | 0.00393 |
| +6.05 | 0.00976 | 0.00431 |
| +6.30 | 0.00994 | 0.00469 |
| +6.55 | 0.0102 | 0.0051 |
| +6.80 | 0.0104 | 0.00552 |
| +7.05 | 0.0106 | 0.00601 |
| +7.30 | 0.0105 | 0.00667 |
| +7.55 | 0.0103 | 0.00747 |
| +7.80 | 0.0102 | 0.0083 |
| +8.05 | 0.00997 | 0.00941 |
| +8.30 | 0.00981 | 0.0109 |
| +8.55 | 0.00967 | 0.0123 |
| +8.80 | 0.00945 | 0.0128 |
| +9.05 | 0.00916 | 0.0122 |
| +9.30 | 0.00891 | 0.0114 |
| +9.55 | 0.00873 | 0.0108 |
| +9.80 | 0.00852 | 0.0101 |
| +10.05 | 0.00821 | 0.00903 |
| +10.30 | 0.00787 | 0.00802 |
| +10.55 | 0.00762 | 0.00754 |
| +10.80 | 0.00753 | 0.0076 |
| +11.05 | 0.0076 | 0.00797 |
| +11.30 | 0.00776 | 0.00836 |
| +11.55 | 0.00787 | 0.0086 |
| +11.80 | 0.00785 | 0.00869 |
| +12.05 | 0.00777 | 0.00857 |
| +12.30 | 0.00774 | 0.00827 |
| +12.55 | 0.00775 | 0.00803 |
| +12.80 | 0.00778 | 0.00789 |
| +13.05 | 0.00789 | 0.00771 |
| +13.30 | 0.00816 | 0.00748 |
| +13.55 | 0.00853 | 0.00732 |
| +13.80 | 0.00875 | 0.00733 |
| +14.05 | 0.00865 | 0.00754 |
| +14.30 | 0.00832 | 0.00782 |
| +14.55 | 0.008 | 0.00784 |
| +14.80 | 0.00781 | 0.00758 |
| +15.05 | 0.00774 | 0.00725 |
| +15.30 | 0.00774 | 0.00701 |
| +15.55 | 0.00786 | 0.00695 |
| +15.80 | 0.00815 | 0.00697 |
| +16.05 | 0.00856 |  |
| +16.30 | 0.00887 |  |

| Element | Phase | Fitted shift (eV) | The fit's uncertainty (eV) | Difference of image energies (eV) |
| --- | --- | --- | --- | --- |
| Si | Si3SnHgSe9 (S58) | +0.06 | 0.08 | 0.17 |
| Se | SiHg2Se4 | -0.16 | 0.10 | 0.11 |

| Element | Phase | Reference | Up to five most prominent maxima, in eV (height in Mb) | Misfit to the reference (%) | Shift that aligns them (eV) |
| --- | --- | --- | --- | --- | --- |
| Si | Si3SnHgSe9 (S58) | SiSe2 | +0.9 (0.558), +8.8 (0.115) | 11.6 | +0.06 ± 0.17 |
| Si | SiSe2 | SiSe2 | +0.6 (0.574), +10.5 (0.114) | the reference |  |
| Si | SiHg2Se4 | SiSe2 | +1.2 (0.538), +9.8 (0.13) | 17.6 | shapes differ |
| Se | Si3SnHgSe9 (S58) | SiSe2 | +0.4 (0.0474), +6.3 (0.0231) | 19.9 | shapes differ |
| Se | SiSe2 | SiSe2 | +0.5 (0.0664), +7.3 (0.0244) | the reference |  |
| Se | SiHg2Se4 | SiSe2 | +0.4 (0.0508), +2.8 (0.0254), +8.8 (0.022) | 13.7 | -0.16 ± 0.11 |
| Se | SnSe2 | SiSe2 | -1.1 (0.0322), +2.6 (0.042), +7.5 (0.0261), +15.1 (0.0202) | 46.0 | shapes differ |
| Sn | Si3SnHgSe9 (S58) | SnSe2 | -0.5 (0.0535), +7.1 (0.0106) | 24.0 | shapes differ |
| Sn | SnSe2 | SnSe2 | +0.6 (0.0798), +8.7 (0.0128) | the reference |  |

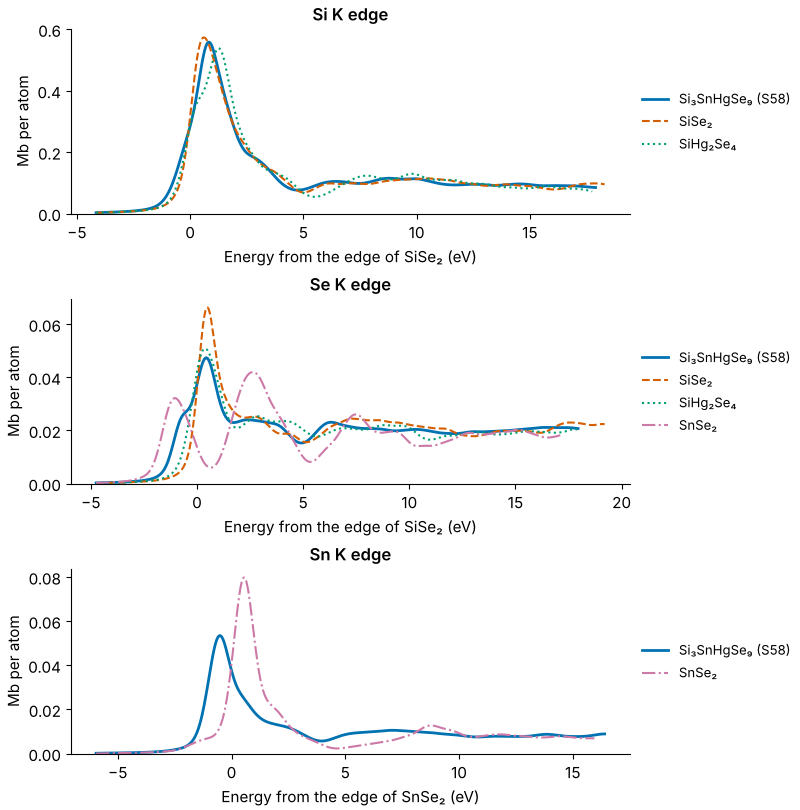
The K edges of a powder of Si3SnHgSe9 (S58) and of its competing phases, with a whole core hole, in r²SCAN. Lines are broadened by a Gaussian of 0.7 eV and a Lorentzian of 0.4 eV. The hole's lifetime isn't included, and would blur a heavy element's edge much more.

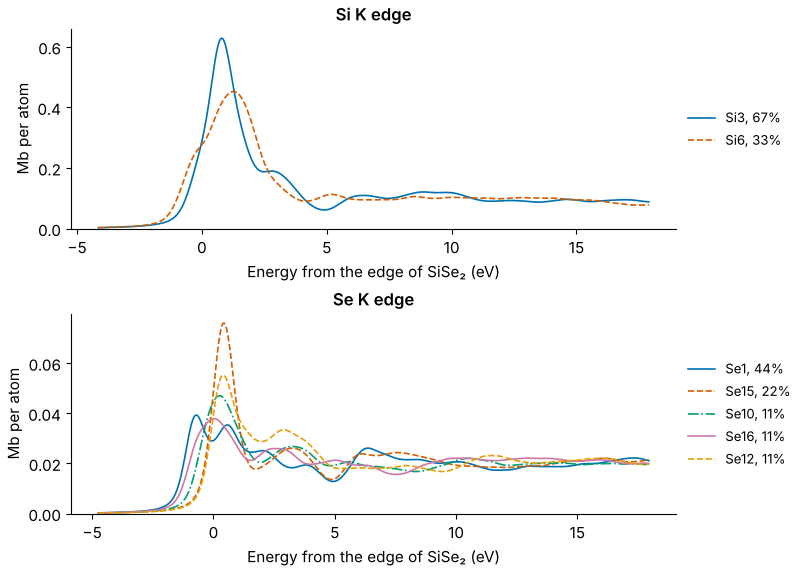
The K edges of single sites of Si3SnHgSe9 (S64), each with the share of the element's atoms that it stands for.

Each is the whole time from the start to the converged result. Like runs can differ several times over from one machine to another.

```
```
